# Simulated properties of Ba5MgZnFeAgBr18, polymorph F1 (part 2 of 2)

The nominal charges in Ba5MgZnFeAgBr18 are Ba +2, Mg +2, Zn +2, Fe +2, Ag +2 and Br -1. A structure search gave the polymorphs and their orderings their names. “The learned potential” is the interatomic potential of that search. PET-MAD and PET-OMat are open learned potentials, and are named wherever they're used. Our DFT code, like VASP, is a plane-wave DFT code. These logs supplement a report on the compound, whose other calculations supply the inputs that aren't derived here.

F1-1, one ordering of polymorph F1, as relaxed in r²SCAN+rVV10 with no U, in fractional coordinates:
P1; a 9.176, b 9.645, c 9.773, α 100.5, β 98.7, γ 95.7
Ba 0.826 0.894 0.913
Ba 0.108 0.743 0.415
Ba 0.958 0.269 0.617
Ba 0.465 0.278 0.760
Ba 0.285 0.234 0.235
Mg 0.652 0.924 0.332
Zn 0.834 0.376 0.200
Fe 0.317 0.822 0.920
Ag 0.569 0.635 0.564
Br 0.084 0.741 0.753
Br 0.714 0.553 0.777
Br 0.059 0.479 0.136
Br 0.909 0.149 0.246
Br 0.211 0.079 0.502
Br 0.834 0.920 0.562
Br 0.447 0.729 0.345
Br 0.269 0.459 0.535
Br 0.379 0.601 0.951
Br 0.183 0.167 0.888
Br 0.526 0.994 0.091
Br 0.161 0.887 0.112
Br 0.798 0.757 0.187
Br 0.574 0.379 0.117
Br 0.841 0.509 0.444
Br 0.594 0.178 0.458
Br 0.785 0.206 0.866
Br 0.454 0.882 0.733
Ba has 8 or 9 Br at 3.16–3.77 Å; Mg has 5 Br at 2.56–2.69 Å; Zn has 4 Br at 2.40–2.48 Å; Fe has 5 Br at 2.31–2.57 Å; Ag has 4 Br at 2.59–3.03 Å.
By those neighbours, the Ba polyhedra share corners, edges and faces with one another and form a three-dimensional network; no two Mg share an anion; no two Zn share an anion; no two Fe share an anion; no two Ag share an anion. All the bonds between cations and anions together form a three-dimensional network.

A calculation below may use another cell or other axes, or relax the structure again.

## Field gradients and hyperfine fields at the nuclei of Ba5MgZnFeAgBr18, polymorph F1

A nucleus with a spin above 1/2 isn't spherical, so its energy depends on its direction in the gradient of the electric field at its site. That gradient is a traceless tensor, zero at a cubic site, and comes mostly from the atom's own p and d electrons close to the nucleus. It is therefore a sensitive mark of how a site is bonded. Its principal values are ordered so that |Vxx| ≤ |Vyy| ≤ |Vzz|, and it is described by Vzz and the asymmetry η = |Vxx − Vyy|/|Vzz|. The sign of Vzz means little where η is near 1.

VASP finds the tensor from the all-electron density that the PAW method rebuilds inside each atom. The structures are held as they were relaxed in r²SCAN+rVV10, and the dispersion term, which hardly touches the density, is left out here. Each run is made in r²SCAN+U and again in LAK, a meta-GGA of another design, and the difference is the error bar. Each functional has its own zero of total energy, so the two energies can't be compared. The bar shows how far a value hangs on the functional, and leaves out the error of the structure, vibrations and spin–orbit coupling. Like atoms' values are averaged. A gradient under 0.005×10²¹ V/m² is within the numerical noise, and gets no η or coupling.

The coupling C_Q = eQVzz/h sets the levels of H = h C_Q [3Iz² − I(I + 1) + η(Ix² − Iy²)]/(4I(2I − 1)), whose transitions in no magnetic field are the lines of quadrupole resonance. Nuclear constants, which are inputs: ²⁵Mg, spin 5/2, Q = 199 mb; ⁶⁷Zn, spin 5/2, Q = 122 mb; ⁷⁹Br, spin 3/2, Q = 308.7 mb; ¹³⁷Ba, spin 3/2, Q = 236 mb; ⁵⁷Fe's excited level, Q = 160 mb, Eγ = 14.41 keV. The usual NMR nuclei of Ag have no quadrupole moment, so their gradients split no NMR line.

In a magnet, the spin density at and around a nucleus gives it a field. The contact part has a share from the valence electrons and one from the core, which their exchange polarises. VASP estimates the core's share afterwards, and in PBE whatever the valence's functional. The field at an ion with a large moment also hangs strongly on how exchange is treated, so it is far less sure than the change between two meta-GGAs says. The core here is only what the PAW file freezes, so a semicore s shell that the file treats as valence counts in the valence share. The two shares have opposite signs at an ion with a large moment. The dipolar part, from the spin density round the nucleus, is a traceless tensor, of which the principal value of largest size is given. The orbital part is left out.

Ordering of polymorph F1: F1-1, P1, 27 atoms, standing for orderings with 97% of the polymorph's weight at 300 K.

Spins in F1-1 are parallel (ferromagnetic), as relaxed, which need not be the lowest order; in FeBr3 are parallel (ferromagnetic), as relaxed, which need not be the lowest order. U − J is 2.4 eV on Fe (set by HSE06's moment), in r²SCAN and LAK alike. The orbitals' filling isn't controlled, so a shell that can be filled in several ways need not be in the lowest, or in the same one in every run.

For reference, BaBr2, BaZnBr4, FeBr3, MgBr2 and AgBr are relaxed in the same way and put through the same calculation. They made up the lowest mixture of competing phases at 0 K in the learned potential of the structure search. DFT may favour another mixture, so a sample that split could hold other phases, with other spectra.

### Ba5MgZnFeAgBr18, polymorph F1, ordering F1-1

Within 0.02 Å its space group is P1, and its cell of 27 atoms has these vectors in Å, which fix x, y and z: a₁ = (9.1756, -0.0257, -0.0069); a₂ = (-0.9310, 9.5996, -0.0142); a₃ = (-1.4685, -1.9223, 9.4694). Each atom's number in VASP's tables for this cell (a supercell has its own), its site and its fractional coordinates are:

```
  1 Mg1   0.65211 0.92444 0.33218
  2 Fe1   0.31719 0.82167 0.92037
  3 Zn1   0.83357 0.37633 0.20011
  4 Br1   0.08413 0.74117 0.75302
  5 Br2   0.71436 0.55342 0.77734
  6 Br3   0.05924 0.47900 0.13618
  7 Br4   0.90862 0.14897 0.24564
  8 Br5   0.21106 0.07880 0.50151
  9 Br6   0.83416 0.92049 0.56164
 10 Br7   0.44720 0.72913 0.34477
 11 Br8   0.26860 0.45870 0.53469
 12 Br9   0.37904 0.60128 0.95056
 13 Br10  0.18341 0.16730 0.88806
 14 Br11  0.52574 0.99356 0.09120
 15 Br12  0.16129 0.88689 0.11175
 16 Br13  0.79849 0.75674 0.18730
 17 Br14  0.57408 0.37919 0.11734
 18 Br15  0.84070 0.50874 0.44365
 19 Br16  0.59449 0.17753 0.45839
 20 Br17  0.78537 0.20563 0.86637
 21 Br18  0.45392 0.88248 0.73330
 22 Ag1   0.56855 0.63464 0.56404
 23 Ba1   0.82591 0.89405 0.91294
 24 Ba2   0.10764 0.74282 0.41526
 25 Ba3   0.95754 0.26886 0.61724
 26 Ba4   0.46461 0.27826 0.76011
 27 Ba5   0.28477 0.23365 0.23536
```

| Site | Atoms in the cell | Neighbours (within 1.2 times either atom's nearest, as they are or scaled by covalent radii, with no atom but hydrogen between; a cation among anions lists only those) |
| --- | --- | --- |
| Mg1 | 1 | 5 Br at 2.56–2.69 Å |
| Fe1 | 1 | 5 Br at 2.31–2.57 Å; 1 Br at 3.71 Å |
| Zn1 | 1 | 4 Br at 2.40–2.48 Å; 1 Br at 3.32 Å |
| Br1 | 1 | 1 Fe at 2.45 Å; 2 Ba at 3.34 Å |
| Br2 | 1 | 1 Ag at 2.59 Å; 2 Ba at 3.29–3.31 Å; 1 Br at 3.71 Å |
| Br3 | 1 | 1 Zn at 2.42 Å; 2 Ba at 3.31–3.47 Å; 1 Br at 3.79 Å |
| Br4 | 1 | 1 Zn at 2.46 Å; 3 Ba at 3.49–3.63 Å; 1 Br at 3.65 Å |
| Br5 | 1 | 4 Ba at 3.20–3.35 Å; 6 Br at 3.60–3.82 Å |
| Br6 | 1 | 1 Mg at 2.60 Å; 3 Ba at 3.36–3.51 Å; 2 Br at 3.78–3.81 Å |
| Br7 | 1 | 1 Mg at 2.56 Å; 1 Ag at 2.62 Å; 1 Ba at 3.30 Å |
| Br8 | 1 | 1 Ag at 3.03 Å; 4 Ba at 3.34–3.54 Å; 1 Br at 3.60 Å |
| Br9 | 1 | 1 Fe at 2.31 Å; 1 Ba at 3.55 Å |
| Br10 | 1 | 3 Ba at 3.21–3.46 Å; 3 Br at 3.69–3.78 Å; 1 Fe at 3.71 Å |
| Br11 | 1 | 1 Fe at 2.57 Å; 1 Mg at 2.69 Å; 2 Ba at 3.59–3.61 Å |
| Br12 | 1 | 1 Fe at 2.55 Å; 3 Ba at 3.36–3.58 Å; 1 Br at 3.78 Å |
| Br13 | 1 | 1 Mg at 2.57 Å; 2 Ba at 3.23–3.36 Å |
| Br14 | 1 | 1 Zn at 2.40 Å; 2 Ba at 3.33–3.41 Å; 1 Br at 3.63 Å |
| Br15 | 1 | 1 Zn at 2.48 Å; 2 Ba at 3.24–3.28 Å |
| Br16 | 1 | 1 Mg at 2.67 Å; 3 Ba at 3.36–3.46 Å; 1 Br at 3.66 Å |
| Br17 | 1 | 3 Ba at 3.16–3.21 Å; 1 Zn at 3.32 Å; 5 Br at 3.63–3.79 Å |
| Br18 | 1 | 1 Fe at 2.49 Å; 1 Ag at 3.02 Å; 2 Ba at 3.58–3.77 Å; 1 Br at 3.82 Å |
| Ag1 | 1 | 2 Br at 2.59–2.62 Å; 2 Br at 3.02–3.03 Å |
| Ba1 | 1 | 9 Br at 3.17–3.63 Å |
| Ba2 | 1 | 9 Br at 3.20–3.58 Å |
| Ba3 | 1 | 8 Br at 3.21–3.55 Å |
| Ba4 | 1 | 9 Br at 3.16–3.77 Å |
| Ba5 | 1 | 9 Br at 3.31–3.61 Å |

The main run is in r²SCAN+U, on a 3×3×3 mesh of k-points. Its settings, its last cycles and its gradients are:

```
ENCUT = 600
LASPH = True
EDIFF = 5.4e-06
ISMEAR = 0
SIGMA = 0.03
ISPIN = 2
LDAU = True
LDAUL = -1 2 -1 -1 -1 -1
LDAUU = 0.0 2.4 0.0 0.0 0.0 0.0
METAGGA = R2SCAN
LEFG = True
LHYPERFINE = True
NGYROMAG = 1 1 1 1 1 1

       N       E                     dE             d eps       ncg     rms          rms(c)
DAV:  20    -0.487833920443E+03   -0.20022E-04   -0.18008E-04 15480   0.921E-02    0.462E-02
DAV:  21    -0.487833943603E+03   -0.23159E-04   -0.15015E-04 14565   0.927E-02    0.247E-02
DAV:  22    -0.487833940393E+03    0.32096E-05   -0.41664E-05 11310   0.423E-02
   1 F= -.48783394E+03 E0= -.48783394E+03  d E =-.904735E-16  mag=     4.9999

Electric field gradients (V/A^2)
---------------------------------------------------------------------
 ion       V_xx      V_yy      V_zz      V_xy      V_xz      V_yz
---------------------------------------------------------------------
   1       1.554     1.315    -2.869     6.580    -0.257    -4.575
   2      -2.829     3.131    -0.302    -8.208    -4.180     1.252
   3     -37.544    14.488    23.056    -3.688    -1.444     0.127
   4      71.564  -110.735    39.171    42.886   125.416    51.887
   5     -56.069    35.265    20.805   -35.304   111.699   -58.375
   6     159.127   -51.447  -107.680   107.955   -50.103   -24.082
   7     -51.938   105.461   -53.523   -63.281    -1.318   -33.141
   8     -24.696    15.408     9.289     2.535    -9.897    24.886
   9     -32.434   -19.651    52.086    13.823    44.151   -43.716
  10      -1.100    33.113   -32.014    48.021    64.310  -106.591
  11      39.157   -20.773   -18.385    18.887     4.815   -28.470
  12     -89.893   191.293  -101.400   -97.174    -3.570   -25.577
  13      -9.782    -7.049    16.831    17.399    23.506   -51.583
  14      -0.248   -51.788    52.036    33.771   122.372    51.685
  15      24.458   -77.340    52.882   -25.980  -141.722     6.059
  16       7.419   -24.787    17.368   -77.129   -34.441    14.239
  17     235.204  -173.500   -61.704     0.728    92.545   -33.070
  18     -61.853   -44.267   106.120   -25.927   -49.886    61.283
  19      -7.430     9.585    -2.155   -66.777     5.118    79.431
  20      -4.695     2.928     1.767    -3.391    -3.833   -36.609
  21      23.184   -40.467    17.283    26.957  -146.430   -61.131
  22      15.647    32.866   -48.513    39.455   -44.123    76.345
  23      49.039   -52.923     3.883    27.592     5.453    30.028
  24      -4.271   -18.707    22.978   -27.472    12.161   -26.626
  25     -12.479    -3.442    15.921    11.755    26.430    61.019
  26     -50.143    47.337     2.805   -36.040   -17.677    -3.722
  27      15.012    26.654   -41.666    -4.389    11.932     8.983
```

For an error bar it is repeated in LAK+U, on a 3×3×3 mesh of k-points. Its settings, its last cycles and its gradients are:

```
ENCUT = 600
LASPH = True
EDIFF = 5.4e-06
ISMEAR = 0
SIGMA = 0.03
ISPIN = 2
LDAU = True
LDAUL = -1 2 -1 -1 -1 -1
LDAUU = 0.0 2.4 0.0 0.0 0.0 0.0
METAGGA = LAK
LEFG = True
LHYPERFINE = True
NGYROMAG = 1 1 1 1 1 1

       N       E                     dE             d eps       ncg     rms          rms(c)
DAV:  20     0.475314960254E+03   -0.48908E-04   -0.23669E-04 15645   0.159E-01    0.376E-02
DAV:  21     0.475314998651E+03    0.38396E-04   -0.55602E-05 11745   0.441E-02    0.263E-02
DAV:  22     0.475315001946E+03    0.32954E-05   -0.54919E-06  7500   0.349E-02
   1 F= 0.47531500E+03 E0= 0.47531500E+03  d E =-.252084E-16  mag=     5.0005

Electric field gradients (V/A^2)
---------------------------------------------------------------------
 ion       V_xx      V_yy      V_zz      V_xy      V_xz      V_yz
---------------------------------------------------------------------
   1       1.384     1.486    -2.870     6.778    -0.183    -4.803
   2      -8.139    16.801    -8.662   -13.925    -2.397    -1.492
   3     -38.055    14.699    23.356    -3.782    -1.600     0.383
   4      66.436  -100.684    34.248    43.839   120.103    49.507
   5     -49.925    32.291    17.634   -33.628   103.474   -49.926
   6     154.865   -51.637  -103.228   102.769   -44.542   -25.083
   7     -50.229    99.491   -49.261   -62.068    -1.775   -31.793
   8     -22.302    12.690     9.613     1.083   -10.381    22.641
   9     -29.584   -22.582    52.166    13.437    44.291   -42.706
  10       0.473    39.347   -39.820    49.356    57.423   -94.501
  11      36.256   -24.141   -12.115    14.710     1.986   -28.242
  12     -87.109   186.746   -99.637   -89.046    -3.337   -21.748
  13     -10.439    -2.295    12.734    16.245    22.553   -47.292
  14      -0.835   -50.309    51.145    33.347   119.136    49.167
  15      23.132   -74.204    51.072   -25.566  -137.466     6.476
  16       8.437   -26.160    17.723   -75.438   -34.993    18.628
  17     227.103  -168.438   -58.664     1.688    85.980   -29.541
  18     -59.413   -41.965   101.378   -24.813   -44.726    57.930
  19     -11.786    15.305    -3.519   -64.769     4.287    76.199
  20      -3.162     4.225    -1.063     0.626    -1.740   -35.283
  21      23.756   -38.858    15.102    29.396  -139.340   -62.712
  22      20.342    36.283   -56.624    45.140   -51.766    87.108
  23      53.863   -58.578     4.715    31.031     6.179    32.663
  24      -4.767   -20.097    24.865   -30.899    14.457   -28.743
  25     -13.470    -4.107    17.577    12.519    28.356    65.777
  26     -55.554    53.070     2.484   -39.524   -19.488    -4.953
  27      16.764    28.196   -44.960    -6.032    13.198    10.230
```

In r²SCAN, every nucleus was given a gyromagnetic ratio of 1 MHz/T, so a coupling in MHz, times half of the cell's moment of 5.000 μB, is a field in tesla.

```
Fermi contact (isotropic) hyperfine coupling parameter (MHz)
 -------------------------------------------------------------
  ion      A_pw      A_1PS     A_1AE     A_1c      A_tot
 -------------------------------------------------------------
   1       0.002     0.002     0.044    -0.001     0.044
   2      24.310    24.299    31.702   -41.079    31.713
   3       0.001     0.001     0.233    -0.000     0.233
   4      -0.099    -0.105     3.282    -0.073     3.288
   5      -0.007    -0.007     0.309    -0.004     0.309
   6      -0.001    -0.001     0.154    -0.000     0.154
   7      -0.004    -0.004     0.263    -0.002     0.263
   8      -0.002    -0.003     0.115    -0.002     0.115
   9      -0.003    -0.003     0.295    -0.001     0.295
  10      -0.005    -0.005     0.195    -0.003     0.195
  11      -0.001    -0.001     0.060    -0.001     0.060
  12      -0.186    -0.194     3.074    -0.148     3.083
  13      -0.006    -0.007     0.083    -0.005     0.083
  14      -0.065    -0.069     3.233    -0.043     3.237
  15      -0.072    -0.077     3.270    -0.049     3.274
  16      -0.004    -0.004     0.137    -0.003     0.137
  17      -0.009    -0.009     0.773    -0.004     0.774
  18      -0.003    -0.003     0.161    -0.002     0.161
  19      -0.003    -0.003     0.146    -0.002     0.146
  20      -0.001    -0.001     0.027    -0.001     0.027
  21      -0.094    -0.099     2.936    -0.070     2.941
  22       0.028     0.028    -0.453    -0.035    -0.453
  23      -0.001    -0.001     0.273     0.002     0.273
  24      -0.001    -0.001     0.196     0.002     0.196
  25      -0.000    -0.000    -0.008     0.000    -0.008
  26      -0.001    -0.001     0.214     0.002     0.214
  27      -0.000    -0.000     0.090     0.001     0.090

Dipolar hyperfine coupling parameters (MHz)
 ---------------------------------------------------------------------
  ion      A_xx      A_yy      A_zz      A_xy      A_xz      A_yz
 ---------------------------------------------------------------------
   1      -0.006    -0.022     0.028     0.000     0.020    -0.009
   2      -0.006     0.043    -0.037    -0.142     0.022    -0.099
   3       0.012    -0.002    -0.010     0.011     0.005     0.004
   4       0.881    -0.982     0.101     0.387     2.203     0.345
   5       0.295    -0.116    -0.179    -0.069    -0.047    -0.007
   6       0.004     0.001    -0.005     0.028    -0.032    -0.022
   7       0.099    -0.033    -0.066     0.011     0.027     0.037
   8      -0.046    -0.031     0.077    -0.033     0.026    -0.010
   9       0.048    -0.004    -0.044    -0.071     0.028    -0.066
  10      -0.131    -0.123     0.254    -0.011     0.013    -0.004
  11      -0.041    -0.028     0.070    -0.012    -0.032     0.024
  12      -0.038     0.393    -0.355    -0.875     0.343    -1.288
  13      -0.063     0.253    -0.190    -0.200    -0.010     0.027
  14      -0.098     0.277    -0.179     1.134     1.353     1.294
  15       0.587    -1.096     0.509    -0.425    -2.021     0.166
  16       0.148    -0.045    -0.103     0.033     0.032    -0.021
  17      -0.178     0.313    -0.135    -0.154     0.087    -0.188
  18      -0.008    -0.041     0.049     0.042     0.077     0.058
  19      -0.065    -0.023     0.088    -0.001    -0.021     0.025
  20       0.016     0.016    -0.032     0.043     0.012     0.009
  21      -0.138    -0.535     0.674     0.619    -1.778    -1.085
  22      -0.062     0.011     0.051    -0.079    -0.029     0.023
  23       0.116    -0.057    -0.059    -0.026     0.001     0.003
  24      -0.047    -0.046     0.093     0.010    -0.015    -0.037
  25      -0.005     0.005     0.000     0.002     0.007     0.008
  26      -0.032     0.067    -0.035    -0.036    -0.029     0.036
  27      -0.027     0.032    -0.004    -0.008    -0.010     0.032
```

In LAK, every nucleus was given a gyromagnetic ratio of 1 MHz/T, so a coupling in MHz, times half of the cell's moment of 5.001 μB, is a field in tesla.

```
Fermi contact (isotropic) hyperfine coupling parameter (MHz)
 -------------------------------------------------------------
  ion      A_pw      A_1PS     A_1AE     A_1c      A_tot
 -------------------------------------------------------------
   1       0.002     0.002     0.021    -0.001     0.021
   2      25.095    25.051    35.554   -42.153    35.597
   3       0.001     0.001     0.231     0.000     0.231
   4      -0.118    -0.108     4.313    -0.066     4.303
   5      -0.007    -0.006     0.396    -0.003     0.396
   6      -0.001    -0.001     0.187     0.000     0.187
   7      -0.005    -0.004     0.361    -0.002     0.360
   8      -0.003    -0.002     0.159    -0.001     0.159
   9      -0.004    -0.003     0.361    -0.001     0.360
  10      -0.005    -0.004     0.242    -0.002     0.241
  11      -0.001    -0.001     0.081    -0.001     0.081
  12      -0.215    -0.196     4.784    -0.133     4.765
  13      -0.007    -0.006     0.130    -0.004     0.129
  14      -0.079    -0.072     3.991    -0.040     3.985
  15      -0.088    -0.081     4.091    -0.046     4.084
  16      -0.005    -0.004     0.192    -0.002     0.192
  17      -0.009    -0.008     0.968    -0.002     0.967
  18      -0.003    -0.003     0.226    -0.001     0.226
  19      -0.003    -0.003     0.188    -0.001     0.187
  20      -0.001    -0.001     0.043    -0.001     0.043
  21      -0.107    -0.101     4.050    -0.063     4.043
  22       0.023     0.023    -0.378    -0.029    -0.378
  23      -0.001    -0.001     0.219     0.002     0.219
  24      -0.002    -0.001     0.160     0.002     0.160
  25      -0.000    -0.000    -0.016     0.000    -0.016
  26      -0.002    -0.002     0.193     0.002     0.193
  27      -0.001    -0.000     0.072     0.001     0.071

Dipolar hyperfine coupling parameters (MHz)
 ---------------------------------------------------------------------
  ion      A_xx      A_yy      A_zz      A_xy      A_xz      A_yz
 ---------------------------------------------------------------------
   1      -0.007    -0.022     0.029     0.000     0.021    -0.010
   2      -0.051     0.151    -0.100    -0.165     0.032    -0.124
   3       0.012    -0.003    -0.009     0.011     0.005     0.004
   4       0.909    -1.030     0.121     0.445     2.277     0.396
   5       0.259    -0.104    -0.155    -0.046    -0.050    -0.007
   6       0.006    -0.001    -0.004     0.027    -0.033    -0.020
   7       0.101    -0.035    -0.066     0.008     0.027     0.037
   8      -0.046    -0.031     0.076    -0.031     0.026    -0.007
   9       0.049    -0.006    -0.043    -0.063     0.021    -0.063
  10      -0.116    -0.108     0.224    -0.011     0.007     0.006
  11      -0.038    -0.029     0.067    -0.012    -0.031     0.020
  12      -0.192     0.726    -0.533    -0.984     0.343    -1.259
  13      -0.065     0.249    -0.185    -0.190    -0.009     0.025
  14      -0.070     0.229    -0.159     1.195     1.431     1.352
  15       0.622    -1.167     0.545    -0.436    -2.126     0.180
  16       0.140    -0.044    -0.095     0.034     0.030    -0.018
  17      -0.159     0.281    -0.123    -0.146     0.084    -0.176
  18      -0.012    -0.038     0.050     0.041     0.073     0.059
  19      -0.064    -0.022     0.086     0.000    -0.023     0.021
  20       0.016     0.015    -0.030     0.041     0.012     0.010
  21      -0.101    -0.588     0.689     0.669    -1.851    -1.133
  22      -0.052     0.012     0.040    -0.068    -0.031     0.030
  23       0.114    -0.057    -0.057    -0.026     0.001     0.003
  24      -0.052    -0.046     0.098     0.011    -0.019    -0.044
  25      -0.006     0.005     0.001     0.002     0.006     0.008
  26      -0.037     0.074    -0.038    -0.045    -0.035     0.046
  27      -0.027     0.031    -0.004    -0.007    -0.010     0.033
```

At Br14, atom 17 of the table, the tensor's principal values are -77.54, -184.31 and 261.85 V/Å². As 1 V/Å² is 10²⁰ V/m², Vzz = 26.185×10²¹ V/m², and η = |-7.754 − (-18.431)|/26.185 = 0.41. Its coupling is C_Q = eQVzz/h = 0.02418 × (308.7) × (26.185) = 195.454 MHz. At Fe1 the Mössbauer line splits by (e|QVzz|/2)√(1 + η²/3) c/Eγ = (160×10⁻³¹ × 1.006×10²¹/2) × 1.121 × c/(14.41×10³) = 0.19 mm/s.

| Site | Atoms | Vzz (10²¹ V/m²) | η |
| --- | --- | --- | --- |
| Mg1 | 1 | +0.904 ± 0.027 | 0.67 ± 0.02 |
| Fe1 | 1 | +1.006 ± 1.297 | 0.88 ± 0.53 |
| Zn1 | 1 | -3.784 ± 0.053 | 0.22 ± <0.01 |
| Br1 | 1 | +19.624 ± 0.972 | 0.30 ± 0.04 |
| Br2 | 1 | +14.335 ± 1.353 | 0.90 ± 0.03 |
| Br3 | 1 | +21.421 ± 0.858 | 0.10 ± 0.01 |
| Br4 | 1 | +13.286 ± 0.609 | 0.22 ± 0.03 |
| Br5 | 1 | +3.778 ± 0.322 | 0.58 ± <0.01 |
| Br6 | 1 | +8.347 ± 0.043 | 0.72 ± 0.02 |
| Br7 | 1 | -15.324 ± 1.091 | 0.46 ± 0.01 |
| Br8 | 1 | -5.131 ± 0.240 | 0.75 ± 0.11 |
| Br9 | 1 | +22.329 ± 0.887 | 0.12 ± 0.02 |
| Br10 | 1 | -6.314 ± 0.505 | 0.86 ± 0.01 |
| Br11 | 1 | +16.819 ± 0.469 | 0.19 ± <0.01 |
| Br12 | 1 | +18.295 ± 0.576 | 0.21 ± <0.01 |
| Br13 | 1 | -8.864 ± 0.108 | 0.99 ± 0.06 |
| Br14 | 1 | +26.185 ± 1.078 | 0.41 ± 0.01 |
| Br15 | 1 | +14.308 ± 0.811 | 0.13 ± 0.01 |
| Br16 | 1 | +10.436 ± 0.134 | 1.00 ± 0.07 |
| Br17 | 1 | +3.896 ± 0.193 | 0.80 ± 0.02 |
| Br18 | 1 | +18.399 ± 0.567 | 0.45 ± 0.02 |
| Ag1 | 1 | -11.947 ± 1.843 | 0.36 ± 0.03 |
| Ba1 | 1 | -7.046 ± 0.728 | 0.68 ± <0.01 |
| Ba2 | 1 | +4.723 ± 0.521 | 0.83 ± 0.02 |
| Ba3 | 1 | +7.670 ± 0.595 | 0.49 ± <0.01 |
| Ba4 | 1 | -6.666 ± 0.704 | 0.78 ± 0.01 |
| Ba5 | 1 | -4.538 ± 0.392 | 0.26 ± <0.01 |

| Site | Nucleus | C_Q (MHz) | Lines with no applied or hyperfine field (MHz) |
| --- | --- | --- | --- |
| Mg1 | ²⁵Mg | +4.35 ± 0.13 | 0.92, 1.21 |
| Zn1 | ⁶⁷Zn | -11.16 ± 0.16 | 1.76, 3.32 |
| Br1 | ⁷⁹Br | +146.5 ± 7.3 | 74.3 |
| Br2 | ⁷⁹Br | +107.0 ± 10.1 | 60.2 |
| Br3 | ⁷⁹Br | +159.9 ± 6.4 | 80.1 |
| Br4 | ⁷⁹Br | +99.2 ± 4.5 | 50.0 |
| Br5 | ⁷⁹Br | +28.20 ± 2.40 | 14.87 |
| Br6 | ⁷⁹Br | +62.3 ± 0.3 | 33.7 |
| Br7 | ⁷⁹Br | -114.4 ± 8.1 | 59.2 |
| Br8 | ⁷⁹Br | -38.3 ± 1.8 | 20.9 |
| Br9 | ⁷⁹Br | +166.7 ± 6.6 | 83.6 |
| Br10 | ⁷⁹Br | -47.1 ± 3.8 | 26.3 |
| Br11 | ⁷⁹Br | +125.5 ± 3.5 | 63.2 |
| Br12 | ⁷⁹Br | +136.6 ± 4.3 | 68.8 |
| Br13 | ⁷⁹Br | -66.2 ± 0.8 | 38.1 |
| Br14 | ⁷⁹Br | +195.5 ± 8.0 | 100.4 |
| Br15 | ⁷⁹Br | +106.8 ± 6.1 | 53.5 |
| Br16 | ⁷⁹Br | +77.9 ± 1.0 | 44.9 |
| Br17 | ⁷⁹Br | +29.08 ± 1.44 | 16.03 |
| Br18 | ⁷⁹Br | +137.3 ± 4.2 | 71.0 |
| Ba1 | ¹³⁷Ba | -40.2 ± 4.2 | 21.6 |
| Ba2 | ¹³⁷Ba | +26.95 ± 2.97 | 14.95 |
| Ba3 | ¹³⁷Ba | +43.8 ± 3.4 | 22.8 |
| Ba4 | ¹³⁷Ba | -38.0 ± 4.0 | 20.9 |
| Ba5 | ¹³⁷Ba | -25.89 ± 2.24 | 13.09 |

| Site | Nucleus | Quadrupole splitting (mm/s) |
| --- | --- | --- |
| Fe1 | ⁵⁷Fe | 0.19 ± 0.20 |

A contact field is the valence coupling A_tot and the core's A_1c together. The table's values are r²SCAN's, but for its last column. At Fe1 the field is (31.713 + (-41.079)) × 2.500 = -23.41 T. A negative field opposes the cell's net magnetic moment. Moments are those inside a sphere round each atom.

| Site | Moment (μB) | Valence part (T) | Core part (T) | Contact field (T) | Largest dipolar part (T) | Contact field in LAK (T) |
| --- | --- | --- | --- | --- | --- | --- |
| Mg1 | +0.001 | +0.11 | +0.00 | +0.11 ± 0.06 | +0.10 | +0.05 |
| Fe1 | +3.944 | +79.28 | -102.70 | -23.41 ± 7.02 | +0.50 | -16.39 |
| Zn1 | +0.001 | +0.58 | +0.00 | +0.58 ± <0.01 | +0.05 | +0.58 |
| Br1 | +0.096 | +8.22 | -0.18 | +8.04 ± 2.56 | +7.00 | +10.59 |
| Br2 | +0.007 | +0.77 | -0.01 | +0.76 ± 0.22 | +0.78 | +0.98 |
| Br3 | +0.001 | +0.38 | +0.00 | +0.38 ± 0.08 | +0.14 | +0.47 |
| Br4 | +0.004 | +0.66 | +0.00 | +0.65 ± 0.24 | +0.26 | +0.90 |
| Br5 | +0.002 | +0.29 | +0.00 | +0.28 ± 0.11 | +0.21 | +0.40 |
| Br6 | +0.004 | +0.74 | +0.00 | +0.73 ± 0.16 | +0.30 | +0.90 |
| Br7 | +0.005 | +0.49 | -0.01 | +0.48 ± 0.12 | +0.64 | +0.60 |
| Br8 | +0.001 | +0.15 | +0.00 | +0.15 ± 0.05 | +0.21 | +0.20 |
| Br9 | +0.170 | +7.71 | -0.37 | +7.34 ± 4.24 | +4.52 | +11.58 |
| Br10 | +0.006 | +0.21 | -0.01 | +0.19 ± 0.12 | +0.88 | +0.31 |
| Br11 | +0.065 | +8.09 | -0.11 | +7.98 ± 1.88 | +6.31 | +9.86 |
| Br12 | +0.072 | +8.18 | -0.12 | +8.06 ± 2.03 | +6.54 | +10.10 |
| Br13 | +0.004 | +0.34 | -0.01 | +0.33 ± 0.14 | +0.39 | +0.48 |
| Br14 | +0.010 | +1.93 | -0.01 | +1.92 ± 0.49 | +1.08 | +2.41 |
| Br15 | +0.003 | +0.40 | +0.00 | +0.40 ± 0.17 | +0.33 | +0.56 |
| Br16 | +0.003 | +0.36 | +0.00 | +0.36 ± 0.11 | +0.24 | +0.47 |
| Br17 | +0.001 | +0.07 | +0.00 | +0.06 ± 0.04 | +0.15 | +0.11 |
| Br18 | +0.090 | +7.35 | -0.17 | +7.18 ± 2.77 | +6.45 | +9.95 |
| Ag1 | +0.007 | -1.13 | -0.09 | -1.22 ± 0.20 | -0.28 | -1.02 |
| Ba1 | +0.001 | +0.68 | +0.00 | +0.69 ± 0.13 | +0.30 | +0.55 |
| Ba2 | +0.002 | +0.49 | +0.00 | +0.49 ± 0.09 | +0.26 | +0.41 |
| Ba3 | +0.000 | -0.02 | +0.00 | -0.02 ± 0.02 | +0.03 | -0.04 |
| Ba4 | +0.002 | +0.53 | +0.00 | +0.54 ± 0.05 | +0.23 | +0.49 |
| Ba5 | +0.001 | +0.22 | +0.00 | +0.23 ± 0.05 | +0.13 | +0.18 |

### BaBr2, a competing phase

Within 0.02 Å its space group is Pnma, and its cell of 12 atoms has these vectors in Å, which fix x, y and z: a₁ = (0.0000, -4.9363, 0.0000); a₂ = (-8.2428, 0.0000, 0.0000); a₃ = (0.0000, 0.0000, -9.9260). Each atom's number in VASP's tables for this cell (a supercell has its own), its site and its fractional coordinates are:

```
  1 Br1   0.25000 0.97099 0.32974
  2 Br1   0.75000 0.02901 0.67026
  3 Br1   0.25000 0.47099 0.17026
  4 Br1   0.75000 0.52901 0.82974
  5 Br2   0.75000 0.64363 0.43104
  6 Br2   0.25000 0.35637 0.56896
  7 Br2   0.75000 0.14363 0.06895
  8 Br2   0.25000 0.85637 0.93105
  9 Ba1   0.25000 0.75139 0.61975
 10 Ba1   0.75000 0.24861 0.38025
 11 Ba1   0.25000 0.25139 0.88025
 12 Ba1   0.75000 0.74861 0.11975
```

| Site | Atoms in the cell | Neighbours (within 1.2 times either atom's nearest, as they are or scaled by covalent radii, with no atom but hydrogen between; a cation among anions lists only those) |
| --- | --- | --- |
| Br1 | 4 | 5 Ba at 3.40–3.71 Å; 6 Br at 3.79–4.07 Å |
| Br2 | 4 | 4 Ba at 3.21–3.29 Å; 8 Br at 3.68–4.07 Å |
| Ba1 | 4 | 9 Br at 3.21–3.71 Å |

The main run is in r²SCAN, on a 5×3×3 mesh of k-points. Its settings, its last cycles and its gradients are:

```
ENCUT = 600
LASPH = True
EDIFF = 2.4e-06
ISMEAR = 0
SIGMA = 0.03
METAGGA = R2SCAN
LEFG = True

       N       E                     dE             d eps       ncg     rms          rms(c)
DAV:   6    -0.247709990050E+03   -0.64098E-04   -0.12748E-04  1984   0.637E-02    0.294E-02
DAV:   7    -0.247709999162E+03   -0.91122E-05   -0.14972E-05  1776   0.241E-02    0.137E-02
DAV:   8    -0.247709999557E+03   -0.39518E-06   -0.30949E-06  1152   0.104E-02
   1 F= -.24771000E+03 E0= -.24771000E+03  d E =-.739211E-11

Electric field gradients (V/A^2)
---------------------------------------------------------------------
 ion       V_xx      V_yy      V_zz      V_xy      V_xz      V_yz
---------------------------------------------------------------------
   1      -1.220    23.553   -22.332     0.000    27.141     0.000
   2      -1.220    23.553   -22.332     0.000    27.141     0.000
   3      -1.220    23.553   -22.332     0.000   -27.141    -0.000
   4      -1.220    23.553   -22.332    -0.000   -27.141    -0.000
   5      -9.042   -25.700    34.742    -0.000    29.046    -0.000
   6      -9.042   -25.700    34.742    -0.000    29.046    -0.000
   7      -9.042   -25.700    34.742    -0.000   -29.046    -0.000
   8      -9.042   -25.700    34.742     0.000   -29.046    -0.000
   9      19.163     4.547   -23.710     0.000   -40.249    -0.000
  10      19.163     4.547   -23.710    -0.000   -40.249     0.000
  11      19.163     4.547   -23.710     0.000    40.249    -0.000
  12      19.163     4.547   -23.710    -0.000    40.249    -0.000
```

For an error bar it is repeated in LAK, on a 5×3×3 mesh of k-points. Its settings, its last cycles and its gradients are:

```
ENCUT = 600
LASPH = True
EDIFF = 2.4e-06
ISMEAR = 0
SIGMA = 0.03
METAGGA = LAK
LEFG = True

       N       E                     dE             d eps       ncg     rms          rms(c)
DAV:   8     0.252319222172E+03    0.28475E-04   -0.65801E-05  2096   0.391E-02    0.142E-02
DAV:   9     0.252319228486E+03    0.63140E-05   -0.13672E-05  1592   0.146E-02    0.832E-03
DAV:  10     0.252319230164E+03    0.16778E-05   -0.10534E-06  1152   0.125E-02
   1 F= 0.25231923E+03 E0= 0.25231923E+03  d E =-.338357E-19

Electric field gradients (V/A^2)
---------------------------------------------------------------------
 ion       V_xx      V_yy      V_zz      V_xy      V_xz      V_yz
---------------------------------------------------------------------
   1      -2.245    22.310   -20.065     0.000    26.900     0.000
   2      -2.245    22.310   -20.065     0.000    26.900    -0.000
   3      -2.245    22.310   -20.065     0.000   -26.900    -0.000
   4      -2.245    22.310   -20.065    -0.000   -26.900    -0.000
   5      -8.292   -24.305    32.596    -0.000    27.761    -0.000
   6      -8.292   -24.305    32.596    -0.000    27.761    -0.000
   7      -8.292   -24.305    32.596    -0.000   -27.761     0.000
   8      -8.292   -24.305    32.596     0.000   -27.761    -0.000
   9      20.922     5.358   -26.280     0.000   -45.125    -0.000
  10      20.922     5.358   -26.280    -0.000   -45.125     0.000
  11      20.922     5.358   -26.280    -0.000    45.125    -0.000
  12      20.922     5.358   -26.280    -0.000    45.125    -0.000
```

At Br2, atom 5 of the table, the tensor's principal values are -23.52, -25.70 and 49.22 V/Å². As 1 V/Å² is 10²⁰ V/m², Vzz = 4.922×10²¹ V/m², and η = |-2.352 − (-2.570)|/4.922 = 0.04. Its coupling is C_Q = eQVzz/h = 0.02418 × (308.7) × (4.922) = 36.741 MHz.

| Site | Atoms | Vzz (10²¹ V/m²) | η |
| --- | --- | --- | --- |
| Br1 | 4 | -4.090 ± 0.141 | 0.15 ± 0.02 |
| Br2 | 4 | +4.922 ± 0.259 | 0.04 ± <0.01 |
| Ba1 | 4 | -4.788 ± 0.573 | 0.81 ± 0.01 |

| Site | Nucleus | C_Q (MHz) | Lines with no applied or hyperfine field (MHz) |
| --- | --- | --- | --- |
| Br1 | ⁷⁹Br | -30.5 ± 1.0 | 15.3 |
| Br2 | ⁷⁹Br | +36.7 ± 1.9 | 18.4 |
| Ba1 | ¹³⁷Ba | -27.32 ± 3.27 | 15.08 |

### BaZnBr4, a competing phase

Within 0.02 Å its space group is Pnna, and its cell of 24 atoms has these vectors in Å, which fix x, y and z: a₁ = (-7.6113, 0.0000, 0.0000); a₂ = (0.0000, 0.0000, -10.0997); a₃ = (0.0000, -10.1448, 0.0000). Each atom's number in VASP's tables for this cell (a supercell has its own), its site and its fractional coordinates are:

```
  1 Zn1   0.25000 0.17427 0.00000
  2 Zn1   0.25000 0.32573 0.50000
  3 Zn1   0.75000 0.82573 0.00000
  4 Zn1   0.75000 0.67427 0.50000
  5 Br1   0.50173 0.18507 0.54217
  6 Br1   0.50173 0.31493 0.95782
  7 Br1   0.99827 0.18507 0.45783
  8 Br1   0.99827 0.31493 0.04217
  9 Br1   0.49827 0.81493 0.45783
 10 Br1   0.49827 0.68507 0.04217
 11 Br1   0.00173 0.81493 0.54217
 12 Br1   0.00173 0.68507 0.95782
 13 Br2   0.83898 0.54806 0.31112
 14 Br2   0.83898 0.95194 0.18888
 15 Br2   0.66102 0.54806 0.68887
 16 Br2   0.66102 0.95194 0.81112
 17 Br2   0.16102 0.45194 0.68887
 18 Br2   0.16102 0.04806 0.81112
 19 Br2   0.33898 0.45194 0.31112
 20 Br2   0.33898 0.04806 0.18888
 21 Ba1   0.32488 0.75000 0.75000
 22 Ba1   0.17512 0.75000 0.25000
 23 Ba1   0.67512 0.25000 0.25000
 24 Ba1   0.82488 0.25000 0.75000
```

| Site | Atoms in the cell | Neighbours (within 1.2 times either atom's nearest, as they are or scaled by covalent radii, with no atom but hydrogen between; a cation among anions lists only those) |
| --- | --- | --- |
| Zn1 | 4 | 4 Br at 2.40–2.42 Å |
| Br1 | 8 | 1 Zn at 2.42 Å; 2 Ba at 3.31 Å |
| Br2 | 8 | 1 Zn at 2.40 Å; 2 Ba at 3.32–3.33 Å |
| Ba1 | 4 | 8 Br at 3.31–3.33 Å |

The main run is in r²SCAN, on a 3×3×3 mesh of k-points. Its settings, its last cycles and its gradients are:

```
ENCUT = 600
LASPH = True
EDIFF = 4.8e-06
ISMEAR = 0
SIGMA = 0.03
METAGGA = R2SCAN
LEFG = True

       N       E                     dE             d eps       ncg     rms          rms(c)
DAV:   7    -0.401996777280E+03    0.41842E-04   -0.46081E-05  3435   0.373E-02    0.755E-03
DAV:   8    -0.401996783012E+03   -0.57323E-05   -0.45877E-06  2040   0.445E-02    0.233E-03
DAV:   9    -0.401996784279E+03   -0.12673E-05   -0.28896E-06  1815   0.244E-02
   1 F= -.40199678E+03 E0= -.40199678E+03  d E =-.809865E-29

Electric field gradients (V/A^2)
---------------------------------------------------------------------
 ion       V_xx      V_yy      V_zz      V_xy      V_xz      V_yz
---------------------------------------------------------------------
   1      -2.331    -4.205     6.535   -11.380    -0.000    -0.000
   2      -2.331    -4.205     6.535    11.380    -0.000     0.000
   3      -2.331    -4.205     6.535   -11.380     0.000    -0.000
   4      -2.331    -4.205     6.535    11.380    -0.000     0.000
   5     105.644   -63.217   -42.427    45.870  -141.697   -30.446
   6     105.644   -63.217   -42.427   -45.870   141.697   -30.446
   7     105.644   -63.217   -42.427    45.870   141.697    30.446
   8     105.644   -63.217   -42.427   -45.870  -141.697    30.446
   9     105.644   -63.217   -42.427    45.870  -141.697   -30.446
  10     105.644   -63.217   -42.427   -45.870   141.697   -30.446
  11     105.644   -63.217   -42.427    45.870   141.697    30.446
  12     105.644   -63.217   -42.427   -45.870  -141.697    30.446
  13     -90.760    73.928    16.832  -100.157     8.223   139.324
  14     -90.760    73.928    16.832   100.157    -8.223   139.324
  15     -90.760    73.928    16.832  -100.157    -8.223  -139.324
  16     -90.760    73.928    16.832   100.157     8.223  -139.324
  17     -90.760    73.928    16.832  -100.157     8.223   139.324
  18     -90.760    73.928    16.832   100.157    -8.223   139.324
  19     -90.760    73.928    16.832  -100.157    -8.223  -139.324
  20     -90.760    73.928    16.832   100.157     8.223  -139.324
  21     -17.410    -1.486    18.896     0.000     0.000     1.477
  22     -17.410    -1.486    18.896     0.000     0.000    -1.477
  23     -17.410    -1.486    18.896     0.000     0.000     1.477
  24     -17.410    -1.486    18.896     0.000     0.000    -1.477
```

For an error bar it is repeated in LAK, on a 3×3×3 mesh of k-points. Its settings, its last cycles and its gradients are:

```
ENCUT = 600
LASPH = True
EDIFF = 4.8e-06
ISMEAR = 0
SIGMA = 0.03
METAGGA = LAK
LEFG = True

       N       E                     dE             d eps       ncg     rms          rms(c)
DAV:   6     0.437733783610E+03   -0.12990E-03   -0.13585E-03  3600   0.156E-01    0.335E-02
DAV:   7     0.437733788843E+03    0.52334E-05   -0.10760E-04  3285   0.788E-02    0.165E-02
DAV:   8     0.437733786941E+03   -0.19024E-05   -0.27637E-05  2745   0.358E-02
   1 F= 0.43773379E+03 E0= 0.43773379E+03  d E =-.198989E-25

Electric field gradients (V/A^2)
---------------------------------------------------------------------
 ion       V_xx      V_yy      V_zz      V_xy      V_xz      V_yz
---------------------------------------------------------------------
   1      -2.166    -4.277     6.443   -11.377    -0.000    -0.000
   2      -2.166    -4.277     6.443    11.377     0.000     0.000
   3      -2.166    -4.277     6.443   -11.377     0.000    -0.000
   4      -2.166    -4.277     6.443    11.377    -0.000     0.000
   5      99.573   -62.187   -37.386    41.539  -133.782   -26.659
   6      99.573   -62.187   -37.386   -41.539   133.782   -26.659
   7      99.573   -62.187   -37.386    41.539   133.782    26.659
   8      99.573   -62.187   -37.386   -41.539  -133.782    26.659
   9      99.573   -62.187   -37.386    41.539  -133.782   -26.659
  10      99.573   -62.187   -37.386   -41.539   133.782   -26.659
  11      99.573   -62.187   -37.386    41.539   133.782    26.659
  12      99.573   -62.187   -37.386   -41.539  -133.782    26.659
  13     -86.090    73.219    12.871   -93.662     4.411   128.835
  14     -86.090    73.219    12.871    93.662    -4.411   128.835
  15     -86.090    73.219    12.871   -93.662    -4.411  -128.835
  16     -86.090    73.219    12.871    93.662     4.411  -128.835
  17     -86.090    73.219    12.871   -93.662     4.411   128.835
  18     -86.090    73.219    12.871    93.662    -4.411   128.835
  19     -86.090    73.219    12.871   -93.662    -4.411  -128.835
  20     -86.090    73.219    12.871    93.662     4.411  -128.835
  21     -18.680    -0.782    19.462     0.000     0.000     2.870
  22     -18.680    -0.782    19.462     0.000     0.000    -2.870
  23     -18.680    -0.782    19.462     0.000     0.000     2.870
  24     -18.680    -0.782    19.462     0.000    -0.000    -2.870
```

At Br2, atom 13 of the table, the tensor's principal values are -35.33, -170.93 and 206.26 V/Å². As 1 V/Å² is 10²⁰ V/m², Vzz = 20.626×10²¹ V/m², and η = |-3.533 − (-17.093)|/20.626 = 0.66. Its coupling is C_Q = eQVzz/h = 0.02418 × (308.7) × (20.626) = 153.957 MHz.

| Site | Atoms | Vzz (10²¹ V/m²) | η |
| --- | --- | --- | --- |
| Zn1 | 4 | -1.469 ± 0.004 | 0.11 ± 0.01 |
| Br1 | 8 | +20.285 ± 1.185 | 0.27 ± 0.02 |
| Br2 | 8 | +20.626 ± 1.218 | 0.66 ± 0.04 |
| Ba1 | 4 | +1.900 ± 0.086 | 0.83 ± 0.05 |

| Site | Nucleus | C_Q (MHz) | Lines with no applied or hyperfine field (MHz) |
| --- | --- | --- | --- |
| Zn1 | ⁶⁷Zn | -4.33 ± 0.01 | 0.66, 1.30 |
| Br1 | ⁷⁹Br | +151.4 ± 8.8 | 76.6 |
| Br2 | ⁷⁹Br | +154.0 ± 9.1 | 82.3 |
| Ba1 | ¹³⁷Ba | +10.84 ± 0.49 | 6.02 |

### FeBr3, a competing phase

Within 0.02 Å its space group is R-3, and its cell of 8 atoms has these vectors in Å, which fix x, y and z: a₁ = (-6.4119, 0.0000, 0.0000); a₂ = (3.2060, -5.5529, 0.0000); a₃ = (3.2060, 1.8510, 6.1466). Each atom's number in VASP's tables for this cell (a supercell has its own), its site and its fractional coordinates are:

```
  1 Fe1   0.66701 0.33350 0.00052
  2 Fe1   0.33299 0.66650 0.99948
  3 Br1   0.51153 0.07878 0.23822
  4 Br1   0.15944 0.43275 0.23822
  5 Br1   0.80547 0.72669 0.23822
  6 Br1   0.48847 0.92122 0.76179
  7 Br1   0.84056 0.56725 0.76179
  8 Br1   0.19453 0.27331 0.76179
```

| Site | Atoms in the cell | Neighbours (within 1.2 times either atom's nearest, as they are or scaled by covalent radii, with no atom but hydrogen between; a cation among anions lists only those) |
| --- | --- | --- |
| Fe1 | 2 | 6 Br at 2.54 Å |
| Br1 | 6 | 2 Fe at 2.54 Å |

The main run is in r²SCAN+U, on a 5×5×4 mesh of k-points. Its settings, its last cycles and its gradients are:

```
ENCUT = 600
LASPH = True
EDIFF = 1.6e-06
ISMEAR = 0
SIGMA = 0.03
ISPIN = 2
LDAU = True
LDAUL = 2 -1
LDAUU = 2.4 0.0
METAGGA = R2SCAN
LEFG = True
LHYPERFINE = True
NGYROMAG = 1 1

       N       E                     dE             d eps       ncg     rms          rms(c)
DAV:  20    -0.114357913013E+03   -0.11154E-04   -0.10067E-06  6144   0.542E-02    0.502E-03
DAV:  21    -0.114357903699E+03    0.93133E-05   -0.12172E-06  6366   0.520E-02    0.340E-03
DAV:  22    -0.114357903680E+03    0.19493E-07   -0.85573E-07  6144   0.250E-02
   1 F= -.11435790E+03 E0= -.11435790E+03  d E =-.201434E-11  mag=    10.0000

Electric field gradients (V/A^2)
---------------------------------------------------------------------
 ion       V_xx      V_yy      V_zz      V_xy      V_xz      V_yz
---------------------------------------------------------------------
   1       1.220     1.223    -2.443     0.001     0.000     0.001
   2       1.220     1.223    -2.443     0.001     0.000     0.001
   3    -128.987   141.182   -12.194     0.675   136.430    -0.668
   4      74.224   -62.029   -12.194   116.649   -67.637   118.486
   5      73.055   -60.861   -12.194  -117.324   -68.794  -117.818
   6    -128.987   141.182   -12.194     0.675   136.430    -0.668
   7      74.224   -62.029   -12.194   116.649   -67.637   118.486
   8      73.055   -60.861   -12.194  -117.324   -68.794  -117.818
```

For an error bar it is repeated in LAK+U, on a 5×5×4 mesh of k-points. Its settings, its last cycles and its gradients are:

```
ENCUT = 600
LASPH = True
EDIFF = 1.6e-06
ISMEAR = 0
SIGMA = 0.03
ISPIN = 2
LDAU = True
LDAUL = 2 -1
LDAUU = 2.4 0.0
METAGGA = LAK
LEFG = True
LHYPERFINE = True
NGYROMAG = 1 1

       N       E                     dE             d eps       ncg     rms          rms(c)
DAV:  22     0.104234266958E+03    0.21842E-04   -0.93211E-07  6304   0.481E-02    0.246E-03
DAV:  23     0.104234271630E+03    0.46720E-05   -0.63476E-07  6184   0.239E-02    0.150E-03
DAV:  24     0.104234271583E+03   -0.46555E-07   -0.58343E-07  6160   0.274E-02
   1 F= 0.10423427E+03 E0= 0.10423427E+03  d E =-.672323E-51  mag=    10.0000

Electric field gradients (V/A^2)
---------------------------------------------------------------------
 ion       V_xx      V_yy      V_zz      V_xy      V_xz      V_yz
---------------------------------------------------------------------
   1       1.013     1.016    -2.030     0.001     0.000     0.001
   2       1.013     1.016    -2.030     0.001     0.000     0.001
   3    -125.851   138.076   -12.225     0.766   130.768    -0.352
   4      72.757   -60.532   -12.225   113.900   -65.079   113.425
   5      71.431   -59.205   -12.225  -114.666   -65.689  -113.073
   6    -125.851   138.076   -12.225     0.766   130.768    -0.352
   7      72.757   -60.532   -12.225   113.900   -65.079   113.425
   8      71.431   -59.205   -12.225  -114.666   -65.689  -113.073
```

In r²SCAN, every nucleus was given a gyromagnetic ratio of 1 MHz/T, so a coupling in MHz, times half of the cell's moment of 10.000 μB, is a field in tesla.

```
Fermi contact (isotropic) hyperfine coupling parameter (MHz)
 -------------------------------------------------------------
  ion      A_pw      A_1PS     A_1AE     A_1c      A_tot
 -------------------------------------------------------------
   1      12.302    12.297    15.454   -20.807    15.459
   2      12.302    12.297    15.454   -20.807    15.459
   3      -0.099    -0.104     2.815    -0.074     2.820
   4      -0.099    -0.104     2.815    -0.074     2.820
   5      -0.099    -0.104     2.815    -0.074     2.820
   6      -0.099    -0.104     2.815    -0.074     2.820
   7      -0.099    -0.104     2.815    -0.074     2.820
   8      -0.099    -0.104     2.815    -0.074     2.820

Dipolar hyperfine coupling parameters (MHz)
 ---------------------------------------------------------------------
  ion      A_xx      A_yy      A_zz      A_xy      A_xz      A_yz
 ---------------------------------------------------------------------
   1       0.038     0.038    -0.077     0.000     0.000     0.000
   2       0.038     0.038    -0.077     0.000     0.000     0.000
   3      -0.472     0.528    -0.055    -0.008     0.706    -0.024
   4       0.271    -0.215    -0.055     0.437    -0.332     0.623
   5       0.285    -0.229    -0.055    -0.429    -0.373    -0.599
   6      -0.472     0.528    -0.055    -0.008     0.706    -0.024
   7       0.271    -0.215    -0.055     0.437    -0.332     0.623
   8       0.285    -0.229    -0.055    -0.429    -0.373    -0.599
```

In LAK, every nucleus was given a gyromagnetic ratio of 1 MHz/T, so a coupling in MHz, times half of the cell's moment of 10.000 μB, is a field in tesla.

```
Fermi contact (isotropic) hyperfine coupling parameter (MHz)
 -------------------------------------------------------------
  ion      A_pw      A_1PS     A_1AE     A_1c      A_tot
 -------------------------------------------------------------
   1      12.671    12.652    17.019   -21.320    17.038
   2      12.671    12.652    17.019   -21.320    17.038
   3      -0.115    -0.106     3.874    -0.067     3.866
   4      -0.115    -0.106     3.874    -0.067     3.866
   5      -0.115    -0.106     3.874    -0.067     3.866
   6      -0.115    -0.106     3.874    -0.067     3.866
   7      -0.115    -0.106     3.874    -0.067     3.866
   8      -0.115    -0.106     3.874    -0.067     3.866

Dipolar hyperfine coupling parameters (MHz)
 ---------------------------------------------------------------------
  ion      A_xx      A_yy      A_zz      A_xy      A_xz      A_yz
 ---------------------------------------------------------------------
   1       0.034     0.034    -0.068     0.000     0.000     0.000
   2       0.034     0.034    -0.068     0.000     0.000     0.000
   3      -0.547     0.633    -0.086    -0.006     0.730    -0.022
   4       0.332    -0.247    -0.086     0.514    -0.346     0.644
   5       0.343    -0.258    -0.086    -0.508    -0.385    -0.621
   6      -0.547     0.633    -0.086    -0.006     0.730    -0.022
   7       0.332    -0.247    -0.086     0.514    -0.346     0.644
   8       0.343    -0.258    -0.086    -0.508    -0.385    -0.621
```

At Br1, atom 3 of the table, the tensor's principal values are 77.81, 141.18 and -219.00 V/Å². As 1 V/Å² is 10²⁰ V/m², Vzz = -21.900×10²¹ V/m², and η = |7.781 − (14.118)|/21.900 = 0.29. Its coupling is C_Q = eQVzz/h = 0.02418 × (308.7) × (-21.900) = -163.466 MHz. At Fe1 the Mössbauer line splits by (e|QVzz|/2)√(1 + η²/3) c/Eγ = (160×10⁻³¹ × 0.244×10²¹/2) × 1.000 × c/(14.41×10³) = 0.04 mm/s.

| Site | Atoms | Vzz (10²¹ V/m²) | η |
| --- | --- | --- | --- |
| Fe1 | 2 | -0.244 ± 0.041 | 0.00 ± <0.01 |
| Br1 | 6 | -21.900 ± 0.738 | 0.29 ± 0.02 |

| Site | Nucleus | C_Q (MHz) | Lines with no applied or hyperfine field (MHz) |
| --- | --- | --- | --- |
| Br1 | ⁷⁹Br | -163.5 ± 5.5 | 82.9 |

| Site | Nucleus | Quadrupole splitting (mm/s) |
| --- | --- | --- |
| Fe1 | ⁵⁷Fe | 0.04 ± 0.01 |

A contact field is the valence coupling A_tot and the core's A_1c together. The table's values are r²SCAN's, but for its last column. At Fe1 the field is (15.459 + (-20.807)) × 5.000 = -26.74 T. A negative field opposes the cell's net magnetic moment. Moments are those inside a sphere round each atom.

| Site | Moment (μB) | Valence part (T) | Core part (T) | Contact field (T) | Largest dipolar part (T) | Contact field in LAK (T) |
| --- | --- | --- | --- | --- | --- | --- |
| Fe1 | +4.059 | +77.30 | -104.04 | -26.74 ± 5.33 | -0.39 | -21.41 |
| Br1 | +0.213 | +14.10 | -0.37 | +13.73 ± 5.26 | -5.00 | +19.00 |

### MgBr2, a competing phase

Within 0.02 Å its space group is R-3m, and its cell of 3 atoms has these vectors in Å, which fix x, y and z: a₁ = (-3.8232, 0.0000, 0.0000); a₂ = (1.9116, -3.3110, 0.0000); a₃ = (1.9116, 1.1037, 6.2911). Each atom's number in VASP's tables for this cell (a supercell has its own), its site and its fractional coordinates are:

```
  1 Mg1   0.00000 0.00000 0.00000
  2 Br1   0.49202 0.74601 0.23803
  3 Br1   0.50798 0.25399 0.76197
```

| Site | Atoms in the cell | Neighbours (within 1.2 times either atom's nearest, as they are or scaled by covalent radii, with no atom but hydrogen between; a cation among anions lists only those) |
| --- | --- | --- |
| Mg1 | 1 | 6 Br at 2.67 Å |
| Br1 | 2 | 3 Mg at 2.67 Å |

The main run is in r²SCAN, on a 7×7×4 mesh of k-points. Its settings, its last cycles and its gradients are:

```
ENCUT = 600
LASPH = True
EDIFF = 6e-07
ISMEAR = 0
SIGMA = 0.03
METAGGA = R2SCAN
LEFG = True

       N       E                     dE             d eps       ncg     rms          rms(c)
DAV:   6    -0.500050824225E+02   -0.20573E-04   -0.15981E-05  2847   0.349E-02    0.185E-02
DAV:   7    -0.500050573082E+02    0.25114E-04   -0.19041E-06  2921   0.141E-02    0.425E-03
DAV:   8    -0.500050576717E+02   -0.36356E-06   -0.97018E-08  1615   0.548E-03
   1 F= -.50005058E+02 E0= -.50005058E+02  d E =-.131056E-40

Electric field gradients (V/A^2)
---------------------------------------------------------------------
 ion       V_xx      V_yy      V_zz      V_xy      V_xz      V_yz
---------------------------------------------------------------------
   1      -0.707    -0.687     1.394     0.012    -0.017    -0.014
   2      16.286    16.286   -32.572     0.000    -0.000    -0.000
   3      16.286    16.286   -32.572     0.000    -0.000    -0.000
```

For an error bar it is repeated in LAK, on a 7×7×4 mesh of k-points. Its settings, its last cycles and its gradients are:

```
ENCUT = 600
LASPH = True
EDIFF = 6e-07
ISMEAR = 0
SIGMA = 0.03
METAGGA = LAK
LEFG = True

       N       E                     dE             d eps       ncg     rms          rms(c)
DAV:  10     0.149539132133E+02   -0.31897E-05   -0.71678E-08  1476   0.478E-03    0.168E-03
DAV:  11     0.149539112420E+02   -0.19713E-05   -0.20421E-08  1491   0.257E-03    0.156E-04
DAV:  12     0.149539113810E+02    0.13898E-06   -0.42530E-09  1407   0.148E-03
   1 F= 0.14953911E+02 E0= 0.14953911E+02  d E =-.557235E-34

Electric field gradients (V/A^2)
---------------------------------------------------------------------
 ion       V_xx      V_yy      V_zz      V_xy      V_xz      V_yz
---------------------------------------------------------------------
   1      -0.565    -0.539     1.104     0.015    -0.021    -0.017
   2      16.393    16.393   -32.785     0.000    -0.000    -0.000
   3      16.393    16.393   -32.785     0.000    -0.000    -0.000
```

At Br1, atom 2 of the table, the tensor's principal values are 16.29, 16.29 and -32.57 V/Å². As 1 V/Å² is 10²⁰ V/m², Vzz = -3.257×10²¹ V/m², and η = |1.629 − (1.629)|/3.257 = 0.00. Its coupling is C_Q = eQVzz/h = 0.02418 × (308.7) × (-3.257) = -24.313 MHz.

| Site | Atoms | Vzz (10²¹ V/m²) | η |
| --- | --- | --- | --- |
| Mg1 | 1 | +0.139 ± 0.029 | 0.02 ± 0.01 |
| Br1 | 2 | -3.257 ± 0.021 | 0.00 ± <0.01 |

| Site | Nucleus | C_Q (MHz) | Lines with no applied or hyperfine field (MHz) |
| --- | --- | --- | --- |
| Mg1 | ²⁵Mg | +0.671 ± 0.139 | 0.101, 0.201 |
| Br1 | ⁷⁹Br | -24.31 ± 0.16 | 12.16 |

### AgBr, a competing phase

Within 0.02 Å its space group is Fm-3m, and its cell of 2 atoms has these vectors in Å, which fix x, y and z: a₁ = (0.0000, 2.8698, 2.8698); a₂ = (2.8698, 0.0000, 2.8699); a₃ = (2.8698, 2.8698, 0.0000). Each atom's number in VASP's tables for this cell (a supercell has its own), its site and its fractional coordinates are:

```
  1 Br1   0.50000 0.50000 0.50000
  2 Ag1   0.00000 0.00000 0.00000
```

| Site | Atoms in the cell | Neighbours (within 1.2 times either atom's nearest, as they are or scaled by covalent radii, with no atom but hydrogen between; a cation among anions lists only those) |
| --- | --- | --- |
| Br1 | 1 | 6 Ag at 2.87 Å |
| Ag1 | 1 | 6 Br at 2.87 Å |

The main run is in r²SCAN, on a 7×7×7 mesh of k-points. Its settings, its last cycles and its gradients are:

```
ENCUT = 600
LASPH = True
EDIFF = 4e-07
ISMEAR = 0
SIGMA = 0.03
METAGGA = R2SCAN
LEFG = True

       N       E                     dE             d eps       ncg     rms          rms(c)
DAV:   5    -0.334426977239E+02    0.12451E-04   -0.91903E-05  1744   0.158E-01    0.148E-02
DAV:   6    -0.334427045101E+02   -0.67862E-05   -0.10048E-05  2064   0.220E-02    0.229E-03
DAV:   7    -0.334427041423E+02    0.36780E-06   -0.45982E-07  1664   0.382E-03
   1 F= -.33442704E+02 E0= -.33442704E+02  d E =-.822685E-81

Electric field gradients (V/A^2)
---------------------------------------------------------------------
 ion       V_xx      V_yy      V_zz      V_xy      V_xz      V_yz
---------------------------------------------------------------------
   1       0.000     0.000    -0.000    -0.000    -0.000    -0.000
   2      -0.000    -0.000     0.000     0.000     0.000     0.000
```

For an error bar it is repeated in LAK, on a 7×7×7 mesh of k-points. Its settings, its last cycles and its gradients are:

```
ENCUT = 600
LASPH = True
EDIFF = 4e-07
ISMEAR = 0
SIGMA = 0.03
METAGGA = LAK
LEFG = True

       N       E                     dE             d eps       ncg     rms          rms(c)
DAV:   8     0.455442026607E+02   -0.53475E-06   -0.14043E-06  1728   0.118E-02    0.126E-03
DAV:   9     0.455442030681E+02    0.40738E-06   -0.10099E-07  1200   0.370E-03    0.172E-04
DAV:  10     0.455442032017E+02    0.13360E-06   -0.12575E-08  1168   0.806E-04
   1 F= 0.45544203E+02 E0= 0.45544203E+02  d E =-.109530E-13

Electric field gradients (V/A^2)
---------------------------------------------------------------------
 ion       V_xx      V_yy      V_zz      V_xy      V_xz      V_yz
---------------------------------------------------------------------
   1       0.000     0.000    -0.000    -0.001    -0.001    -0.001
   2      -0.000    -0.000     0.000     0.002     0.002     0.002
```

Every gradient is under 0.005×10²¹ V/m², which is the numerical noise.

| Site | Atoms | Vzz (10²¹ V/m²) | η |
| --- | --- | --- | --- |
| Br1 | 1 | +0.000 ± <0.001 | none |
| Ag1 | 1 | +0.000 ± <0.001 | none |

### Mössbauer parameters from our DFT code

A Mössbauer spectrum senses three things at a nucleus. The electrons' density there moves the centre of the lines, which is the isomer shift. An electric field gradient splits them through the nucleus's quadrupole moment, and a magnetic field splits them through its magnetic moment.

The VASP runs don't give the electrons' total density at a nucleus, so a second plane-wave program, our DFT code, was given the same cell and atomic positions for F1-1, BaZnBr4 and FeBr3. It was set to use r²SCAN and HSE06, a cutoff of 500 eV, Gaussian smearing and no spin–orbit coupling, with the atoms held still. Its PAW datasets are its own defaults, not VASP's. It was given no Hubbard U, since a value found for VASP doesn't carry over to it, so for F1-1 and FeBr3 the two programs also differ in that. Spins in F1-1 and FeBr3 were collinear and started from the same moments as in VASP's runs for the field gradients.

Our DFT code returns values at every nucleus. Those at Fe and Zn, which this study treats as Mössbauer elements, are listed below, rounded and with the atoms numbered as in VASP's tables. The column 'density' is the electrons' density at the nucleus in e/Å³. The column 'spin' is the density of spin-up minus spin-down electrons there, inner shells included, in the same unit, and 'moment' is the atom's spin moment in μB. The last six columns are the Cartesian components of the electric field gradient in 10²¹ V/m².

```
F1-1, r²SCAN, 2×2×2 k-points, smearing of 0.03 eV
warnings on these values: gradients_without_spin_orbit, stability_check_not_made
atom site       density      spin  moment       xx       yy       zz       xy       xz       yz
   2 Fe1     100467.256   -2.3674   3.787   -0.003   -0.288    0.291   -0.614   -0.243    0.121
   3 Zn1     166442.016    0.0827   0.001   -3.775    1.464    2.310   -0.391   -0.097   -0.018

F1-1, HSE06, 2×2×2 k-points, smearing of 0.03 eV
warnings on these values: gradients_without_spin_orbit, stability_check_not_made
atom site       density      spin  moment       xx       yy       zz       xy       xz       yz
   2 Fe1     100462.282   -4.8570   3.934   -0.392    0.361    0.031   -0.922   -0.448    0.051
   3 Zn1     166401.129    0.0553   0.001   -3.978    1.564    2.414   -0.404   -0.107    0.002
```

```
BaZnBr4, r²SCAN, 3×2×2 k-points, smearing of 0.03 eV
warnings on these values: gradients_without_spin_orbit
atom site       density       xx       yy       zz       xy       xz       yz
   1 Zn1     166442.812   -0.236   -0.413    0.649   -1.059    0.000    0.000
   2 Zn1     166442.812   -0.236   -0.413    0.649    1.059    0.000    0.000
   3 Zn1     166442.812   -0.236   -0.413    0.649   -1.059    0.000    0.000
   4 Zn1     166442.812   -0.236   -0.413    0.649    1.059    0.000    0.000

BaZnBr4, HSE06, 3×2×2 k-points, smearing of 0.03 eV
warnings on these values: gradients_without_spin_orbit
atom site       density       xx       yy       zz       xy       xz       yz
   1 Zn1     166402.164   -0.245   -0.427    0.672   -1.127    0.000    0.000
   2 Zn1     166402.164   -0.245   -0.427    0.672    1.127    0.000    0.000
   3 Zn1     166402.164   -0.245   -0.427    0.672   -1.127    0.000    0.000
   4 Zn1     166402.164   -0.245   -0.427    0.672    1.127    0.000    0.000
```

```
FeBr3, r²SCAN, 4×4×3 k-points, smearing of 0.03 eV
warnings on these values: symmetry_narrowed_by_mesh, stability_check_not_made
atom site       density      spin  moment       xx       yy       zz       xy       xz       yz
   1 Fe1     100465.926   -2.5834   3.927    0.130    0.136   -0.266    0.001    0.000    0.000
   2 Fe1     100465.926   -2.5834   3.927    0.130    0.136   -0.266    0.001    0.000    0.000

FeBr3, HSE06, 4×4×3 k-points, smearing of 0.03 eV
warnings on these values: symmetry_narrowed_by_mesh, stability_check_not_made
atom site       density      spin  moment       xx       yy       zz       xy       xz       yz
   1 Fe1     100460.510   -5.0393   4.054    0.139    0.141   -0.281    0.001   -0.001    0.000
   2 Fe1     100460.510   -5.0393   4.054    0.139    0.141   -0.281    0.001   -0.001    0.000
```

The warning gradients_without_spin_orbit means that spin–orbit coupling, which was left out, can change the field gradients at and near heavy atoms. The warning stability_check_not_made means that the run didn't test whether a lower electronic state lies close to the one that it found. The warning symmetry_narrowed_by_mesh means that the k-mesh has less symmetry than the crystal and the electrons take the mesh's, so like atoms can differ and a gradient can gain parts that the crystal's symmetry forbids.

Where a site has several atoms, its value is their mean. Where r²SCAN gives a and HSE06 gives b, the result is (a + b)/2 ± |a − b|/2. That ± shows how much the choice of functional matters. It leaves out any error that both runs share, such as from the structure or from the atoms' vibrations.

The isomer shift between two sites of one isotope is δ = α Δρ, where Δρ is the difference between the electrons' densities at their nuclei. The factor α depends on how the nucleus's size changes when it is excited, and can have either sign. These runs don't give α, so no shift is stated in mm/s, and whether a spectrometer would resolve two sites is left open. The ratios between one element's differences in density are still those between its differences in isomer shift. A measured line also moves with the atoms' vibrations (the second-order Doppler shift), which isn't included.

Nearly all of the density at a nucleus comes from the innermost shells, which bonding hardly changes, and its total depends on the functional. So a difference is only taken within one functional, from a calculated site that serves as the element's zero. The zero for Fe is Fe1 of FeBr3. There r²SCAN's total minus HSE06's is 100465.926 − 100460.510 = +5.416 e/Å³. The zero for Zn is Zn1 of BaZnBr4. There r²SCAN's total minus HSE06's is 166442.812 − 166402.164 = +40.648 e/Å³.

| Phase | Site | Atoms | r²SCAN | HSE06 | Density difference Δρ (e/Å³) |
| --- | --- | --- | --- | --- | --- |
| F1-1 | Fe1 | 1 | 100467.256 − 100465.926 = +1.330 | 100462.282 − 100460.510 = +1.772 | +1.55 ± 0.22 |
| FeBr3 | Fe1 | 2 | 100465.926 − 100465.926 = +0.000 | 100460.510 − 100460.510 = +0.000 | 0 (by definition) |
| F1-1 | Zn1 | 1 | 166442.016 − 166442.812 = -0.796 | 166401.129 − 166402.164 = -1.035 | -0.92 ± 0.12 |
| BaZnBr4 | Zn1 | 4 | 166442.812 − 166442.812 = +0.000 | 166402.164 − 166402.164 = +0.000 | 0 (by definition) |

The field gradient sets the quadrupole splitting, and our DFT code's is a second program's value to set beside VASP's. Each atom's tensor above is diagonalised by itself, and the site's eigenvalues are named so that |Vzz| ≥ |Vyy| ≥ |Vxx|. The asymmetry is η = (Vxx − Vyy)/Vzz. The eigenvalues are in 10²¹ V/m².

| Phase | Site | Functional | Vxx | Vyy | Vzz | η |
| --- | --- | --- | --- | --- | --- | --- |
| F1-1 | Fe1 | r²SCAN | +0.108 | +0.671 | -0.779 | (0.108 − 0.671)/(-0.779) = 0.723 |
| F1-1 | Fe1 | HSE06 | +0.050 | +1.068 | -1.118 | (0.050 − 1.068)/(-1.118) = 0.911 |
| FeBr3 | Fe1 | r²SCAN | +0.130 | +0.136 | -0.266 | (0.130 − 0.136)/(-0.266) = 0.023 |
| FeBr3 | Fe1 | HSE06 | +0.139 | +0.141 | -0.281 | (0.139 − 0.141)/(-0.281) = 0.007 |
| F1-1 | Zn1 | r²SCAN | +1.493 | +2.312 | -3.806 | (1.493 − 2.312)/(-3.806) = 0.215 |
| F1-1 | Zn1 | HSE06 | +1.593 | +2.416 | -4.009 | (1.593 − 2.416)/(-4.009) = 0.205 |
| BaZnBr4 | Zn1 | r²SCAN | +0.649 | +0.738 | -1.387 | (0.649 − 0.738)/(-1.387) = 0.064 |
| BaZnBr4 | Zn1 | HSE06 | +0.672 | +0.795 | -1.467 | (0.672 − 0.795)/(-1.467) = 0.084 |

Fe1 of FeBr3 lies on an axis of threefold or higher symmetry, so its η is 0. A run can give another value only because its k-mesh lacks that axis.

Taken together, the runs give these gradients.

| Phase | Site | Atoms | Vzz (10²¹ V/m²) | η |
| --- | --- | --- | --- | --- |
| F1-1 | Fe1 | 1 | -0.95 ± 0.17 | 0.82 ± 0.09 |
| FeBr3 | Fe1 | 2 | -0.27 ± 0.01 | 0 (by symmetry) |
| F1-1 | Zn1 | 1 | -3.91 ± 0.10 | 0.21 ± 0.01 |
| BaZnBr4 | Zn1 | 4 | -1.43 ± 0.04 | 0.07 ± 0.01 |

A spin density s at the nucleus makes the Fermi contact field B = (2/3) μ₀ μB s, which splits the lines magnetically while the spins are ordered. With SciPy's physical constants, 1 e/Å³ gives (2/3) × 1.25664×10⁻⁶ T m/A × 9.27401×10⁻²⁴ A m² × 10³⁰ m⁻³ = 7.769 T. Where a site's atoms have moments of at least 0.5 μB in every run, s is multiplied by the sign of the atom's moment, so that a negative field opposes that moment. At other sites only the size of s is used, and the field is written with no sign.

| Phase | Site | Atoms | Cell's starting spins | r²SCAN | HSE06 | Contact field (T) |
| --- | --- | --- | --- | --- | --- | --- |
| F1-1 | Fe1 | 1 | parallel | 7.769 × (-2.3674) = -18.39 | 7.769 × (-4.8570) = -37.73 | -28.1 ± 9.7 |
| FeBr3 | Fe1 | 2 | parallel | 7.769 × (-2.5834) = -20.07 | 7.769 × (-5.0393) = -39.15 | -29.6 ± 9.5 |
| F1-1 | Zn1 | 1 | parallel | 7.769 × 0.0827 = 0.64 | 7.769 × 0.0553 = 0.43 | 0.5 ± 0.1 |

This is only the contact part of the hyperfine field. A measured splitting also holds the orbital and dipolar parts, which aren't included here. There is no row for BaZnBr4, which ran without spin.

### Pictures

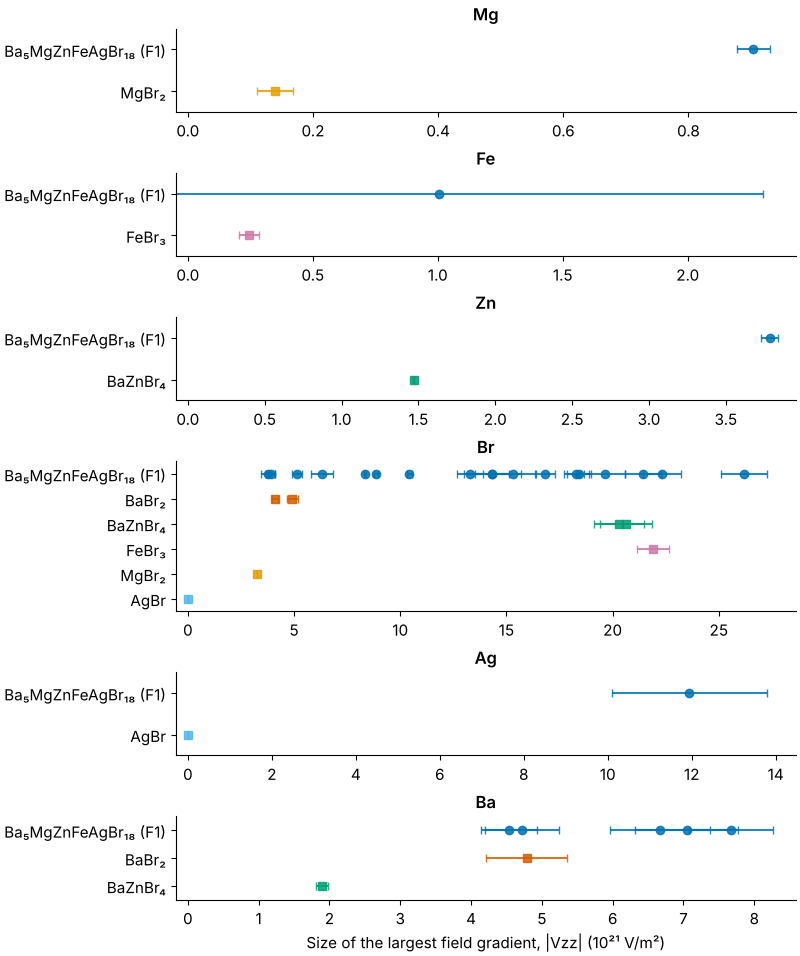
The size of the largest principal field gradient, |Vzz|, at each site of Ba5MgZnFeAgBr18 (F1), as circles, and of its competing phases, as squares, in VASP's r²SCAN+U. A bar is the change to LAK. Each element has its own scale.

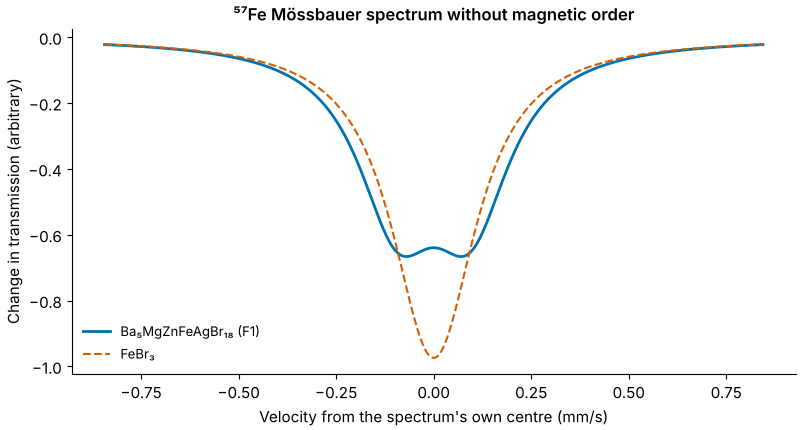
The ⁵⁷Fe Mössbauer spectrum of a powder with no static magnetic field, from VASP's gradients in r²SCAN+U. Lines are drawn 0.25 mm/s wide. Isomer shifts aren't drawn, so every site is centred on zero.

Each is the whole time from the start to the converged result. Like runs can differ several times over from one machine to another.

```
Our DFT code, r²SCAN, densities at the nuclei, Ba5MgZnFeAgBr18 (F1-1), 27 atoms, 500 eV, 2×2×2 k-points: 0.63 min on 16 virtual CPU cores (Intel(R) Xeon(R) Processor)
Our DFT code, HSE06, densities at the nuclei, Ba5MgZnFeAgBr18 (F1-1), 27 atoms, 500 eV, 2×2×2 k-points: 12.2 min on 16 virtual CPU cores (Intel(R) Xeon(R) Processor @ 2.30GHz)
Our DFT code, r²SCAN, densities at the nuclei, BaZnBr4, 24 atoms, 500 eV, 3×2×2 k-points: 0.18 min on 16 virtual CPU cores (Intel(R) Xeon(R) Processor @ 2.30GHz)
Our DFT code, HSE06, densities at the nuclei, BaZnBr4, 24 atoms, 500 eV, 3×2×2 k-points: 1.6 min on 16 virtual CPU cores (Intel(R) Xeon(R) Processor @ 2.30GHz)
Our DFT code, r²SCAN, densities at the nuclei, FeBr3, 8 atoms, 500 eV, 4×4×3 k-points: 0.17 min on 16 virtual CPU cores (Intel(R) Xeon(R) Processor @ 2.30GHz)
Our DFT code, HSE06, densities at the nuclei, FeBr3, 8 atoms, 500 eV, 4×4×3 k-points: 1.5 min on 16 virtual CPU cores (Intel(R) Xeon(R) Processor @ 2.30GHz)
```

Further known sources of error: the PAW files or their frozen cores.

## Core-level photoemission of Ba5MgZnFeAgBr18, polymorph F1

A core electron's binding energy is the cost of taking it out, and has two parts. The first is the depth of its level in the ground state, which follows the electrostatic potential at the atom. The second is the energy that the other electrons gain as they screen the hole. The second's change between crystals can outweigh the first's, so both are calculated. What the hole adds to the depth is E(hole) − E(ground) + the level in that supercell + the images' correction, or in a metal less the Fermi level in place of that correction. Softer PAW files move the zero of all levels, so a supercell's level differs from that in the crystal's own cell.

The depths come from the crystal's own cell, in r²SCAN+U at a cutoff of 500 eV, on the structure that r²SCAN+rVV10 relaxed. They are repeated in LAK, a meta-GGA of another design, for an error bar. A level includes exchange and correlation, and feels the potential over its own shell, so its shifts differ from shell to shell, and from those of the electrostatic potential at the core. The holes are made one at a time in supercells, in the same functional at 450 eV with the atoms held, and with softer PAW files for the atoms that only screen. They are made on sites that are picked to differ in depth and in neighbours, and each other site takes the screening of the one that is most like it in both.

Every energy with a hole holds a constant of that atom's PAW file, so the sums below aren't binding energies, and only their differences between crystals or sites have meaning. Each crystal's energies are counted from its own valence top, or from its Fermi level if it has no gap. A spectrometer counts from the Fermi level, whose place in a gap depends on the sample, so a measurement would shift all of one insulator's lines together, and their spacings are the safer test. Spin–orbit partners, multiplets and satellites aren't calculated.

Ordering of polymorph F1: F1-1, P1, 27 atoms, standing for orderings with 97% of the polymorph's weight at 300 K.

Spins in F1-1 are parallel (ferromagnetic), as relaxed, which need not be the lowest order; in FeBr3 are parallel (ferromagnetic), as relaxed, which need not be the lowest order. U − J is 2.4 eV on Fe (set by HSE06's moment), in r²SCAN and LAK alike. The orbitals' filling isn't controlled, so a shell that can be filled in several ways need not be in the lowest, or in the same one in every run.

For reference, BaBr2, BaZnBr4, FeBr3, MgBr2 and AgBr are relaxed in the same way and put through the same calculation. They made up the lowest mixture of competing phases at 0 K in the learned potential of the structure search. DFT may favour another mixture, so a sample that split could hold other phases, with other spectra.

### Ba5MgZnFeAgBr18, polymorph F1, ordering F1-1

Within 0.02 Å its space group is P1, and its cell of 27 atoms has these vectors in Å, which fix x, y and z: a₁ = (9.1756, -0.0257, -0.0069); a₂ = (-0.9310, 9.5996, -0.0142); a₃ = (-1.4685, -1.9223, 9.4694). Each atom's number in VASP's tables for this cell (a supercell has its own), its site and its fractional coordinates are:

(This output is printed above, under “Field gradients and hyperfine fields at the nuclei of Ba5MgZnFeAgBr18, polymorph F1”.)

(This table is printed above, under “Field gradients and hyperfine fields at the nuclei of Ba5MgZnFeAgBr18, polymorph F1”.)

The ground state in r²SCAN+U, on a 3×3×3 mesh, where the highest filled level is at 1.4172 and the lowest empty one at 2.7905 eV. Its core levels, by atom, are:

```
       N       E                     dE             d eps       ncg     rms          rms(c)
DAV:  20    -0.473553585706E+03   -0.27924E-05   -0.71899E-06  6760   0.310E-02
   1 F= -.47355359E+03 E0= -.47355359E+03  d E =-.160370E-74  mag=     5.0001

the core state eigenenergies are
   1-  1s  -1276.0541  2s    -80.2100  2p    -46.3316
   2-  1s  -7046.8288  2s   -830.8087  2p   -710.4823
   3-  1s  -9582.7167  2s  -1172.8067  2p  -1019.7241  3s   -131.7001  3p    -85.0994
   4-  1s -13385.3851  2s  -1750.9078  2p  -1547.9140  3s   -241.0646  3p   -175.7146
       3d    -67.1329
   5-  1s -13385.0056  2s  -1750.5107  2p  -1547.5193  3s   -240.6361  3p   -175.2850
       3d    -66.7006
   6-  1s -13385.1370  2s  -1750.6436  2p  -1547.6520  3s   -240.7710  3p   -175.4200
       3d    -66.8360
   7-  1s -13385.4472  2s  -1750.9594  2p  -1547.9671  3s   -241.0962  3p   -175.7455
       3d    -67.1623
   8-  1s -13384.8100  2s  -1750.3363  2p  -1547.3422  3s   -240.4916  3p   -175.1415
       3d    -66.5606
   9-  1s -13385.0728  2s  -1750.5929  2p  -1547.5996  3s   -240.7391  3p   -175.3887
       3d    -66.8068
  10-  1s -13385.1820  2s  -1750.6937  2p  -1547.7013  3s   -240.8315  3p   -175.4807
       3d    -66.8974
  11-  1s -13385.0654  2s  -1750.5726  2p  -1547.5811  3s   -240.6950  3p   -175.3439
       3d    -66.7599
  12-  1s -13385.3687  2s  -1750.8844  2p  -1547.8915  3s   -241.0325  3p   -175.6822
       3d    -67.0994
  13-  1s -13384.7971  2s  -1750.3092  2p  -1547.3170  3s   -240.4384  3p   -175.0874
       3d    -66.5043
  14-  1s -13385.5790  2s  -1751.1007  2p  -1548.1070  3s   -241.2556  3p   -175.9055
       3d    -67.3238
  15-  1s -13385.4486  2s  -1750.9677  2p  -1547.9744  3s   -241.1163  3p   -175.7660
       3d    -67.1838
  16-  1s -13384.7203  2s  -1750.2436  2p  -1547.2498  3s   -240.3957  3p   -175.0455
       3d    -66.4641
  17-  1s -13385.0800  2s  -1750.5935  2p  -1547.6009  3s   -240.7325  3p   -175.3819
       3d    -66.7987
  18-  1s -13385.1165  2s  -1750.6363  2p  -1547.6429  3s   -240.7879  3p   -175.4377
       3d    -66.8557
  19-  1s -13385.1580  2s  -1750.6753  2p  -1547.6823  3s   -240.8152  3p   -175.4646
       3d    -66.8822
  20-  1s -13384.6839  2s  -1750.2127  2p  -1547.2183  3s   -240.3730  3p   -175.0231
       3d    -66.4425
  21-  1s -13385.5098  2s  -1751.0183  2p  -1548.0264  3s   -241.1507  3p   -175.7999
       3d    -67.2160
  22-  1s -25428.3628  2s  -3761.7617  2p  -3379.4327  3s   -694.4993  3p   -567.6671
       3d   -367.6042
  23-  1s -37378.2654  2s  -5930.6684  2p  -5324.1221  3s  -1257.9003  3p  -1062.2832
       3d   -778.5534  4s   -245.9835  4p   -182.2720  4d    -89.2369
  24-  1s -37378.0265  2s  -5930.4314  2p  -5323.8849  3s  -1257.6671  3p  -1062.0499
       3d   -778.3197  4s   -245.7566  4p   -182.0457  4d    -89.0119
  25-  1s -37378.3528  2s  -5930.7548  2p  -5324.2086  3s  -1257.9851  3p  -1062.3679
       3d   -778.6383  4s   -246.0651  4p   -182.3533  4d    -89.3174
  26-  1s -37378.0486  2s  -5930.4533  2p  -5323.9067  3s  -1257.6898  3p  -1062.0726
       3d   -778.3422  4s   -245.7811  4p   -182.0704  4d    -89.0370
  27-  1s -37378.3455  2s  -5930.7485  2p  -5324.2023  3s  -1257.9791  3p  -1062.3619
       3d   -778.6323  4s   -246.0590  4p   -182.3472  4d    -89.3114
```

The ground state in LAK+U, on a 3×3×3 mesh, where the highest filled level is at 1.5200 and the lowest empty one at 3.0892 eV. Its core levels, by atom, are:

```
       N       E                     dE             d eps       ncg     rms          rms(c)
DAV:  20     0.489661866718E+03   -0.20260E-06   -0.24632E-05  9070   0.504E-02
   1 F= 0.48966187E+03 E0= 0.48966187E+03  d E =-.343706E-31  mag=     4.9999

the core state eigenenergies are
   1-  1s  -1277.7692  2s    -81.8625  2p    -47.5453
   2-  1s  -7057.0636  2s   -835.6134  2p   -715.8775
   3-  1s  -9594.4003  2s  -1178.3065  2p  -1025.9422  3s   -134.2668  3p    -87.2985
   4-  1s -13400.3503  2s  -1758.6190  2p  -1556.4626  3s   -244.7424  3p   -179.1087
       3d    -69.8294
   5-  1s -13399.9302  2s  -1758.1822  2p  -1556.0280  3s   -244.2747  3p   -178.6399
       3d    -69.3579
   6-  1s -13400.1106  2s  -1758.3615  2p  -1556.2074  3s   -244.4521  3p   -178.8173
       3d    -69.5351
   7-  1s -13400.4050  2s  -1758.6635  2p  -1556.5085  3s   -244.7668  3p   -179.1323
       3d    -69.8513
   8-  1s -13399.7669  2s  -1758.0369  2p  -1555.8806  3s   -244.1549  3p   -178.5208
       3d    -69.2413
   9-  1s -13400.0479  2s  -1758.3114  2p  -1556.1559  3s   -244.4195  3p   -178.7851
       3d    -69.5046
  10-  1s -13400.1360  2s  -1758.3926  2p  -1556.2378  3s   -244.4942  3p   -178.8595
       3d    -69.5781
  11-  1s -13400.0354  2s  -1758.2876  2p  -1556.1336  3s   -244.3744  3p   -178.7394
       3d    -69.4573
  12-  1s -13400.3050  2s  -1758.5679  2p  -1556.4121  3s   -244.6845  3p   -179.0508
       3d    -69.7709
  13-  1s -13399.7839  2s  -1758.0394  2p  -1555.8851  3s   -244.1306  3p   -178.4958
       3d    -69.2144
  14-  1s -13400.5561  2s  -1758.8238  2p  -1556.6676  3s   -244.9450  3p   -179.3111
       3d    -70.0316
  15-  1s -13400.4172  2s  -1758.6822  2p  -1556.5264  3s   -244.7970  3p   -179.1629
       3d    -69.8829
  16-  1s -13399.6978  2s  -1757.9633  2p  -1555.8076  3s   -244.0754  3p   -178.4411
       3d    -69.1610
  17-  1s -13400.0372  2s  -1758.2954  2p  -1556.1404  3s   -244.3985  3p   -178.7640
       3d    -69.4828
  18-  1s -13400.0491  2s  -1758.3161  2p  -1556.1599  3s   -244.4358  3p   -178.8019
       3d    -69.5223
  19-  1s -13400.1518  2s  -1758.4116  2p  -1556.2567  3s   -244.5121  3p   -178.8774
       3d    -69.5963
  20-  1s -13399.6371  2s  -1757.9099  2p  -1555.7533  3s   -244.0333  3p   -178.3994
       3d    -69.1204
  21-  1s -13400.4707  2s  -1758.7273  2p  -1556.5725  3s   -244.8294  3p   -179.1952
       3d    -69.9141
  22-  1s -25449.5745  2s  -3773.3508  2p  -3392.0759  3s   -699.0863  3p   -572.2680
       3d   -372.4604
  23-  1s -37404.3692  2s  -5945.6471  2p  -5340.3078  3s  -1263.8665  3p  -1068.4787
       3d   -785.6606  4s   -249.1672  4p   -185.3467  4d    -91.8487
  24-  1s -37404.1178  2s  -5945.3981  2p  -5340.0585  3s  -1263.6217  3p  -1068.2339
       3d   -785.4153  4s   -248.9295  4p   -185.1096  4d    -91.6130
  25-  1s -37404.4537  2s  -5945.7305  2p  -5340.3914  3s  -1263.9481  3p  -1068.5603
       3d   -785.7424  4s   -249.2454  4p   -185.4245  4d    -91.9257
  26-  1s -37404.1431  2s  -5945.4233  2p  -5340.0836  3s  -1263.6478  3p  -1068.2599
       3d   -785.4412  4s   -248.9574  4p   -185.1376  4d    -91.6412
  27-  1s -37404.4483  2s  -5945.7260  2p  -5340.3868  3s  -1263.9436  3p  -1068.5557
       3d   -785.7379  4s   -249.2405  4p   -185.4197  4d    -91.9211
```

A level's depth is the highest filled level less its own energy:

| Site | Shell | Depth in r²SCAN (eV) | Depth in LAK (eV) |
| --- | --- | --- | --- |
| Mg1 | 2p | 47.749 | 49.065 |
| Fe1 | 2p | 711.899 | 717.398 |
| Zn1 | 2p | 1021.141 | 1027.462 |
| Br1 | 3d | 68.550 | 71.349 |
| Br2 | 3d | 68.118 | 70.878 |
| Br3 | 3d | 68.253 | 71.055 |
| Br4 | 3d | 68.579 | 71.371 |
| Br5 | 3d | 67.978 | 70.761 |
| Br6 | 3d | 68.224 | 71.025 |
| Br7 | 3d | 68.315 | 71.098 |
| Br8 | 3d | 68.177 | 70.977 |
| Br9 | 3d | 68.517 | 71.291 |
| Br10 | 3d | 67.921 | 70.734 |
| Br11 | 3d | 68.741 | 71.552 |
| Br12 | 3d | 68.601 | 71.403 |
| Br13 | 3d | 67.881 | 70.681 |
| Br14 | 3d | 68.216 | 71.003 |
| Br15 | 3d | 68.273 | 71.042 |
| Br16 | 3d | 68.299 | 71.116 |
| Br17 | 3d | 67.860 | 70.640 |
| Br18 | 3d | 68.633 | 71.434 |
| Ag1 | 3d | 369.021 | 373.980 |
| Ba1 | 3d | 779.971 | 787.181 |
| Ba2 | 3d | 779.737 | 786.935 |
| Ba3 | 3d | 780.055 | 787.262 |
| Ba4 | 3d | 779.759 | 786.961 |
| Ba5 | 3d | 780.049 | 787.258 |

Its holes are made in a supercell of 54 atoms, in which a hole's images lie at least 12.4 Å away. The electron leaves the cell, whose charge a uniform background cancels.

The charge's images are screened by the electrons' permittivity, which r²SCAN gives, for independent particles and at zero frequency, as:

```
  frequency dependent      REAL DIELECTRIC FUNCTION (independent particle, no local field effects) density-density
     E(ev)        X           Y           Z
  ------------------------------------------------
    0.000000    4.096219    4.023800    4.046204
```

Only the diagonal is shown and used.

With it, Ewald's sum for a point charge in this supercell gives 0.430 eV, which the images have taken off the hole's energy and is added back.

A hole in Mg1's 2p shell, on a 2×2×2 mesh, with a net moment of 10 μB before it. The net moment is held, since making a hole flips no spin. The settings with the hole are below, and then the last cycles without it and with it.

```
ENCUT = 450
LREAL = Auto
NBANDS = 230
ISMEAR = 0
SIGMA = 0.03
ISPIN = 2
LDAU = True
LDAUL = -1 -1 2 -1 -1 -1 -1
LDAUU = 0.0 0.0 2.4 0.0 0.0 0.0 0.0
METAGGA = R2SCAN
ICORELEVEL = 2
CLNT = 1
CLN = 2
CLL = 1
CLZ = 1
NELECT = 434.0
NUPDOWN = 10

       N       E                     dE             d eps       ncg     rms          rms(c)
DAV:  18    -0.937025320629E+03   -0.19760E-03   -0.12700E-04  5970   0.758E-02    0.283E-02
DAV:  19    -0.937025346175E+03   -0.25546E-04   -0.73542E-05  5415   0.960E-02
   1 F= -.93702535E+03 E0= -.93702535E+03  d E =-.208974E-36  mag=     9.9999
the core state eigenenergies are
   1-  1s  -1276.7154  2s    -80.8719  2p    -46.9936

       N       E                     dE             d eps       ncg     rms          rms(c)
DAV:  13    -0.927769632274E+03   -0.39587E-04   -0.79215E-04 10455   0.887E-02    0.408E-02
DAV:  14    -0.927769655865E+03   -0.23591E-04   -0.17398E-04  6660   0.484E-02
   1 F= -.92776966E+03 E0= -.92776966E+03  d E =-.327310E-25  mag=    10.0000
```

VASP's list of core levels for the supercell without the hole has it at -46.9936 eV. So the hole adds (-927.770) − (-937.025) + (-46.994) + 0.430 = -37.308 eV to the level's depth.

A hole in Fe1's 2p shell, on a 2×2×2 mesh, with a net moment of 10 μB before it. The atom's own moment goes from 3.94 to 2.75 μB. The net moment is held, since making a hole flips no spin. The hole pulls an empty level down to the valence top or below it, and the gap, which is negative if an empty level of one spin lies under a filled one of the other, goes from 1.33 to 0.01 eV. Electrons flow into that level, and the charge may spread. The settings with the hole are below, and then the last cycles without it and with it.

```
ENCUT = 450
LREAL = Auto
NBANDS = 230
ISMEAR = 0
SIGMA = 0.1
ISPIN = 2
LDAU = True
LDAUL = -1 2 2 -1 -1 -1 -1
LDAUU = 0.0 2.4 2.4 0.0 0.0 0.0 0.0
METAGGA = R2SCAN
ICORELEVEL = 2
CLNT = 2
CLN = 2
CLL = 1
CLZ = 1
NELECT = 434.0
NUPDOWN = 10

       N       E                     dE             d eps       ncg     rms          rms(c)
DAV:  18    -0.937023672339E+03   -0.18863E-03   -0.17448E-04  6510   0.981E-02    0.276E-02
DAV:  19    -0.937023698936E+03   -0.26597E-04   -0.69990E-05  5265   0.594E-02
   1 F= -.93702370E+03 E0= -.93702370E+03  d E =-.265200E-18  mag=     9.9997
the core state eigenenergies are
   3-  1s  -7047.3033  2s   -831.3645  2p   -711.0274

       N       E                     dE             d eps       ncg     rms          rms(c)
DAV:  50    -0.138104940832E+04   -0.16197E-03   -0.63915E-04  8985   0.340E-01    0.468E-02
DAV:  51    -0.138104943000E+04   -0.21683E-04   -0.14183E-04  6435   0.133E-01
   1 F= -.13810494E+04 E0= -.13810230E+04  d E =-.527698E-01  mag=    10.0000
```

VASP's list of core levels for the supercell without the hole has it at -711.0274 eV. So the hole adds (-1381.023) − (-937.024) + (-711.027) + 0.430 = -1154.597 eV to the level's depth.

A hole in Zn1's 2p shell, on a 2×2×2 mesh, with a net moment of 10 μB before it. The net moment is held, since making a hole flips no spin. The settings with the hole are below, and then the last cycles without it and with it.

```
ENCUT = 450
LREAL = Auto
NBANDS = 230
ISMEAR = 0
SIGMA = 0.03
ISPIN = 2
LDAU = True
LDAUL = -1 2 -1 -1 -1 -1 -1
LDAUU = 0.0 2.4 0.0 0.0 0.0 0.0 0.0
METAGGA = R2SCAN
ICORELEVEL = 2
CLNT = 3
CLN = 2
CLL = 1
CLZ = 1
NELECT = 434.0
NUPDOWN = 10

       N       E                     dE             d eps       ncg     rms          rms(c)
DAV:  18    -0.937027438391E+03   -0.18556E-03   -0.11875E-04  5490   0.822E-02    0.254E-02
DAV:  19    -0.937027454722E+03   -0.16331E-04   -0.94284E-05  5550   0.720E-02
   1 F= -.93702745E+03 E0= -.93702745E+03  d E =-.414043E-34  mag=     9.9997
the core state eigenenergies are
   5-  1s  -9583.3917  2s  -1173.4740  2p  -1020.3934  3s   -132.3308  3p    -85.7292

       N       E                     dE             d eps       ncg     rms          rms(c)
DAV:  13    -0.125037309598E+04   -0.15984E-04   -0.61801E-04 10650   0.932E-02    0.440E-02
DAV:  14    -0.125037313531E+04   -0.39332E-04   -0.16258E-04  6645   0.504E-02
   1 F= -.12503731E+04 E0= -.12503731E+04  d E =-.388361E-14  mag=    10.0000
```

VASP's list of core levels for the supercell without the hole has it at -1020.3934 eV. So the hole adds (-1250.373) − (-937.027) + (-1020.393) + 0.430 = -1333.309 eV to the level's depth.

A hole in Br3's 3d shell, on a 2×2×2 mesh, with a net moment of 10 μB before it. The net moment is held, since making a hole flips no spin. The settings with the hole are below, and then the last cycles without it and with it.

```
ENCUT = 450
LREAL = Auto
NBANDS = 230
ISMEAR = 0
SIGMA = 0.03
ISPIN = 2
LDAU = True
LDAUL = -1 2 -1 -1 -1 -1 -1
LDAUU = 0.0 2.4 0.0 0.0 0.0 0.0 0.0
METAGGA = R2SCAN
ICORELEVEL = 2
CLNT = 4
CLN = 3
CLL = 2
CLZ = 1
NELECT = 434.0
NUPDOWN = 10

       N       E                     dE             d eps       ncg     rms          rms(c)
DAV:  18    -0.937029488133E+03   -0.19677E-03   -0.14751E-04  6225   0.863E-02    0.265E-02
DAV:  19    -0.937029518275E+03   -0.30143E-04   -0.46527E-05  5115   0.711E-02
   1 F= -.93702952E+03 E0= -.93702952E+03  d E =-.370090E-28  mag=     9.9998
the core state eigenenergies are
   7-  1s -13385.7960  2s  -1751.3025  2p  -1548.3109  3s   -241.4299  3p   -176.0789
       3d    -67.4948

       N       E                     dE             d eps       ncg     rms          rms(c)
DAV:  13    -0.100387260934E+04   -0.15047E-03   -0.75881E-04 10260   0.957E-02    0.479E-02
DAV:  14    -0.100387263388E+04   -0.24544E-04   -0.71123E-05  6045   0.336E-02
   1 F= -.10038726E+04 E0= -.10038726E+04  d E =-.404467E-23  mag=    10.0000
```

VASP's list of core levels for the supercell without the hole has it at -67.4948 eV. So the hole adds (-1003.873) − (-937.030) + (-67.495) + 0.430 = -133.908 eV to the level's depth.

A hole in Br7's 3d shell, on a 2×2×2 mesh, with a net moment of 10 μB before it. The net moment is held, since making a hole flips no spin. The settings with the hole are below, and then the last cycles without it and with it.

```
ENCUT = 450
LREAL = Auto
NBANDS = 230
ISMEAR = 0
SIGMA = 0.03
ISPIN = 2
LDAU = True
LDAUL = -1 2 -1 -1 -1 -1 -1
LDAUU = 0.0 2.4 0.0 0.0 0.0 0.0 0.0
METAGGA = R2SCAN
ICORELEVEL = 2
CLNT = 4
CLN = 3
CLL = 2
CLZ = 1
NELECT = 434.0
NUPDOWN = 10

       N       E                     dE             d eps       ncg     rms          rms(c)
DAV:  18    -0.937029468419E+03   -0.19683E-03   -0.14514E-04  6300   0.853E-02    0.265E-02
DAV:  19    -0.937029498358E+03   -0.29939E-04   -0.47500E-05  5070   0.730E-02
   1 F= -.93702950E+03 E0= -.93702950E+03  d E =-.226945E-33  mag=     9.9998
the core state eigenenergies are
   7-  1s -13385.8477  2s  -1751.3590  2p  -1548.3666  3s   -241.4961  3p   -176.1454
       3d    -67.5620

       N       E                     dE             d eps       ncg     rms          rms(c)
DAV:  12    -0.100380720342E+04   -0.33255E-03   -0.12920E-03 10545   0.948E-02    0.624E-02
DAV:  13    -0.100380723599E+04   -0.32573E-04   -0.97423E-05  5700   0.513E-02
   1 F= -.10038072E+04 E0= -.10038072E+04  d E =-.123472E-19  mag=    10.0000
```

VASP's list of core levels for the supercell without the hole has it at -67.5620 eV. So the hole adds (-1003.807) − (-937.029) + (-67.562) + 0.430 = -133.910 eV to the level's depth.

A hole in Br8's 3d shell, on a 2×2×2 mesh, with a net moment of 10 μB before it. The net moment is held, since making a hole flips no spin. The settings with the hole are below, and then the last cycles without it and with it.

```
ENCUT = 450
LREAL = Auto
NBANDS = 230
ISMEAR = 0
SIGMA = 0.03
ISPIN = 2
LDAU = True
LDAUL = -1 2 -1 -1 -1 -1 -1
LDAUU = 0.0 2.4 0.0 0.0 0.0 0.0 0.0
METAGGA = R2SCAN
ICORELEVEL = 2
CLNT = 4
CLN = 3
CLL = 2
CLZ = 1
NELECT = 434.0
NUPDOWN = 10

       N       E                     dE             d eps       ncg     rms          rms(c)
DAV:  18    -0.937029219641E+03   -0.19790E-03   -0.14546E-04  6300   0.843E-02    0.266E-02
DAV:  19    -0.937029250155E+03   -0.30514E-04   -0.49251E-05  5205   0.729E-02
   1 F= -.93702925E+03 E0= -.93702925E+03  d E =-.107712E-28  mag=     9.9999
the core state eigenenergies are
   7-  1s -13385.7192  2s  -1751.2269  2p  -1548.2353  3s   -241.3503  3p   -175.9992
       3d    -67.4153

       N       E                     dE             d eps       ncg     rms          rms(c)
DAV:  12    -0.100397271058E+04   -0.29902E-03   -0.20756E-03 10710   0.118E-01    0.655E-02
DAV:  13    -0.100397273441E+04   -0.23834E-04   -0.13849E-04  6225   0.492E-02
   1 F= -.10039727E+04 E0= -.10039727E+04  d E =-.184374E-12  mag=    10.0000
```

VASP's list of core levels for the supercell without the hole has it at -67.4153 eV. So the hole adds (-1003.973) − (-937.029) + (-67.415) + 0.430 = -133.929 eV to the level's depth.

A hole in Br9's 3d shell, on a 2×2×2 mesh, with a net moment of 10 μB before it. The net moment is held, since making a hole flips no spin. The hole pulls an empty level down to the valence top or below it, and the gap, which is negative if an empty level of one spin lies under a filled one of the other, goes from 1.33 to 0.04 eV. Electrons flow into that level, and the charge may spread. The settings with the hole are below, and then the last cycles without it and with it.

```
ENCUT = 450
LREAL = Auto
NBANDS = 230
ISMEAR = 0
SIGMA = 0.03
ISPIN = 2
LDAU = True
LDAUL = -1 2 -1 -1 -1 -1 -1
LDAUU = 0.0 2.4 0.0 0.0 0.0 0.0 0.0
METAGGA = R2SCAN
ICORELEVEL = 2
CLNT = 4
CLN = 3
CLL = 2
CLZ = 1
NELECT = 434.0
NUPDOWN = 10

       N       E                     dE             d eps       ncg     rms          rms(c)
DAV:  18    -0.937029907781E+03   -0.20961E-03   -0.15530E-04  6345   0.844E-02    0.254E-02
DAV:  19    -0.937029929370E+03   -0.21588E-04   -0.53896E-05  5100   0.839E-02
   1 F= -.93702993E+03 E0= -.93702993E+03  d E =-.669446E-31  mag=     9.9999
the core state eigenenergies are
   7-  1s -13386.0306  2s  -1751.5462  2p  -1548.5533  3s   -241.6940  3p   -176.3437
       3d    -67.7609

       N       E                     dE             d eps       ncg     rms          rms(c)
DAV:  20    -0.100396946396E+04   -0.13134E-03   -0.35779E-04  6585   0.125E-01    0.614E-02
DAV:  21    -0.100396951550E+04   -0.51546E-04   -0.18795E-04  7140   0.976E-02
   1 F= -.10039695E+04 E0= -.10039669E+04  d E =-.523608E-02  mag=    10.0000
```

VASP's list of core levels for the supercell without the hole has it at -67.7609 eV. So the hole adds (-1003.967) − (-937.030) + (-67.761) + 0.430 = -134.268 eV to the level's depth.

A hole in Br11's 3d shell, on a 2×2×2 mesh, with a net moment of 10 μB before it. The net moment is held, since making a hole flips no spin. The settings with the hole are below, and then the last cycles without it and with it.

```
ENCUT = 450
LREAL = Auto
NBANDS = 230
ISMEAR = 0
SIGMA = 0.03
ISPIN = 2
LDAU = True
LDAUL = -1 2 -1 -1 -1 -1 -1
LDAUU = 0.0 2.4 0.0 0.0 0.0 0.0 0.0
METAGGA = R2SCAN
ICORELEVEL = 2
CLNT = 4
CLN = 3
CLL = 2
CLZ = 1
NELECT = 434.0
NUPDOWN = 10

       N       E                     dE             d eps       ncg     rms          rms(c)
DAV:  18    -0.937029744649E+03   -0.19360E-03   -0.15086E-04  6285   0.865E-02    0.275E-02
DAV:  19    -0.937029777989E+03   -0.33340E-04   -0.52093E-05  5160   0.602E-02
   1 F= -.93702978E+03 E0= -.93702978E+03  d E =-.285745E-35  mag=     9.9998
the core state eigenenergies are
   7-  1s -13386.2419  2s  -1751.7633  2p  -1548.7696  3s   -241.9177  3p   -176.5675
       3d    -67.9857

       N       E                     dE             d eps       ncg     rms          rms(c)
DAV:  14    -0.100352620392E+04   -0.48058E-04   -0.70027E-04 10005   0.802E-02    0.479E-02
DAV:  15    -0.100352619981E+04    0.41085E-05   -0.48609E-05  5130   0.458E-02
   1 F= -.10035262E+04 E0= -.10035262E+04  d E =-.717230E-12  mag=    10.0000
```

VASP's list of core levels for the supercell without the hole has it at -67.9857 eV. So the hole adds (-1003.526) − (-937.030) + (-67.986) + 0.430 = -134.052 eV to the level's depth.

A hole in Br14's 3d shell, on a 2×2×2 mesh, with a net moment of 10 μB before it. The net moment is held, since making a hole flips no spin. The settings with the hole are below, and then the last cycles without it and with it.

```
ENCUT = 450
LREAL = Auto
NBANDS = 230
ISMEAR = 0
SIGMA = 0.03
ISPIN = 2
LDAU = True
LDAUL = -1 2 -1 -1 -1 -1 -1
LDAUU = 0.0 2.4 0.0 0.0 0.0 0.0 0.0
METAGGA = R2SCAN
ICORELEVEL = 2
CLNT = 4
CLN = 3
CLL = 2
CLZ = 1
NELECT = 434.0
NUPDOWN = 10

       N       E                     dE             d eps       ncg     rms          rms(c)
DAV:  18    -0.937029641073E+03   -0.20370E-03   -0.15525E-04  6300   0.867E-02    0.255E-02
DAV:  19    -0.937029667610E+03   -0.26537E-04   -0.46482E-05  5145   0.746E-02
   1 F= -.93702967E+03 E0= -.93702967E+03  d E =-.228183E-39  mag=     9.9998
the core state eigenenergies are
   7-  1s -13385.7368  2s  -1751.2504  2p  -1548.2578  3s   -241.3896  3p   -176.0389
       3d    -67.4558

       N       E                     dE             d eps       ncg     rms          rms(c)
DAV:  13    -0.100394474361E+04   -0.10873E-03   -0.55083E-04 10770   0.802E-02    0.794E-02
DAV:  14    -0.100394473031E+04    0.13302E-04   -0.91454E-05  5895   0.341E-02
   1 F= -.10039447E+04 E0= -.10039447E+04  d E =-.275737E-12  mag=    10.0000
```

VASP's list of core levels for the supercell without the hole has it at -67.4558 eV. So the hole adds (-1003.945) − (-937.030) + (-67.456) + 0.430 = -133.941 eV to the level's depth.

A hole in Br16's 3d shell, on a 2×2×2 mesh, with a net moment of 10 μB before it. The net moment is held, since making a hole flips no spin. The settings with the hole are below, and then the last cycles without it and with it.

```
ENCUT = 450
LREAL = Auto
NBANDS = 230
ISMEAR = 0
SIGMA = 0.03
ISPIN = 2
LDAU = True
LDAUL = -1 2 -1 -1 -1 -1 -1
LDAUU = 0.0 2.4 0.0 0.0 0.0 0.0 0.0
METAGGA = R2SCAN
ICORELEVEL = 2
CLNT = 4
CLN = 3
CLL = 2
CLZ = 1
NELECT = 434.0
NUPDOWN = 10

       N       E                     dE             d eps       ncg     rms          rms(c)
DAV:  18    -0.937028920560E+03   -0.19511E-03   -0.14112E-04  6180   0.846E-02    0.269E-02
DAV:  19    -0.937028952069E+03   -0.31509E-04   -0.47886E-05  5205   0.730E-02
   1 F= -.93702895E+03 E0= -.93702895E+03  d E =-.166336E-29  mag=     9.9998
the core state eigenenergies are
   7-  1s -13385.8141  2s  -1751.3317  2p  -1548.3387  3s   -241.4722  3p   -176.1216
       3d    -67.5393

       N       E                     dE             d eps       ncg     rms          rms(c)
DAV:  12    -0.100374184419E+04   -0.29182E-03   -0.14435E-03 11160   0.952E-02    0.658E-02
DAV:  13    -0.100374184900E+04   -0.48086E-05   -0.94455E-05  5745   0.449E-02
   1 F= -.10037418E+04 E0= -.10037418E+04  d E =-.486587E-17  mag=    10.0000
```

VASP's list of core levels for the supercell without the hole has it at -67.5393 eV. So the hole adds (-1003.742) − (-937.029) + (-67.539) + 0.430 = -133.822 eV to the level's depth.

A hole in Br17's 3d shell, on a 2×2×2 mesh, with a net moment of 10 μB before it. The net moment is held, since making a hole flips no spin. The settings with the hole are below, and then the last cycles without it and with it.

```
ENCUT = 450
LREAL = Auto
NBANDS = 230
ISMEAR = 0
SIGMA = 0.03
ISPIN = 2
LDAU = True
LDAUL = -1 2 -1 -1 -1 -1 -1
LDAUU = 0.0 2.4 0.0 0.0 0.0 0.0 0.0
METAGGA = R2SCAN
ICORELEVEL = 2
CLNT = 4
CLN = 3
CLL = 2
CLZ = 1
NELECT = 434.0
NUPDOWN = 10

       N       E                     dE             d eps       ncg     rms          rms(c)
DAV:  18    -0.937029298942E+03   -0.19029E-03   -0.14513E-04  6120   0.865E-02    0.270E-02
DAV:  19    -0.937029331745E+03   -0.32803E-04   -0.47745E-05  5145   0.681E-02
   1 F= -.93702933E+03 E0= -.93702933E+03  d E =-.881046E-31  mag=     9.9998
the core state eigenenergies are
   7-  1s -13385.3233  2s  -1750.8535  2p  -1547.8589  3s   -241.0161  3p   -175.6663
       3d    -67.0860

       N       E                     dE             d eps       ncg     rms          rms(c)
DAV:  13    -0.100422704099E+04   -0.12596E-03   -0.90640E-04 11205   0.957E-02    0.455E-02
DAV:  14    -0.100422703288E+04    0.81116E-05   -0.55905E-05  5250   0.302E-02
   1 F= -.10042270E+04 E0= -.10042270E+04  d E =-.129442E-12  mag=    10.0000
```

VASP's list of core levels for the supercell without the hole has it at -67.0860 eV. So the hole adds (-1004.227) − (-937.029) + (-67.086) + 0.430 = -133.854 eV to the level's depth.

A hole in Br18's 3d shell, on a 2×2×2 mesh, with a net moment of 10 μB before it. The net moment is held, since making a hole flips no spin. The settings with the hole are below, and then the last cycles without it and with it.

```
ENCUT = 450
LREAL = Auto
NBANDS = 230
ISMEAR = 0
SIGMA = 0.03
ISPIN = 2
LDAU = True
LDAUL = -1 2 -1 -1 -1 -1 -1
LDAUU = 0.0 2.4 0.0 0.0 0.0 0.0 0.0
METAGGA = R2SCAN
ICORELEVEL = 2
CLNT = 4
CLN = 3
CLL = 2
CLZ = 1
NELECT = 434.0
NUPDOWN = 10

       N       E                     dE             d eps       ncg     rms          rms(c)
DAV:  18    -0.937029480400E+03   -0.19891E-03   -0.13079E-04  6120   0.842E-02    0.297E-02
DAV:  19    -0.937029506292E+03   -0.25892E-04   -0.59714E-05  5085   0.984E-02
   1 F= -.93702951E+03 E0= -.93702951E+03  d E =-.919301E-33  mag=     9.9999
the core state eigenenergies are
   7-  1s -13386.1714  2s  -1751.6796  2p  -1548.6878  3s   -241.8117  3p   -176.4609
       3d    -67.8771

       N       E                     dE             d eps       ncg     rms          rms(c)
DAV:  14    -0.100374395396E+04   -0.84605E-04   -0.46006E-04  8910   0.557E-02    0.509E-02
DAV:  15    -0.100374395649E+04   -0.25243E-05   -0.29704E-05  5190   0.627E-02
   1 F= -.10037440E+04 E0= -.10037440E+04  d E =-.279435E-22  mag=    10.0000
```

VASP's list of core levels for the supercell without the hole has it at -67.8771 eV. So the hole adds (-1003.744) − (-937.030) + (-67.877) + 0.430 = -134.162 eV to the level's depth.

A hole in Ag1's 3d shell, on a 2×2×2 mesh, with a net moment of 10 μB before it. The net moment is held, since making a hole flips no spin. The settings with the hole are below, and then the last cycles without it and with it.

```
ENCUT = 450
LREAL = Auto
NBANDS = 234
ISMEAR = 0
SIGMA = 0.03
ISPIN = 2
LDAU = True
LDAUL = -1 2 -1 -1 -1 -1 -1
LDAUU = 0.0 2.4 0.0 0.0 0.0 0.0 0.0
NELECT = 442.0
METAGGA = R2SCAN
ICORELEVEL = 2
CLNT = 5
CLN = 3
CLL = 2
CLZ = 1
NUPDOWN = 10

       N       E                     dE             d eps       ncg     rms          rms(c)
DAV:  18    -0.934910666642E+03   -0.13757E-03   -0.26638E-04  8025   0.155E-01    0.373E-02
DAV:  19    -0.934910698509E+03   -0.31866E-04   -0.24473E-04  6825   0.108E-01
   1 F= -.93491070E+03 E0= -.93491070E+03  d E =-.231676E-14  mag=    10.0005
the core state eigenenergies are
  43-  1s -25428.8623  2s  -3762.2943  2p  -3379.9603  3s   -695.0910  3p   -568.2588
       3d   -368.1913

       N       E                     dE             d eps       ncg     rms          rms(c)
DAV:  12    -0.136041333742E+04   -0.28971E-03   -0.26825E-03 12540   0.135E-01    0.132E-01
DAV:  13    -0.136041336810E+04   -0.30681E-04   -0.19310E-04  6720   0.674E-02
   1 F= -.13604134E+04 E0= -.13604134E+04  d E =-.705440E-67  mag=    10.0000
```

VASP's list of core levels for the supercell without the hole has it at -368.1913 eV. So the hole adds (-1360.413) − (-934.911) + (-368.191) + 0.430 = -793.264 eV to the level's depth.

The hole in Ba1 gave nothing, since the electrons didn't settle.

A hole in Ba2's 3d shell, on a 2×2×2 mesh, with a net moment of 10 μB before it. The net moment is held, since making a hole flips no spin. The settings with the hole are below, and then the last cycles without it and with it.

```
ENCUT = 450
LREAL = Auto
NBANDS = 230
ISMEAR = 0
SIGMA = 0.03
ISPIN = 2
LDAU = True
LDAUL = -1 2 -1 -1 -1 -1 -1
LDAUU = 0.0 2.4 0.0 0.0 0.0 0.0 0.0
METAGGA = R2SCAN
ICORELEVEL = 2
CLNT = 6
CLN = 3
CLL = 2
CLZ = 1
NELECT = 434.0
NUPDOWN = 10

       N       E                     dE             d eps       ncg     rms          rms(c)
DAV:  18    -0.938430937338E+03   -0.18615E-03   -0.16377E-04  6405   0.865E-02    0.295E-02
DAV:  19    -0.938430970238E+03   -0.32900E-04   -0.52583E-05  4965   0.920E-02
   1 F= -.93843097E+03 E0= -.93843097E+03  d E =-.606221E-31  mag=     9.9996
the core state eigenenergies are
  45-  1s -37378.6228  2s  -5931.0275  2p  -5324.4810  3s  -1258.2629  3p  -1062.6457
       3d   -778.9155  4s   -246.3519  4p   -182.6409  4d    -89.6070

       N       E                     dE             d eps       ncg     rms          rms(c)
DAV:  99    -0.967483751435E+03    0.64980E-03   -0.95031E-04  6750   0.660E-02    0.478E-01
DAV: 100    -0.967483763531E+03   -0.12096E-04   -0.12363E-04  5100   0.595E-02
   1 F= -.96748376E+03 E0= -.96748374E+03  d E =-.403602E-04  mag=     9.9987
```

VASP's list of core levels for the supercell without the hole has it at -778.9155 eV. So the hole adds (-967.484) − (-938.431) + (-778.915) + 0.430 = -807.538 eV to the level's depth.

The hole in Ba3 gave nothing, since the electrons didn't settle.

The hole in Ba4 gave nothing, since the electrons didn't settle.

The hole in Ba5 gave nothing, since the electrons didn't settle.

| Site | Depth (eV) | Hole taken from | What it adds (eV) | Sum (eV) |
| --- | --- | --- | --- | --- |
| Mg1 | 47.749 | Mg1 | -37.308 | 10.441 |
| Fe1 | 711.899 | Fe1 | -1154.597 | -442.697 |
| Zn1 | 1021.141 | Zn1 | -1333.309 | -312.168 |
| Br1 | 68.550 | Br9 | -134.268 | -65.718 |
| Br2 | 68.118 | Br8 | -133.929 | -65.811 |
| Br3 | 68.253 | Br3 | -133.908 | -65.655 |
| Br4 | 68.579 | Br3 | -133.908 | -65.328 |
| Br5 | 67.978 | Br17 | -133.854 | -65.876 |
| Br6 | 68.224 | Br16 | -133.822 | -65.598 |
| Br7 | 68.315 | Br7 | -133.910 | -65.595 |
| Br8 | 68.177 | Br8 | -133.929 | -65.752 |
| Br9 | 68.517 | Br9 | -134.268 | -65.751 |
| Br10 | 67.921 | Br17 | -133.854 | -65.932 |
| Br11 | 68.741 | Br11 | -134.052 | -65.311 |
| Br12 | 68.601 | Br18 | -134.162 | -65.561 |
| Br13 | 67.881 | Br17 | -133.854 | -65.972 |
| Br14 | 68.216 | Br14 | -133.941 | -65.725 |
| Br15 | 68.273 | Br3 | -133.908 | -65.635 |
| Br16 | 68.299 | Br16 | -133.822 | -65.523 |
| Br17 | 67.860 | Br17 | -133.854 | -65.994 |
| Br18 | 68.633 | Br18 | -134.162 | -65.528 |
| Ag1 | 369.021 | Ag1 | -793.264 | -424.243 |
| Ba1 | 779.971 | Ba2 | -807.538 | -27.568 |
| Ba2 | 779.737 | Ba2 | -807.538 | -27.801 |
| Ba3 | 780.055 | Ba2 | -807.538 | -27.483 |
| Ba4 | 779.759 | Ba2 | -807.538 | -27.779 |
| Ba5 | 780.049 | Ba2 | -807.538 | -27.489 |

### BaBr2, a competing phase

Within 0.02 Å its space group is Pnma, and its cell of 12 atoms has these vectors in Å, which fix x, y and z: a₁ = (0.0000, -4.9363, 0.0000); a₂ = (-8.2428, 0.0000, 0.0000); a₃ = (0.0000, 0.0000, -9.9260). Each atom's number in VASP's tables for this cell (a supercell has its own), its site and its fractional coordinates are:

(This output is printed above, under “Field gradients and hyperfine fields at the nuclei of Ba5MgZnFeAgBr18, polymorph F1”.)

(This table is printed above, under “Field gradients and hyperfine fields at the nuclei of Ba5MgZnFeAgBr18, polymorph F1”.)

The ground state in r²SCAN, on a 5×3×3 mesh, where the highest filled level is at 1.0698 and the lowest empty one at 5.8031 eV. Its core levels, by atom, are:

```
       N       E                     dE             d eps       ncg     rms          rms(c)
DAV:   8    -0.247697928079E+03    0.26604E-06   -0.17518E-06  1152   0.109E-02
   1 F= -.24769793E+03 E0= -.24769793E+03  d E =-.893124E-12

the core state eigenenergies are
   1-  1s -13384.5574  2s  -1750.0652  2p  -1547.0737  3s   -240.1865  3p   -174.8353
       3d    -66.2515
   2-  1s -13384.5574  2s  -1750.0652  2p  -1547.0737  3s   -240.1865  3p   -174.8353
       3d    -66.2515
   3-  1s -13384.5574  2s  -1750.0652  2p  -1547.0737  3s   -240.1865  3p   -174.8353
       3d    -66.2515
   4-  1s -13384.5574  2s  -1750.0652  2p  -1547.0737  3s   -240.1865  3p   -174.8353
       3d    -66.2515
   5-  1s -13384.5433  2s  -1750.0748  2p  -1547.0799  3s   -240.2390  3p   -174.8892
       3d    -66.3090
   6-  1s -13384.5433  2s  -1750.0748  2p  -1547.0799  3s   -240.2390  3p   -174.8892
       3d    -66.3090
   7-  1s -13384.5433  2s  -1750.0748  2p  -1547.0799  3s   -240.2390  3p   -174.8892
       3d    -66.3090
   8-  1s -13384.5433  2s  -1750.0748  2p  -1547.0799  3s   -240.2390  3p   -174.8892
       3d    -66.3090
   9-  1s -37377.6668  2s  -5930.0719  2p  -5323.5253  3s  -1257.3084  3p  -1061.6912
       3d   -777.9609  4s   -245.3995  4p   -181.6887  4d    -88.6553
  10-  1s -37377.6668  2s  -5930.0719  2p  -5323.5253  3s  -1257.3084  3p  -1061.6912
       3d   -777.9609  4s   -245.3995  4p   -181.6887  4d    -88.6553
  11-  1s -37377.6668  2s  -5930.0719  2p  -5323.5253  3s  -1257.3084  3p  -1061.6912
       3d   -777.9609  4s   -245.3995  4p   -181.6887  4d    -88.6553
  12-  1s -37377.6668  2s  -5930.0719  2p  -5323.5253  3s  -1257.3084  3p  -1061.6912
       3d   -777.9609  4s   -245.3995  4p   -181.6887  4d    -88.6553
```

The ground state in LAK, on a 5×3×3 mesh, where the highest filled level is at 1.1339 and the lowest empty one at 5.9647 eV. Its core levels, by atom, are:

```
       N       E                     dE             d eps       ncg     rms          rms(c)
DAV:  10     0.252332582166E+03    0.92873E-06   -0.11758E-06  1136   0.129E-02
   1 F= 0.25233258E+03 E0= 0.25233258E+03  d E =-.148977E-21

the core state eigenenergies are
   1-  1s -13399.5490  2s  -1757.7995  2p  -1555.6459  3s   -243.8816  3p   -178.2464
       3d    -68.9642
   2-  1s -13399.5490  2s  -1757.7995  2p  -1555.6459  3s   -243.8816  3p   -178.2464
       3d    -68.9642
   3-  1s -13399.5490  2s  -1757.7995  2p  -1555.6459  3s   -243.8816  3p   -178.2464
       3d    -68.9642
   4-  1s -13399.5490  2s  -1757.7995  2p  -1555.6459  3s   -243.8816  3p   -178.2464
       3d    -68.9642
   5-  1s -13399.5076  2s  -1757.7826  2p  -1555.6256  3s   -243.9090  3p   -178.2751
       3d    -68.9963
   6-  1s -13399.5076  2s  -1757.7826  2p  -1555.6256  3s   -243.9090  3p   -178.2751
       3d    -68.9963
   7-  1s -13399.5076  2s  -1757.7826  2p  -1555.6256  3s   -243.9090  3p   -178.2751
       3d    -68.9963
   8-  1s -13399.5076  2s  -1757.7826  2p  -1555.6256  3s   -243.9090  3p   -178.2751
       3d    -68.9963
   9-  1s -37403.7618  2s  -5945.0423  2p  -5339.7026  3s  -1263.2666  3p  -1067.8787
       3d   -785.0601  4s   -248.5757  4p   -184.7559  4d    -91.2595
  10-  1s -37403.7618  2s  -5945.0423  2p  -5339.7026  3s  -1263.2666  3p  -1067.8787
       3d   -785.0601  4s   -248.5757  4p   -184.7559  4d    -91.2595
  11-  1s -37403.7618  2s  -5945.0423  2p  -5339.7026  3s  -1263.2666  3p  -1067.8787
       3d   -785.0601  4s   -248.5757  4p   -184.7559  4d    -91.2595
  12-  1s -37403.7618  2s  -5945.0423  2p  -5339.7026  3s  -1263.2666  3p  -1067.8787
       3d   -785.0601  4s   -248.5757  4p   -184.7559  4d    -91.2595
```

A level's depth is the highest filled level less its own energy:

| Site | Shell | Depth in r²SCAN (eV) | Depth in LAK (eV) |
| --- | --- | --- | --- |
| Br1 | 3d | 67.321 | 70.098 |
| Br2 | 3d | 67.379 | 70.130 |
| Ba1 | 3d | 779.031 | 786.194 |

Its holes are made in a supercell of 48 atoms, in which a hole's images lie at least 12.9 Å away. The electron leaves the cell, whose charge a uniform background cancels.

The charge's images are screened by the electrons' permittivity, which r²SCAN gives, for independent particles and at zero frequency, as:

```
  frequency dependent      REAL DIELECTRIC FUNCTION (independent particle, no local field effects) density-density
     E(ev)        X           Y           Z          XY          YZ          ZX
  --------------------------------------------------------------------------------------------------------------
    0.000000    3.645052    3.671178    3.700725   -0.000000    0.000000    0.000000
```

With it, Ewald's sum for a point charge in this supercell gives 0.483 eV, which the images have taken off the hole's energy and is added back.

A hole in Br1's 3d shell, on a 2×2×2 mesh. The settings with the hole are below, and then the last cycles without it and with it.

```
ENCUT = 450
LREAL = Auto
NBANDS = 200
ISMEAR = 0
SIGMA = 0.03
METAGGA = R2SCAN
ICORELEVEL = 2
CLNT = 1
CLN = 3
CLL = 2
CLZ = 1
NELECT = 384.0

       N       E                     dE             d eps       ncg     rms          rms(c)
DAV:   6    -0.968131911479E+03   -0.88484E-04   -0.99087E-04  2760   0.573E-02    0.337E-02
DAV:   7    -0.968131937487E+03   -0.26008E-04   -0.80626E-05  1800   0.230E-02
   1 F= -.96813194E+03 E0= -.96813194E+03  d E =-.183399E-25
the core state eigenenergies are
   1-  1s -13385.5902  2s  -1751.0985  2p  -1548.1069  3s   -241.2207  3p   -175.8695
       3d    -67.2857

       N       E                     dE             d eps       ncg     rms          rms(c)
DAV:  11    -0.103512628981E+04   -0.14498E-03   -0.49818E-04  2940   0.466E-02    0.874E-02
DAV:  12    -0.103512627589E+04    0.13915E-04   -0.14059E-04  1995   0.231E-02
   1 F= -.10351263E+04 E0= -.10351263E+04  d E =-.330977E-23
```

VASP's list of core levels for the supercell without the hole has it at -67.2857 eV. So the hole adds (-1035.126) − (-968.132) + (-67.286) + 0.483 = -133.797 eV to the level's depth.

A hole in Br2's 3d shell, on a 2×2×2 mesh. The settings with the hole are below, and then the last cycles without it and with it.

```
ENCUT = 450
LREAL = Auto
NBANDS = 200
ISMEAR = 0
SIGMA = 0.03
METAGGA = R2SCAN
ICORELEVEL = 2
CLNT = 1
CLN = 3
CLL = 2
CLZ = 1
NELECT = 384.0

       N       E                     dE             d eps       ncg     rms          rms(c)
DAV:   6    -0.968131942358E+03   -0.96885E-04   -0.10065E-03  2730   0.580E-02    0.329E-02
DAV:   7    -0.968131969509E+03   -0.27151E-04   -0.82790E-05  1815   0.230E-02
   1 F= -.96813197E+03 E0= -.96813197E+03  d E =-.183428E-25
the core state eigenenergies are
   1-  1s -13385.5642  2s  -1751.0968  2p  -1548.1018  3s   -241.2631  3p   -175.9133
       3d    -67.3334

       N       E                     dE             d eps       ncg     rms          rms(c)
DAV:  11    -0.103504286691E+04   -0.14753E-03   -0.72834E-04  3000   0.534E-02    0.117E-01
DAV:  12    -0.103504282879E+04    0.38122E-04   -0.65000E-05  1980   0.197E-02
   1 F= -.10350428E+04 E0= -.10350428E+04  d E =-.829110E-25
```

VASP's list of core levels for the supercell without the hole has it at -67.3334 eV. So the hole adds (-1035.043) − (-968.132) + (-67.333) + 0.483 = -133.762 eV to the level's depth.

A hole in Ba1's 3d shell, on a 2×2×2 mesh. The settings with the hole are below, and then the last cycles without it and with it.

```
ENCUT = 450
LREAL = Auto
NBANDS = 200
ISMEAR = 0
SIGMA = 0.03
METAGGA = R2SCAN
ICORELEVEL = 2
CLNT = 2
CLN = 3
CLL = 2
CLZ = 1
NELECT = 384.0

       N       E                     dE             d eps       ncg     rms          rms(c)
DAV:   6    -0.969535267316E+03    0.67504E-04   -0.26368E-03  3330   0.982E-02    0.361E-02
DAV:   7    -0.969535295684E+03   -0.28368E-04   -0.13864E-04  2175   0.307E-02
   1 F= -.96953530E+03 E0= -.96953530E+03  d E =-.277365E-26
the core state eigenenergies are
  33-  1s -37378.6336  2s  -5931.0387  2p  -5324.4921  3s  -1258.2754  3p  -1062.6582
       3d   -778.9278  4s   -246.3668  4p   -182.6561  4d    -89.6227

       N       E                     dE             d eps       ncg     rms          rms(c)
DAV:  36    -0.998494982850E+03    0.11800E-03   -0.22007E-04  2115   0.492E-02    0.136E-01
DAV:  37    -0.998495005719E+03   -0.22869E-04   -0.15852E-04  2115   0.265E-02
   1 F= -.99849501E+03 E0= -.99849501E+03  d E =-.140379E-20
```

VASP's list of core levels for the supercell without the hole has it at -778.9278 eV. So the hole adds (-998.495) − (-969.535) + (-778.928) + 0.483 = -807.405 eV to the level's depth.

| Site | Depth (eV) | Hole taken from | What it adds (eV) | Sum (eV) |
| --- | --- | --- | --- | --- |
| Br1 | 67.321 | Br1 | -133.797 | -66.476 |
| Br2 | 67.379 | Br2 | -133.762 | -66.383 |
| Ba1 | 779.031 | Ba1 | -807.405 | -28.374 |

### BaZnBr4, a competing phase

Within 0.02 Å its space group is Pnna, and its cell of 24 atoms has these vectors in Å, which fix x, y and z: a₁ = (-7.6113, 0.0000, 0.0000); a₂ = (0.0000, 0.0000, -10.0997); a₃ = (0.0000, -10.1448, 0.0000). Each atom's number in VASP's tables for this cell (a supercell has its own), its site and its fractional coordinates are:

(This output is printed above, under “Field gradients and hyperfine fields at the nuclei of Ba5MgZnFeAgBr18, polymorph F1”.)

(This table is printed above, under “Field gradients and hyperfine fields at the nuclei of Ba5MgZnFeAgBr18, polymorph F1”.)

The ground state in r²SCAN, on a 3×3×3 mesh, where the highest filled level is at 0.0201 and the lowest empty one at 4.4489 eV. Its core levels, by atom, are:

```
       N       E                     dE             d eps       ncg     rms          rms(c)
DAV:   9    -0.401984251493E+03   -0.46481E-05   -0.30296E-06  1600   0.181E-02
   1 F= -.40198425E+03 E0= -.40198425E+03  d E =-.121581E-10

the core state eigenenergies are
   1-  1s  -9583.3732  2s  -1173.4780  2p  -1020.3943  3s   -132.3635  3p    -85.7625
   2-  1s  -9583.3732  2s  -1173.4780  2p  -1020.3943  3s   -132.3635  3p    -85.7625
   3-  1s  -9583.3732  2s  -1173.4780  2p  -1020.3943  3s   -132.3635  3p    -85.7625
   4-  1s  -9583.3732  2s  -1173.4780  2p  -1020.3943  3s   -132.3635  3p    -85.7625
   5-  1s -13385.8479  2s  -1751.3599  2p  -1548.3676  3s   -241.4956  3p   -176.1449
       3d    -67.5616
   6-  1s -13385.8479  2s  -1751.3599  2p  -1548.3676  3s   -241.4956  3p   -176.1449
       3d    -67.5616
   7-  1s -13385.8479  2s  -1751.3599  2p  -1548.3676  3s   -241.4956  3p   -176.1449
       3d    -67.5616
   8-  1s -13385.8479  2s  -1751.3599  2p  -1548.3676  3s   -241.4956  3p   -176.1449
       3d    -67.5616
   9-  1s -13385.8479  2s  -1751.3599  2p  -1548.3676  3s   -241.4956  3p   -176.1449
       3d    -67.5616
  10-  1s -13385.8479  2s  -1751.3599  2p  -1548.3676  3s   -241.4956  3p   -176.1449
       3d    -67.5616
  11-  1s -13385.8479  2s  -1751.3599  2p  -1548.3676  3s   -241.4956  3p   -176.1449
       3d    -67.5616
  12-  1s -13385.8479  2s  -1751.3599  2p  -1548.3676  3s   -241.4956  3p   -176.1449
       3d    -67.5616
  13-  1s -13385.9018  2s  -1751.4139  2p  -1548.4216  3s   -241.5501  3p   -176.1994
       3d    -67.6161
  14-  1s -13385.9018  2s  -1751.4139  2p  -1548.4216  3s   -241.5501  3p   -176.1994
       3d    -67.6161
  15-  1s -13385.9018  2s  -1751.4139  2p  -1548.4216  3s   -241.5501  3p   -176.1994
       3d    -67.6161
  16-  1s -13385.9018  2s  -1751.4139  2p  -1548.4216  3s   -241.5501  3p   -176.1994
       3d    -67.6161
  17-  1s -13385.9018  2s  -1751.4139  2p  -1548.4216  3s   -241.5501  3p   -176.1994
       3d    -67.6161
  18-  1s -13385.9018  2s  -1751.4139  2p  -1548.4216  3s   -241.5501  3p   -176.1994
       3d    -67.6161
  19-  1s -13385.9018  2s  -1751.4139  2p  -1548.4216  3s   -241.5501  3p   -176.1994
       3d    -67.6161
  20-  1s -13385.9018  2s  -1751.4139  2p  -1548.4216  3s   -241.5501  3p   -176.1994
       3d    -67.6161
  21-  1s -37378.8051  2s  -5931.2117  2p  -5324.6650  3s  -1258.4491  3p  -1062.8319
       3d   -779.1016  4s   -246.5414  4p   -182.8308  4d    -89.7978
  22-  1s -37378.8051  2s  -5931.2117  2p  -5324.6650  3s  -1258.4491  3p  -1062.8319
       3d   -779.1016  4s   -246.5414  4p   -182.8308  4d    -89.7978
  23-  1s -37378.8051  2s  -5931.2117  2p  -5324.6650  3s  -1258.4491  3p  -1062.8319
       3d   -779.1016  4s   -246.5414  4p   -182.8308  4d    -89.7978
  24-  1s -37378.8051  2s  -5931.2117  2p  -5324.6650  3s  -1258.4491  3p  -1062.8319
       3d   -779.1016  4s   -246.5414  4p   -182.8308  4d    -89.7978
```

The ground state in LAK, on a 3×3×3 mesh, where the highest filled level is at 0.0803 and the lowest empty one at 4.7202 eV. Its core levels, by atom, are:

```
       N       E                     dE             d eps       ncg     rms          rms(c)
DAV:   9     0.437766702608E+03   -0.33644E-05   -0.71291E-06  1600   0.328E-02
   1 F= 0.43776670E+03 E0= 0.43776670E+03  d E =-.838095E-18

the core state eigenenergies are
   1-  1s  -9595.0656  2s  -1178.9858  2p  -1026.6204  3s   -134.9481  3p    -87.9798
   2-  1s  -9595.0656  2s  -1178.9858  2p  -1026.6204  3s   -134.9481  3p    -87.9798
   3-  1s  -9595.0656  2s  -1178.9858  2p  -1026.6204  3s   -134.9481  3p    -87.9798
   4-  1s  -9595.0656  2s  -1178.9858  2p  -1026.6204  3s   -134.9481  3p    -87.9798
   5-  1s -13400.8524  2s  -1759.1080  2p  -1556.9534  3s   -245.2058  3p   -179.5711
       3d    -70.2895
   6-  1s -13400.8524  2s  -1759.1080  2p  -1556.9534  3s   -245.2058  3p   -179.5711
       3d    -70.2895
   7-  1s -13400.8524  2s  -1759.1080  2p  -1556.9534  3s   -245.2058  3p   -179.5711
       3d    -70.2895
   8-  1s -13400.8524  2s  -1759.1080  2p  -1556.9534  3s   -245.2058  3p   -179.5711
       3d    -70.2895
   9-  1s -13400.8524  2s  -1759.1080  2p  -1556.9534  3s   -245.2058  3p   -179.5711
       3d    -70.2895
  10-  1s -13400.8524  2s  -1759.1080  2p  -1556.9534  3s   -245.2058  3p   -179.5711
       3d    -70.2895
  11-  1s -13400.8524  2s  -1759.1080  2p  -1556.9534  3s   -245.2058  3p   -179.5711
       3d    -70.2895
  12-  1s -13400.8524  2s  -1759.1080  2p  -1556.9534  3s   -245.2058  3p   -179.5711
       3d    -70.2895
  13-  1s -13400.9201  2s  -1759.1758  2p  -1557.0211  3s   -245.2738  3p   -179.6391
       3d    -70.3575
  14-  1s -13400.9201  2s  -1759.1758  2p  -1557.0211  3s   -245.2738  3p   -179.6391
       3d    -70.3575
  15-  1s -13400.9201  2s  -1759.1758  2p  -1557.0211  3s   -245.2738  3p   -179.6391
       3d    -70.3575
  16-  1s -13400.9201  2s  -1759.1758  2p  -1557.0211  3s   -245.2738  3p   -179.6391
       3d    -70.3575
  17-  1s -13400.9201  2s  -1759.1758  2p  -1557.0211  3s   -245.2738  3p   -179.6391
       3d    -70.3575
  18-  1s -13400.9201  2s  -1759.1758  2p  -1557.0211  3s   -245.2738  3p   -179.6391
       3d    -70.3575
  19-  1s -13400.9201  2s  -1759.1758  2p  -1557.0211  3s   -245.2738  3p   -179.6391
       3d    -70.3575
  20-  1s -13400.9201  2s  -1759.1758  2p  -1557.0211  3s   -245.2738  3p   -179.6391
       3d    -70.3575
  21-  1s -37404.9037  2s  -5946.1857  2p  -5340.8459  3s  -1264.4108  3p  -1069.0230
       3d   -786.2043  4s   -249.7212  4p   -185.9016  4d    -92.4059
  22-  1s -37404.9037  2s  -5946.1857  2p  -5340.8459  3s  -1264.4108  3p  -1069.0230
       3d   -786.2043  4s   -249.7212  4p   -185.9016  4d    -92.4059
  23-  1s -37404.9037  2s  -5946.1857  2p  -5340.8459  3s  -1264.4108  3p  -1069.0230
       3d   -786.2043  4s   -249.7212  4p   -185.9016  4d    -92.4059
  24-  1s -37404.9037  2s  -5946.1857  2p  -5340.8459  3s  -1264.4108  3p  -1069.0230
       3d   -786.2043  4s   -249.7212  4p   -185.9016  4d    -92.4059
```

A level's depth is the highest filled level less its own energy:

| Site | Shell | Depth in r²SCAN (eV) | Depth in LAK (eV) |
| --- | --- | --- | --- |
| Zn1 | 2p | 1020.414 | 1026.701 |
| Br1 | 3d | 67.582 | 70.370 |
| Br2 | 3d | 67.636 | 70.438 |
| Ba1 | 3d | 779.122 | 786.285 |

Its holes are made in a supercell of 48 atoms, in which a hole's images lie at least 12.6 Å away. The electron leaves the cell, whose charge a uniform background cancels.

The charge's images are screened by the electrons' permittivity, which r²SCAN gives, for independent particles and at zero frequency, as:

```
  frequency dependent      REAL DIELECTRIC FUNCTION (independent particle, no local field effects) density-density
     E(ev)        X           Y           Z          XY          YZ          ZX
  --------------------------------------------------------------------------------------------------------------
    0.000000    3.596670    3.554181    3.506408    0.000000    0.000000   -0.000000
```

With it, Ewald's sum for a point charge in this supercell gives 0.505 eV, which the images have taken off the hole's energy and is added back.

A hole in Zn1's 2p shell, on a 2×2×2 mesh. The settings with the hole are below, and then the last cycles without it and with it.

```
ENCUT = 450
LREAL = Auto
NBANDS = 208
ISMEAR = 0
SIGMA = 0.03
METAGGA = R2SCAN
ICORELEVEL = 2
CLNT = 1
CLN = 2
CLL = 1
CLZ = 1
NELECT = 400.0

       N       E                     dE             d eps       ncg     rms          rms(c)
DAV:   7    -0.792566581590E+03   -0.52934E-04   -0.18160E-04  2040   0.739E-02    0.233E-02
DAV:   8    -0.792566606981E+03   -0.25391E-04   -0.70772E-05  1605   0.370E-02
   1 F= -.79256661E+03 E0= -.79256661E+03  d E =-.125417E-18
the core state eigenenergies are
   1-  1s  -9584.1649  2s  -1174.2618  2p  -1021.1801  3s   -133.1092  3p    -86.5072

       N       E                     dE             d eps       ncg     rms          rms(c)
DAV:  12    -0.110510896297E+04   -0.17892E-03   -0.73232E-04  3060   0.116E-01    0.286E-02
DAV:  13    -0.110510896770E+04   -0.47304E-05   -0.64418E-05  1770   0.378E-02
   1 F= -.11051090E+04 E0= -.11051090E+04  d E =-.661636E-12
```

VASP's list of core levels for the supercell without the hole has it at -1021.1801 eV. So the hole adds (-1105.109) − (-792.567) + (-1021.180) + 0.505 = -1333.218 eV to the level's depth.

A hole in Br1's 3d shell, on a 2×2×2 mesh. The settings with the hole are below, and then the last cycles without it and with it.

```
ENCUT = 450
LREAL = Auto
NBANDS = 208
ISMEAR = 0
SIGMA = 0.03
METAGGA = R2SCAN
ICORELEVEL = 2
CLNT = 2
CLN = 3
CLL = 2
CLZ = 1
NELECT = 400.0

       N       E                     dE             d eps       ncg     rms          rms(c)
DAV:   7    -0.792568527294E+03   -0.54916E-04   -0.17144E-04  2415   0.808E-02    0.235E-02
DAV:   8    -0.792568544262E+03   -0.16968E-04   -0.54905E-05  2130   0.340E-02
   1 F= -.79256854E+03 E0= -.79256854E+03  d E =-.363307E-16
the core state eigenenergies are
   9-  1s -13386.6254  2s  -1752.1371  2p  -1549.1448  3s   -242.2722  3p   -176.9215
       3d    -68.3382

       N       E                     dE             d eps       ncg     rms          rms(c)
DAV:  13    -0.858523354222E+03   -0.14602E-03   -0.22854E-04  3075   0.556E-02    0.426E-02
DAV:  14    -0.858523396264E+03   -0.42042E-04   -0.19653E-04  2925   0.458E-02
   1 F= -.85852340E+03 E0= -.85852340E+03  d E =-.316241E-18
```

VASP's list of core levels for the supercell without the hole has it at -68.3382 eV. So the hole adds (-858.523) − (-792.569) + (-68.338) + 0.505 = -133.788 eV to the level's depth.

The hole in Ba1 gave nothing, since the electrons didn't settle.

| Site | Depth (eV) | Hole taken from | What it adds (eV) | Sum (eV) |
| --- | --- | --- | --- | --- |
| Zn1 | 1020.414 | Zn1 | -1333.218 | -312.803 |
| Br1 | 67.582 | Br1 | -133.788 | -66.207 |
| Br2 | 67.636 | Br1 | -133.788 | -66.152 |

### FeBr3, a competing phase

Within 0.02 Å its space group is R-3, and its cell of 8 atoms has these vectors in Å, which fix x, y and z: a₁ = (-6.4119, 0.0000, 0.0000); a₂ = (3.2060, -5.5529, 0.0000); a₃ = (3.2060, 1.8510, 6.1466). Each atom's number in VASP's tables for this cell (a supercell has its own), its site and its fractional coordinates are:

```
  1 Fe1   0.66701 0.33350 0.00052
  2 Fe1   0.33299 0.66650 0.99948
  3 Br1   0.51153 0.07878 0.23822
  4 Br1   0.15944 0.43275 0.23822
  5 Br1   0.80547 0.72669 0.23822
  6 Br1   0.48847 0.92122 0.76179
  7 Br1   0.84056 0.56725 0.76179
  8 Br1   0.19453 0.27331 0.76179
```

| Site | Atoms in the cell | Neighbours (within 1.2 times either atom's nearest, as they are or scaled by covalent radii, with no atom but hydrogen between; a cation among anions lists only those) |
| --- | --- | --- |
| Fe1 | 2 | 6 Br at 2.54 Å |
| Br1 | 6 | 2 Fe at 2.54 Å |

The ground state in r²SCAN+U, on a 5×5×4 mesh, where the highest filled level is at 0.4830 and the lowest empty one at 2.1768 eV. Its core levels, by atom, are:

```
       N       E                     dE             d eps       ncg     rms          rms(c)
DAV:  20    -0.114237391500E+03   -0.10880E-06   -0.15452E-06  5936   0.323E-02
   1 F= -.11423739E+03 E0= -.11423739E+03  d E =-.784096E-16  mag=    10.0001

the core state eigenenergies are
   1-  1s  -7047.3406  2s   -831.3212  2p   -710.9943
   2-  1s  -7047.3406  2s   -831.3212  2p   -710.9943
   3-  1s -13385.9898  2s  -1751.5003  2p  -1548.5081  3s   -241.6412  3p   -176.2908
       3d    -67.7071
   4-  1s -13385.9897  2s  -1751.5003  2p  -1548.5081  3s   -241.6412  3p   -176.2908
       3d    -67.7071
   5-  1s -13385.9898  2s  -1751.5003  2p  -1548.5081  3s   -241.6412  3p   -176.2908
       3d    -67.7071
   6-  1s -13385.9898  2s  -1751.5003  2p  -1548.5081  3s   -241.6412  3p   -176.2908
       3d    -67.7071
   7-  1s -13385.9897  2s  -1751.5003  2p  -1548.5081  3s   -241.6412  3p   -176.2908
       3d    -67.7071
   8-  1s -13385.9898  2s  -1751.5003  2p  -1548.5081  3s   -241.6412  3p   -176.2908
       3d    -67.7071
```

The ground state in LAK+U, on a 5×5×4 mesh, where the highest filled level is at 0.5592 and the lowest empty one at 2.4612 eV. Its core levels, by atom, are:

```
       N       E                     dE             d eps       ncg     rms          rms(c)
DAV:  25     0.104394707542E+03    0.11770E-05   -0.24403E-07  6088   0.166E-02
   1 F= 0.10439471E+03 E0= 0.10439471E+03  d E =-.363511E-46  mag=    10.0000

the core state eigenenergies are
   1-  1s  -7057.5291  2s   -836.0946  2p   -716.3553
   2-  1s  -7057.5291  2s   -836.0946  2p   -716.3553
   3-  1s -13400.9116  2s  -1759.1706  2p  -1557.0153  3s   -245.2823  3p   -179.6485
       3d    -70.3679
   4-  1s -13400.9116  2s  -1759.1706  2p  -1557.0153  3s   -245.2823  3p   -179.6485
       3d    -70.3679
   5-  1s -13400.9116  2s  -1759.1706  2p  -1557.0153  3s   -245.2823  3p   -179.6485
       3d    -70.3679
   6-  1s -13400.9116  2s  -1759.1706  2p  -1557.0153  3s   -245.2823  3p   -179.6485
       3d    -70.3679
   7-  1s -13400.9116  2s  -1759.1706  2p  -1557.0153  3s   -245.2823  3p   -179.6485
       3d    -70.3679
   8-  1s -13400.9116  2s  -1759.1706  2p  -1557.0153  3s   -245.2823  3p   -179.6485
       3d    -70.3679
```

A level's depth is the highest filled level less its own energy:

| Site | Shell | Depth in r²SCAN (eV) | Depth in LAK (eV) |
| --- | --- | --- | --- |
| Fe1 | 2p | 711.477 | 716.915 |
| Br1 | 3d | 68.190 | 70.927 |

Its holes are made in a supercell of 32 atoms, in which a hole's images lie at least 9.6 Å away. The electron leaves the cell, whose charge a uniform background cancels.

The charge's images are screened by the electrons' permittivity, which r²SCAN gives, for independent particles and at zero frequency, as:

```
  frequency dependent      REAL DIELECTRIC FUNCTION (independent particle, no local field effects) density-density
     E(ev)        X           Y           Z          XY          YZ          ZX
  --------------------------------------------------------------------------------------------------------------
    0.000000    6.260698    6.260698    5.395181   -0.000369   -0.000000   -0.000000
```

With it, Ewald's sum for a point charge in this supercell gives 0.362 eV, which the images have taken off the hole's energy and is added back.

A hole in Fe1's 2p shell, on a 3×3×3 mesh, with a net moment of 40 μB before it. The atom's own moment goes from 4.06 to 2.83 μB. The net moment is held, since making a hole flips no spin. The hole pulls an empty level down to the valence top or below it, and the gap, which is negative if an empty level of one spin lies under a filled one of the other, goes from 1.68 to -0.09 eV. Electrons flow into that level, and the charge may spread. The settings with the hole are below, and then the last cycles without it and with it.

```
ENCUT = 450
LREAL = Auto
NBANDS = 172
ISMEAR = 0
SIGMA = 0.1
ISPIN = 2
LDAU = True
LDAUL = 2 2 -1
LDAUU = 2.4 2.4 0.0
METAGGA = R2SCAN
ICORELEVEL = 2
CLNT = 1
CLN = 2
CLL = 1
CLZ = 1
NELECT = 296.0
NUPDOWN = 40

       N       E                     dE             d eps       ncg     rms          rms(c)
DAV:  17    -0.456551406786E+03    0.10372E-03   -0.14022E-03 17427   0.247E-01    0.154E-01
DAV:  18    -0.456551413203E+03   -0.64172E-05   -0.67143E-05  8247   0.176E-01
   1 F= -.45655141E+03 E0= -.45655141E+03  d E =-.244234E-20  mag=    40.0015
the core state eigenenergies are
   1-  1s  -7047.1515  2s   -831.2100  2p   -710.8729

       N       E                     dE             d eps       ncg     rms          rms(c)
DAV:  24    -0.900300252512E+03   -0.23761E-03   -0.19448E-04  9273   0.418E-01    0.772E-02
DAV:  25    -0.900300273788E+03   -0.21276E-04   -0.18254E-04  8553   0.134E-01
   1 F= -.90030027E+03 E0= -.90026928E+03  d E =-.619895E-01  mag=    40.0000
```

VASP's list of core levels for the supercell without the hole has it at -710.8729 eV. So the hole adds (-900.269) − (-456.551) + (-710.873) + 0.362 = -1154.228 eV to the level's depth.

A hole in Br1's 3d shell, on a 3×3×3 mesh, with a net moment of 40 μB before it. The net moment is held, since making a hole flips no spin. The settings with the hole are below, and then the last cycles without it and with it.

```
ENCUT = 450
LREAL = Auto
NBANDS = 172
ISMEAR = 0
SIGMA = 0.03
ISPIN = 2
LDAU = True
LDAUL = 2 -1 -1
LDAUU = 2.4 0.0 0.0
METAGGA = R2SCAN
ICORELEVEL = 2
CLNT = 2
CLN = 3
CLL = 2
CLZ = 1
NELECT = 296.0
NUPDOWN = 40

       N       E                     dE             d eps       ncg     rms          rms(c)
DAV:  20    -0.456558346494E+03   -0.87845E-04   -0.20704E-04  9444   0.998E-02    0.209E-02
DAV:  21    -0.456558360773E+03   -0.14279E-04   -0.23872E-05  7284   0.685E-02
   1 F= -.45655836E+03 E0= -.45655836E+03  d E =-.708672E-31  mag=    40.0003
the core state eigenenergies are
   9-  1s -13385.9890  2s  -1751.4993  2p  -1548.5071  3s   -241.6398  3p   -176.2893
       3d    -67.7056

       N       E                     dE             d eps       ncg     rms          rms(c)
DAV:  13    -0.523717746059E+03   -0.97604E-04   -0.14512E-04  9984   0.149E-01    0.607E-02
DAV:  14    -0.523717754555E+03   -0.84960E-05   -0.61958E-05  8040   0.218E-01
   1 F= -.52371775E+03 E0= -.52371775E+03  d E =-.256384E-14  mag=    40.0000
```

VASP's list of core levels for the supercell without the hole has it at -67.7056 eV. So the hole adds (-523.718) − (-456.558) + (-67.706) + 0.362 = -134.503 eV to the level's depth.

| Site | Depth (eV) | Hole taken from | What it adds (eV) | Sum (eV) |
| --- | --- | --- | --- | --- |
| Fe1 | 711.477 | Fe1 | -1154.228 | -442.751 |
| Br1 | 68.190 | Br1 | -134.503 | -66.313 |

### MgBr2, a competing phase

Within 0.02 Å its space group is R-3m, and its cell of 3 atoms has these vectors in Å, which fix x, y and z: a₁ = (-3.8232, 0.0000, 0.0000); a₂ = (1.9116, -3.3110, 0.0000); a₃ = (1.9116, 1.1037, 6.2911). Each atom's number in VASP's tables for this cell (a supercell has its own), its site and its fractional coordinates are:

```
  1 Mg1   0.00000 0.00000 0.00000
  2 Br1   0.49202 0.74601 0.23803
  3 Br1   0.50798 0.25399 0.76197
```

| Site | Atoms in the cell | Neighbours (within 1.2 times either atom's nearest, as they are or scaled by covalent radii, with no atom but hydrogen between; a cation among anions lists only those) |
| --- | --- | --- |
| Mg1 | 1 | 6 Br at 2.67 Å |
| Br1 | 2 | 3 Mg at 2.67 Å |

The ground state in r²SCAN, on a 7×7×4 mesh, where the highest filled level is at -0.1372 and the lowest empty one at 5.0803 eV. Its core levels, by atom, are:

```
       N       E                     dE             d eps       ncg     rms          rms(c)
DAV:   7    -0.358206500023E+02   -0.54597E-06   -0.25610E-06  2272   0.911E-03
   1 F= -.35820650E+02 E0= -.35820650E+02  d E =-.177496E-22

the core state eigenenergies are
   1-  1s  -1276.7854  2s    -80.9306  2p    -47.0521
   2-  1s -13386.0406  2s  -1751.5613  2p  -1548.5678  3s   -241.7124  3p   -176.3622
       3d    -67.7805
   3-  1s -13386.0406  2s  -1751.5613  2p  -1548.5678  3s   -241.7124  3p   -176.3622
       3d    -67.7805
```

The ground state in LAK, on a 7×7×4 mesh, where the highest filled level is at -0.1117 and the lowest empty one at 5.4130 eV. Its core levels, by atom, are:

```
       N       E                     dE             d eps       ncg     rms          rms(c)
DAV:   9     0.291461736430E+02    0.18659E-06   -0.19421E-07  1184   0.338E-03
   1 F= 0.29146174E+02 E0= 0.29146174E+02  d E =-.134628E-25

the core state eigenenergies are
   1-  1s  -1278.5501  2s    -82.6310  2p    -48.3135
   2-  1s -13401.0762  2s  -1759.3378  2p  -1557.1824  3s   -245.4468  3p   -179.8124
       3d    -70.5319
   3-  1s -13401.0762  2s  -1759.3378  2p  -1557.1824  3s   -245.4468  3p   -179.8124
       3d    -70.5319
```

A level's depth is the highest filled level less its own energy:

| Site | Shell | Depth in r²SCAN (eV) | Depth in LAK (eV) |
| --- | --- | --- | --- |
| Mg1 | 2p | 46.915 | 48.202 |
| Br1 | 3d | 67.643 | 70.420 |

Its holes are made in a supercell of 33 atoms, in which a hole's images lie at least 10.1 Å away. The electron leaves the cell, whose charge a uniform background cancels.

The charge's images are screened by the electrons' permittivity, which r²SCAN gives, for independent particles and at zero frequency, as:

```
  frequency dependent      REAL DIELECTRIC FUNCTION (independent particle, no local field effects) density-density
     E(ev)        X           Y           Z          XY          YZ          ZX
  --------------------------------------------------------------------------------------------------------------
    0.000000    3.491655    3.491655    3.387034    0.000000   -0.000000   -0.000000
```

With it, Ewald's sum for a point charge in this supercell gives 0.626 eV, which the images have taken off the hole's energy and is added back.

A hole in Mg1's 2p shell, on a 2×2×2 mesh. The settings with the hole are below, and then the last cycles without it and with it.

```
ENCUT = 450
LREAL = Auto
NBANDS = 96
ISMEAR = 0
SIGMA = 0.03
METAGGA = R2SCAN
ICORELEVEL = 2
CLNT = 1
CLN = 2
CLL = 1
CLZ = 1
NELECT = 176.0

       N       E                     dE             d eps       ncg     rms          rms(c)
DAV:   5    -0.393916419041E+03    0.36415E-03   -0.14208E-03  1704   0.106E-01    0.810E-02
DAV:   6    -0.393916437469E+03   -0.18428E-04   -0.26450E-04  1680   0.443E-02
   1 F= -.39391644E+03 E0= -.39391644E+03  d E =-.468926E-17
the core state eigenenergies are
   1-  1s  -1276.7836  2s    -80.9286  2p    -47.0501

       N       E                     dE             d eps       ncg     rms          rms(c)
DAV:  12    -0.384682171964E+03   -0.43535E-04   -0.11550E-04  1272   0.330E-02    0.541E-02
DAV:  13    -0.384682180061E+03   -0.80974E-05   -0.14307E-04  1456   0.342E-02
   1 F= -.38468218E+03 E0= -.38468218E+03  d E =-.544304E-16
```

VASP's list of core levels for the supercell without the hole has it at -47.0501 eV. So the hole adds (-384.682) − (-393.916) + (-47.050) + 0.626 = -37.190 eV to the level's depth.

A hole in Br1's 3d shell, on a 2×2×2 mesh. The settings with the hole are below, and then the last cycles without it and with it.

```
ENCUT = 450
LREAL = Auto
NBANDS = 96
ISMEAR = 0
SIGMA = 0.03
METAGGA = R2SCAN
ICORELEVEL = 2
CLNT = 2
CLN = 3
CLL = 2
CLZ = 1
NELECT = 176.0

       N       E                     dE             d eps       ncg     rms          rms(c)
DAV:   5    -0.393920430917E+03    0.22206E-03   -0.19425E-03  1656   0.106E-01    0.574E-02
DAV:   6    -0.393920428336E+03    0.25814E-05   -0.22552E-04  1536   0.395E-02
   1 F= -.39392043E+03 E0= -.39392043E+03  d E =-.125763E-15
the core state eigenenergies are
  12-  1s -13386.0396  2s  -1751.5600  2p  -1548.5665  3s   -241.7107  3p   -176.3605
       3d    -67.7788

       N       E                     dE             d eps       ncg     rms          rms(c)
DAV:  12    -0.460429576756E+03   -0.65838E-04   -0.22356E-04  1592   0.452E-02    0.307E-02
DAV:  13    -0.460429585847E+03   -0.90907E-05   -0.49112E-05  1008   0.236E-02
   1 F= -.46042959E+03 E0= -.46042959E+03  d E =-.701701E-15
```

VASP's list of core levels for the supercell without the hole has it at -67.7788 eV. So the hole adds (-460.430) − (-393.920) + (-67.779) + 0.626 = -133.662 eV to the level's depth.

| Site | Depth (eV) | Hole taken from | What it adds (eV) | Sum (eV) |
| --- | --- | --- | --- | --- |
| Mg1 | 46.915 | Mg1 | -37.190 | 9.725 |
| Br1 | 67.643 | Br1 | -133.662 | -66.019 |

### AgBr, a competing phase

Within 0.02 Å its space group is Fm-3m, and its cell of 2 atoms has these vectors in Å, which fix x, y and z: a₁ = (0.0000, 2.8698, 2.8698); a₂ = (2.8698, 0.0000, 2.8699); a₃ = (2.8698, 2.8698, 0.0000). Each atom's number in VASP's tables for this cell (a supercell has its own), its site and its fractional coordinates are:

```
  1 Br1   0.50000 0.50000 0.50000
  2 Ag1   0.00000 0.00000 0.00000
```

| Site | Atoms in the cell | Neighbours (within 1.2 times either atom's nearest, as they are or scaled by covalent radii, with no atom but hydrogen between; a cation among anions lists only those) |
| --- | --- | --- |
| Br1 | 1 | 6 Ag at 2.87 Å |
| Ag1 | 1 | 6 Br at 2.87 Å |

The ground state in r²SCAN, on a 7×7×7 mesh, where the highest filled level is at 2.7929 and the lowest empty one at 4.1502 eV. Its core levels, by atom, are:

```
       N       E                     dE             d eps       ncg     rms          rms(c)
DAV:   7    -0.334242172352E+02    0.33615E-06   -0.58649E-07  1696   0.398E-03
   1 F= -.33424217E+02 E0= -.33424217E+02  d E =-.150670E-81

the core state eigenenergies are
   1-  1s -13384.7522  2s  -1750.2432  2p  -1547.2534  3s   -240.3562  3p   -175.0047
       3d    -66.4180
   2-  1s -25427.4207  2s  -3760.8000  2p  -3378.4716  3s   -693.5442  3p   -566.7119
       3d   -366.6474
```

The ground state in LAK, on a 7×7×7 mesh, where the highest filled level is at 2.9473 and the lowest empty one at 4.8026 eV. Its core levels, by atom, are:

```
       N       E                     dE             d eps       ncg     rms          rms(c)
DAV:   8     0.455897791564E+02   -0.30991E-06   -0.15372E-06  1696   0.726E-03
   1 F= 0.45589779E+02 E0= 0.45589779E+02  d E =-.842747E-14

the core state eigenenergies are
   1-  1s -13399.4657  2s  -1757.7180  2p  -1555.5634  3s   -243.8213  3p   -178.1870
       3d    -68.9051
   2-  1s -25448.5394  2s  -3772.2947  2p  -3391.0200  3s   -698.0357  3p   -571.2172
       3d   -371.4085
```

A level's depth is the highest filled level less its own energy:

| Site | Shell | Depth in r²SCAN (eV) | Depth in LAK (eV) |
| --- | --- | --- | --- |
| Br1 | 3d | 69.211 | 71.852 |
| Ag1 | 3d | 369.440 | 374.356 |

Its holes are made in a supercell of 26 atoms, in which a hole's images lie at least 9.1 Å away. The electron leaves the cell, whose charge a uniform background cancels.

The charge's images are screened by the electrons' permittivity, which r²SCAN gives, for independent particles and at zero frequency, as:

```
  frequency dependent      REAL DIELECTRIC FUNCTION (independent particle, no local field effects) density-density
     E(ev)        X           Y           Z          XY          YZ          ZX
  --------------------------------------------------------------------------------------------------------------
    0.000000    5.404946    5.404946    5.404946    0.000000    0.000000   -0.000000
```

With it, Ewald's sum for a point charge in this supercell gives 0.452 eV, which the images have taken off the hole's energy and is added back.

A hole in Br1's 3d shell, on a 3×3×3 mesh. The settings with the hole are below, and then the last cycles without it and with it.

```
ENCUT = 450
LREAL = Auto
NBANDS = 125
ISMEAR = 0
SIGMA = 0.03
METAGGA = R2SCAN
ICORELEVEL = 2
CLNT = 1
CLN = 3
CLL = 2
CLZ = 1
NELECT = 234.0

       N       E                     dE             d eps       ncg     rms          rms(c)
DAV:   6    -0.461638237906E+03    0.18094E-03   -0.10391E-03  1584   0.731E-02    0.574E-02
DAV:   7    -0.461638221478E+03    0.16428E-04   -0.86586E-05  1160   0.486E-02
   1 F= -.46163822E+03 E0= -.46163822E+03  d E =-.356312E-20
the core state eigenenergies are
   1-  1s -13384.3387  2s  -1749.8282  2p  -1546.8386  3s   -239.9389  3p   -174.5874
       3d    -66.0004

       N       E                     dE             d eps       ncg     rms          rms(c)
DAV:  11    -0.530616689129E+03   -0.29027E-04   -0.23002E-04  1600   0.938E-02    0.270E-02
DAV:  12    -0.530616698023E+03   -0.88940E-05   -0.34166E-05  1000   0.197E-02
   1 F= -.53061670E+03 E0= -.53061670E+03  d E =-.627073E-17
```

VASP's list of core levels for the supercell without the hole has it at -66.0004 eV. So the hole adds (-530.617) − (-461.638) + (-66.000) + 0.452 = -134.527 eV to the level's depth.

A hole in Ag1's 3d shell, on a 3×3×3 mesh. The settings with the hole are below, and then the last cycles without it and with it.

```
ENCUT = 450
LREAL = Auto
NBANDS = 129
ISMEAR = 0
SIGMA = 0.03
NELECT = 242.0
METAGGA = R2SCAN
ICORELEVEL = 2
CLNT = 2
CLN = 3
CLL = 2
CLZ = 1

       N       E                     dE             d eps       ncg     rms          rms(c)
DAV:   7    -0.459521173143E+03    0.31106E-04   -0.26863E-03  2816   0.493E-01    0.323E-02
DAV:   8    -0.459521193680E+03   -0.20537E-04   -0.24209E-04  2056   0.110E-01
   1 F= -.45952119E+03 E0= -.45952119E+03  d E =-.447567E-45
the core state eigenenergies are
  14-  1s -25426.8537  2s  -3760.2655  2p  -3377.9322  3s   -693.0678  3p   -566.2354
       3d   -366.1664

       N       E                     dE             d eps       ncg     rms          rms(c)
DAV:  10    -0.887286233307E+03    0.26044E-03   -0.16214E-03  1872   0.110E-01    0.123E-01
DAV:  11    -0.887286227528E+03    0.57788E-05   -0.21059E-04  1592   0.655E-02
   1 F= -.88728623E+03 E0= -.88728623E+03  d E =-.176559E-26
```

VASP's list of core levels for the supercell without the hole has it at -366.1664 eV. So the hole adds (-887.286) − (-459.521) + (-366.166) + 0.452 = -793.479 eV to the level's depth.

| Site | Depth (eV) | Hole taken from | What it adds (eV) | Sum (eV) |
| --- | --- | --- | --- | --- |
| Br1 | 69.211 | Br1 | -134.527 | -65.316 |
| Ag1 | 369.440 | Ag1 | -793.479 | -424.039 |

### Shifts

The mean of Br's sums in BaBr2, weighted by atoms, is -66.430 eV. So Br1's line lies at -65.718 − (-66.430) = +0.71 eV from it. The column without the hole is the same difference of the depths alone, and the error bar is how much that changes in LAK.

| Element | Reference | Mean of its sums (eV) |
| --- | --- | --- |
| Mg | MgBr2 | 9.725 |
| Fe | FeBr3 | -442.751 |
| Zn | BaZnBr4 | -312.803 |
| Br | BaBr2 | -66.430 |
| Ag | AgBr | -424.039 |
| Ba | BaBr2 | -28.374 |

| Line | Phase | Site | Atoms | Reference | Shift (eV) | That shell's level, without the hole (eV) | Own hole |
| --- | --- | --- | --- | --- | --- | --- | --- |
| Mg 2p | F1-1 | Mg1 | 1 | MgBr2 | +0.72 ± 0.03 | +0.83 | yes |
| Fe 2p | F1-1 | Fe1 | 1 | FeBr3 | +0.05 ± 0.13 | +0.42 | yes |
| Zn 2p | F1-1 | Zn1 | 1 | BaZnBr4 | +0.64 ± 0.03 | +0.73 | yes |
| Br 3d | F1-1 | Br1 | 1 | BaBr2 | +0.71 ± 0.47 | +1.20 | no |
| Br 3d | F1-1 | Br2 | 1 | BaBr2 | +0.62 ± 0.43 | +0.77 | no |
| Br 3d | F1-1 | Br3 | 1 | BaBr2 | +0.77 ± 0.47 | +0.90 | yes |
| Br 3d | F1-1 | Br4 | 1 | BaBr2 | +1.10 ± 0.46 | +1.23 | no |
| Br 3d | F1-1 | Br5 | 1 | BaBr2 | +0.55 ± 0.45 | +0.63 | no |
| Br 3d | F1-1 | Br6 | 1 | BaBr2 | +0.83 ± 0.47 | +0.87 | no |
| Br 3d | F1-1 | Br7 | 1 | BaBr2 | +0.83 ± 0.45 | +0.96 | yes |
| Br 3d | F1-1 | Br8 | 1 | BaBr2 | +0.68 ± 0.47 | +0.83 | yes |
| Br 3d | F1-1 | Br9 | 1 | BaBr2 | +0.68 ± 0.44 | +1.17 | yes |
| Br 3d | F1-1 | Br10 | 1 | BaBr2 | +0.50 ± 0.48 | +0.57 | no |
| Br 3d | F1-1 | Br11 | 1 | BaBr2 | +1.12 ± 0.48 | +1.39 | yes |
| Br 3d | F1-1 | Br12 | 1 | BaBr2 | +0.87 ± 0.47 | +1.25 | no |
| Br 3d | F1-1 | Br13 | 1 | BaBr2 | +0.46 ± 0.47 | +0.53 | no |
| Br 3d | F1-1 | Br14 | 1 | BaBr2 | +0.70 ± 0.45 | +0.87 | yes |
| Br 3d | F1-1 | Br15 | 1 | BaBr2 | +0.79 ± 0.44 | +0.92 | no |
| Br 3d | F1-1 | Br16 | 1 | BaBr2 | +0.91 ± 0.48 | +0.95 | yes |
| Br 3d | F1-1 | Br17 | 1 | BaBr2 | +0.44 ± 0.45 | +0.51 | yes |
| Br 3d | F1-1 | Br18 | 1 | BaBr2 | +0.90 ± 0.47 | +1.28 | yes |
| Br 3d | BaBr2 | Br1 | 4 | BaBr2 | -0.05 ± 0.01 | -0.03 | yes |
| Br 3d | BaBr2 | Br2 | 4 | BaBr2 | +0.05 ± 0.01 | +0.03 | yes |
| Br 3d | BaZnBr4 | Br1 | 8 | BaBr2 | +0.22 ± 0.02 | +0.23 | yes |
| Br 3d | BaZnBr4 | Br2 | 8 | BaBr2 | +0.28 ± 0.04 | +0.29 | no |
| Br 3d | FeBr3 | Br1 | 6 | BaBr2 | +0.12 ± 0.03 | +0.84 | yes |
| Br 3d | MgBr2 | Br1 | 2 | BaBr2 | +0.41 ± 0.01 | +0.29 | yes |
| Br 3d | AgBr | Br1 | 1 | BaBr2 | +1.11 ± 0.12 | +1.86 | yes |
| Ag 3d | F1-1 | Ag1 | 1 | AgBr | -0.20 ± 0.04 | -0.42 | yes |
| Ba 3d | F1-1 | Ba1 | 1 | BaBr2 | +0.81 ± 0.05 | +0.94 | no |
| Ba 3d | F1-1 | Ba2 | 1 | BaBr2 | +0.57 ± 0.04 | +0.71 | yes |
| Ba 3d | F1-1 | Ba3 | 1 | BaBr2 | +0.89 ± 0.04 | +1.02 | no |
| Ba 3d | F1-1 | Ba4 | 1 | BaBr2 | +0.60 ± 0.04 | +0.73 | no |
| Ba 3d | F1-1 | Ba5 | 1 | BaBr2 | +0.89 ± 0.05 | +1.02 | no |

Where a hole closes the gap in one of two crystals that are compared, that crystal's correction for images is added to the ± of that line's shifts and spacings, and where it does in both, the difference between their corrections is.

The spacing of two elements' lines needs no valence top, and no correction for images while both holes stay compact, so its change from a competing phase is the surer mark. Its error bar is how much the same change, taken from the depths alone, differs in LAK.

| Lines | Phase | Competing phase | Difference of the mean sums (eV) | The same in the competing phase (eV) | Change (eV) |
| --- | --- | --- | --- | --- | --- |
| Br 3d − Mg 2p | F1-1 | MgBr2 | -76.122 | -75.744 | -0.38 ± 0.44 |
| Br 3d − Fe 2p | F1-1 | FeBr3 | 377.016 | 376.439 | +0.58 ± 0.50 |
| Br 3d − Zn 2p | F1-1 | BaZnBr4 | 246.486 | 246.624 | -0.14 ± 0.47 |
| Ag 3d − Br 3d | F1-1 | AgBr | -358.561 | -358.723 | +0.16 ± 0.54 |
| Ba 3d − Br 3d | F1-1 | BaBr2 | 38.058 | 38.055 | +0.00 ± 0.44 |

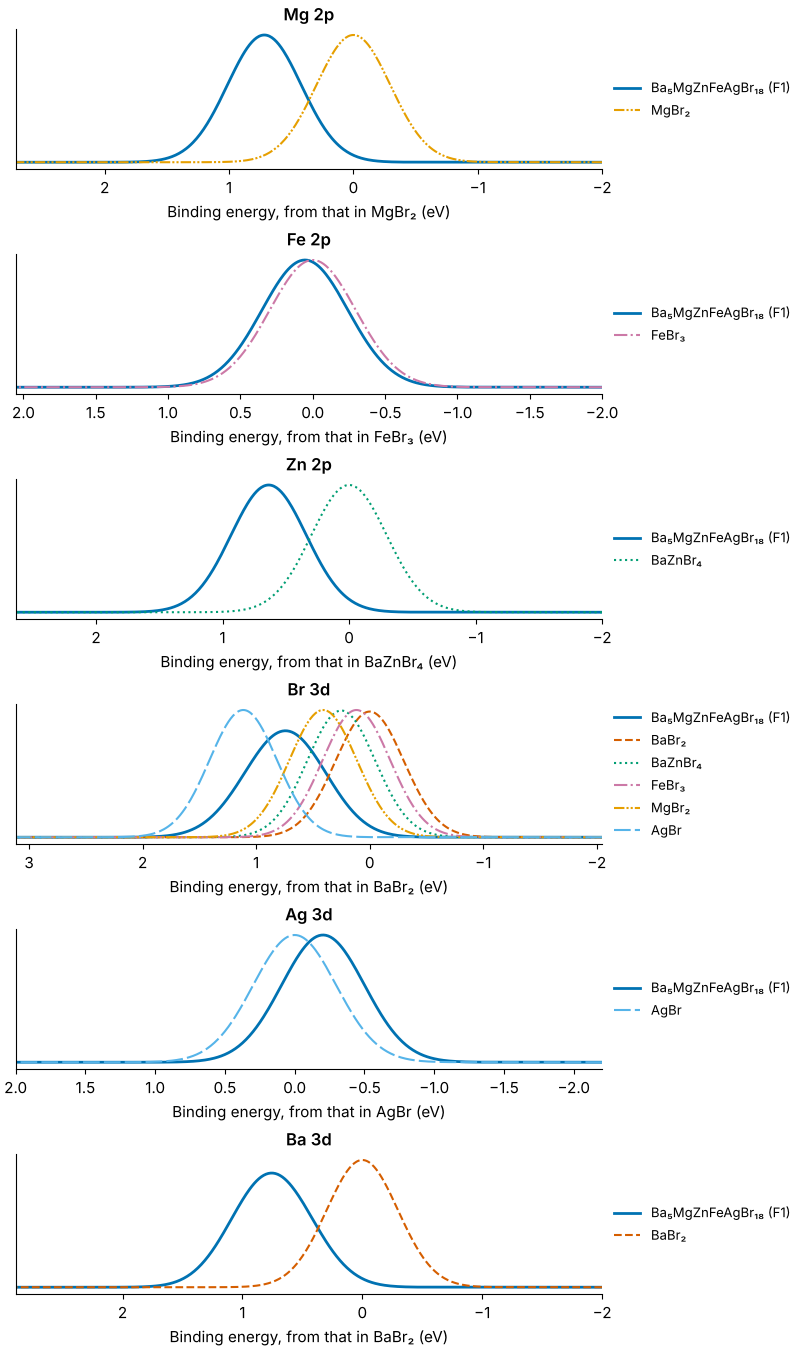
The core-level photoemission lines of Ba5MgZnFeAgBr18 (F1) and of its competing phases, with a core hole, in r²SCAN+U. Each crystal's energies are counted from its own valence top, or Fermi level if it has no gap, so unless both are metals, an offset between two crystals' lines includes the difference between those zeros. Each panel's zero is the mean line of the phase that its axis names. Lines are drawn 0.7 eV wide, without spin–orbit partners or satellites.

Each is the whole time from the start to the converged result. Like runs can differ several times over from one machine to another.

```
```

## Valence photoemission of Ba5MgZnFeAgBr18, polymorph F1

An X-ray ejects a valence electron from close to a nucleus, where its orbital is much as in the free atom. So the spectrum is the density of filled states, with each element's s, p, d and f parts weighted by that atomic shell's cross-section: I(E) = Σ (σ/s) × D(E), with s the share that is explained below. The weights fall at different rates as the photons harden, so two photon energies tell the orbitals apart.

The states are from r²SCAN+U, at a cutoff of 500 eV, on the structure that r²SCAN+rVV10 relaxed, and are repeated in LAK, a meta-GGA of another design, for an error bar. Their energies are Kohn–Sham levels, which put localised bands at too small a binding energy. Spin–orbit splitting, satellites, lifetimes and the angle of emission are left out. Spectra are broadened to 0.6 eV at half height.

A cross-section is for a whole electron, while D(E) counts only the part of each state that lies inside the atoms' spheres. So each cross-section is divided by the share of the free atom's orbital that lies inside the same sphere. That is rough where the share is small, as for a cation's empty outer shells.

Nothing bound by more than 34 eV is shown.

Ordering of polymorph F1: F1-1, P1, 27 atoms, standing for orderings with 97% of the polymorph's weight at 300 K.

Spins in F1-1 are parallel (ferromagnetic), as relaxed, which need not be the lowest order; in FeBr3 are parallel (ferromagnetic), as relaxed, which need not be the lowest order. U − J is 2.4 eV on Fe (set by HSE06's moment), in r²SCAN and LAK alike. The orbitals' filling isn't controlled, so a shell that can be filled in several ways need not be in the lowest, or in the same one in every run.

For reference, BaBr2, BaZnBr4, FeBr3, MgBr2 and AgBr are relaxed in the same way and put through the same calculation. They made up the lowest mixture of competing phases at 0 K in the learned potential of the structure search. DFT may favour another mixture, so a sample that split could hold other phases, with other spectra.

The cross-sections are calculated for free atoms in their ground configurations, in the Hartree–Fock–Slater model, without relativity. For each electron of a shell l they are σ = (4π²αω/3)[l R(l − 1)² + (l + 1) R(l + 1)²]/(2l + 1), with R the radial dipole integral to the continuum. Each orbital is given the cross-section of the element's outermost shell of that kind. Where the filled s or p shell beneath is in the valence too, states within 6 eV of that deep band's peak are given the deep shell's cross-section instead. A d or f part with no such shell in the valence is mostly the neighbours' tails, and gets no weight.

| Shell | Level in the free atom (eV) | Barns per electron at 1.5 keV | Barns per electron at 6 keV | Radius set for the sphere (Å) | Share inside it |
| --- | --- | --- | --- | --- | --- |
| Mg 3s | -6.9 | 190 | 5.1 | 1.41 | 0.42 |
| Mg 3p | -3.6 | 13.9 | 0.0991 | 1.41 | 0.15 |
| Fe 4s | -7.4 | 330 | 16.4 | 1.32 | 0.387 |
| Fe 4p | -3.6 | 87.4 | 1.55 | 1.32 | 0.124 |
| Fe 3d | -13.1 | 379 | 1.48 | 1.32 | 0.974 |
| Zn 4s | -8.4 | 408 | 22.3 | 1.22 | 0.432 |
| Zn 4p | -3.8 | 107 | 2.31 | 1.22 | 0.129 |
| Zn 3d | -17.1 | 1080 | 5.15 | 1.22 | 0.985 |
| Br 4s | -23.4 | 1240 | 75.1 | 1.2 | 0.854 |
| Br 4p | -11.2 | 868 | 23.5 | 1.2 | 0.684 |
| Ag 5s | -6.4 | 271 | 18.3 | 1.45 | 0.375 |
| Ag 4d | -12.7 | 2100 | 24.3 | 1.45 | 0.969 |
| Ba 6s | -4.5 | 146 | 10.2 | 1.45 | 0.0748 |
| Ba 5s | -36.0 | 1490 | 103 | 1.45 | 0.961 |
| Ba 6p | -2.7 | 70.7 | 3.51 | 1.45 | 0.0259 |
| Ba 5p | -22.9 | 1370 | 68.1 | 1.45 | 0.907 |
| Ba 5d | -4.9 | 552 | 9.43 | 1.45 | 0.538 |
| Ag 5p | -3.3 | 85 | 3.48 | 1.45 | 0.101 |

### Ba5MgZnFeAgBr18, polymorph F1, ordering F1-1

In r²SCAN+U, on a 3×3×3 mesh, the highest filled level is at 1.4167 eV. The settings and the last cycles are below, and then, as a sample of VASP's projections, those of the highest filled band of spin up at the first k-point. The atoms are 1 Mg, 1 Fe, 1 Zn, 18 Br, 1 Ag, 5 Ba, in that order.

```
ENCUT = 500
ISMEAR = 0
SIGMA = 0.03
ISPIN = 2
LDAU = True
LDAUL = -1 2 -1 -1 -1 -1
LDAUU = 0.0 2.4 0.0 0.0 0.0 0.0
METAGGA = R2SCAN
LORBIT = 1
RWIGS = 1.41 1.32 1.22 1.2 1.45 1.45

       N       E                     dE             d eps       ncg     rms          rms(c)
DAV:  16    -0.473551946132E+03    0.87011E-04   -0.26756E-03 14200   0.506E-01    0.104E-01
DAV:  17    -0.473551947163E+03   -0.10314E-05   -0.20060E-04 10730   0.112E-01
   1 F= -.47355195E+03 E0= -.47355195E+03  d E =-.329282E-41  mag=     4.9998

band   115 # energy    1.34454948 # occ.  1.00000000
ion      s     py     pz     px    dxy    dyz    dz2    dxz  x2-y2  fy3x2   fxyz   fyz2    fz3   fxz2   fzx2    fx3    tot
    1  0.000  0.000  0.000  0.000  0.000  0.000  0.000  0.000  0.000  0.000  0.000  0.000  0.000  0.000  0.000  0.000  0.001
    2  0.000  0.000  0.000  0.000  0.000  0.002  0.000  0.000  0.000  0.000  0.000  0.000  0.000  0.000  0.000  0.000  0.003
    3  0.000  0.000  0.001  0.000  0.000  0.000  0.002  0.000  0.000  0.000  0.000  0.000  0.000  0.000  0.000  0.000  0.004
    4  0.000  0.001  0.000  0.000  0.000  0.000  0.000  0.000  0.000  0.000  0.000  0.000  0.000  0.000  0.000  0.000  0.001
    5  0.000  0.015  0.059  0.014  0.000  0.000  0.000  0.000  0.000  0.000  0.000  0.000  0.000  0.000  0.000  0.000  0.089
    6  0.000  0.002  0.005  0.002  0.000  0.000  0.000  0.000  0.000  0.000  0.000  0.000  0.000  0.000  0.000  0.000  0.008
    7  0.000  0.001  0.001  0.000  0.000  0.000  0.000  0.000  0.000  0.000  0.000  0.000  0.000  0.000  0.000  0.000  0.003
    8  0.000  0.000  0.000  0.001  0.000  0.000  0.000  0.000  0.000  0.000  0.000  0.000  0.000  0.000  0.000  0.000  0.001
    9  0.000  0.005  0.000  0.007  0.000  0.000  0.000  0.000  0.000  0.000  0.000  0.000  0.000  0.000  0.000  0.000  0.012
   10  0.000  0.014  0.072  0.005  0.000  0.000  0.000  0.000  0.000  0.000  0.000  0.000  0.000  0.000  0.000  0.000  0.092
   11  0.001  0.009  0.000  0.019  0.000  0.000  0.000  0.000  0.000  0.000  0.000  0.000  0.000  0.000  0.000  0.000  0.029
   12  0.000  0.000  0.005  0.000  0.000  0.000  0.000  0.000  0.000  0.000  0.000  0.000  0.000  0.000  0.000  0.000  0.005
   13  0.000  0.000  0.000  0.002  0.000  0.000  0.000  0.000  0.000  0.000  0.000  0.000  0.000  0.000  0.000  0.000  0.002
   14  0.000  0.001  0.009  0.000  0.000  0.000  0.000  0.000  0.000  0.000  0.000  0.000  0.000  0.000  0.000  0.000  0.010
   15  0.000  0.002  0.001  0.001  0.000  0.000  0.000  0.000  0.000  0.000  0.000  0.000  0.000  0.000  0.000  0.000  0.003
   16  0.000  0.002  0.002  0.001  0.000  0.000  0.000  0.000  0.000  0.000  0.000  0.000  0.000  0.000  0.000  0.000  0.005
   17  0.000  0.000  0.001  0.000  0.000  0.000  0.000  0.000  0.000  0.000  0.000  0.000  0.000  0.000  0.000  0.000  0.001
   18  0.002  0.003  0.008  0.026  0.000  0.000  0.000  0.000  0.000  0.000  0.000  0.000  0.000  0.000  0.000  0.000  0.038
   19  0.000  0.000  0.000  0.000  0.000  0.000  0.000  0.000  0.000  0.000  0.000  0.000  0.000  0.000  0.000  0.000  0.000
   20  0.000  0.005  0.001  0.001  0.000  0.000  0.000  0.000  0.000  0.000  0.000  0.000  0.000  0.000  0.000  0.000  0.007
   21  0.001  0.022  0.020  0.007  0.000  0.000  0.000  0.000  0.000  0.000  0.000  0.000  0.000  0.000  0.000  0.000  0.050
   22  0.032  0.000  0.000  0.001  0.019  0.151  0.067  0.109  0.011  0.000  0.000  0.000  0.000  0.000  0.000  0.000  0.389
   23  0.000  0.000  0.000  0.000  0.000  0.000  0.000  0.000  0.000  0.000  0.000  0.000  0.000  0.000  0.000  0.000  0.001
   24  0.000  0.000  0.000  0.000  0.000  0.000  0.000  0.000  0.000  0.000  0.000  0.000  0.000  0.000  0.000  0.000  0.001
   25  0.000  0.000  0.000  0.000  0.001  0.000  0.000  0.000  0.000  0.000  0.000  0.000  0.000  0.000  0.000  0.000  0.002
   26  0.000  0.000  0.000  0.000  0.000  0.000  0.000  0.000  0.000  0.000  0.000  0.000  0.000  0.000  0.000  0.000  0.001
   27  0.000  0.000  0.000  0.000  0.000  0.000  0.000  0.000  0.000  0.000  0.000  0.000  0.000  0.000  0.000  0.000  0.000
tot    0.037  0.082  0.186  0.084  0.020  0.154  0.070  0.110  0.012  0.000  0.000  0.000  0.000  0.000  0.000  0.000  0.757
```

In LAK+U, on a 3×3×3 mesh, the highest filled level is at 1.5210 eV. The settings and the last cycles are below, and then, as a sample of VASP's projections, those of the highest filled band of spin up at the first k-point. The atoms are 1 Mg, 1 Fe, 1 Zn, 18 Br, 1 Ag, 5 Ba, in that order.

```
ENCUT = 500
ISMEAR = 0
SIGMA = 0.03
ISPIN = 2
LDAU = True
LDAUL = -1 2 -1 -1 -1 -1
LDAUU = 0.0 2.4 0.0 0.0 0.0 0.0
METAGGA = LAK
LORBIT = 1
RWIGS = 1.41 1.32 1.22 1.2 1.45 1.45

       N       E                     dE             d eps       ncg     rms          rms(c)
DAV:  18     0.489663880606E+03   -0.74159E-04   -0.51896E-04 12940   0.186E-01    0.361E-02
DAV:  19     0.489663877328E+03   -0.32778E-05   -0.51944E-05  7140   0.103E-01
   1 F= 0.48966388E+03 E0= 0.48966388E+03  d E =-.588413E-34  mag=     5.0001

band   115 # energy    1.45322154 # occ.  1.00000000
ion      s     py     pz     px    dxy    dyz    dz2    dxz  x2-y2  fy3x2   fxyz   fyz2    fz3   fxz2   fzx2    fx3    tot
    1  0.000  0.000  0.000  0.000  0.000  0.000  0.000  0.000  0.000  0.000  0.000  0.000  0.000  0.000  0.000  0.000  0.001
    2  0.000  0.000  0.000  0.000  0.000  0.001  0.000  0.000  0.000  0.000  0.000  0.000  0.000  0.000  0.000  0.000  0.002
    3  0.000  0.000  0.001  0.000  0.000  0.000  0.002  0.000  0.000  0.000  0.000  0.000  0.000  0.000  0.000  0.000  0.003
    4  0.000  0.001  0.000  0.000  0.000  0.000  0.000  0.000  0.000  0.000  0.000  0.000  0.000  0.000  0.000  0.000  0.001
    5  0.000  0.016  0.062  0.014  0.000  0.000  0.000  0.000  0.000  0.000  0.000  0.000  0.000  0.000  0.000  0.000  0.093
    6  0.000  0.001  0.004  0.002  0.000  0.000  0.000  0.000  0.000  0.000  0.000  0.000  0.000  0.000  0.000  0.000  0.007
    7  0.000  0.001  0.001  0.000  0.000  0.000  0.000  0.000  0.000  0.000  0.000  0.000  0.000  0.000  0.000  0.000  0.003
    8  0.000  0.000  0.000  0.001  0.000  0.000  0.000  0.000  0.000  0.000  0.000  0.000  0.000  0.000  0.000  0.000  0.001
    9  0.000  0.005  0.000  0.006  0.000  0.000  0.000  0.000  0.000  0.000  0.000  0.000  0.000  0.000  0.000  0.000  0.012
   10  0.000  0.014  0.071  0.005  0.000  0.000  0.000  0.000  0.000  0.000  0.000  0.000  0.000  0.000  0.000  0.000  0.091
   11  0.001  0.009  0.000  0.018  0.000  0.000  0.000  0.000  0.000  0.000  0.000  0.000  0.000  0.000  0.000  0.000  0.029
   12  0.000  0.000  0.004  0.000  0.000  0.000  0.000  0.000  0.000  0.000  0.000  0.000  0.000  0.000  0.000  0.000  0.005
   13  0.000  0.000  0.000  0.001  0.000  0.000  0.000  0.000  0.000  0.000  0.000  0.000  0.000  0.000  0.000  0.000  0.002
   14  0.000  0.001  0.008  0.000  0.000  0.000  0.000  0.000  0.000  0.000  0.000  0.000  0.000  0.000  0.000  0.000  0.008
   15  0.000  0.002  0.001  0.001  0.000  0.000  0.000  0.000  0.000  0.000  0.000  0.000  0.000  0.000  0.000  0.000  0.003
   16  0.000  0.002  0.002  0.000  0.000  0.000  0.000  0.000  0.000  0.000  0.000  0.000  0.000  0.000  0.000  0.000  0.005
   17  0.000  0.000  0.001  0.000  0.000  0.000  0.000  0.000  0.000  0.000  0.000  0.000  0.000  0.000  0.000  0.000  0.001
   18  0.002  0.003  0.008  0.026  0.000  0.000  0.000  0.000  0.000  0.000  0.000  0.000  0.000  0.000  0.000  0.000  0.038
   19  0.000  0.000  0.000  0.000  0.000  0.000  0.000  0.000  0.000  0.000  0.000  0.000  0.000  0.000  0.000  0.000  0.000
   20  0.000  0.005  0.001  0.001  0.000  0.000  0.000  0.000  0.000  0.000  0.000  0.000  0.000  0.000  0.000  0.000  0.006
   21  0.001  0.020  0.018  0.006  0.000  0.000  0.000  0.000  0.000  0.000  0.000  0.000  0.000  0.000  0.000  0.000  0.046
   22  0.032  0.000  0.000  0.001  0.020  0.153  0.069  0.111  0.011  0.000  0.000  0.000  0.000  0.000  0.000  0.000  0.397
   23  0.000  0.000  0.000  0.000  0.000  0.000  0.000  0.000  0.000  0.000  0.000  0.000  0.000  0.000  0.000  0.000  0.001
   24  0.000  0.000  0.000  0.000  0.000  0.000  0.000  0.000  0.000  0.000  0.000  0.000  0.000  0.000  0.000  0.000  0.001
   25  0.000  0.000  0.000  0.000  0.001  0.000  0.000  0.000  0.000  0.000  0.000  0.000  0.000  0.000  0.000  0.000  0.002
   26  0.000  0.000  0.000  0.000  0.000  0.000  0.000  0.000  0.000  0.000  0.000  0.000  0.000  0.000  0.000  0.000  0.001
   27  0.000  0.000  0.000  0.000  0.000  0.000  0.000  0.000  0.000  0.000  0.000  0.000  0.000  0.000  0.000  0.000  0.000
tot    0.037  0.080  0.183  0.083  0.021  0.156  0.072  0.112  0.012  0.000  0.000  0.000  0.000  0.000  0.000  0.000  0.758
```

The filled states of r²SCAN+U, per eV and atom, summed from VASP's projections with a Gaussian of standard deviation 0.15 eV, and the two spectra in barns per eV and atom, are below. Rows with next to no filled states are left out.

| Binding energy (eV) | Mg s | Mg p | Fe s | Fe p | Fe d | Zn s | Zn p | Zn d | Br s | Br p | Ag s | Ag d | Ba s | Ba p | Ba d | At 1.5 keV | At 6 keV |
| --- | --- | --- | --- | --- | --- | --- | --- | --- | --- | --- | --- | --- | --- | --- | --- | --- | --- |
| -0.4 | 0.000 | 0.000 | 0.000 | 0.000 | 0.000 | 0.000 | 0.000 | 0.000 | 0.000 | 0.001 | 0.000 | 0.001 | 0.000 | 0.000 | 0.000 | 33.1 | 0.611 |
| -0.2 | 0.000 | 0.000 | 0.000 | 0.000 | 0.000 | 0.000 | 0.000 | 0.000 | 0.000 | 0.020 | 0.002 | 0.020 | 0.000 | 0.000 | 0.000 | 94.2 | 1.75 |
| 0.0 | 0.000 | 0.000 | 0.000 | 0.000 | 0.001 | 0.000 | 0.000 | 0.000 | 0.001 | 0.067 | 0.005 | 0.065 | 0.000 | 0.000 | 0.000 | 155 | 2.94 |
| 0.2 | 0.000 | 0.000 | 0.000 | 0.000 | 0.001 | 0.000 | 0.000 | 0.000 | 0.001 | 0.045 | 0.003 | 0.039 | 0.000 | 0.000 | 0.000 | 194 | 4.08 |
| 0.4 | 0.000 | 0.000 | 0.000 | 0.000 | 0.002 | 0.000 | 0.000 | 0.001 | 0.000 | 0.088 | 0.000 | 0.010 | 0.000 | 0.000 | 0.000 | 327 | 7.86 |
| 0.6 | 0.000 | 0.000 | 0.000 | 0.001 | 0.009 | 0.000 | 0.001 | 0.004 | 0.001 | 0.406 | 0.000 | 0.036 | 0.000 | 0.002 | 0.002 | 651 | 16.2 |
| 0.8 | 0.000 | 0.001 | 0.000 | 0.001 | 0.013 | 0.000 | 0.001 | 0.006 | 0.001 | 0.760 | 0.000 | 0.076 | 0.000 | 0.005 | 0.006 | 1030 | 25.8 |
| 1.0 | 0.000 | 0.002 | 0.000 | 0.001 | 0.012 | 0.000 | 0.002 | 0.007 | 0.002 | 0.887 | 0.001 | 0.088 | 0.000 | 0.007 | 0.009 | 1290 | 32.2 |
| 1.2 | 0.000 | 0.002 | 0.000 | 0.001 | 0.012 | 0.000 | 0.002 | 0.008 | 0.002 | 0.924 | 0.001 | 0.094 | 0.001 | 0.009 | 0.011 | 1380 | 34.7 |
| 1.4 | 0.001 | 0.003 | 0.000 | 0.002 | 0.012 | 0.001 | 0.002 | 0.009 | 0.003 | 0.900 | 0.001 | 0.093 | 0.001 | 0.009 | 0.011 | 1370 | 34.4 |
| 1.6 | 0.001 | 0.003 | 0.000 | 0.002 | 0.012 | 0.001 | 0.002 | 0.009 | 0.003 | 0.812 | 0.001 | 0.098 | 0.001 | 0.009 | 0.010 | 1320 | 32.6 |
| 1.8 | 0.001 | 0.003 | 0.000 | 0.002 | 0.011 | 0.000 | 0.003 | 0.009 | 0.003 | 0.729 | 0.001 | 0.114 | 0.001 | 0.010 | 0.010 | 1260 | 30.5 |
| 2.0 | 0.001 | 0.003 | 0.000 | 0.002 | 0.011 | 0.000 | 0.003 | 0.009 | 0.003 | 0.653 | 0.001 | 0.147 | 0.001 | 0.010 | 0.009 | 1210 | 28.7 |
| 2.2 | 0.001 | 0.004 | 0.000 | 0.002 | 0.012 | 0.000 | 0.003 | 0.008 | 0.004 | 0.615 | 0.001 | 0.158 | 0.002 | 0.011 | 0.008 | 1160 | 27.2 |
| 2.4 | 0.001 | 0.004 | 0.000 | 0.002 | 0.013 | 0.001 | 0.003 | 0.007 | 0.004 | 0.566 | 0.002 | 0.139 | 0.002 | 0.010 | 0.007 | 1090 | 25.4 |
| 2.6 | 0.001 | 0.004 | 0.000 | 0.002 | 0.017 | 0.001 | 0.004 | 0.005 | 0.004 | 0.512 | 0.002 | 0.131 | 0.002 | 0.009 | 0.006 | 1010 | 23.7 |
| 2.8 | 0.001 | 0.005 | 0.000 | 0.002 | 0.021 | 0.001 | 0.006 | 0.005 | 0.004 | 0.505 | 0.003 | 0.116 | 0.002 | 0.009 | 0.005 | 936 | 22.2 |
| 3.0 | 0.001 | 0.006 | 0.001 | 0.003 | 0.023 | 0.001 | 0.006 | 0.005 | 0.003 | 0.485 | 0.003 | 0.087 | 0.002 | 0.008 | 0.005 | 834 | 20.2 |
| 3.2 | 0.002 | 0.006 | 0.000 | 0.007 | 0.022 | 0.001 | 0.004 | 0.004 | 0.003 | 0.408 | 0.002 | 0.055 | 0.002 | 0.006 | 0.003 | 697 | 17.2 |
| 3.4 | 0.003 | 0.004 | 0.000 | 0.011 | 0.016 | 0.001 | 0.003 | 0.002 | 0.003 | 0.328 | 0.002 | 0.040 | 0.001 | 0.004 | 0.002 | 548 | 13.6 |
| 3.6 | 0.004 | 0.003 | 0.001 | 0.008 | 0.007 | 0.000 | 0.001 | 0.001 | 0.003 | 0.215 | 0.005 | 0.043 | 0.001 | 0.002 | 0.001 | 407 | 9.96 |
| 3.8 | 0.008 | 0.001 | 0.001 | 0.004 | 0.002 | 0.000 | 0.000 | 0.001 | 0.002 | 0.132 | 0.006 | 0.040 | 0.000 | 0.001 | 0.001 | 285 | 6.89 |
| 4.0 | 0.013 | 0.000 | 0.002 | 0.002 | 0.002 | 0.001 | 0.000 | 0.000 | 0.002 | 0.094 | 0.002 | 0.017 | 0.000 | 0.001 | 0.000 | 187 | 4.68 |
| 4.2 | 0.005 | 0.000 | 0.002 | 0.001 | 0.001 | 0.004 | 0.000 | 0.000 | 0.002 | 0.042 | 0.001 | 0.004 | 0.000 | 0.000 | 0.000 | 133 | 3.77 |
| 4.4 | 0.001 | 0.000 | 0.007 | 0.000 | 0.001 | 0.020 | 0.000 | 0.001 | 0.004 | 0.080 | 0.000 | 0.001 | 0.000 | 0.000 | 0.000 | 133 | 4.21 |
| 4.6 | 0.001 | 0.000 | 0.013 | 0.000 | 0.001 | 0.022 | 0.000 | 0.002 | 0.006 | 0.104 | 0.000 | 0.001 | 0.000 | 0.000 | 0.000 | 136 | 4.46 |
| 4.8 | 0.001 | 0.000 | 0.015 | 0.000 | 0.001 | 0.007 | 0.000 | 0.001 | 0.003 | 0.064 | 0.000 | 0.000 | 0.000 | 0.000 | 0.000 | 102 | 3.35 |
| 5.0 | 0.000 | 0.000 | 0.006 | 0.000 | 0.000 | 0.001 | 0.000 | 0.000 | 0.001 | 0.020 | 0.000 | 0.000 | 0.000 | 0.000 | 0.000 | 51.9 | 1.69 |
| 5.2 | 0.000 | 0.000 | 0.000 | 0.000 | 0.000 | 0.000 | 0.000 | 0.000 | 0.000 | 0.002 | 0.000 | 0.000 | 0.000 | 0.000 | 0.000 | 20.9 | 0.569 |
| 5.6 | 0.000 | 0.000 | 0.000 | 0.000 | 0.000 | 0.000 | 0.000 | 0.027 | 0.000 | 0.000 | 0.000 | 0.000 | 0.000 | 0.000 | 0.000 | 155 | 0.87 |
| 5.8 | 0.000 | 0.000 | 0.000 | 0.000 | 0.000 | 0.000 | 0.000 | 0.319 | 0.000 | 0.006 | 0.000 | 0.000 | 0.000 | 0.000 | 0.000 | 398 | 2.26 |
| 6.0 | 0.000 | 0.000 | 0.000 | 0.000 | 0.001 | 0.000 | 0.000 | 0.801 | 0.002 | 0.022 | 0.000 | 0.000 | 0.000 | 0.000 | 0.000 | 582 | 3.38 |
| 6.2 | 0.000 | 0.000 | 0.000 | 0.000 | 0.013 | 0.000 | 0.000 | 0.474 | 0.002 | 0.018 | 0.000 | 0.000 | 0.000 | 0.000 | 0.000 | 501 | 3.01 |
| 6.4 | 0.000 | 0.000 | 0.000 | 0.000 | 0.169 | 0.000 | 0.000 | 0.063 | 0.001 | 0.010 | 0.000 | 0.000 | 0.000 | 0.000 | 0.000 | 297 | 1.93 |
| 6.6 | 0.000 | 0.000 | 0.000 | 0.000 | 0.416 | 0.000 | 0.000 | 0.002 | 0.002 | 0.019 | 0.000 | 0.000 | 0.000 | 0.000 | 0.000 | 170 | 1.25 |
| 6.8 | 0.000 | 0.000 | 0.000 | 0.000 | 0.195 | 0.000 | 0.000 | 0.000 | 0.001 | 0.010 | 0.000 | 0.000 | 0.000 | 0.000 | 0.000 | 95.5 | 0.758 |
| 7.0 | 0.000 | 0.000 | 0.000 | 0.000 | 0.017 | 0.000 | 0.000 | 0.000 | 0.000 | 0.001 | 0.000 | 0.000 | 0.000 | 0.000 | 0.000 | 37.3 | 0.306 |
| 11.2 | 0.000 | 0.000 | 0.000 | 0.000 | 0.000 | 0.000 | 0.000 | 0.000 | 0.000 | 0.000 | 0.000 | 0.000 | 0.000 | 0.001 | 0.000 | 50.9 | 2.57 |
| 11.4 | 0.000 | 0.000 | 0.000 | 0.000 | 0.000 | 0.000 | 0.000 | 0.000 | 0.004 | 0.000 | 0.000 | 0.000 | 0.000 | 0.031 | 0.000 | 239 | 12 |
| 11.6 | 0.000 | 0.000 | 0.000 | 0.000 | 0.000 | 0.000 | 0.000 | 0.000 | 0.030 | 0.001 | 0.000 | 0.000 | 0.000 | 0.295 | 0.000 | 701 | 35.2 |
| 11.8 | 0.000 | 0.000 | 0.000 | 0.000 | 0.000 | 0.000 | 0.000 | 0.000 | 0.065 | 0.003 | 0.000 | 0.000 | 0.000 | 0.900 | 0.000 | 1360 | 68 |
| 12.0 | 0.000 | 0.000 | 0.000 | 0.000 | 0.000 | 0.000 | 0.000 | 0.000 | 0.060 | 0.006 | 0.000 | 0.000 | 0.000 | 1.425 | 0.000 | 1790 | 89.4 |
| 12.2 | 0.000 | 0.000 | 0.000 | 0.000 | 0.000 | 0.000 | 0.000 | 0.000 | 0.036 | 0.005 | 0.000 | 0.000 | 0.000 | 1.326 | 0.000 | 1580 | 78.6 |
| 12.4 | 0.000 | 0.000 | 0.000 | 0.000 | 0.000 | 0.000 | 0.000 | 0.000 | 0.008 | 0.001 | 0.000 | 0.000 | 0.000 | 0.378 | 0.000 | 877 | 43.6 |
| 12.6 | 0.000 | 0.000 | 0.000 | 0.000 | 0.000 | 0.000 | 0.000 | 0.000 | 0.000 | 0.000 | 0.000 | 0.000 | 0.000 | 0.024 | 0.000 | 291 | 14.5 |
| 13.4 | 0.000 | 0.000 | 0.000 | 0.000 | 0.000 | 0.000 | 0.000 | 0.000 | 0.002 | 0.000 | 0.000 | 0.000 | 0.000 | 0.000 | 0.000 | 64.4 | 3.85 |
| 13.6 | 0.000 | 0.000 | 0.000 | 0.000 | 0.000 | 0.000 | 0.000 | 0.000 | 0.059 | 0.000 | 0.000 | 0.000 | 0.000 | 0.002 | 0.000 | 258 | 15.4 |
| 13.8 | 0.000 | 0.000 | 0.000 | 0.000 | 0.000 | 0.000 | 0.000 | 0.000 | 0.384 | 0.000 | 0.000 | 0.000 | 0.000 | 0.015 | 0.000 | 649 | 38.8 |
| 14.0 | 0.000 | 0.001 | 0.000 | 0.000 | 0.001 | 0.000 | 0.001 | 0.001 | 0.810 | 0.000 | 0.000 | 0.001 | 0.000 | 0.031 | 0.000 | 1100 | 65.9 |
| 14.2 | 0.001 | 0.001 | 0.000 | 0.001 | 0.002 | 0.001 | 0.002 | 0.002 | 1.041 | 0.001 | 0.001 | 0.001 | 0.000 | 0.040 | 0.000 | 1380 | 82.3 |
| 14.4 | 0.001 | 0.001 | 0.000 | 0.002 | 0.003 | 0.001 | 0.001 | 0.002 | 0.978 | 0.001 | 0.001 | 0.001 | 0.000 | 0.039 | 0.000 | 1340 | 80.3 |
| 14.6 | 0.001 | 0.001 | 0.001 | 0.003 | 0.003 | 0.002 | 0.001 | 0.001 | 0.721 | 0.001 | 0.000 | 0.000 | 0.000 | 0.024 | 0.000 | 1060 | 63.6 |
| 14.8 | 0.001 | 0.000 | 0.001 | 0.002 | 0.002 | 0.002 | 0.000 | 0.000 | 0.432 | 0.001 | 0.000 | 0.000 | 0.000 | 0.011 | 0.000 | 701 | 41.9 |
| 15.0 | 0.000 | 0.000 | 0.002 | 0.000 | 0.000 | 0.000 | 0.000 | 0.000 | 0.214 | 0.000 | 0.000 | 0.000 | 0.000 | 0.004 | 0.000 | 391 | 23.4 |
| 15.2 | 0.000 | 0.000 | 0.002 | 0.000 | 0.000 | 0.000 | 0.000 | 0.000 | 0.093 | 0.000 | 0.000 | 0.000 | 0.000 | 0.001 | 0.000 | 182 | 10.9 |
| 15.4 | 0.000 | 0.000 | 0.000 | 0.000 | 0.000 | 0.000 | 0.000 | 0.000 | 0.014 | 0.000 | 0.000 | 0.000 | 0.000 | 0.000 | 0.000 | 65 | 3.89 |
| 26.8 | 0.000 | 0.000 | 0.000 | 0.000 | 0.000 | 0.000 | 0.000 | 0.000 | 0.000 | 0.000 | 0.000 | 0.000 | 0.012 | 0.000 | 0.000 | 125 | 8.71 |
| 27.0 | 0.000 | 0.000 | 0.000 | 0.000 | 0.000 | 0.000 | 0.000 | 0.000 | 0.000 | 0.000 | 0.000 | 0.000 | 0.170 | 0.000 | 0.000 | 369 | 25.6 |
| 27.2 | 0.000 | 0.000 | 0.000 | 0.000 | 0.000 | 0.000 | 0.000 | 0.000 | 0.000 | 0.000 | 0.000 | 0.000 | 0.533 | 0.000 | 0.000 | 657 | 45.7 |
| 27.4 | 0.000 | 0.000 | 0.000 | 0.000 | 0.000 | 0.000 | 0.000 | 0.000 | 0.000 | 0.000 | 0.000 | 0.000 | 0.658 | 0.000 | 0.000 | 721 | 50.1 |
| 27.6 | 0.000 | 0.000 | 0.000 | 0.000 | 0.000 | 0.000 | 0.000 | 0.000 | 0.000 | 0.000 | 0.000 | 0.000 | 0.289 | 0.000 | 0.000 | 481 | 33.4 |
| 27.8 | 0.000 | 0.000 | 0.000 | 0.000 | 0.000 | 0.000 | 0.000 | 0.000 | 0.000 | 0.000 | 0.000 | 0.000 | 0.027 | 0.000 | 0.000 | 189 | 13.2 |

The peaks at 1.5 keV are below. A peak's place in LAK is the energy that has the same share of the electrons above it.

| Phase | Binding energy (eV) | In LAK (eV) | Height (b/eV per atom) | Made of |
| --- | --- | --- | --- | --- |
| F1-1 | 1.3 ± <0.1 | 1.3 | 1390 | Br p 81%, Ag d 15% |
| F1-1 | 6.0 ± 0.1 | 5.9 | 582 | Zn d 95% |
| F1-1 | 12.0 ± <0.1 | 12.0 | 1790 | Ba p 96% |
| F1-1 | 14.3 ± <0.1 | 14.3 | 1400 | Br s 95% |
| F1-1 | 27.3 ± <0.1 | 27.3 | 732 | Ba s 100% |

### BaBr2, a competing phase

In r²SCAN, on a 6×4×3 mesh, the highest filled level is at 1.0696 eV. The settings and the last cycles are below, and then, as a sample of VASP's projections, those of the highest filled band at the first k-point. The atoms are 8 Br, 4 Ba, in that order.

```
ENCUT = 500
ISMEAR = 0
SIGMA = 0.03
METAGGA = R2SCAN
LORBIT = 1
RWIGS = 1.2 1.45

       N       E                     dE             d eps       ncg     rms          rms(c)
DAV:   7    -0.247697932424E+03   -0.16286E-04   -0.52670E-05  2733   0.398E-02    0.118E-02
DAV:   8    -0.247697932159E+03    0.26471E-06   -0.48816E-06  2208   0.295E-02
   1 F= -.24769793E+03 E0= -.24769793E+03  d E =-.171599E-13

band    48 # energy    1.06960786 # occ.  2.00000000
ion      s     py     pz     px    dxy    dyz    dz2    dxz  x2-y2  fy3x2   fxyz   fyz2    fz3   fxz2   fzx2    fx3    tot
    1  0.000  0.000  0.001  0.077  0.000  0.000  0.000  0.000  0.000  0.000  0.000  0.000  0.000  0.000  0.000  0.000  0.078
    2  0.000  0.000  0.001  0.077  0.000  0.000  0.000  0.000  0.000  0.000  0.000  0.000  0.000  0.000  0.000  0.000  0.078
    3  0.000  0.000  0.001  0.077  0.000  0.000  0.000  0.000  0.000  0.000  0.000  0.000  0.000  0.000  0.000  0.000  0.078
    4  0.000  0.000  0.001  0.077  0.000  0.000  0.000  0.000  0.000  0.000  0.000  0.000  0.000  0.000  0.000  0.000  0.078
    5  0.000  0.000  0.001  0.076  0.000  0.000  0.000  0.000  0.000  0.000  0.000  0.000  0.000  0.000  0.000  0.000  0.077
    6  0.000  0.000  0.001  0.076  0.000  0.000  0.000  0.000  0.000  0.000  0.000  0.000  0.000  0.000  0.000  0.000  0.077
    7  0.000  0.000  0.001  0.076  0.000  0.000  0.000  0.000  0.000  0.000  0.000  0.000  0.000  0.000  0.000  0.000  0.077
    8  0.000  0.000  0.001  0.076  0.000  0.000  0.000  0.000  0.000  0.000  0.000  0.000  0.000  0.000  0.000  0.000  0.077
    9  0.000  0.000  0.000  0.003  0.000  0.000  0.001  0.000  0.000  0.000  0.000  0.000  0.000  0.000  0.000  0.000  0.004
   10  0.000  0.000  0.000  0.003  0.000  0.000  0.001  0.000  0.000  0.000  0.000  0.000  0.000  0.000  0.000  0.000  0.004
   11  0.000  0.000  0.000  0.003  0.000  0.000  0.001  0.000  0.000  0.000  0.000  0.000  0.000  0.000  0.000  0.000  0.004
   12  0.000  0.000  0.000  0.003  0.000  0.000  0.001  0.000  0.000  0.000  0.000  0.000  0.000  0.000  0.000  0.000  0.004
tot    0.000  0.000  0.007  0.627  0.000  0.000  0.002  0.000  0.002  0.000  0.000  0.000  0.000  0.000  0.000  0.000  0.640
```

In LAK, on a 6×4×3 mesh, the highest filled level is at 1.1340 eV. The settings and the last cycles are below, and then, as a sample of VASP's projections, those of the highest filled band at the first k-point. The atoms are 8 Br, 4 Ba, in that order.

```
ENCUT = 500
ISMEAR = 0
SIGMA = 0.03
METAGGA = LAK
LORBIT = 1
RWIGS = 1.2 1.45

       N       E                     dE             d eps       ncg     rms          rms(c)
DAV:   8     0.252332576890E+03    0.29851E-04   -0.77561E-05  3258   0.449E-02    0.169E-02
DAV:   9     0.252332584970E+03    0.80800E-05   -0.13029E-05  2151   0.290E-02
   1 F= 0.25233258E+03 E0= 0.25233258E+03  d E =-.672004E-26

band    48 # energy    1.13400731 # occ.  2.00000000
ion      s     py     pz     px    dxy    dyz    dz2    dxz  x2-y2  fy3x2   fxyz   fyz2    fz3   fxz2   fzx2    fx3    tot
    1  0.000  0.000  0.001  0.076  0.000  0.000  0.000  0.000  0.000  0.000  0.000  0.000  0.000  0.000  0.000  0.000  0.077
    2  0.000  0.000  0.001  0.076  0.000  0.000  0.000  0.000  0.000  0.000  0.000  0.000  0.000  0.000  0.000  0.000  0.077
    3  0.000  0.000  0.001  0.076  0.000  0.000  0.000  0.000  0.000  0.000  0.000  0.000  0.000  0.000  0.000  0.000  0.077
    4  0.000  0.000  0.001  0.076  0.000  0.000  0.000  0.000  0.000  0.000  0.000  0.000  0.000  0.000  0.000  0.000  0.077
    5  0.000  0.000  0.001  0.077  0.000  0.000  0.000  0.000  0.000  0.000  0.000  0.000  0.000  0.000  0.000  0.000  0.078
    6  0.000  0.000  0.001  0.077  0.000  0.000  0.000  0.000  0.000  0.000  0.000  0.000  0.000  0.000  0.000  0.000  0.078
    7  0.000  0.000  0.001  0.077  0.000  0.000  0.000  0.000  0.000  0.000  0.000  0.000  0.000  0.000  0.000  0.000  0.078
    8  0.000  0.000  0.001  0.077  0.000  0.000  0.000  0.000  0.000  0.000  0.000  0.000  0.000  0.000  0.000  0.000  0.078
    9  0.000  0.000  0.000  0.003  0.000  0.000  0.001  0.000  0.000  0.000  0.000  0.000  0.000  0.000  0.000  0.000  0.004
   10  0.000  0.000  0.000  0.003  0.000  0.000  0.001  0.000  0.000  0.000  0.000  0.000  0.000  0.000  0.000  0.000  0.004
   11  0.000  0.000  0.000  0.003  0.000  0.000  0.001  0.000  0.000  0.000  0.000  0.000  0.000  0.000  0.000  0.000  0.004
   12  0.000  0.000  0.000  0.003  0.000  0.000  0.001  0.000  0.000  0.000  0.000  0.000  0.000  0.000  0.000  0.000  0.004
tot    0.000  0.000  0.007  0.625  0.000  0.000  0.002  0.000  0.002  0.000  0.000  0.000  0.000  0.000  0.000  0.000  0.637
```

The filled states of r²SCAN, per eV and atom, summed from VASP's projections with a Gaussian of standard deviation 0.15 eV, and the two spectra in barns per eV and atom, are below. Rows with next to no filled states are left out.

| Binding energy (eV) | Br s | Br p | Ba s | Ba p | Ba d | At 1.5 keV | At 6 keV |
| --- | --- | --- | --- | --- | --- | --- | --- |
| -0.4 | 0.000 | 0.002 | 0.000 | 0.000 | 0.000 | 59.7 | 1.66 |
| -0.2 | 0.000 | 0.056 | 0.000 | 0.001 | 0.000 | 250 | 6.94 |
| 0.0 | 0.000 | 0.429 | 0.000 | 0.007 | 0.004 | 642 | 17.8 |
| 0.2 | 0.001 | 0.964 | 0.001 | 0.014 | 0.012 | 1090 | 30.1 |
| 0.4 | 0.001 | 1.101 | 0.001 | 0.014 | 0.017 | 1380 | 38.3 |
| 0.6 | 0.002 | 1.187 | 0.001 | 0.016 | 0.021 | 1490 | 41.2 |
| 0.8 | 0.002 | 1.135 | 0.002 | 0.018 | 0.021 | 1430 | 39.9 |
| 1.0 | 0.003 | 0.908 | 0.002 | 0.017 | 0.019 | 1300 | 36.5 |
| 1.2 | 0.003 | 0.860 | 0.002 | 0.023 | 0.019 | 1210 | 34.1 |
| 1.4 | 0.003 | 0.830 | 0.002 | 0.028 | 0.019 | 1160 | 33.3 |
| 1.6 | 0.003 | 0.813 | 0.003 | 0.032 | 0.020 | 1130 | 32.7 |
| 1.8 | 0.003 | 0.779 | 0.005 | 0.032 | 0.019 | 1060 | 30.8 |
| 2.0 | 0.002 | 0.681 | 0.007 | 0.023 | 0.016 | 924 | 26.8 |
| 2.2 | 0.002 | 0.566 | 0.009 | 0.013 | 0.012 | 693 | 20.1 |
| 2.4 | 0.001 | 0.246 | 0.004 | 0.004 | 0.006 | 397 | 11.5 |
| 2.6 | 0.000 | 0.038 | 0.001 | 0.000 | 0.001 | 154 | 4.44 |
| 2.8 | 0.000 | 0.002 | 0.000 | 0.000 | 0.000 | 37.8 | 1.09 |
| 10.4 | 0.001 | 0.000 | 0.000 | 0.005 | 0.000 | 138 | 7 |
| 10.6 | 0.016 | 0.000 | 0.000 | 0.114 | 0.000 | 563 | 28.5 |
| 10.8 | 0.088 | 0.002 | 0.000 | 0.709 | 0.000 | 1500 | 75.3 |
| 11.0 | 0.142 | 0.006 | 0.000 | 1.740 | 0.000 | 2730 | 136 |
| 11.2 | 0.095 | 0.015 | 0.000 | 2.996 | 0.000 | 3350 | 167 |
| 11.4 | 0.029 | 0.011 | 0.000 | 2.002 | 0.000 | 2620 | 130 |
| 11.6 | 0.003 | 0.002 | 0.000 | 0.300 | 0.000 | 1220 | 60.5 |
| 11.8 | 0.000 | 0.000 | 0.000 | 0.009 | 0.000 | 325 | 16.1 |
| 12.8 | 0.033 | 0.000 | 0.000 | 0.001 | 0.000 | 297 | 17.8 |
| 13.0 | 0.441 | 0.000 | 0.000 | 0.012 | 0.000 | 812 | 48.7 |
| 13.2 | 1.224 | 0.000 | 0.000 | 0.041 | 0.001 | 1340 | 80.1 |
| 13.4 | 0.977 | 0.000 | 0.001 | 0.053 | 0.001 | 1510 | 90.2 |
| 13.6 | 0.942 | 0.000 | 0.002 | 0.087 | 0.001 | 1380 | 82.4 |
| 13.8 | 0.770 | 0.000 | 0.002 | 0.081 | 0.000 | 1030 | 61.4 |
| 14.0 | 0.214 | 0.000 | 0.000 | 0.024 | 0.000 | 541 | 32.1 |
| 14.2 | 0.015 | 0.000 | 0.000 | 0.002 | 0.000 | 177 | 10.5 |
| 26.0 | 0.000 | 0.000 | 0.010 | 0.000 | 0.000 | 256 | 17.8 |
| 26.2 | 0.000 | 0.000 | 0.294 | 0.000 | 0.000 | 818 | 56.8 |
| 26.4 | 0.000 | 0.000 | 1.418 | 0.000 | 0.000 | 1410 | 98 |
| 26.6 | 0.000 | 0.000 | 1.156 | 0.000 | 0.000 | 1310 | 91.3 |
| 26.8 | 0.000 | 0.000 | 0.159 | 0.000 | 0.000 | 661 | 45.9 |
| 27.0 | 0.000 | 0.000 | 0.004 | 0.000 | 0.000 | 180 | 12.5 |

The peaks at 1.5 keV are below. A peak's place in LAK is the energy that has the same share of the electrons above it.

| Phase | Binding energy (eV) | In LAK (eV) | Height (b/eV per atom) | Made of |
| --- | --- | --- | --- | --- |
| BaBr2 | 0.6 ± <0.1 | 0.6 | 1490 | Br p 95% |
| BaBr2 | 11.2 ± <0.1 | 11.2 | 3350 | Ba p 96% |
| BaBr2 | 13.4 ± <0.1 | 13.4 | 1510 | Br s 94% |
| BaBr2 | 26.5 ± <0.1 | 26.5 | 1470 | Ba s 100% |

### BaZnBr4, a competing phase

In r²SCAN, on a 4×3×3 mesh, the highest filled level is at 0.0203 eV. The settings and the last cycles are below, and then, as a sample of VASP's projections, those of the highest filled band at the first k-point. The atoms are 4 Zn, 16 Br, 4 Ba, in that order.

```
ENCUT = 500
ISMEAR = 0
SIGMA = 0.03
METAGGA = R2SCAN
LORBIT = 1
RWIGS = 1.22 1.2 1.45

       N       E                     dE             d eps       ncg     rms          rms(c)
DAV:   7    -0.401984483863E+03    0.34097E-04   -0.27537E-05  3225   0.387E-02    0.876E-03
DAV:   8    -0.401984484002E+03   -0.13873E-06   -0.13373E-05  2700   0.506E-02
   1 F= -.40198448E+03 E0= -.40198448E+03  d E =-.495438E-20

band   100 # energy    0.02030425 # occ.  2.00000000
ion      s     py     pz     px    dxy    dyz    dz2    dxz  x2-y2  fy3x2   fxyz   fyz2    fz3   fxz2   fzx2    fx3    tot
    1  0.000  0.000  0.001  0.000  0.002  0.000  0.000  0.000  0.008  0.000  0.000  0.000  0.000  0.000  0.000  0.000  0.011
    2  0.000  0.000  0.001  0.000  0.002  0.000  0.000  0.000  0.008  0.000  0.000  0.000  0.000  0.000  0.000  0.000  0.011
    3  0.000  0.000  0.001  0.000  0.002  0.000  0.000  0.000  0.008  0.000  0.000  0.000  0.000  0.000  0.000  0.000  0.011
    4  0.000  0.000  0.001  0.000  0.002  0.000  0.000  0.000  0.008  0.000  0.000  0.000  0.000  0.000  0.000  0.000  0.011
    5  0.000  0.000  0.045  0.000  0.000  0.000  0.000  0.000  0.000  0.000  0.000  0.000  0.000  0.000  0.000  0.000  0.045
    6  0.000  0.000  0.045  0.000  0.000  0.000  0.000  0.000  0.000  0.000  0.000  0.000  0.000  0.000  0.000  0.000  0.045
    7  0.000  0.000  0.045  0.000  0.000  0.000  0.000  0.000  0.000  0.000  0.000  0.000  0.000  0.000  0.000  0.000  0.045
    8  0.000  0.000  0.045  0.000  0.000  0.000  0.000  0.000  0.000  0.000  0.000  0.000  0.000  0.000  0.000  0.000  0.045
    9  0.000  0.000  0.045  0.000  0.000  0.000  0.000  0.000  0.000  0.000  0.000  0.000  0.000  0.000  0.000  0.000  0.045
   10  0.000  0.000  0.045  0.000  0.000  0.000  0.000  0.000  0.000  0.000  0.000  0.000  0.000  0.000  0.000  0.000  0.045
   11  0.000  0.000  0.045  0.000  0.000  0.000  0.000  0.000  0.000  0.000  0.000  0.000  0.000  0.000  0.000  0.000  0.045
   12  0.000  0.000  0.045  0.000  0.000  0.000  0.000  0.000  0.000  0.000  0.000  0.000  0.000  0.000  0.000  0.000  0.045
   13  0.000  0.000  0.030  0.001  0.000  0.000  0.000  0.000  0.000  0.000  0.000  0.000  0.000  0.000  0.000  0.000  0.032
   14  0.000  0.000  0.030  0.001  0.000  0.000  0.000  0.000  0.000  0.000  0.000  0.000  0.000  0.000  0.000  0.000  0.032
   15  0.000  0.000  0.030  0.001  0.000  0.000  0.000  0.000  0.000  0.000  0.000  0.000  0.000  0.000  0.000  0.000  0.032
   16  0.000  0.000  0.030  0.001  0.000  0.000  0.000  0.000  0.000  0.000  0.000  0.000  0.000  0.000  0.000  0.000  0.032
   17  0.000  0.000  0.030  0.001  0.000  0.000  0.000  0.000  0.000  0.000  0.000  0.000  0.000  0.000  0.000  0.000  0.032
   18  0.000  0.000  0.030  0.001  0.000  0.000  0.000  0.000  0.000  0.000  0.000  0.000  0.000  0.000  0.000  0.000  0.032
   19  0.000  0.000  0.030  0.001  0.000  0.000  0.000  0.000  0.000  0.000  0.000  0.000  0.000  0.000  0.000  0.000  0.032
   20  0.000  0.000  0.030  0.001  0.000  0.000  0.000  0.000  0.000  0.000  0.000  0.000  0.000  0.000  0.000  0.000  0.032
   21  0.000  0.000  0.001  0.000  0.000  0.000  0.000  0.000  0.000  0.000  0.000  0.000  0.000  0.000  0.000  0.000  0.001
   22  0.000  0.000  0.001  0.000  0.000  0.000  0.000  0.000  0.000  0.000  0.000  0.000  0.000  0.000  0.000  0.000  0.001
   23  0.000  0.000  0.001  0.000  0.000  0.000  0.000  0.000  0.000  0.000  0.000  0.000  0.000  0.000  0.000  0.000  0.001
   24  0.000  0.000  0.001  0.000  0.000  0.000  0.000  0.000  0.000  0.000  0.000  0.000  0.000  0.000  0.000  0.000  0.001
tot    0.001  0.001  0.606  0.012  0.007  0.000  0.000  0.000  0.032  0.000  0.000  0.001  0.001  0.000  0.000  0.000  0.663
```

In LAK, on a 4×3×3 mesh, the highest filled level is at 0.0804 eV. The settings and the last cycles are below, and then, as a sample of VASP's projections, those of the highest filled band at the first k-point. The atoms are 4 Zn, 16 Br, 4 Ba, in that order.

```
ENCUT = 500
ISMEAR = 0
SIGMA = 0.03
METAGGA = LAK
LORBIT = 1
RWIGS = 1.22 1.2 1.45

       N       E                     dE             d eps       ncg     rms          rms(c)
DAV:   6     0.437766523646E+03   -0.34514E-03   -0.19148E-03  5100   0.213E-01    0.350E-02
DAV:   7     0.437766537256E+03    0.13610E-04   -0.71650E-05  3510   0.671E-02
   1 F= 0.43776654E+03 E0= 0.43776654E+03  d E =-.320987E-17

band   100 # energy    0.08038125 # occ.  2.00000000
ion      s     py     pz     px    dxy    dyz    dz2    dxz  x2-y2  fy3x2   fxyz   fyz2    fz3   fxz2   fzx2    fx3    tot
    1  0.000  0.000  0.001  0.000  0.002  0.000  0.000  0.000  0.008  0.000  0.000  0.000  0.000  0.000  0.000  0.000  0.011
    2  0.000  0.000  0.001  0.000  0.002  0.000  0.000  0.000  0.008  0.000  0.000  0.000  0.000  0.000  0.000  0.000  0.011
    3  0.000  0.000  0.001  0.000  0.002  0.000  0.000  0.000  0.008  0.000  0.000  0.000  0.000  0.000  0.000  0.000  0.011
    4  0.000  0.000  0.001  0.000  0.002  0.000  0.000  0.000  0.008  0.000  0.000  0.000  0.000  0.000  0.000  0.000  0.011
    5  0.000  0.000  0.045  0.000  0.000  0.000  0.000  0.000  0.000  0.000  0.000  0.000  0.000  0.000  0.000  0.000  0.046
    6  0.000  0.000  0.045  0.000  0.000  0.000  0.000  0.000  0.000  0.000  0.000  0.000  0.000  0.000  0.000  0.000  0.046
    7  0.000  0.000  0.045  0.000  0.000  0.000  0.000  0.000  0.000  0.000  0.000  0.000  0.000  0.000  0.000  0.000  0.046
    8  0.000  0.000  0.045  0.000  0.000  0.000  0.000  0.000  0.000  0.000  0.000  0.000  0.000  0.000  0.000  0.000  0.046
    9  0.000  0.000  0.045  0.000  0.000  0.000  0.000  0.000  0.000  0.000  0.000  0.000  0.000  0.000  0.000  0.000  0.046
   10  0.000  0.000  0.045  0.000  0.000  0.000  0.000  0.000  0.000  0.000  0.000  0.000  0.000  0.000  0.000  0.000  0.046
   11  0.000  0.000  0.045  0.000  0.000  0.000  0.000  0.000  0.000  0.000  0.000  0.000  0.000  0.000  0.000  0.000  0.046
   12  0.000  0.000  0.045  0.000  0.000  0.000  0.000  0.000  0.000  0.000  0.000  0.000  0.000  0.000  0.000  0.000  0.046
   13  0.000  0.000  0.029  0.001  0.000  0.000  0.000  0.000  0.000  0.000  0.000  0.000  0.000  0.000  0.000  0.000  0.031
   14  0.000  0.000  0.029  0.001  0.000  0.000  0.000  0.000  0.000  0.000  0.000  0.000  0.000  0.000  0.000  0.000  0.031
   15  0.000  0.000  0.029  0.001  0.000  0.000  0.000  0.000  0.000  0.000  0.000  0.000  0.000  0.000  0.000  0.000  0.031
   16  0.000  0.000  0.029  0.001  0.000  0.000  0.000  0.000  0.000  0.000  0.000  0.000  0.000  0.000  0.000  0.000  0.031
   17  0.000  0.000  0.029  0.001  0.000  0.000  0.000  0.000  0.000  0.000  0.000  0.000  0.000  0.000  0.000  0.000  0.031
   18  0.000  0.000  0.029  0.001  0.000  0.000  0.000  0.000  0.000  0.000  0.000  0.000  0.000  0.000  0.000  0.000  0.031
   19  0.000  0.000  0.029  0.001  0.000  0.000  0.000  0.000  0.000  0.000  0.000  0.000  0.000  0.000  0.000  0.000  0.031
   20  0.000  0.000  0.029  0.001  0.000  0.000  0.000  0.000  0.000  0.000  0.000  0.000  0.000  0.000  0.000  0.000  0.031
   21  0.000  0.000  0.000  0.000  0.000  0.000  0.000  0.000  0.000  0.000  0.000  0.000  0.000  0.000  0.000  0.000  0.001
   22  0.000  0.000  0.000  0.000  0.000  0.000  0.000  0.000  0.000  0.000  0.000  0.000  0.000  0.000  0.000  0.000  0.001
   23  0.000  0.000  0.000  0.000  0.000  0.000  0.000  0.000  0.000  0.000  0.000  0.000  0.000  0.000  0.000  0.000  0.001
   24  0.000  0.000  0.000  0.000  0.000  0.000  0.000  0.000  0.000  0.000  0.000  0.000  0.000  0.000  0.000  0.000  0.001
tot    0.001  0.001  0.603  0.012  0.007  0.000  0.000  0.000  0.034  0.000  0.000  0.001  0.001  0.000  0.000  0.000  0.661
```

The filled states of r²SCAN, per eV and atom, summed from VASP's projections with a Gaussian of standard deviation 0.15 eV, and the two spectra in barns per eV and atom, are below. Rows with next to no filled states are left out.

| Binding energy (eV) | Zn s | Zn p | Zn d | Br s | Br p | Ba s | Ba p | Ba d | At 1.5 keV | At 6 keV |
| --- | --- | --- | --- | --- | --- | --- | --- | --- | --- | --- |
| -0.4 | 0.000 | 0.000 | 0.000 | 0.000 | 0.001 | 0.000 | 0.000 | 0.000 | 48.1 | 1.27 |
| -0.2 | 0.000 | 0.000 | 0.002 | 0.000 | 0.041 | 0.000 | 0.000 | 0.000 | 213 | 5.64 |
| 0.0 | 0.000 | 0.002 | 0.014 | 0.000 | 0.347 | 0.000 | 0.001 | 0.001 | 578 | 15.3 |
| 0.2 | 0.001 | 0.005 | 0.037 | 0.001 | 0.899 | 0.000 | 0.004 | 0.004 | 1020 | 27.2 |
| 0.4 | 0.001 | 0.009 | 0.048 | 0.001 | 1.082 | 0.000 | 0.007 | 0.005 | 1320 | 35.1 |
| 0.6 | 0.001 | 0.012 | 0.048 | 0.002 | 1.020 | 0.001 | 0.009 | 0.007 | 1430 | 38.1 |
| 0.8 | 0.001 | 0.016 | 0.052 | 0.002 | 1.084 | 0.001 | 0.013 | 0.011 | 1470 | 39.5 |
| 1.0 | 0.002 | 0.017 | 0.057 | 0.003 | 1.126 | 0.001 | 0.017 | 0.016 | 1440 | 38.6 |
| 1.2 | 0.002 | 0.012 | 0.055 | 0.003 | 0.935 | 0.002 | 0.015 | 0.015 | 1250 | 33.4 |
| 1.4 | 0.001 | 0.012 | 0.041 | 0.002 | 0.621 | 0.002 | 0.009 | 0.009 | 971 | 26 |
| 1.6 | 0.001 | 0.018 | 0.029 | 0.002 | 0.462 | 0.002 | 0.007 | 0.005 | 779 | 21 |
| 1.8 | 0.001 | 0.027 | 0.027 | 0.002 | 0.492 | 0.002 | 0.007 | 0.005 | 729 | 19.7 |
| 2.0 | 0.001 | 0.033 | 0.022 | 0.003 | 0.530 | 0.002 | 0.008 | 0.005 | 735 | 20 |
| 2.2 | 0.001 | 0.037 | 0.018 | 0.003 | 0.550 | 0.002 | 0.009 | 0.006 | 680 | 18.6 |
| 2.4 | 0.001 | 0.027 | 0.012 | 0.002 | 0.390 | 0.002 | 0.006 | 0.005 | 496 | 13.6 |
| 2.6 | 0.000 | 0.008 | 0.004 | 0.001 | 0.112 | 0.001 | 0.001 | 0.001 | 252 | 6.89 |
| 2.8 | 0.000 | 0.001 | 0.000 | 0.000 | 0.010 | 0.000 | 0.000 | 0.000 | 82.5 | 2.26 |
| 3.2 | 0.001 | 0.000 | 0.000 | 0.000 | 0.002 | 0.000 | 0.000 | 0.000 | 44.6 | 1.55 |
| 3.4 | 0.018 | 0.000 | 0.001 | 0.003 | 0.039 | 0.000 | 0.000 | 0.000 | 144 | 5.04 |
| 3.6 | 0.085 | 0.000 | 0.005 | 0.013 | 0.191 | 0.000 | 0.001 | 0.001 | 281 | 9.84 |
| 3.8 | 0.114 | 0.000 | 0.008 | 0.016 | 0.260 | 0.000 | 0.002 | 0.001 | 322 | 11.2 |
| 4.0 | 0.044 | 0.000 | 0.003 | 0.006 | 0.102 | 0.000 | 0.001 | 0.001 | 214 | 7.47 |
| 4.2 | 0.005 | 0.000 | 0.000 | 0.001 | 0.011 | 0.000 | 0.000 | 0.000 | 83.4 | 2.89 |
| 4.8 | 0.000 | 0.000 | 0.029 | 0.000 | 0.000 | 0.000 | 0.000 | 0.000 | 397 | 2.23 |
| 5.0 | 0.000 | 0.000 | 0.632 | 0.001 | 0.012 | 0.000 | 0.000 | 0.000 | 1290 | 7.38 |
| 5.2 | 0.001 | 0.001 | 2.905 | 0.008 | 0.077 | 0.000 | 0.001 | 0.000 | 2380 | 13.8 |
| 5.4 | 0.000 | 0.001 | 3.172 | 0.014 | 0.111 | 0.000 | 0.002 | 0.000 | 2470 | 14.6 |
| 5.6 | 0.000 | 0.000 | 0.796 | 0.004 | 0.033 | 0.000 | 0.001 | 0.000 | 1440 | 8.7 |
| 5.8 | 0.000 | 0.000 | 0.041 | 0.000 | 0.002 | 0.000 | 0.000 | 0.000 | 472 | 2.89 |
| 10.6 | 0.000 | 0.000 | 0.000 | 0.000 | 0.000 | 0.000 | 0.001 | 0.000 | 79 | 3.95 |
| 10.8 | 0.000 | 0.000 | 0.000 | 0.003 | 0.000 | 0.000 | 0.037 | 0.000 | 393 | 19.6 |
| 11.0 | 0.000 | 0.000 | 0.001 | 0.033 | 0.002 | 0.000 | 0.518 | 0.000 | 1110 | 55.4 |
| 11.2 | 0.001 | 0.000 | 0.001 | 0.083 | 0.007 | 0.000 | 1.654 | 0.000 | 1790 | 89.3 |
| 11.4 | 0.000 | 0.000 | 0.001 | 0.047 | 0.007 | 0.000 | 1.407 | 0.000 | 1660 | 82.8 |
| 11.6 | 0.000 | 0.000 | 0.000 | 0.007 | 0.002 | 0.000 | 0.313 | 0.000 | 888 | 44.2 |
| 11.8 | 0.000 | 0.000 | 0.000 | 0.000 | 0.000 | 0.000 | 0.015 | 0.000 | 272 | 13.5 |
| 13.0 | 0.000 | 0.000 | 0.000 | 0.005 | 0.000 | 0.000 | 0.000 | 0.000 | 152 | 9.07 |
| 13.2 | 0.000 | 0.001 | 0.001 | 0.147 | 0.000 | 0.000 | 0.001 | 0.000 | 582 | 34.7 |
| 13.4 | 0.001 | 0.006 | 0.008 | 0.929 | 0.001 | 0.000 | 0.014 | 0.000 | 1320 | 79 |
| 13.6 | 0.004 | 0.010 | 0.013 | 1.664 | 0.001 | 0.001 | 0.044 | 0.000 | 1860 | 111 |
| 13.8 | 0.010 | 0.006 | 0.007 | 1.298 | 0.001 | 0.001 | 0.052 | 0.000 | 1700 | 101 |
| 14.0 | 0.010 | 0.001 | 0.002 | 0.597 | 0.001 | 0.001 | 0.026 | 0.000 | 1040 | 61.9 |
| 14.2 | 0.002 | 0.000 | 0.000 | 0.110 | 0.000 | 0.000 | 0.005 | 0.000 | 423 | 25.2 |
| 14.4 | 0.000 | 0.000 | 0.000 | 0.005 | 0.000 | 0.000 | 0.000 | 0.000 | 110 | 6.56 |
| 26.0 | 0.000 | 0.000 | 0.000 | 0.000 | 0.000 | 0.001 | 0.000 | 0.000 | 59.1 | 4.11 |
| 26.2 | 0.000 | 0.000 | 0.000 | 0.000 | 0.000 | 0.037 | 0.000 | 0.000 | 254 | 17.6 |
| 26.4 | 0.000 | 0.000 | 0.000 | 0.000 | 0.000 | 0.418 | 0.000 | 0.000 | 587 | 40.8 |
| 26.6 | 0.000 | 0.000 | 0.000 | 0.000 | 0.000 | 0.796 | 0.000 | 0.000 | 734 | 51 |
| 26.8 | 0.000 | 0.000 | 0.000 | 0.000 | 0.000 | 0.256 | 0.000 | 0.000 | 495 | 34.4 |
| 27.0 | 0.000 | 0.000 | 0.000 | 0.000 | 0.000 | 0.014 | 0.000 | 0.000 | 181 | 12.5 |

The peaks at 1.5 keV are below. A peak's place in LAK is the energy that has the same share of the electrons above it.

| Phase | Binding energy (eV) | In LAK (eV) | Height (b/eV per atom) | Made of |
| --- | --- | --- | --- | --- |
| BaZnBr4 | 0.8 ± <0.1 | 0.8 | 1470 | Br p 92% |
| BaZnBr4 | 3.7 ± 0.1 | 3.6 | 322 | Br p 69%, Zn s 23% |
| BaZnBr4 | 5.3 ± 0.1 | 5.2 | 2600 | Zn d 96% |
| BaZnBr4 | 11.3 ± <0.1 | 11.3 | 1850 | Ba p 96% |
| BaZnBr4 | 13.7 ± <0.1 | 13.7 | 1870 | Br s 96% |
| BaZnBr4 | 26.6 ± <0.1 | 26.6 | 734 | Ba s 100% |

### FeBr3, a competing phase

In r²SCAN+U, on a 6×5×5 mesh, the highest filled level is at 0.4760 eV. The settings and the last cycles are below, and then, as a sample of VASP's projections, those of the highest filled band of spin up at the first k-point. The atoms are 2 Fe, 6 Br, in that order.

```
ENCUT = 500
ISMEAR = 0
SIGMA = 0.03
ISPIN = 2
LDAU = True
LDAUL = 2 -1
LDAUU = 2.4 0.0
METAGGA = R2SCAN
LORBIT = 1
RWIGS = 1.32 1.2

       N       E                     dE             d eps       ncg     rms          rms(c)
DAV:  18    -0.114237167715E+03   -0.19245E-04   -0.10017E-04 17184   0.122E-01    0.157E-02
DAV:  19    -0.114237175608E+03   -0.78938E-05   -0.49904E-06 11496   0.789E-02
   1 F= -.11423718E+03 E0= -.11423718E+03  d E =-.273210E-11  mag=    10.0001

band    42 # energy    0.37997742 # occ.  1.00000000
ion      s     py     pz     px    dxy    dyz    dz2    dxz  x2-y2  fy3x2   fxyz   fyz2    fz3   fxz2   fzx2    fx3    tot
    1  0.000  0.000  0.000  0.000  0.020  0.014  0.000  0.006  0.009  0.000  0.000  0.000  0.000  0.000  0.000  0.000  0.048
    2  0.000  0.000  0.000  0.000  0.020  0.014  0.000  0.006  0.009  0.000  0.000  0.000  0.000  0.000  0.000  0.000  0.048
    3  0.000  0.088  0.000  0.027  0.000  0.000  0.000  0.000  0.000  0.000  0.000  0.000  0.000  0.000  0.000  0.000  0.115
    4  0.000  0.055  0.001  0.025  0.000  0.000  0.000  0.000  0.000  0.000  0.000  0.000  0.000  0.000  0.000  0.000  0.080
    5  0.000  0.068  0.000  0.046  0.000  0.000  0.000  0.000  0.000  0.000  0.000  0.000  0.000  0.000  0.000  0.000  0.114
    6  0.000  0.088  0.000  0.027  0.000  0.000  0.000  0.000  0.000  0.000  0.000  0.000  0.000  0.000  0.000  0.000  0.115
    7  0.000  0.055  0.001  0.025  0.000  0.000  0.000  0.000  0.000  0.000  0.000  0.000  0.000  0.000  0.000  0.000  0.080
    8  0.000  0.068  0.000  0.046  0.000  0.000  0.000  0.000  0.000  0.000  0.000  0.000  0.000  0.000  0.000  0.000  0.114
tot    0.000  0.421  0.002  0.194  0.040  0.027  0.000  0.011  0.018  0.000  0.000  0.000  0.000  0.000  0.000  0.000  0.714
```

In LAK+U, on a 6×5×5 mesh, the highest filled level is at 0.5595 eV. The settings and the last cycles are below, and then, as a sample of VASP's projections, those of the highest filled band of spin up at the first k-point. The atoms are 2 Fe, 6 Br, in that order.

```
ENCUT = 500
ISMEAR = 0
SIGMA = 0.03
ISPIN = 2
LDAU = True
LDAUL = 2 -1
LDAUU = 2.4 0.0
METAGGA = LAK
LORBIT = 1
RWIGS = 1.32 1.2

       N       E                     dE             d eps       ncg     rms          rms(c)
DAV:  20     0.104394901704E+03   -0.51580E-04   -0.10078E-05 12016   0.621E-02    0.655E-03
DAV:  21     0.104394904155E+03    0.24503E-05   -0.24419E-06 10688   0.461E-02
   1 F= 0.10439490E+03 E0= 0.10439490E+03  d E =-.213776E-63  mag=    10.0001

band    42 # energy    0.39043652 # occ.  1.00000000
ion      s     py     pz     px    dxy    dyz    dz2    dxz  x2-y2  fy3x2   fxyz   fyz2    fz3   fxz2   fzx2    fx3    tot
    1  0.000  0.000  0.000  0.000  0.025  0.016  0.000  0.000  0.000  0.000  0.000  0.000  0.000  0.000  0.000  0.000  0.042
    2  0.000  0.000  0.000  0.000  0.025  0.016  0.000  0.000  0.000  0.000  0.000  0.000  0.000  0.000  0.000  0.000  0.042
    3  0.000  0.121  0.000  0.000  0.000  0.000  0.000  0.000  0.000  0.000  0.000  0.000  0.000  0.000  0.000  0.000  0.121
    4  0.000  0.098  0.000  0.001  0.000  0.000  0.000  0.000  0.000  0.000  0.000  0.000  0.000  0.000  0.000  0.000  0.099
    5  0.000  0.091  0.000  0.000  0.000  0.000  0.000  0.000  0.000  0.000  0.000  0.000  0.000  0.000  0.000  0.000  0.091
    6  0.000  0.121  0.000  0.000  0.000  0.000  0.000  0.000  0.000  0.000  0.000  0.000  0.000  0.000  0.000  0.000  0.121
    7  0.000  0.098  0.000  0.001  0.000  0.000  0.000  0.000  0.000  0.000  0.000  0.000  0.000  0.000  0.000  0.000  0.099
    8  0.000  0.091  0.000  0.000  0.000  0.000  0.000  0.000  0.000  0.000  0.000  0.000  0.000  0.000  0.000  0.000  0.091
tot    0.000  0.619  0.000  0.003  0.051  0.033  0.000  0.000  0.000  0.000  0.000  0.000  0.000  0.000  0.000  0.000  0.706
```

The filled states of r²SCAN+U, per eV and atom, summed from VASP's projections with a Gaussian of standard deviation 0.15 eV, and the two spectra in barns per eV and atom, are below. Rows with next to no filled states are left out.

| Binding energy (eV) | Fe s | Fe p | Fe d | Fe f | Br s | Br p | Br d | At 1.5 keV | At 6 keV |
| --- | --- | --- | --- | --- | --- | --- | --- | --- | --- |
| -0.4 | 0.000 | 0.000 | 0.000 | 0.000 | 0.000 | 0.001 | 0.000 | 45.2 | 1.19 |
| -0.2 | 0.000 | 0.000 | 0.004 | 0.000 | 0.000 | 0.041 | 0.000 | 198 | 5.23 |
| 0.0 | 0.000 | 0.002 | 0.033 | 0.001 | 0.000 | 0.319 | 0.000 | 544 | 14.4 |
| 0.2 | 0.000 | 0.005 | 0.089 | 0.003 | 0.001 | 0.870 | 0.001 | 975 | 25.8 |
| 0.4 | 0.001 | 0.008 | 0.106 | 0.004 | 0.002 | 1.102 | 0.002 | 1220 | 32.2 |
| 0.6 | 0.002 | 0.010 | 0.074 | 0.004 | 0.003 | 0.923 | 0.002 | 1180 | 31.4 |
| 0.8 | 0.002 | 0.011 | 0.052 | 0.003 | 0.003 | 0.742 | 0.002 | 1030 | 27.3 |
| 1.0 | 0.002 | 0.013 | 0.054 | 0.003 | 0.004 | 0.665 | 0.002 | 897 | 23.9 |
| 1.2 | 0.002 | 0.015 | 0.060 | 0.003 | 0.005 | 0.596 | 0.002 | 813 | 21.6 |
| 1.4 | 0.002 | 0.018 | 0.061 | 0.003 | 0.006 | 0.541 | 0.002 | 767 | 20.3 |
| 1.6 | 0.002 | 0.022 | 0.075 | 0.003 | 0.006 | 0.560 | 0.002 | 748 | 19.7 |
| 1.8 | 0.002 | 0.022 | 0.098 | 0.003 | 0.006 | 0.541 | 0.002 | 720 | 18.8 |
| 2.0 | 0.002 | 0.019 | 0.105 | 0.002 | 0.005 | 0.455 | 0.002 | 680 | 17.5 |
| 2.2 | 0.002 | 0.020 | 0.149 | 0.001 | 0.005 | 0.450 | 0.003 | 659 | 16.8 |
| 2.4 | 0.002 | 0.024 | 0.159 | 0.001 | 0.005 | 0.466 | 0.004 | 652 | 16.5 |
| 2.6 | 0.002 | 0.029 | 0.105 | 0.001 | 0.006 | 0.434 | 0.003 | 636 | 16.3 |
| 2.8 | 0.002 | 0.033 | 0.074 | 0.001 | 0.006 | 0.427 | 0.003 | 629 | 16.4 |
| 3.0 | 0.001 | 0.041 | 0.066 | 0.001 | 0.007 | 0.476 | 0.003 | 625 | 16.5 |
| 3.2 | 0.001 | 0.043 | 0.046 | 0.000 | 0.006 | 0.445 | 0.002 | 576 | 15.4 |
| 3.4 | 0.007 | 0.033 | 0.023 | 0.000 | 0.007 | 0.328 | 0.002 | 478 | 13.2 |
| 3.6 | 0.027 | 0.015 | 0.013 | 0.000 | 0.012 | 0.224 | 0.001 | 390 | 11.4 |
| 3.8 | 0.053 | 0.004 | 0.016 | 0.000 | 0.018 | 0.209 | 0.001 | 353 | 11 |
| 4.0 | 0.061 | 0.001 | 0.019 | 0.000 | 0.017 | 0.203 | 0.002 | 345 | 11 |
| 4.2 | 0.071 | 0.000 | 0.021 | 0.000 | 0.012 | 0.217 | 0.002 | 325 | 10.4 |
| 4.4 | 0.065 | 0.000 | 0.024 | 0.000 | 0.008 | 0.180 | 0.002 | 254 | 8.07 |
| 4.6 | 0.024 | 0.000 | 0.011 | 0.000 | 0.002 | 0.060 | 0.001 | 140 | 4.43 |
| 4.8 | 0.002 | 0.000 | 0.001 | 0.000 | 0.000 | 0.006 | 0.000 | 49.1 | 1.55 |
| 5.4 | 0.000 | 0.000 | 0.001 | 0.000 | 0.000 | 0.000 | 0.000 | 19.3 | 0.169 |
| 5.6 | 0.000 | 0.000 | 0.034 | 0.000 | 0.001 | 0.001 | 0.000 | 97.5 | 0.806 |
| 5.8 | 0.000 | 0.000 | 0.426 | 0.000 | 0.005 | 0.016 | 0.001 | 298 | 2.36 |
| 6.0 | 0.002 | 0.001 | 1.479 | 0.000 | 0.011 | 0.052 | 0.003 | 566 | 4.37 |
| 6.2 | 0.003 | 0.001 | 2.108 | 0.000 | 0.008 | 0.088 | 0.005 | 680 | 5.19 |
| 6.4 | 0.002 | 0.001 | 1.227 | 0.000 | 0.004 | 0.062 | 0.003 | 510 | 3.91 |
| 6.6 | 0.000 | 0.000 | 0.200 | 0.000 | 0.001 | 0.011 | 0.001 | 232 | 1.8 |
| 6.8 | 0.000 | 0.000 | 0.007 | 0.000 | 0.000 | 0.000 | 0.000 | 62.3 | 0.489 |
| 13.2 | 0.000 | 0.000 | 0.000 | 0.000 | 0.001 | 0.000 | 0.000 | 62.3 | 3.74 |
| 13.4 | 0.000 | 0.000 | 0.001 | 0.000 | 0.049 | 0.000 | 0.000 | 269 | 16.1 |
| 13.6 | 0.000 | 0.002 | 0.006 | 0.000 | 0.416 | 0.001 | 0.000 | 709 | 42.5 |
| 13.8 | 0.001 | 0.008 | 0.011 | 0.001 | 0.952 | 0.002 | 0.000 | 1240 | 74.5 |
| 14.0 | 0.002 | 0.011 | 0.016 | 0.002 | 1.213 | 0.003 | 0.000 | 1590 | 95.4 |
| 14.2 | 0.005 | 0.012 | 0.016 | 0.002 | 1.268 | 0.004 | 0.000 | 1560 | 93.5 |
| 14.4 | 0.008 | 0.008 | 0.005 | 0.001 | 0.780 | 0.003 | 0.000 | 1190 | 71.1 |
| 14.6 | 0.010 | 0.003 | 0.001 | 0.000 | 0.414 | 0.002 | 0.000 | 745 | 44.6 |
| 14.8 | 0.009 | 0.001 | 0.000 | 0.000 | 0.261 | 0.002 | 0.000 | 430 | 25.7 |
| 15.0 | 0.005 | 0.000 | 0.000 | 0.000 | 0.130 | 0.001 | 0.000 | 225 | 13.5 |
| 15.2 | 0.001 | 0.000 | 0.000 | 0.000 | 0.031 | 0.000 | 0.000 | 92.9 | 5.56 |
| 15.4 | 0.000 | 0.000 | 0.000 | 0.000 | 0.002 | 0.000 | 0.000 | 26.5 | 1.59 |

The peaks at 1.5 keV are below. A peak's place in LAK is the energy that has the same share of the electrons above it.

| Phase | Binding energy (eV) | In LAK (eV) | Height (b/eV per atom) | Made of |
| --- | --- | --- | --- | --- |
| FeBr3 | 0.5 ± <0.1 | 0.5 | 1230 | Br p 97% |
| FeBr3 | 6.2 ± 0.3 | 6.5 | 680 | Fe d 86%, Br p 12% |
| FeBr3 | 14.1 ± <0.1 | 14.1 | 1630 | Br s 99% |

### MgBr2, a competing phase

In r²SCAN, on a 9×8×5 mesh, the highest filled level is at -0.1364 eV. The settings and the last cycles are below, and then, as a sample of VASP's projections, those of the highest filled band at the first k-point. The atoms are 1 Mg, 2 Br, in that order.

```
ENCUT = 500
ISMEAR = 0
SIGMA = 0.03
METAGGA = R2SCAN
LORBIT = 1
RWIGS = 1.41 1.2

       N       E                     dE             d eps       ncg     rms          rms(c)
DAV:   5    -0.358190559607E+02   -0.55306E-06   -0.13377E-04  6968   0.868E-02    0.888E-03
DAV:   6    -0.358190560414E+02   -0.80720E-07   -0.69345E-06  7504   0.162E-02
   1 F= -.35819056E+02 E0= -.35819056E+02  d E =-.194760E-21

band     8 # energy   -0.13642263 # occ.  2.00000000
ion      s     py     pz     px    dxy    dyz    dz2    dxz  x2-y2    tot
    1  0.000  0.000  0.015  0.000  0.000  0.000  0.000  0.000  0.000  0.015
    2  0.001  0.000  0.327  0.000  0.000  0.000  0.000  0.000  0.000  0.328
    3  0.001  0.000  0.327  0.000  0.000  0.000  0.000  0.000  0.000  0.328
tot    0.001  0.000  0.670  0.000  0.000  0.000  0.000  0.000  0.000  0.671
```

In LAK, on a 9×8×5 mesh, the highest filled level is at -0.1119 eV. The settings and the last cycles are below, and then, as a sample of VASP's projections, those of the highest filled band at the first k-point. The atoms are 1 Mg, 2 Br, in that order.

```
ENCUT = 500
ISMEAR = 0
SIGMA = 0.03
METAGGA = LAK
LORBIT = 1
RWIGS = 1.41 1.2

       N       E                     dE             d eps       ncg     rms          rms(c)
DAV:   7     0.291481980124E+02   -0.12613E-04   -0.14994E-05  6048   0.378E-02    0.179E-03
DAV:   8     0.291481988982E+02    0.88580E-06   -0.27517E-07  3544   0.498E-03
   1 F= 0.29148199E+02 E0= 0.29148199E+02  d E =-.156546E-22

band     8 # energy   -0.11186578 # occ.  2.00000000
ion      s     py     pz     px    dxy    dyz    dz2    dxz  x2-y2    tot
    1  0.000  0.000  0.015  0.000  0.000  0.000  0.000  0.000  0.000  0.015
    2  0.001  0.000  0.325  0.000  0.000  0.000  0.000  0.000  0.000  0.326
    3  0.001  0.000  0.325  0.000  0.000  0.000  0.000  0.000  0.000  0.326
tot    0.001  0.000  0.666  0.000  0.000  0.000  0.000  0.000  0.000  0.667
```

The filled states of r²SCAN, per eV and atom, summed from VASP's projections with a Gaussian of standard deviation 0.15 eV, and the two spectra in barns per eV and atom, are below. Rows with next to no filled states are left out.

| Binding energy (eV) | Mg s | Mg p | Mg d | Br s | Br p | At 1.5 keV | At 6 keV |
| --- | --- | --- | --- | --- | --- | --- | --- |
| -0.2 | 0.000 | 0.000 | 0.000 | 0.000 | 0.015 | 95.7 | 2.59 |
| 0.0 | 0.000 | 0.003 | 0.002 | 0.000 | 0.144 | 307 | 8.32 |
| 0.2 | 0.000 | 0.010 | 0.010 | 0.001 | 0.493 | 679 | 18.4 |
| 0.4 | 0.000 | 0.015 | 0.027 | 0.002 | 0.934 | 1110 | 30 |
| 0.6 | 0.001 | 0.021 | 0.042 | 0.003 | 1.255 | 1380 | 37.5 |
| 0.8 | 0.002 | 0.025 | 0.039 | 0.003 | 1.177 | 1380 | 37.5 |
| 1.0 | 0.003 | 0.029 | 0.027 | 0.002 | 0.901 | 1210 | 32.9 |
| 1.2 | 0.005 | 0.044 | 0.016 | 0.003 | 0.789 | 1040 | 28.1 |
| 1.4 | 0.006 | 0.051 | 0.010 | 0.004 | 0.713 | 892 | 24.2 |
| 1.6 | 0.005 | 0.046 | 0.007 | 0.004 | 0.570 | 746 | 20.3 |
| 1.8 | 0.005 | 0.040 | 0.007 | 0.003 | 0.465 | 599 | 16.3 |
| 2.0 | 0.005 | 0.031 | 0.005 | 0.002 | 0.347 | 467 | 12.7 |
| 2.2 | 0.005 | 0.024 | 0.004 | 0.002 | 0.248 | 382 | 10.4 |
| 2.4 | 0.005 | 0.026 | 0.004 | 0.003 | 0.251 | 390 | 10.7 |
| 2.6 | 0.012 | 0.037 | 0.005 | 0.007 | 0.346 | 495 | 13.8 |
| 2.8 | 0.040 | 0.048 | 0.005 | 0.016 | 0.507 | 634 | 17.8 |
| 3.0 | 0.090 | 0.035 | 0.005 | 0.023 | 0.568 | 691 | 19.5 |
| 3.2 | 0.109 | 0.013 | 0.005 | 0.017 | 0.466 | 604 | 17 |
| 3.4 | 0.077 | 0.003 | 0.004 | 0.007 | 0.288 | 414 | 11.6 |
| 3.6 | 0.033 | 0.001 | 0.002 | 0.002 | 0.118 | 216 | 6.02 |
| 3.8 | 0.006 | 0.000 | 0.000 | 0.000 | 0.023 | 81.6 | 2.26 |
| 4.0 | 0.000 | 0.000 | 0.000 | 0.000 | 0.001 | 20.9 | 0.578 |
| 13.0 | 0.000 | 0.000 | 0.000 | 0.003 | 0.000 | 144 | 8.66 |
| 13.2 | 0.000 | 0.001 | 0.001 | 0.127 | 0.000 | 571 | 34.4 |
| 13.4 | 0.001 | 0.007 | 0.008 | 0.962 | 0.001 | 1310 | 78.8 |
| 13.6 | 0.004 | 0.017 | 0.011 | 1.741 | 0.003 | 1790 | 108 |
| 13.8 | 0.007 | 0.014 | 0.004 | 1.134 | 0.003 | 1570 | 94.2 |
| 14.0 | 0.010 | 0.006 | 0.001 | 0.550 | 0.002 | 989 | 59.5 |
| 14.2 | 0.009 | 0.002 | 0.000 | 0.301 | 0.001 | 516 | 31 |
| 14.4 | 0.004 | 0.000 | 0.000 | 0.097 | 0.000 | 224 | 13.4 |
| 14.6 | 0.000 | 0.000 | 0.000 | 0.010 | 0.000 | 71.4 | 4.28 |

The peaks at 1.5 keV are below. A peak's place in LAK is the energy that has the same share of the electrons above it.

| Phase | Binding energy (eV) | In LAK (eV) | Height (b/eV per atom) | Made of |
| --- | --- | --- | --- | --- |
| MgBr2 | 0.7 ± <0.1 | 0.7 | 1420 | Br p 100% |
| MgBr2 | 3.0 ± 0.1 | 2.9 | 691 | Br p 91% |
| MgBr2 | 13.6 ± <0.1 | 13.6 | 1790 | Br s 100% |

### AgBr, a competing phase

In r²SCAN, on a 8×8×8 mesh, the highest filled level is at 2.8658 eV. The settings and the last cycles are below, and then, as a sample of VASP's projections, those of the highest filled band at the first k-point. The atoms are 1 Br, 1 Ag, in that order.

```
ENCUT = 500
ISMEAR = 0
SIGMA = 0.03
METAGGA = R2SCAN
LORBIT = 1
RWIGS = 1.2 1.45

       N       E                     dE             d eps       ncg     rms          rms(c)
DAV:   6    -0.334239815708E+02   -0.92612E-05   -0.37932E-05  1428   0.490E-02    0.671E-03
DAV:   7    -0.334239815321E+02    0.38639E-07   -0.16141E-06   888   0.259E-02
   1 F= -.33423982E+02 E0= -.33423982E+02  d E =-.327349E-13

band    13 # energy    0.86430310 # occ.  2.00000000
ion      s     py     pz     px    dxy    dyz    dz2    dxz  x2-y2  fy3x2   fxyz   fyz2    fz3   fxz2   fzx2    fx3    tot
    1  0.000  0.210  0.205  0.210  0.000  0.000  0.000  0.000  0.000  0.000  0.000  0.000  0.000  0.000  0.000  0.000  0.625
    2  0.000  0.007  0.007  0.007  0.000  0.000  0.000  0.000  0.000  0.002  0.000  0.001  0.004  0.001  0.000  0.002  0.032
tot    0.000  0.217  0.212  0.217  0.000  0.000  0.000  0.000  0.000  0.003  0.000  0.002  0.004  0.002  0.000  0.003  0.657
```

In LAK, on a 8×8×8 mesh, the highest filled level is at 3.0186 eV. The settings and the last cycles are below, and then, as a sample of VASP's projections, those of the highest filled band at the first k-point. The atoms are 1 Br, 1 Ag, in that order.

```
ENCUT = 500
ISMEAR = 0
SIGMA = 0.03
METAGGA = LAK
LORBIT = 1
RWIGS = 1.2 1.45

       N       E                     dE             d eps       ncg     rms          rms(c)
DAV:   8     0.455902081037E+02   -0.51494E-05   -0.36936E-06  1308   0.363E-02    0.137E-03
DAV:   9     0.455902093617E+02    0.12580E-05   -0.81321E-07   772   0.140E-02
   1 F= 0.45590209E+02 E0= 0.45590209E+02  d E =-.450998E-25

band    13 # energy    1.02928420 # occ.  2.00000000
ion      s     py     pz     px    dxy    dyz    dz2    dxz  x2-y2  fy3x2   fxyz   fyz2    fz3   fxz2   fzx2    fx3    tot
    1  0.000  0.106  0.409  0.108  0.000  0.000  0.000  0.000  0.000  0.000  0.000  0.000  0.000  0.000  0.000  0.000  0.623
    2  0.000  0.003  0.013  0.003  0.000  0.000  0.000  0.000  0.000  0.001  0.000  0.001  0.008  0.001  0.000  0.001  0.031
tot    0.000  0.109  0.422  0.111  0.000  0.000  0.000  0.000  0.000  0.001  0.000  0.001  0.008  0.001  0.000  0.001  0.655
```

The filled states of r²SCAN, per eV and atom, summed from VASP's projections with a Gaussian of standard deviation 0.15 eV, and the two spectra in barns per eV and atom, are below. Rows with next to no filled states are left out.

| Binding energy (eV) | Br s | Br p | Br d | Ag s | Ag p | Ag d | At 1.5 keV | At 6 keV |
| --- | --- | --- | --- | --- | --- | --- | --- | --- |
| -0.4 | 0.000 | 0.001 | 0.000 | 0.000 | 0.000 | 0.001 | 54.3 | 0.905 |
| -0.2 | 0.000 | 0.023 | 0.000 | 0.000 | 0.000 | 0.028 | 199 | 3.32 |
| 0.0 | 0.000 | 0.114 | 0.000 | 0.000 | 0.001 | 0.136 | 480 | 7.99 |
| 0.2 | 0.001 | 0.210 | 0.001 | 0.000 | 0.003 | 0.261 | 835 | 13.9 |
| 0.4 | 0.003 | 0.306 | 0.001 | 0.002 | 0.009 | 0.422 | 1120 | 18.5 |
| 0.6 | 0.003 | 0.296 | 0.002 | 0.004 | 0.010 | 0.413 | 1190 | 19.8 |
| 0.8 | 0.002 | 0.247 | 0.002 | 0.005 | 0.010 | 0.332 | 1160 | 19.2 |
| 1.0 | 0.004 | 0.217 | 0.002 | 0.007 | 0.011 | 0.347 | 1240 | 20.2 |
| 1.2 | 0.008 | 0.279 | 0.004 | 0.013 | 0.019 | 0.567 | 1430 | 23 |
| 1.4 | 0.008 | 0.289 | 0.004 | 0.015 | 0.018 | 0.551 | 1550 | 24.7 |
| 1.6 | 0.006 | 0.243 | 0.003 | 0.012 | 0.014 | 0.472 | 1770 | 27.3 |
| 1.8 | 0.009 | 0.272 | 0.003 | 0.014 | 0.017 | 0.747 | 2550 | 37 |
| 2.0 | 0.014 | 0.338 | 0.004 | 0.039 | 0.019 | 1.601 | 4030 | 54.8 |
| 2.2 | 0.010 | 0.279 | 0.003 | 0.051 | 0.013 | 2.489 | 5780 | 74 |
| 2.4 | 0.007 | 0.122 | 0.004 | 0.019 | 0.006 | 3.572 | 7060 | 86.3 |
| 2.6 | 0.005 | 0.060 | 0.007 | 0.004 | 0.004 | 3.951 | 6670 | 79.8 |
| 2.8 | 0.002 | 0.062 | 0.005 | 0.002 | 0.004 | 1.799 | 4470 | 53.7 |
| 3.0 | 0.000 | 0.083 | 0.002 | 0.001 | 0.005 | 0.484 | 2260 | 28.4 |
| 3.2 | 0.000 | 0.126 | 0.002 | 0.002 | 0.007 | 0.310 | 1340 | 19 |
| 3.4 | 0.001 | 0.269 | 0.002 | 0.004 | 0.016 | 0.473 | 1390 | 21.8 |
| 3.6 | 0.001 | 0.355 | 0.003 | 0.006 | 0.021 | 0.550 | 1820 | 29.6 |
| 3.8 | 0.002 | 0.534 | 0.003 | 0.009 | 0.028 | 0.773 | 2400 | 39.5 |
| 4.0 | 0.002 | 0.764 | 0.002 | 0.012 | 0.038 | 1.053 | 2780 | 46.6 |
| 4.2 | 0.002 | 0.737 | 0.001 | 0.021 | 0.035 | 0.948 | 2530 | 43.7 |
| 4.4 | 0.002 | 0.439 | 0.001 | 0.035 | 0.026 | 0.362 | 1810 | 33.6 |
| 4.6 | 0.003 | 0.422 | 0.000 | 0.065 | 0.019 | 0.234 | 1230 | 25.5 |
| 4.8 | 0.002 | 0.382 | 0.000 | 0.076 | 0.012 | 0.197 | 880 | 19.7 |
| 5.0 | 0.001 | 0.205 | 0.000 | 0.050 | 0.004 | 0.092 | 554 | 12.9 |
| 5.2 | 0.000 | 0.084 | 0.000 | 0.023 | 0.001 | 0.033 | 270 | 6.51 |
| 5.4 | 0.000 | 0.017 | 0.000 | 0.005 | 0.000 | 0.006 | 97.7 | 2.41 |
| 5.6 | 0.000 | 0.001 | 0.000 | 0.000 | 0.000 | 0.000 | 24.8 | 0.624 |
| 14.6 | 0.005 | 0.000 | 0.000 | 0.000 | 0.000 | 0.000 | 184 | 10.9 |
| 14.8 | 0.183 | 0.000 | 0.000 | 0.000 | 0.001 | 0.002 | 665 | 39.6 |
| 15.0 | 1.158 | 0.000 | 0.000 | 0.003 | 0.008 | 0.012 | 1350 | 80.5 |
| 15.2 | 1.553 | 0.000 | 0.000 | 0.008 | 0.011 | 0.013 | 1570 | 93.6 |
| 15.4 | 0.639 | 0.000 | 0.000 | 0.007 | 0.004 | 0.003 | 1080 | 64.5 |
| 15.6 | 0.139 | 0.000 | 0.000 | 0.003 | 0.001 | 0.000 | 459 | 27.5 |
| 15.8 | 0.013 | 0.000 | 0.000 | 0.000 | 0.000 | 0.000 | 126 | 7.59 |

The peaks at 1.5 keV are below. A peak's place in LAK is the energy that has the same share of the electrons above it.

| Phase | Binding energy (eV) | In LAK (eV) | Height (b/eV per atom) | Made of |
| --- | --- | --- | --- | --- |
| AgBr | 2.5 ± <0.1 | 2.5 | 7130 | Ag d 98% |
| AgBr | 4.0 ± 0.1 | 3.9 | 2780 | Ag d 69%, Br p 30% |
| AgBr | 15.2 ± <0.1 | 15.2 | 1570 | Br s 98% |

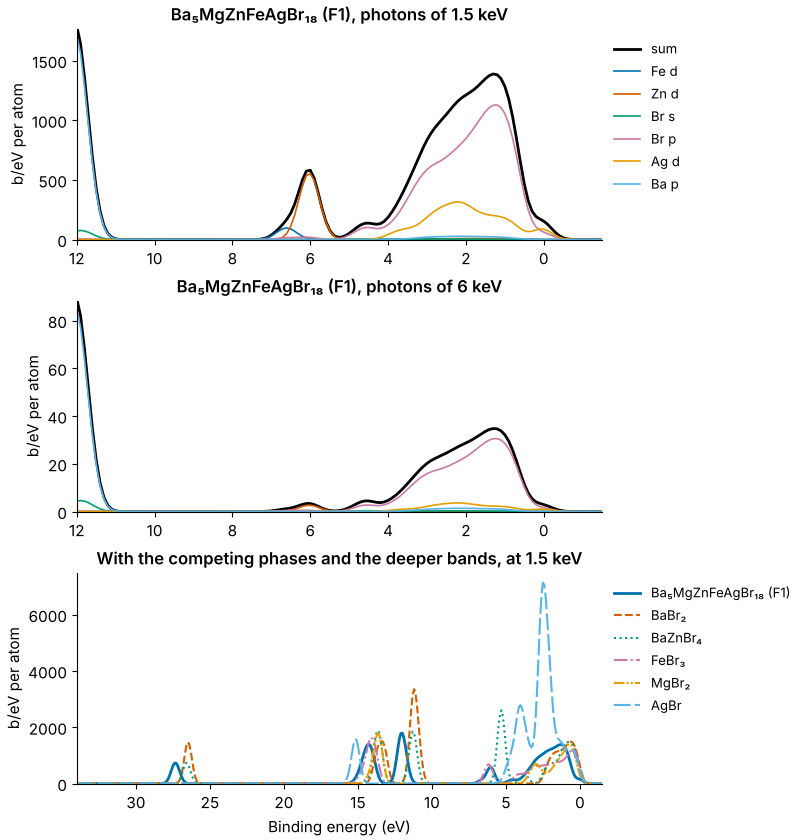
The valence photoemission of Ba5MgZnFeAgBr18 (F1) in r²SCAN+U without spin–orbit coupling, by orbital at two photon energies, and beside its competing phases. Each crystal's energies are counted from its own valence top, or Fermi level if it has no gap, and lines are drawn 0.6 eV wide. The first two panels are scaled to the upper band, so a deeper peak may run off them.

Each is the whole time from the start to the converged result. Like runs can differ several times over from one machine to another.

```
```

## Surface energies, cleavage and equilibrium shape of Ba₅MgZnFeAgBr₁₈, polymorph F1

### Set-up

The slabs are cut from F1-1, the ordering of polymorph F1 that stands for the most weight at 300 K, 97%. All the spins start parallel. No other order or filling of the orbitals was tried in the slabs. U is 2.4 eV on Fe, as calculated for this crystal. The crystal's cell and atoms were relaxed without U, and are kept. Miller indices refer to the conventional P1 cell with a = 9.176, b = 9.645 and c = 9.773 Å, α = 100.5°, β = 98.7° and γ = 95.7°.

A face's energy γ is what it costs to make a unit of its area, found from a slab with two faces: γ = (E_slab − N e_crystal)/2A, where the slab has N atoms and A is the area of one side. It sets which faces a crystal shows, where it cleaves, and how much small particles or thin films pay for their surface.

The many faces and cuts are ranked first in PET-OMat, an open machine-learned potential trained on PBE and PBE+U, with the D3 dispersion correction added. The faces tried are the lattice's densest planes and those whose planes of atoms lie furthest apart. Each is cut between every two planes of atoms, through a plane whose atoms can be shared between the two sides, and along the path that breaks the weakest bonds, which needn't be flat. Every slab has the crystal's own composition. The lowest cuts are relaxed with their middle held, first in their own symmetry and then after a random shake of 0.1 Å.

### The ranking in PET-OMat

| Face | Spacing of lattice planes (Å) | Widest empty space between planes of atoms (Å) | Faces of its kind, with their opposites |
| --- | --- | --- | --- |
| (001) | 9.46 | 1.33 | 2 |
| (010) | 9.40 | 0.92 | 2 |
| (100) | 8.99 | 0.92 | 2 |
| (0 1 −1) | 7.46 | 1.00 | 2 |
| (1 0 −1) | 7.17 | 1.28 | 2 |
| (1 −1 0) | 6.97 | 0.76 | 2 |
| (110) | 6.11 | 1.02 | 2 |
| (011) | 6.09 | 0.65 | 2 |
| (101) | 6.02 | 0.89 | 2 |
| (1 1 −1) | 5.84 | 0.87 | 2 |
| (3 −1 0) | 2.97 | 0.94 | 2 |

For the cuts that were relaxed the program returned the following, with energies in J/m². Each relaxation has at most 90 steps, and a shake is kept only if it gains over 0.02 J/m² and 4%. A result is rejected if an atom moves over 3 Å, atoms come too close, the slab swells by 2.4 Å or its surface energy falls below −0.03 J/m², which may also drop a real reconstruction. Broken bonds are counted for one surface cell, whose area is given. A bond's cutoff is put in the widest gap among that pair's distances in the crystal, between 1.15 and 1.4 times the shortest, which gives 3.34 Å for Ag–Br, 4.24 Å for Ba–Br, 2.95 Å for Fe–Br, 3.14 Å for Mg–Br and 3.04 Å for Zn–Br.

| Face | Atoms | Area (Å²) | Like sides | Broken bonds | Largest move (Å) | As cut | Relaxed | Shaken |
| --- | --- | --- | --- | --- | --- | --- | --- | --- |
| (010) | 54 | 88.7 | no | 6 Ba–Br, 2 Ag–Br | 0.58 | 0.302 | 0.239 | 0.239 |
| (010) | 108 | 177.3 | no | 3 Ag–Br, 12 Ba–Br, 1 Zn–Br | 1.23 | 0.357 | 0.253 | 0.253 |
| (001) | 54 | 88.1 | no | 6 Ba–Br, 1 Fe–Br, 1 Mg–Br | 1.32 | 0.403 | 0.254 | 0.254 |
| (0 1 −1) | 54 | 111.7 | no | 10 Ba–Br, 1 Fe–Br, 1 Mg–Br | 2.65 | 0.520 | 0.258 | 0.258 |
| (011) | 54 | 136.9 | no | 12 Ba–Br, 1 Ag–Br, 1 Mg–Br | 1.47 | 0.352 | 0.267 | 0.267 |
| (1 0 −1) | 108 | 232.6 | no | 19 Ba–Br, 3 Mg–Br, 2 Fe–Br, 2 Ag–Br | 2.31 | 0.456 | 0.271 | 0.271 |
| (001) | 54 | 88.1 | no | 7 Ba–Br, 1 Mg–Br | 1.64 | 0.372 | 0.277 | 0.277 |
| (001) | 108 | 176.1 | no | 14 Ba–Br, 2 Mg–Br | 1.64 | 0.372 | 0.277 | 0.277 |
| (010) | 108 | 177.3 | no | 18 Ba–Br, 2 Mg–Br | 1.70 | 0.424 | 0.281 | 0.281 |
| (1 0 −1) | 54 | 116.3 | no | 10 Ba–Br, 1 Mg–Br, 1 Fe–Br, 1 Ag–Br | 1.53 | 0.445 | 0.283 | 0.283 |
| (1 1 −1) | 54 | 142.8 | no | 13 Ba–Br, 1 Ag–Br, 1 Fe–Br | 2.81 | 0.465 | 0.284 | 0.284 |
| (110) | 54 | 136.4 | no | 11 Ba–Br, 1 Fe–Br, 1 Mg–Br, 1 Zn–Br | 0.98 | 0.465 | 0.286 | 0.287 |
| (1 −1 0) | 54 | 119.6 | no | 12 Ba–Br, 1 Ag–Br, 1 Zn–Br | 1.84 | 0.450 | 0.288 | 0.288 |
| (1 1 −1) | 108 | 285.6 | no | 26 Ba–Br, 2 Ag–Br, 2 Fe–Br | 2.79 | 0.462 | 0.292 | 0.292 |
| (1 −1 0) | 108 | 239.2 | no | 23 Ba–Br, 1 Fe–Br, 2 Ag–Br, 2 Zn–Br | 1.86 | 0.473 | 0.294 | 0.283 |
| (010) | 54 | 88.7 | no | 8 Ba–Br, 1 Mg–Br | 1.62 | 0.419 | 0.296 | 0.296 |
| (1 −1 0) | 54 | 119.6 | no | 2 Ag–Br, 14 Ba–Br | 1.00 | 0.392 | 0.298 | 0.298 |
| (101) | 54 | 138.4 | no | 1 Ag–Br, 10 Ba–Br, 1 Mg–Br, 1 Zn–Br, 1 Fe–Br | 0.86 | 0.416 | 0.299 | 0.299 |
| (011) | 54 | 136.9 | no | 15 Ba–Br, 1 Ag–Br | 2.57 | 0.424 | 0.299 (cut to 40 steps, as more were rejected) | rejected |
| (100) | 108 | 185.4 | no | 4 Ag–Br, 20 Ba–Br, 2 Fe–Br | 1.67 | 0.498 | 0.302 | 0.302 |
| (100) | 54 | 92.7 | no | 2 Ag–Br, 10 Ba–Br, 1 Fe–Br | 1.67 | 0.498 | 0.302 | 0.302 |
| (011) | 108 | 273.9 | no | 23 Ba–Br, 1 Zn–Br, 4 Mg–Br, 2 Ag–Br | 2.79 | 0.546 | 0.303 | 0.303 |
| (1 1 −1) | 54 | 142.8 | no | 14 Ba–Br, 2 Ag–Br | 2.56 | 0.481 | 0.304 | 0.304 |
| (110) | 108 | 272.7 | no | 24 Ba–Br, 2 Fe–Br, 2 Zn–Br, 2 Ag–Br | 1.37 | 0.469 | 0.305 | 0.305 |
| (110) | 54 | 136.4 | no | 12 Ba–Br, 1 Fe–Br, 1 Zn–Br, 1 Ag–Br | 1.37 | 0.469 | 0.305 | 0.305 |
| (1 1 −1) | 54 | 142.8 | no | 13 Ba–Br, 1 Ag–Br, 1 Fe–Br | 2.87 | 0.460 | 0.306 | 0.306 |
| (011) | 54 | 136.9 | no | 2 Ag–Br, 13 Ba–Br, 1 Mg–Br, 1 Fe–Br | 2.18 | 0.545 | 0.307 | 0.307 |
| (0 1 −1) | 54 | 111.7 | no | 11 Ba–Br, 2 Mg–Br | 2.04 | 0.531 | 0.307 | 0.307 |
| (1 −1 0) | 54 | 119.6 | no | 14 Ba–Br, 1 Ag–Br | 1.18 | 0.448 | 0.307 | 0.307 |
| (100) | 54 | 92.7 | no | 12 Ba–Br | 1.79 | 0.465 | 0.309 | 0.309 |
| (1 1 −1) | 54 | 142.8 | no | 15 Ba–Br, 2 Ag–Br | 1.19 | 0.421 | 0.309 | 0.309 |
| (110) | 108 | 272.7 | no | 3 Fe–Br, 21 Ba–Br, 1 Ag–Br, 2 Mg–Br, 2 Zn–Br | 1.28 | 0.496 | 0.310 | 0.310 |
| (100) | 54 | 92.7 | no | 13 Ba–Br, 1 Ag–Br, 1 Fe–Br | 1.22 | 0.473 | 0.313 | 0.313 |
| (1 1 −1) | 54 | 142.8 | no | 13 Ba–Br, 1 Ag–Br, 1 Mg–Br | 1.84 | 0.463 | 0.314 | 0.314 |
| (001) | 108 | 176.1 | no | 3 Fe–Br, 12 Ba–Br, 1 Mg–Br | 1.93 | 0.484 | 0.316 | 0.316 |
| (1 −1 0) | 108 | 239.2 | no | 27 Ba–Br, 1 Zn–Br, 2 Ag–Br | 1.90 | 0.497 | 0.320 (cut to 40 steps, as more were rejected) | rejected |
| (011) | 54 | 136.9 | no | 11 Ba–Br, 2 Mg–Br, 1 Ag–Br | 2.21 | 0.523 | 0.322 | 0.322 |
| (3 −1 0) | 108 | 280.6 | no | 3 Ag–Br, 25 Ba–Br, 2 Zn–Br, 3 Mg–Br | 1.86 | 0.466 | 0.322 | 0.322 |
| (011) | 54 | 136.9 | no | 14 Ba–Br, 2 Ag–Br | 0.65 | 0.380 | 0.323 | 0.323 |
| (101) | 108 | 276.8 | no | 2 Ag–Br, 24 Ba–Br, 2 Mg–Br, 2 Zn–Br | 0.67 | 0.454 | 0.324 | 0.324 |
| (101) | 54 | 138.4 | no | 1 Ag–Br, 12 Ba–Br, 1 Mg–Br, 1 Zn–Br | 0.67 | 0.454 | 0.324 | 0.324 |
| (1 0 −1) | 54 | 116.3 | no | 13 Ba–Br, 2 Ag–Br | 1.59 | 0.480 | 0.326 | 0.326 |
| (010) | 54 | 88.7 | no | 1 Ag–Br, 8 Ba–Br | 1.36 | 0.463 | 0.330 | 0.329 |
| (110) | 54 | 136.4 | no | 18 Ba–Br | 2.51 | 0.510 | 0.331 | 0.331 |
| (001) | 54 | 88.1 | no | 10 Ba–Br, 1 Ag–Br | 0.82 | 0.438 | 0.333 | 0.333 |
| (1 0 −1) | 54 | 116.3 | no | 14 Ba–Br, 2 Ag–Br | 1.79 | 0.477 | 0.340 | 0.340 |
| (3 −1 0) | 108 | 280.6 | no | 3 Ag–Br, 31 Ba–Br, 2 Mg–Br, 1 Zn–Br, 1 Fe–Br | 2.02 | 0.507 | 0.347 | 0.347 |
| (101) | 108 | 276.8 | no | 2 Ag–Br, 25 Ba–Br, 3 Mg–Br, 2 Zn–Br | 1.54 | 0.550 | 0.354 (cut to 15 steps, as more were rejected) | rejected |
| (0 1 −1) | 54 | 111.7 | no | 10 Ba–Br, 1 Mg–Br | 1.38 | 0.517 | 0.379 | 0.379 |
| (0 1 −1) | 54 | 111.7 | no | 11 Ba–Br, 1 Mg–Br | 1.41 | 0.527 | 0.380 | 0.380 |
| (0 1 −1) | 54 | 111.7 | no | 18 Ba–Br, 1 Ag–Br | 1.71 | 0.620 | 0.436 (cut to 40 steps, as more were rejected) | rejected |
| (3 −1 0) | 108 | 280.6 | no | 38 Ba–Br, 1 Ag–Br | 2.34 | 0.621 | 0.480 | 0.480 |
| (1 0 −1) | 54 | 116.3 | no | 16 Ba–Br, 1 Ag–Br | 1.73 | 0.683 | 0.488 | 0.488 |
| (101) | 54 | 138.4 | no | 16 Ba–Br, 1 Mg–Br | 1.43 | 0.686 | 0.494 | 0.494 |
| (101) | 54 | 138.4 | no | 23 Ba–Br, 1 Ag–Br | 2.15 | 0.885 | 0.654 | 0.654 |

A face's best cut is its lowest, though a tie within 5% goes to one with like sides, and then to the one with fewest atoms.

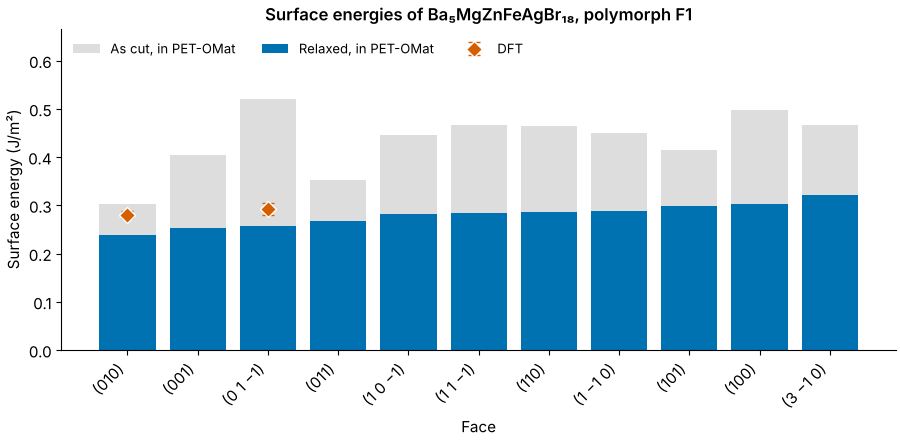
The energy of each face's best cut, before and after relaxing in PET-OMat, and in DFT for the faces that were run there, with their numerical errors where those are larger than the markers.

### The equilibrium shape

By Wulff's construction, the shape of least surface energy for its volume has each face at a distance from the centre in proportion to its γ. A face whose plane lies outside the others' doesn't appear. Where a slab's sides differ, both get their mean energy.

| Face | γ (J/m²) | Share of the area |
| --- | --- | --- |
| (010) | 0.239 | 16% |
| (001) | 0.254 | 14% |
| (0 1 −1) | 0.258 | 13% |
| (011) | 0.267 | 8% |
| (1 0 −1) | 0.283 | 11% |
| (1 1 −1) | 0.284 | 6% |
| (110) | 0.286 | 6% |
| (1 −1 0) | 0.288 | 11% |
| (101) | 0.299 | 7% |
| (100) | 0.302 | 7% |
| (3 −1 0) | 0.322 | under 1% |

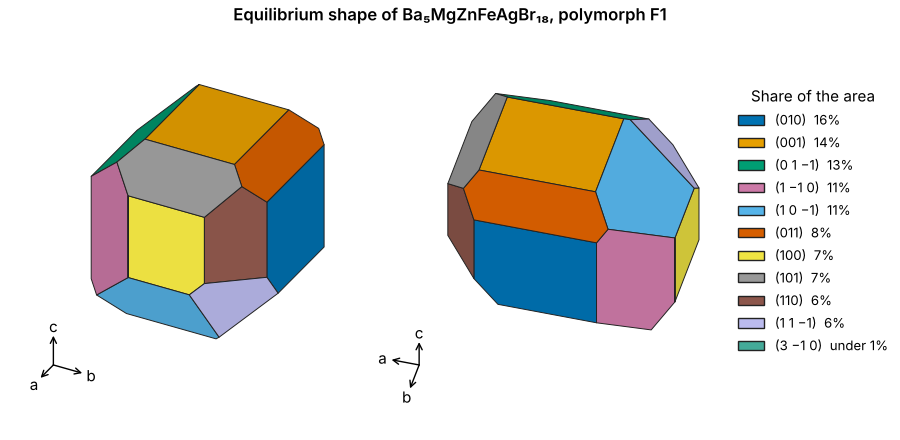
The equilibrium shape by Wulff's construction from PET-OMat's surface energies, seen from two directions. Faces that symmetry makes equal share a colour with their opposites, and the arrows are the cell's edges.

The mean over the area is Σ share × γ = 0.271 J/m², and the faces' spread about it is 8% of that. With the distances in units of γ, the shape has an area of 1.136 and a volume of 0.1026, so its shape factor A/V^(2/3) is 5.18, against (36π)^(1/3) = 4.84 for a sphere. The crystal has 30.87 Å³ an atom, so a particle whose volume is that of a cube of side L has a surface energy per atom of 16.92 meV/Å² × 5.18 × 30.87 Å³/L, which is 54 meV for 5 nm, 14 meV for 20 nm and 3 meV for 100 nm.

### Slabs in DFT

The faces (010) and (0 1 −1) are calculated in r²SCAN+rVV10+U, in VASP with a 600 eV cutoff. Each run starts from PET-OMat's slab. After each DFT point, the next geometry is the least of PET-OMat's energy with its slope corrected to DFT's forces, within 0.2 Å.

#### The (010) face

The slab has 54 atoms in 2 repeats of the crystal, and as cut is 18.4 Å thick between its outermost atoms, with 15.8 Å of vacuum. Its surface cell is 9.176 by 9.773 Å at 81.3°, with an area of 88.66 Å², and its k-mesh is 3×3×1. The cut breaks 6 Ba–Br bonds and 2 Ag–Br bonds in each surface cell. For speed the projectors are applied in real space, here and in the crystal's run. Its two sides differ, so a dipole correction is applied, and the energy is the mean of the two. The 22 atoms nearest the middle are held.

The crystal itself is calculated first, in a cell with the same surface vectors and a 3×3×3 mesh, so that errors of the mesh cancel. VASP printed:

```
  FREE ENERGIE OF THE ION-ELECTRON SYSTEM (eV)
  ---------------------------------------------------
  free  energy   TOTEN  =      -466.59339236 eV

  energy  without entropy=     -466.59339236  energy(sigma->0) =     -466.59339236

 POSITION                                       TOTAL-FORCE (eV/Angst)
 -----------------------------------------------------------------------------------
      6.07988      8.23493      5.61397         0.002634     -0.013802     -0.014514
      2.24046      2.35361      4.64775        -0.064829     -0.006762      0.156674
      8.46415      8.45427      0.46100         0.001312      0.000547      0.016663
      0.42517      3.81532      3.89100        -0.034407      0.026717     -0.039903
      6.35197      3.21835      2.12585         0.005036      0.013468     -0.006091
      1.35476      9.26999      1.42627        -0.015513      0.003541     -0.011210
      8.34574      9.50398      7.72484         0.008784      0.018969     -0.006654
      1.63614      6.89647      7.06515         0.021800     -0.013963      0.003052
      7.41676      6.01019      5.57679        -0.007554      0.003337     -0.020369
      4.36832      7.73681      3.77781         0.007387     -0.011142      0.015383
      2.70930      5.38034      1.23542        -0.007069      0.009330      0.006633
      2.97467      1.63699      2.57579         0.041638     -0.069289     -0.156670
      0.72935      3.33213      7.89716        -0.004010     -0.024272      0.009653
      5.20851     10.69666      6.26380         0.012498      0.002935      0.004696
      1.93635     10.29245      5.26097        -0.020745     -0.007223     -0.001403
      7.79671      9.31155      4.03739         0.003811     -0.011985      0.008038
      6.20209      9.25963      0.48794        -0.004470      0.010228     -0.012155
      8.04467      6.35645      1.70584         0.002342     -0.010159      0.003561
      5.12321      7.50344      7.99335        -0.003425      0.015159     -0.005731
      6.24796      3.61560      8.25751         0.008944     -0.001936     -0.009143
      3.71182      4.27831      5.21948         0.017514      0.049867      0.044396
      5.24986      5.43598      2.88948         0.018878      0.015710     -0.033705
      6.84989      2.56491      5.32825        -0.000071      0.002114     -0.002865
      1.13587      7.08204      3.90648         0.004412      0.004667     -0.006782
      8.13344      6.14463      8.85193        -0.005761      0.000306      0.013213
      3.39138      4.78233      8.94029         0.012653      0.004635      0.025224
      2.55551      9.76659      8.52096        -0.001789     -0.010999      0.020011
 -----------------------------------------------------------------------------------
    total drift:                               -0.023530      0.004119      0.023035
```

Its 27 atoms have −466.5934 eV, or −17.28124 eV each, and its largest force is 0.176 eV/Å. Those leftover forces are taken off the slab's, and the work that they do is added back to its energy, so that only the face moves the atoms.

The slab's point 1:

```
       N       E                     dE             d eps       ncg     rms          rms(c)
DAV:   1    -0.931058745195E+03   -0.93106E+03   -0.19557E+01  9510   0.199E+01    0.246E+01
DAV:   2    -0.934733366916E+03   -0.36746E+01   -0.12330E+02 10425   0.669E+01    0.311E+01
DAV:   3    -0.930018610719E+03    0.47148E+01   -0.75108E+00 10395   0.386E+01    0.143E+01
DAV:   4    -0.930334217113E+03   -0.31561E+00   -0.21051E+00 10920   0.200E+01    0.106E+01
DAV:   5    -0.930400935095E+03   -0.66718E-01   -0.99603E-01 11040   0.159E+01    0.680E+00
DAV:   6    -0.930338229318E+03    0.62706E-01   -0.48248E-01 11100   0.909E+00    0.425E+00
DAV:   7    -0.930191713272E+03    0.14652E+00   -0.26627E-01 11025   0.648E+00    0.244E+00
DAV:   8    -0.930076818834E+03    0.11489E+00   -0.17343E-01 10890   0.547E+00    0.126E+00
DAV:   9    -0.930050846791E+03    0.25972E-01   -0.10860E-01 10650   0.218E+00    0.137E+00
DAV:  10    -0.930045273370E+03    0.55734E-02   -0.37276E-02 10950   0.642E-01    0.130E+00
DAV:  11    -0.930039662423E+03    0.56109E-02   -0.19877E-02 10695   0.216E+00    0.517E-01
DAV:  12    -0.930023084234E+03    0.16578E-01   -0.18081E-02 10200   0.142E+00    0.266E-01
DAV:  13    -0.930023446984E+03   -0.36275E-03   -0.33268E-02 10350   0.628E-01    0.258E-01
DAV:  14    -0.930022653822E+03    0.79316E-03   -0.42152E-03 11100   0.349E-01    0.187E-01
DAV:  15    -0.930020770662E+03    0.18832E-02   -0.92700E-04  9750   0.435E-01    0.130E-01
DAV:  16    -0.930019633730E+03    0.11369E-02   -0.26808E-03 10470   0.528E-01    0.787E-02
DAV:  17    -0.930020132629E+03   -0.49890E-03   -0.48576E-03 10350   0.222E-01    0.545E-02
DAV:  18    -0.930020287903E+03   -0.15527E-03   -0.74347E-04  9570   0.842E-02    0.458E-02
DAV:  19    -0.930020570458E+03   -0.28256E-03   -0.65930E-05  5475   0.109E-01    0.349E-02
DAV:  20    -0.930021224167E+03   -0.65371E-03   -0.39744E-04  9720   0.916E-02    0.264E-02
DAV:  21    -0.930021342808E+03   -0.11864E-03   -0.12627E-04  7380   0.511E-02    0.206E-02
DAV:  22    -0.930021413908E+03   -0.71100E-04   -0.18481E-05  4800   0.292E-02    0.180E-02
DAV:  23    -0.930021672042E+03   -0.25813E-03   -0.42764E-05  5280   0.367E-02    0.136E-02
DAV:  24    -0.930021823454E+03   -0.15141E-03   -0.34105E-05  5325   0.367E-02    0.103E-02
DAV:  25    -0.930021914870E+03   -0.91416E-04   -0.26165E-05  4935   0.362E-02    0.731E-03
DAV:  26    -0.930021986513E+03   -0.71642E-04   -0.21970E-05  4920   0.363E-02    0.520E-03
DAV:  27    -0.930022048534E+03   -0.62021E-04   -0.27719E-05  5025   0.363E-02    0.839E-03
DAV:  28    -0.930022081450E+03   -0.32916E-04   -0.18009E-05  4695   0.352E-02    0.968E-03
DAV:  29    -0.930022096973E+03   -0.15524E-04   -0.11460E-05  4470   0.311E-02
   1 F= -.93002210E+03 E0= -.93002210E+03  d E =-.246139E-07  mag=    10.0000

  FREE ENERGIE OF THE ION-ELECTRON SYSTEM (eV)
  ---------------------------------------------------
  free  energy   TOTEN  =      -930.02209697 eV

  energy  without entropy=     -930.02209695  energy(sigma->0) =     -930.02209696

 dipolmoment           0.000000      0.000000      1.105167 electrons x Angstroem

 POSITION                                       TOTAL-FORCE (eV/Angst)
 -----------------------------------------------------------------------------------
      5.96059      8.26774     11.35243         0.021303     -0.037479      0.089774
      3.66765      0.51989     20.84159        -0.000396     -0.020595      0.093968
      2.27160      2.38963     10.35686        -0.018007      0.010303      0.180444
      1.28260      4.28159     19.82320        -0.204598     -0.211192      0.520288
      6.03603      0.71999     15.63645         0.028017     -0.034107      0.226252
      4.98968      2.16074     25.33884         0.043362     -0.043036      0.169650
      6.43451      3.58082      7.95461        -0.019720      0.032249      0.082964
      3.18050      1.71257      8.36578         0.005701     -0.009496     -0.062155
      4.14748      7.74166      9.53786         0.007126     -0.020706     -0.015902
      9.70063      3.97735      9.59771         0.026733     -0.075571     -0.007656
      7.63902      9.27540      9.59271         0.018596     -0.014103      0.034908
      3.72023      4.27386     11.16262        -0.035428     -0.027381     -0.043408
      0.39188      0.69990     10.91848         0.002978      0.047239     -0.070211
      7.35535      6.06929     11.32876        -0.003141     -0.016531     -0.080629
      3.67774      0.99477     12.03193        -0.016250      0.066411     -0.071896
      1.63089      6.91356     12.84211         0.003033      0.001354     -0.116954
      8.33013      9.51416     13.45398        -0.007564     -0.017105     -0.150841
      0.72935      3.33213     13.67131         0.001834     -0.027546     -0.127059
      5.12321      7.50344     13.76750        -0.027088      0.027683     -0.136499
      6.24796      3.61560     14.03166         0.087454     -0.009177     -0.251402
      3.77398      1.52534     15.66338        -0.007874      0.001829     -0.120089
      1.75143      7.30833     16.41087        -0.019701     -0.019650     -0.236505
      8.10229      1.53571     16.60171        -0.049752     -0.020696     -0.220034
      7.08681      8.28443     16.88128         0.020566      0.001364     -0.266742
      5.39410      5.14634     17.30129        -0.004689      0.020111     -0.184805
      2.01681      3.56498     17.75124         0.113771     -0.053493     -0.371356
      1.94021      0.00252     18.95325         0.031124     -0.007195     -0.044111
      8.64296      5.74330     19.06644        -0.023722      0.068661     -0.114925
      5.36859      1.57726     19.21283        -0.013711      0.000818     -0.060656
      2.75396      6.20629     20.39492         0.074070      0.119586     -0.076658
      8.68389      2.55816     20.43642         0.017729     -0.015621     -0.007684
      6.42501      7.91188     20.67097        -0.017361      0.003015     -0.061156
      2.77379      2.99431     21.46416         0.029599     -0.004703     -0.016074
      9.87155      8.82742     22.14461        -0.024794     -0.029174     -0.096080
      5.79922      1.67221     22.97241         0.008004     -0.025964     -0.079831
      8.94329      5.11907     23.04548         0.021909     -0.004649     -0.064420
      4.12720      9.38086     23.11856         0.017512      0.011569     -0.058208
      5.35560      5.52810     23.51454        -0.010601      0.025805     -0.053808
      2.83586      3.35699     25.30915        -0.031947     -0.002853     -0.070723
     10.05933      8.68483     25.72176        -0.016266      0.024801     -0.172257
      7.03205      3.16475     26.11382        -0.069808     -0.115813     -0.089412
      4.58767      0.03667     26.42775         0.043838      0.136907     -0.213988
      5.19642      5.48128      8.97383         0.050922     -0.017878     -0.018755
      4.29200      7.36397     18.06492         0.037651      0.072821      0.081158
     10.08999      7.20169      9.86485         0.007176      0.039572      0.141355
      6.78762      2.58765     11.01921         0.006408      0.017798      0.089667
      1.08525      0.10432     14.29512        -0.059154      0.090116      0.305800
      8.13344      6.14463     14.62608        -0.074164      0.022768      0.398196
      3.39138      4.78233     14.71444         0.050574     -0.070510      0.417489
      9.35366      9.01003     19.08193        -0.003717      0.064719      0.131992
      5.89203      4.49290     20.50369         0.034092     -0.041227      0.405485
      9.21418      1.86540     23.94891        -0.034929     -0.000108      0.164452
      7.27874      8.05507     23.94473         0.013987      0.078934      0.163670
      2.44492      6.58494     23.84603        -0.030687      0.007126      0.135375
 -----------------------------------------------------------------------------------
    total drift:                               -0.028799      0.022242      0.001197
```

The slab's point 2, which is its lowest:

```
       N       E                     dE             d eps       ncg     rms          rms(c)
DAV:   1    -0.924739697373E+03   -0.92474E+03   -0.32010E+02  8145   0.108E+02    0.663E+00
DAV:   2    -0.929659785319E+03   -0.49201E+01   -0.45271E+01  9015   0.198E+01    0.180E+00
DAV:   3    -0.930051157954E+03   -0.39137E+00   -0.34860E+00 10860   0.742E+00    0.145E+00
DAV:   4    -0.930066373734E+03   -0.15216E-01   -0.24405E-01 10545   0.203E+00    0.102E+00
DAV:   5    -0.930060082412E+03    0.62913E-02   -0.45130E-02 10515   0.998E-01    0.506E-01
DAV:   6    -0.930059531894E+03    0.55052E-03   -0.24187E-02 11205   0.593E-01    0.215E-01
DAV:   7    -0.930059851693E+03   -0.31980E-03   -0.62904E-03 10995   0.352E-01    0.131E-01
DAV:   8    -0.930059462458E+03    0.38924E-03   -0.13710E-03 10935   0.192E-01    0.753E-02
DAV:   9    -0.930059079692E+03    0.38277E-03   -0.57331E-04 10320   0.170E-01    0.296E-02
DAV:  10    -0.930059033421E+03    0.46270E-04   -0.64273E-04 10590   0.840E-02    0.259E-02
DAV:  11    -0.930059012134E+03    0.21287E-04   -0.55620E-05  5865   0.516E-02    0.203E-02
DAV:  12    -0.930059081151E+03   -0.69017E-04   -0.10649E-04  7410   0.866E-02    0.111E-02
DAV:  13    -0.930059219191E+03   -0.13804E-03   -0.22896E-04  8040   0.616E-02    0.108E-02
DAV:  14    -0.930059313654E+03   -0.94463E-04   -0.11646E-04  7545   0.399E-02    0.868E-03
DAV:  15    -0.930059407222E+03   -0.93568E-04   -0.12592E-05  4665   0.326E-02    0.739E-03
DAV:  16    -0.930059672292E+03   -0.26507E-03   -0.51710E-05  5595   0.396E-02    0.467E-03
DAV:  17    -0.930059790718E+03   -0.11843E-03   -0.42293E-05  5475   0.328E-02    0.355E-03
DAV:  18    -0.930059845689E+03   -0.54972E-04   -0.12435E-05  4530   0.304E-02    0.299E-03
DAV:  19    -0.930059981011E+03   -0.13532E-03   -0.25097E-05  4815   0.296E-02    0.234E-03
DAV:  20    -0.930060064811E+03   -0.83800E-04   -0.23629E-05  4965   0.296E-02    0.219E-03
DAV:  21    -0.930060101232E+03   -0.36420E-04   -0.13724E-05  4635   0.287E-02    0.168E-03
DAV:  22    -0.930060138090E+03   -0.36858E-04   -0.99201E-06  4515   0.261E-02    0.149E-03
DAV:  23    -0.930060166468E+03   -0.28378E-04   -0.12548E-05  4530   0.265E-02    0.150E-03
DAV:  24    -0.930060177386E+03   -0.10918E-04   -0.64940E-06  4440   0.243E-02
   1 F= -.93006018E+03 E0= -.93006018E+03  d E =-.108136E-20  mag=    10.0000

  FREE ENERGIE OF THE ION-ELECTRON SYSTEM (eV)
  ---------------------------------------------------
  free  energy   TOTEN  =      -930.06017739 eV

  energy  without entropy=     -930.06017739  energy(sigma->0) =     -930.06017739

 dipolmoment           0.000000      0.000000      0.887393 electrons x Angstroem

 POSITION                                       TOTAL-FORCE (eV/Angst)
 -----------------------------------------------------------------------------------
      6.00647      8.27860     11.40070         0.003438      0.002014     -0.035237
      3.67199      0.52405     20.85275         0.000081     -0.011748     -0.024916
      2.30747      2.40878     10.36828        -0.078564     -0.009136      0.121005
      1.28260      4.28159     19.82320        -0.200659     -0.173580      0.479271
      6.03603      0.71999     15.63645         0.038237     -0.058123      0.167911
      4.93836      2.17193     25.30168        -0.002900     -0.005949     -0.012542
      6.44999      3.53688      8.03287         0.016731      0.005625      0.012292
      3.20402      1.74536      8.37719         0.038235     -0.071561     -0.166930
      4.20186      7.74880      9.54836         0.005891     -0.013881      0.013838
      9.73330      3.97576      9.62883        -0.051324      0.060183     -0.032705
      7.67153      9.28883      9.63413        -0.003086     -0.016795      0.009830
      3.74075      4.28211     11.15169         0.042770      0.076490      0.067995
      0.42060      0.70945     10.88466        -0.023321     -0.026674      0.041916
      7.38181      6.06417     11.32097         0.000114     -0.015652     -0.014990
      3.67940      1.01750     12.03176         0.034698     -0.019631      0.034366
      1.63983      6.91690     12.84275         0.028073     -0.014338      0.030164
      8.30513      9.50323     13.41521         0.018293      0.034898      0.007662
      0.72935      3.33213     13.67131        -0.017700     -0.025964     -0.109014
      5.12321      7.50344     13.76750        -0.026331      0.011177     -0.079585
      6.24796      3.61560     14.03166         0.074157      0.021261     -0.130931
      3.77398      1.52534     15.66338        -0.000250     -0.001077     -0.110415
      1.75143      7.30833     16.41087        -0.023816     -0.017587     -0.230697
      8.10229      1.53571     16.60171        -0.069519     -0.033932     -0.259145
      7.08681      8.28443     16.88128         0.027723      0.012935     -0.287355
      5.39410      5.14634     17.30129        -0.004025      0.017500     -0.174528
      2.01681      3.56498     17.75124         0.106308     -0.050815     -0.366257
      1.94021      0.00252     18.95325         0.030967      0.004702     -0.035179
      8.64296      5.74330     19.06644        -0.027410      0.064036     -0.121562
      5.36859      1.57726     19.21283        -0.009857      0.004790     -0.080923
      2.75396      6.20629     20.39492         0.064856      0.127101     -0.056016
      8.68389      2.55816     20.43642         0.002584     -0.038823     -0.001672
      6.40868      7.90788     20.64699        -0.019100      0.001915     -0.015392
      2.77819      2.99644     21.44876         0.003854      0.012724      0.012077
      9.83282      8.81695     22.11498         0.031929     -0.005424      0.006950
      5.76099      1.66332     22.92307         0.004915      0.018851      0.001307
      8.92874      5.13984     22.99550        -0.016891     -0.023749      0.004579
      4.08408      9.37042     23.07930        -0.001803      0.015477     -0.014506
      5.33168      5.55812     23.50682         0.030186     -0.026215     -0.000431
      2.79105      3.37743     25.24172        -0.006146     -0.008984     -0.011057
     10.01434      8.74200     25.65159        -0.015307     -0.000662      0.023516
      7.00027      3.07598     26.08789        -0.014561      0.035865     -0.006257
      4.47289      0.06091     26.33255         0.020305      0.007807      0.014387
      5.26576      5.49505      8.99272         0.015020      0.010179     -0.011753
      4.29200      7.36397     18.06492         0.034550      0.078112      0.085757
     10.13239      7.23127      9.89767        -0.003855     -0.004946     -0.031776
      6.84183      2.58675     11.08092        -0.001059      0.004969     -0.035397
      1.08525      0.10432     14.29512        -0.045081      0.102327      0.247855
      8.13344      6.14463     14.62608        -0.066176      0.015505      0.365883
      3.39138      4.78233     14.71444         0.048695     -0.076797      0.375787
      9.35366      9.01003     19.08193        -0.011071      0.064583      0.009864
      5.89203      4.49290     20.50369         0.026877     -0.027050      0.355650
      9.18198      1.87601     23.92856         0.003722     -0.010815     -0.007740
      7.25104      8.08904     23.93248        -0.017161     -0.020716     -0.013231
      2.41211      6.59494     23.86378         0.003764     -0.000398     -0.011723
 -----------------------------------------------------------------------------------
    total drift:                                0.041757     -0.037441     -0.063423

 magnetization (x)

# of ion       s       p       d       f       tot
--------------------------------------------------
    1        0.000   0.000   0.000   0.000   0.001
    2        0.000   0.000   0.000   0.000   0.001
    3        0.019   0.028   3.925  -0.000   3.972
    4        0.018   0.026   3.947  -0.000   3.991
    5        0.001   0.001   0.000   0.000   0.002
    6        0.000   0.000   0.000   0.000   0.000
    7        0.001   0.018   0.000   0.000   0.018
    8        0.005   0.244  -0.001   0.000   0.249
    9        0.000   0.004   0.000   0.000   0.005
   10        0.005   0.100   0.000   0.000   0.105
   11        0.000   0.004   0.000   0.000   0.004
   12        0.004   0.102  -0.000   0.000   0.106
   13        0.004   0.066   0.000   0.000   0.071
   14        0.000   0.003   0.000   0.000   0.004
   15        0.004   0.072   0.000   0.000   0.077
   16        0.000   0.002   0.000   0.000   0.002
   17        0.000   0.004   0.000   0.000   0.005
   18        0.000   0.006   0.000   0.000   0.006
   19        0.000   0.004   0.000   0.000   0.004
   20        0.000   0.002   0.000   0.000   0.002
   21        0.001   0.008   0.000   0.000   0.010
   22        0.000   0.001   0.000   0.000   0.001
   23        0.000   0.001   0.000   0.000   0.001
   24        0.000   0.002   0.000   0.000   0.003
   25        0.000   0.006   0.000   0.000   0.007
   26        0.005   0.180   0.000   0.000   0.186
   27        0.000   0.005   0.000   0.000   0.005
   28        0.005   0.107   0.000   0.000   0.112
   29        0.000   0.005   0.000   0.000   0.005
   30        0.004   0.100  -0.000   0.000   0.104
   31        0.004   0.093  -0.000   0.000   0.097
   32        0.000   0.005   0.000   0.000   0.005
   33        0.004   0.084  -0.000   0.000   0.088
   34        0.000   0.003   0.000   0.000   0.004
   35        0.000   0.005   0.000   0.000   0.006
   36        0.000   0.010   0.000   0.000   0.010
   37        0.000   0.003   0.000   0.000   0.003
   38        0.000   0.001   0.000   0.000   0.001
   39        0.000   0.002   0.000   0.000   0.002
   40        0.000   0.000   0.000   0.000   0.000
   41        0.000   0.000   0.000   0.000   0.000
   42        0.000   0.000   0.000   0.000   0.000
   43       -0.000   0.000   0.010   0.000   0.009
   44       -0.000   0.000   0.006   0.000   0.006
   45        0.000   0.001   0.001   0.000   0.002
   46        0.000   0.000   0.000   0.000   0.000
   47        0.000   0.000   0.000   0.000   0.000
   48       -0.000   0.000   0.000   0.000   0.000
   49        0.000   0.001   0.001   0.000   0.002
   50       -0.000   0.001   0.000   0.000   0.001
   51        0.000   0.001   0.000   0.000   0.001
   52       -0.000   0.000   0.000   0.000   0.000
   53       -0.000   0.000   0.000   0.000   0.000
   54       -0.000   0.000   0.000   0.000   0.000
--------------------------------------------------
tot          0.089   1.316   7.892   0.000   9.297
```

For each point the relaxation's driver returned the following. Its force is the largest on a free atom, after the crystal's are taken off.

| Point | Energy (eV) | Work added back (eV) | Largest force (eV/Å) | Surface energy (J/m²) | Expected further fall (J/m²) | Electronic cycles |
| --- | --- | --- | --- | --- | --- | --- |
| 1 | −930.0221 | −0.0130 | 0.257 | 0.2848 | 0.0050 | 29 |
| 2 | −930.0602 | −0.0201 | 0.050 | 0.2807 | 0.0005 | 24 |

At the lowest point, γ = (E_slab + W − N e_crystal)/2A = (−930.0602 + (−0.0201) − 54 × (−17.28124))/(2 × 88.66) = 0.01752 eV/Å², or 0.281 J/m². PET-OMat gave 0.239. The largest force on a held atom is 0.55 eV/Å. The relaxation ends here, since a further step is expected to gain under 0.004 J/m².

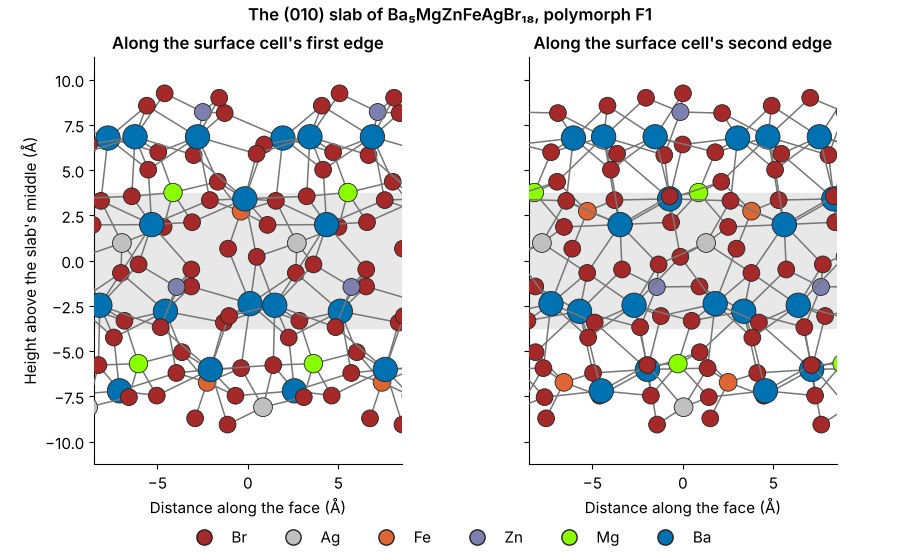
The (010) slab at its lowest point in DFT, seen edge on from two directions, with vacuum above and below. The grey band spans the atoms that were held where the crystal has them.

To test the thickness, the same cut is relaxed in PET-OMat with more repeats and a deeper skin of free atoms, in the cut's own symmetry. It returned:

| Atoms | Thickness (Å) | Energy (eV) | Crystal's energy per atom (eV) | γ (J/m²) |
| --- | --- | --- | --- | --- |
| 54 | 18.38 | −200.8952 | −3.769323 | 0.2393 |
| 81 | 27.78 | −302.7378 | −3.769323 | 0.2329 |
| 108 | 37.19 | −404.5197 | −3.769323 | 0.2320 |

To test the mesh, the first point is run again on 4×4×1, with the crystal on 4×4×4. The crystal's energy and then the slab's:

```
  FREE ENERGIE OF THE ION-ELECTRON SYSTEM (eV)
  ---------------------------------------------------
  free  energy   TOTEN  =      -466.59338766 eV

  energy  without entropy=     -466.59338766  energy(sigma->0) =     -466.59338766

  FREE ENERGIE OF THE ION-ELECTRON SYSTEM (eV)
  ---------------------------------------------------
  free  energy   TOTEN  =      -930.02217492 eV

  energy  without entropy=     -930.02217487  energy(sigma->0) =     -930.02217490
```

With −0.0129 eV of work added back, they give 0.2848 J/m² against 0.2848, a change of 0.0000.

Once relaxed it has Br outermost. The atom that moved most is Zn 6, by 0.56 Å. The atoms are numbered in the order of VASP's output. In the table x and y lie in the face and z is the height above the slab's middle, all in Å. The move is from the atom's place in the crystal, and a positive outward move is away from the middle. Neighbours are counted out to the bonds' cutoffs.

| Atom | x | y | z | Move | Outward | Neighbours in the crystal, as cut and relaxed |
| --- | --- | --- | --- | --- | --- | --- |
| Mg 1 | 6.006 | 8.279 | −5.691 | 0.086 | −0.013 | 5, 5, 5 |
| Mg 2 | 3.672 | 0.524 | 3.761 | 0.070 | +0.063 | 5, 5, 5 |
| Fe 3 | 2.307 | 2.409 | −6.723 | 0.102 | +0.054 | 5, 5, 5 |
| Fe 4 | 1.283 | 4.282 | 2.732 | held |  | 5, 5, 5 |
| Zn 5 | 6.036 | 0.720 | −1.455 | held |  | 4, 4, 4 |
| Zn 6 | 4.938 | 2.172 | 8.210 | 0.562 | +0.264 | 4, 4, 4 |
| Br 7 | 6.450 | 3.537 | −9.058 | 0.359 | −0.133 | 4, 2, 2 |
| Br 8 | 3.204 | 1.745 | −8.714 | 0.255 | −0.027 | 2, 1, 1 |
| Br 9 | 4.202 | 7.749 | −7.543 | 0.167 | +0.004 | 3, 3, 3 |
| Br 10 | 9.733 | 3.976 | −7.462 | 0.211 | +0.036 | 3, 3, 3 |
| Br 11 | 7.672 | 9.289 | −7.457 | 0.218 | +0.177 | 3, 3, 3 |
| Br 12 | 3.741 | 4.282 | −5.940 | 0.161 | −0.158 | 5, 5, 4 |
| Br 13 | 0.421 | 0.709 | −6.207 | 0.176 | +0.150 | 4, 4, 4 |
| Br 14 | 7.382 | 6.064 | −5.770 | 0.071 | +0.030 | 4, 4, 5 |
| Br 15 | 3.679 | 1.018 | −5.060 | 0.062 | +0.006 | 4, 4, 4 |
| Br 16 | 1.640 | 6.917 | −4.249 | 0.021 | −0.003 | 4, 4, 4 |
| Br 17 | 8.305 | 9.503 | −3.676 | 0.093 | +0.084 | 4, 4, 4 |
| Br 18 | 0.729 | 3.332 | −3.420 | held |  | 4, 4, 4 |
| Br 19 | 5.123 | 7.503 | −3.324 | held |  | 4, 4, 4 |
| Br 20 | 6.248 | 3.616 | −3.060 | held |  | 3, 3, 3 |
| Br 21 | 3.774 | 1.525 | −1.428 | held |  | 3, 3, 3 |
| Br 22 | 1.751 | 7.308 | −0.680 | held |  | 5, 5, 5 |
| Br 23 | 8.102 | 1.536 | −0.490 | held |  | 3, 3, 3 |
| Br 24 | 7.087 | 8.284 | −0.210 | held |  | 4, 4, 4 |
| Br 25 | 5.394 | 5.146 | 0.210 | held |  | 4, 4, 4 |
| Br 26 | 2.017 | 3.565 | 0.660 | held |  | 2, 2, 2 |
| Br 27 | 1.940 | 0.003 | 1.862 | held |  | 3, 3, 3 |
| Br 28 | 8.643 | 5.743 | 1.975 | held |  | 3, 3, 3 |
| Br 29 | 5.369 | 1.577 | 2.122 | held |  | 3, 3, 3 |
| Br 30 | 2.754 | 6.206 | 3.304 | held |  | 5, 5, 5 |
| Br 31 | 8.684 | 2.558 | 3.345 | held |  | 4, 4, 4 |
| Br 32 | 6.409 | 7.908 | 3.556 | 0.120 | −0.105 | 4, 4, 4 |
| Br 33 | 2.778 | 2.996 | 4.357 | 0.035 | +0.010 | 4, 4, 4 |
| Br 34 | 9.833 | 8.817 | 5.024 | 0.128 | −0.126 | 4, 4, 4 |
| Br 35 | 5.761 | 1.663 | 5.832 | 0.191 | +0.023 | 4, 4, 4 |
| Br 36 | 8.929 | 5.140 | 5.904 | 0.144 | −0.077 | 4, 4, 4 |
| Br 37 | 4.084 | 9.370 | 5.988 | 0.135 | −0.089 | 4, 4, 4 |
| Br 38 | 5.332 | 5.558 | 6.416 | 0.086 | +0.074 | 3, 3, 3 |
| Br 39 | 2.791 | 3.377 | 8.150 | 0.194 | +0.177 | 3, 3, 3 |
| Br 40 | 10.014 | 8.742 | 8.560 | 0.522 | −0.161 | 5, 3, 3 |
| Br 41 | 7.000 | 3.076 | 8.997 | 0.422 | +0.085 | 3, 2, 2 |
| Br 42 | 4.473 | 0.061 | 9.241 | 0.526 | +0.050 | 4, 2, 2 |
| Ag 43 | 5.266 | 5.495 | −8.099 | 0.335 | −0.329 | 5, 3, 4 |
| Ag 44 | 4.292 | 7.364 | 0.974 | held |  | 5, 5, 5 |
| Ba 45 | 0.957 | 7.231 | −7.194 | 0.319 | −0.217 | 10, 7, 6 |
| Ba 46 | 6.842 | 2.587 | −6.010 | 0.032 | +0.021 | 10, 10, 10 |
| Ba 47 | 1.085 | 0.104 | −2.796 | held |  | 9, 9, 9 |
| Ba 48 | 8.133 | 6.145 | −2.465 | held |  | 9, 9, 9 |
| Ba 49 | 3.391 | 4.782 | −2.377 | held |  | 9, 9, 9 |
| Ba 50 | 9.354 | 9.010 | 1.991 | held |  | 10, 10, 10 |
| Ba 51 | 5.892 | 4.493 | 3.412 | held |  | 10, 10, 10 |
| Ba 52 | 9.182 | 1.876 | 6.837 | 0.305 | +0.232 | 9, 9, 9 |
| Ba 53 | 7.251 | 8.089 | 6.841 | 0.122 | −0.095 | 9, 8, 8 |
| Ba 54 | 2.412 | 6.595 | 6.772 | 0.278 | −0.252 | 9, 7, 7 |

These are the cut slab's bonds that have an atom within 2 Å of the outermost ones, with the same pairs of atoms after relaxing.

| Bond | Count | Mean and range as cut (Å) | Relaxed (Å) |
| --- | --- | --- | --- |
| Ag–Br | 3 | 2.744 (2.59 to 3.02) | 2.648 (2.48 to 2.91) |
| Ba–Br | 17 | 3.413 (3.20 to 4.03) | 3.366 (3.04 to 4.25) |
| Fe–Br | 2 | 2.381 (2.31 to 2.45) | 2.372 (2.28 to 2.46) |
| Mg–Br | 2 | 2.563 (2.56 to 2.57) | 2.635 (2.63 to 2.64) |
| Zn–Br | 4 | 2.439 (2.40 to 2.48) | 2.453 (2.38 to 2.57) |

No surface stress is taken from this slab, since a held atom is under more than 0.5 eV/Å or has lost a neighbour.

By Tersoff and Hamann's rule, an STM's current follows the density of the states between the Fermi level and the bias, at the tip. The tip is set to follow the density that those states have on average 2.5 Å above the outermost atom, or 8 times their largest near 5 Å if that is more. From VASP's partial densities the program returned:

| States | Window on the slab's zero (eV) | Levels in it | Density followed (e/Å³) | Lowest and highest tip (Å) | Corrugation (Å) |
| --- | --- | --- | --- | --- | --- |
| filled | −2.50 to −1.99 | 60 | 9.64e−05 | −1.00 and 3.14 | 4.14 |

The tip is kept between −2.0 and 5 Å. An image that rests on few levels depends on the k-mesh. A crystal with a gap would have to be doped, or be a thin film on a conductor, to be imaged.

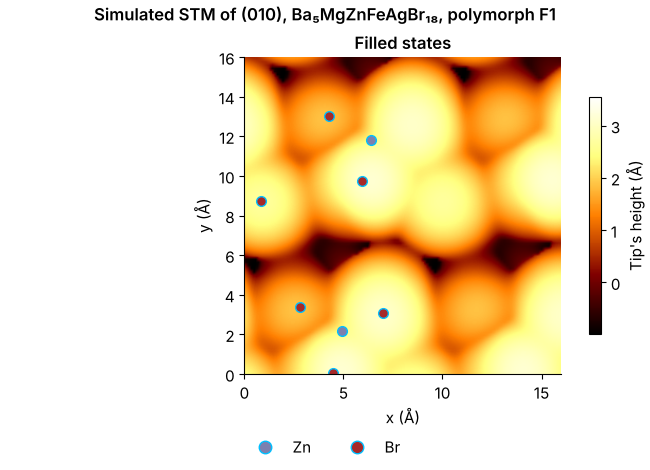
The (010) slab's upper side in a simulated constant-current STM, from its filled states within 0.5 eV of the gap. Heights are from the outermost atom, and the atoms within 1.2 Å of that are marked in the left half.

#### The (0 1 −1) face

The slab has 54 atoms in 2 repeats of the crystal, and as cut is 14.5 Å thick between its outermost atoms, with 15.8 Å of vacuum. Its surface cell is 9.176 by 12.414 Å at 78.7°, with an area of 111.70 Å², and its k-mesh is 3×2×1. The cut breaks 10 Ba–Br bonds, 1 Fe–Br bond and 1 Mg–Br bond in each surface cell. For speed the projectors are applied in real space, here and in the crystal's run. Its two sides differ, so a dipole correction is applied, and the energy is the mean of the two. The 19 atoms nearest the middle are held.

The crystal itself is calculated first, in a cell with the same surface vectors and a 3×2×3 mesh, so that errors of the mesh cancel. VASP printed:

```
  FREE ENERGIE OF THE ION-ELECTRON SYSTEM (eV)
  ---------------------------------------------------
  free  energy   TOTEN  =      -466.59289957 eV

  energy  without entropy=     -466.59289957  energy(sigma->0) =     -466.59289957

 POSITION                                       TOTAL-FORCE (eV/Angst)
 -----------------------------------------------------------------------------------
      7.03774      4.55548      1.05211         0.004337      0.001735     -0.020238
      4.66858      7.70374      3.35810        -0.051730     -0.130349      0.093485
      8.46415      2.63894      5.40942        -0.007885     -0.017792      0.007549
      0.42517     -2.95708      4.00613        -0.043506      0.052098      0.008138
      8.78008     10.20068      2.42369         0.004774      0.012267      0.003350
      1.35476      2.41176      6.65262        -0.005541      0.001931     -0.004927
      9.30361      3.73161      3.37322        -0.000320      0.012275     -0.000811
      2.59400      2.58446      0.94044         0.008113      0.011755     -0.001777
      7.41676     -2.86450      6.77213        -0.005238      0.003630     -0.005709
      4.36832     -0.37828      6.96258        -0.000217     -0.018720      0.001472
      2.70930      0.08797      3.52758        -0.000740      0.005183      0.000933
      5.40278      8.84854      1.48834         0.036837      0.087123     -0.157323
      3.15747      5.81606      6.17817        -0.002528      0.002867     -0.011534
      6.16637      5.61763      3.36603         0.027702     -0.017787      0.021214
      2.89422      6.13526      2.41677        -0.039779     -0.010468     -0.012063
      8.75457      6.45699      0.88190         0.004378     -0.008502      0.006118
      6.20209      3.12980      6.04847         0.002057      0.013253     -0.003311
      8.04467      0.34483      4.58024         0.002214     -0.005323     -0.006296
      6.08108      2.25328      1.99888         0.001551      0.006592      0.005323
      8.67607      5.71787      6.62602        -0.000101     -0.000277     -0.001179
      3.71182     -3.68886      5.20768         0.029155      0.000960      0.057232
      5.24986     -1.15402      4.62140         0.020948      0.037772     -0.012305
      9.27800      7.31248      3.95361         0.000545      0.002388      0.000268
      1.13587     -0.89363      6.53869         0.005913      0.007600      0.000138
      9.09130      0.72696      1.49501        -0.003956     -0.008841      0.009792
      4.34924     -0.20677      0.49911         0.014315     -0.017961      0.018042
      3.51337      3.28364      4.08180        -0.001298     -0.023406      0.004422
 -----------------------------------------------------------------------------------
    total drift:                               -0.056600      0.010650      0.012057
```

Its 27 atoms have −466.5929 eV, or −17.28122 eV each, and its largest force is 0.184 eV/Å. Those leftover forces are taken off the slab's, and the work that they do is added back to its energy, so that only the face moves the atoms.

The slab's point 1:

```
       N       E                     dE             d eps       ncg     rms          rms(c)
DAV:   1    -0.106970260786E+04   -0.10697E+04   -0.46006E+02  8160   0.245E+02    0.748E+01
DAV:   2    -0.981349055833E+03    0.88354E+02   -0.48861E+02  8640   0.173E+02    0.574E+01
DAV:   3    -0.932666079489E+03    0.48683E+02   -0.14358E+02  8505   0.105E+02    0.224E+01
DAV:   4    -0.931733627785E+03    0.93245E+00   -0.35203E+01  9120   0.652E+01    0.230E+01
DAV:   5    -0.931572705388E+03    0.16092E+00   -0.31564E+00  8700   0.139E+01    0.192E+01
DAV:   6    -0.931154284039E+03    0.41842E+00   -0.44598E+00  8490   0.379E+01    0.138E+01
DAV:   7    -0.931123662201E+03    0.30622E-01   -0.19582E+00  8925   0.109E+01    0.115E+01
DAV:   8    -0.930606848155E+03    0.51681E+00   -0.81797E-01  8625   0.138E+01    0.719E+00
DAV:   9    -0.929601235680E+03    0.10056E+01   -0.22313E+00  8415   0.174E+01    0.354E+00
DAV:  10    -0.929384682297E+03    0.21655E+00   -0.16879E+00  8550   0.620E+00    0.319E+00
DAV:  11    -0.929294417397E+03    0.90265E-01   -0.38668E-01  8730   0.316E+00    0.314E+00
DAV:  12    -0.929194857970E+03    0.99559E-01   -0.12137E-01  8775   0.448E+00    0.212E+00
DAV:  13    -0.929158805046E+03    0.36053E-01   -0.15676E-01  8655   0.367E+00    0.129E+00
DAV:  14    -0.929106448175E+03    0.52357E-01   -0.99248E-02  8280   0.325E+00    0.122E+00
DAV:  15    -0.929041254432E+03    0.65194E-01   -0.10699E-01  8565   0.363E+00    0.929E-01
DAV:  16    -0.929058279829E+03   -0.17025E-01   -0.16117E-01  7950   0.176E+00    0.506E-01
DAV:  17    -0.929058932379E+03   -0.65255E-03   -0.15614E-02  8520   0.544E-01    0.447E-01
DAV:  18    -0.929060648177E+03   -0.17158E-02   -0.13047E-02  7515   0.954E-01    0.272E-01
DAV:  19    -0.929059920781E+03    0.72740E-03   -0.11464E-02  7905   0.941E-01    0.180E-01
DAV:  20    -0.929063343558E+03   -0.34228E-02   -0.12490E-02  7155   0.491E-01    0.140E-01
DAV:  21    -0.929064262861E+03   -0.91930E-03   -0.45269E-03  7155   0.316E-01    0.114E-01
DAV:  22    -0.929069578612E+03   -0.53158E-02   -0.46769E-03  6450   0.273E-01    0.758E-02
DAV:  23    -0.929072958673E+03   -0.33801E-02   -0.33312E-03  7335   0.211E-01    0.654E-02
DAV:  24    -0.929073775803E+03   -0.81713E-03   -0.11883E-03  7965   0.127E-01    0.558E-02
DAV:  25    -0.929075102965E+03   -0.13272E-02   -0.34635E-04  5850   0.786E-02    0.430E-02
DAV:  26    -0.929079593004E+03   -0.44900E-02   -0.21758E-03  6240   0.161E-01    0.388E-02
DAV:  27    -0.929080823482E+03   -0.12305E-02   -0.62616E-04  8115   0.783E-02    0.349E-02
DAV:  28    -0.929081045747E+03   -0.22226E-03   -0.48513E-05  4275   0.309E-02    0.298E-02
DAV:  29    -0.929082641523E+03   -0.15958E-02   -0.17700E-04  5430   0.474E-02    0.193E-02
DAV:  30    -0.929084233437E+03   -0.15919E-02   -0.25369E-04  6195   0.481E-02    0.144E-02
DAV:  31    -0.929084670993E+03   -0.43756E-03   -0.34643E-05  4305   0.341E-02    0.943E-03
DAV:  32    -0.929085089432E+03   -0.41844E-03   -0.32538E-05  4290   0.333E-02    0.720E-03
DAV:  33    -0.929085386335E+03   -0.29690E-03   -0.26030E-05  4200   0.313E-02    0.560E-03
DAV:  34    -0.929085532579E+03   -0.14624E-03   -0.14642E-05  3735   0.310E-02    0.498E-03
DAV:  35    -0.929085623005E+03   -0.90426E-04   -0.11372E-05  3660   0.346E-02    0.390E-03
DAV:  36    -0.929085671702E+03   -0.48696E-04   -0.16887E-05  3675   0.282E-02    0.283E-03
DAV:  37    -0.929085706203E+03   -0.34501E-04   -0.15038E-05  3765   0.308E-02    0.196E-03
DAV:  38    -0.929085730230E+03   -0.24027E-04   -0.10772E-05  3600   0.256E-02    0.174E-03
DAV:  39    -0.929085746146E+03   -0.15917E-04   -0.76392E-06  3630   0.260E-02
   1 F= -.92908575E+03 E0= -.92908575E+03  d E =-.102705E-10  mag=    10.0000

  FREE ENERGIE OF THE ION-ELECTRON SYSTEM (eV)
  ---------------------------------------------------
  free  energy   TOTEN  =      -929.08574615 eV

  energy  without entropy=     -929.08574615  energy(sigma->0) =     -929.08574615

 dipolmoment           0.000000      0.000000     -0.323283 electrons x Angstroem

 POSITION                                       TOTAL-FORCE (eV/Angst)
 -----------------------------------------------------------------------------------
      8.50799     10.69409     13.99704         0.022517      0.052344     -0.383003
      7.68561      4.59485     21.23307         0.038979      0.034076      0.194212
      4.43137      7.20431      9.44426        -0.045513     -0.107244     -0.153388
      3.71072      1.66847     16.30303        -0.238030     -0.290617      0.094523
      8.25724      2.47492     10.58344         0.043806     -0.060179     -0.090173
      9.87084      8.79756     18.35231         0.021937     -0.029980      0.082596
      2.76918      5.90507      7.85374         0.066948      0.074826      0.145502
      8.29931      9.77411      7.91005         0.039992     -0.182112      0.106679
      6.19099      6.11720      8.22282        -0.021349      0.021478      0.054088
      9.15199      3.80411      8.75103         0.023038      0.002963      0.089372
      2.76610      0.09965      9.10328        -0.054468      0.145704      0.078165
      3.07028      9.14845      9.11121        -0.007302     -0.018149      0.047424
      7.83684      0.22505      9.85732         0.074677      0.142036      0.087676
      6.09708      8.27839     10.95536        -0.044954     -0.041579      0.006018
      6.05222      3.35465     11.21590        -0.009423      0.001583      0.042161
      3.21437      5.99594     11.39052         0.022227     -0.015185      0.011758
      8.72210      5.70325     12.17769         0.008731      0.018368      0.047046
      1.09166      2.39963     12.06406        -0.005549     -0.007826      0.001910
      9.89528      9.27723     12.22977         0.006315     -0.012578      0.035655
      6.79644     11.79561     12.44582         0.000926     -0.182322      0.176600
      7.79671      0.42172     13.82683        -0.045846     -0.062854      0.020707
      4.06426      8.72307     13.88537        -0.111736      0.006114      0.105656
      4.44492      2.81327     14.43327         0.098375      0.105767     -0.264133
      7.55133      8.39189     14.94380         0.036613      0.016764      0.063052
      1.93635      0.09999     15.36170         0.021150      0.077985     -0.079193
      7.82222      4.16540     15.36861        -0.004532     -0.025707      0.022235
      7.63662     11.75624     16.31096         0.022564      0.128058      0.244358
     10.77386      9.87022     16.31814        -0.078660     -0.009907      0.164055
      4.17955      6.22659     16.47251         0.062042     -0.040324      0.059773
      1.89542      3.18153     16.95105         0.150724      0.074502     -0.212122
      9.51492      6.48345     17.52517        -0.089245      0.093348      0.133380
      5.21120      2.53509     18.19333        -0.070276     -0.038458     -0.113650
      7.67271      9.29932     19.21926         0.007450      0.011934     -0.077801
      4.68331     12.13579     18.98246         0.014924      0.001370     -0.121251
     10.21628     11.82548     19.70600         0.011231      0.003840     -0.079695
      2.79579      8.50172     19.59196        -0.020724      0.014838     -0.043208
      8.91419      3.25995     19.48766        -0.022005      0.018697     -0.074339
      5.90499      5.87638     19.99764        -0.002955     -0.053176     -0.066012
      9.56439      6.04581     21.88943        -0.034671     -0.096441     -0.136869
      3.17577      2.96476     21.69829        -0.000451     -0.029090     -0.141555
      5.37596     11.33038     22.92884        -0.005132      0.097226     -0.169587
      7.04330      2.56059     22.63709         0.039658      0.023035     -0.127198
      7.61416     11.10670     10.01352         0.018454     -0.018561     -0.097133
      6.72011      4.98459     17.56633        -0.042610      0.175614      0.107131
      9.23076      7.23559      9.42619        -0.060033      0.112553     -0.110258
      3.12343      3.14620      9.62138        -0.075630     -0.145951     -0.063923
      3.51202     11.25671     11.80313         0.036022      0.036168     -0.139478
      5.81949      5.93184     13.44404         0.232547     -0.005560     -0.036237
      1.38590      6.86557     14.43994        -0.083032      0.192101      0.093487
      8.32014      1.27721     16.89854         0.014671     -0.215372     -0.153356
      4.98362      9.42225     17.02673         0.044486      0.014438      0.018855
      2.62636      5.19565     19.45576        -0.007445      0.049511      0.200052
      4.89319      0.34959     20.74285        -0.045744     -0.037531      0.250534
      0.70023      0.97017     21.69763         0.046312     -0.020539      0.148898
 -----------------------------------------------------------------------------------
    total drift:                               -0.032452     -0.035954      0.009530
```

The slab's point 2:

```
       N       E                     dE             d eps       ncg     rms          rms(c)
DAV:   1    -0.908575981049E+03   -0.90858E+03   -0.99029E+02  7035   0.252E+02    0.201E+01
DAV:   2    -0.927720923295E+03   -0.19145E+02   -0.18601E+02  8505   0.420E+01    0.690E+00
DAV:   3    -0.929001267886E+03   -0.12803E+01   -0.10465E+01  8880   0.109E+01    0.457E+00
DAV:   4    -0.929126357824E+03   -0.12509E+00   -0.85235E-01  9030   0.399E+00    0.271E+00
DAV:   5    -0.929137331615E+03   -0.10974E-01   -0.14263E-01  8895   0.167E+00    0.165E+00
DAV:   6    -0.929137061996E+03    0.26962E-03   -0.41692E-02  8820   0.746E-01    0.901E-01
DAV:   7    -0.929138164683E+03   -0.11027E-02   -0.18122E-02  8880   0.802E-01    0.260E-01
DAV:   8    -0.929138470874E+03   -0.30619E-03   -0.64183E-03  8805   0.274E-01    0.139E-01
DAV:   9    -0.929138003179E+03    0.46770E-03   -0.11287E-03  8775   0.196E-01    0.759E-02
DAV:  10    -0.929137745958E+03    0.25722E-03   -0.61387E-04  8520   0.105E-01    0.425E-02
DAV:  11    -0.929137697800E+03    0.48158E-04   -0.25914E-04  7800   0.572E-02    0.314E-02
DAV:  12    -0.929137787939E+03   -0.90138E-04   -0.10377E-04  5970   0.697E-02    0.155E-02
DAV:  13    -0.929138004682E+03   -0.21674E-03   -0.28295E-04  7110   0.582E-02    0.160E-02
DAV:  14    -0.929138282625E+03   -0.27794E-03   -0.19464E-04  6870   0.331E-02    0.131E-02
DAV:  15    -0.929138549461E+03   -0.26684E-03   -0.24639E-05  4140   0.314E-02    0.104E-02
DAV:  16    -0.929139157250E+03   -0.60779E-03   -0.11452E-04  5655   0.353E-02    0.607E-03
DAV:  17    -0.929139329349E+03   -0.17210E-03   -0.42913E-05  4725   0.284E-02    0.473E-03
DAV:  18    -0.929139479224E+03   -0.14987E-03   -0.10783E-05  3690   0.267E-02    0.375E-03
DAV:  19    -0.929139794795E+03   -0.31557E-03   -0.37242E-05  4575   0.275E-02    0.255E-03
DAV:  20    -0.929139923726E+03   -0.12893E-03   -0.15260E-05  3930   0.273E-02    0.224E-03
DAV:  21    -0.929140034931E+03   -0.11120E-03   -0.33359E-05  4500   0.266E-02    0.194E-03
DAV:  22    -0.929140079163E+03   -0.44233E-04   -0.94572E-06  3750   0.238E-02    0.142E-03
DAV:  23    -0.929140096341E+03   -0.17178E-04   -0.79739E-06  3660   0.220E-02    0.118E-03
DAV:  24    -0.929140106757E+03   -0.10415E-04   -0.10082E-05  3810   0.229E-02
   1 F= -.92914011E+03 E0= -.92914011E+03  d E =-.179751E-31  mag=    10.0000

  FREE ENERGIE OF THE ION-ELECTRON SYSTEM (eV)
  ---------------------------------------------------
  free  energy   TOTEN  =      -929.14010676 eV

  energy  without entropy=     -929.14010676  energy(sigma->0) =     -929.14010676

 dipolmoment           0.000000      0.000000     -0.407049 electrons x Angstroem
```

The slab's point 3, which is its lowest:

```
       N       E                     dE             d eps       ncg     rms          rms(c)
DAV:   1    -0.927691598083E+03   -0.92769E+03   -0.84455E+01  6960   0.613E+01    0.331E+00
DAV:   2    -0.929032692948E+03   -0.13411E+01   -0.12487E+01  6870   0.109E+01    0.104E+00
DAV:   3    -0.929138193045E+03   -0.10550E+00   -0.92607E-01  8685   0.405E+00    0.823E-01
DAV:   4    -0.929142118161E+03   -0.39251E-02   -0.57483E-02  8760   0.106E+00    0.542E-01
DAV:   5    -0.929141676723E+03    0.44144E-03   -0.10224E-02  8310   0.449E-01    0.291E-01
DAV:   6    -0.929142240814E+03   -0.56409E-03   -0.51094E-03  8745   0.274E-01    0.112E-01
DAV:   7    -0.929142637981E+03   -0.39717E-03   -0.11644E-03  8910   0.128E-01    0.610E-02
DAV:   8    -0.929142653059E+03   -0.15078E-04   -0.17289E-04  7290   0.614E-02    0.336E-02
DAV:   9    -0.929142700697E+03   -0.47638E-04   -0.16293E-04  7950   0.549E-02    0.138E-02
DAV:  10    -0.929142729360E+03   -0.28663E-04   -0.28476E-05  4650   0.327E-02    0.831E-03
DAV:  11    -0.929142764079E+03   -0.34719E-04   -0.19542E-05  3795   0.273E-02    0.545E-03
DAV:  12    -0.929142808342E+03   -0.44264E-04   -0.11400E-05  3720   0.279E-02    0.311E-03
DAV:  13    -0.929142841155E+03   -0.32813E-04   -0.13938E-05  3645   0.254E-02    0.264E-03
DAV:  14    -0.929142889128E+03   -0.47973E-04   -0.22622E-05  3900   0.295E-02    0.219E-03
DAV:  15    -0.929142919964E+03   -0.30837E-04   -0.11914E-05  3675   0.251E-02    0.169E-03
DAV:  16    -0.929142947401E+03   -0.27437E-04   -0.13971E-05  3780   0.294E-02    0.121E-03
DAV:  17    -0.929142961754E+03   -0.14352E-04   -0.78448E-06  3600   0.241E-02
   1 F= -.92914296E+03 E0= -.92914296E+03  d E =-.346195E-27  mag=    10.0000

  FREE ENERGIE OF THE ION-ELECTRON SYSTEM (eV)
  ---------------------------------------------------
  free  energy   TOTEN  =      -929.14296175 eV

  energy  without entropy=     -929.14296175  energy(sigma->0) =     -929.14296175

 dipolmoment           0.000000      0.000000     -0.418643 electrons x Angstroem

 POSITION                                       TOTAL-FORCE (eV/Angst)
 -----------------------------------------------------------------------------------
      8.50799     10.69409     13.99704         0.029704      0.057307     -0.355733
      7.67224      4.57944     21.25605         0.002605      0.003967     -0.014101
      4.37491      7.06340      9.47693         0.040632      0.025841     -0.045057
      3.71072      1.66847     16.30303        -0.300968     -0.326957      0.047703
      8.27009      2.44686     10.61615        -0.005467     -0.034679     -0.005981
      9.88355      8.79395     18.35262        -0.006449     -0.016781      0.010414
      2.76414      5.81525      7.91840        -0.030384      0.017674      0.001362
      8.28899      9.66912      7.94344         0.005464     -0.021000      0.000675
      6.16169      5.95455      8.30483         0.010601      0.004875      0.020383
      9.17903      3.74706      8.78703         0.007960      0.014911      0.007166
      2.71602      0.03923      9.11136        -0.022717      0.024367     -0.005819
      3.02627      9.03339      9.19757        -0.024152      0.025377     -0.025332
      7.82359      0.21165      9.90008         0.007726      0.013910      0.001713
      6.05770      8.19613     10.95071         0.012445      0.007125      0.014493
      6.06505      3.30677     11.27819         0.011321      0.017899      0.001243
      3.20562      5.88424     11.44856        -0.007682     -0.004347     -0.018458
      8.72930      5.67063     12.20729        -0.003014     -0.001451     -0.002271
      1.10375      2.36102     12.09767        -0.002151     -0.006063      0.003288
      9.87643      9.25524     12.23899        -0.005561      0.008397      0.016174
      6.79644     11.79561     12.44582        -0.017016     -0.211638      0.086117
      7.79671      0.42172     13.82683        -0.057720     -0.101117      0.031144
      4.06426      8.72307     13.88537        -0.122343     -0.008903      0.095881
      4.44492      2.81327     14.43327         0.084586      0.110771     -0.268723
      7.55133      8.39189     14.94380         0.020743      0.009937      0.077712
      1.93635      0.09999     15.36170         0.008223      0.058743     -0.130992
      7.82222      4.16540     15.36861        -0.006751     -0.025843      0.042966
      7.63662     11.75624     16.31096         0.044697      0.068541      0.204339
     10.77386      9.87022     16.31814        -0.066237     -0.022092      0.166397
      4.17955      6.22659     16.47251         0.057581     -0.033068      0.089628
      1.89542      3.18153     16.95105         0.134008      0.131777     -0.180058
      9.51492      6.48345     17.52517        -0.075304      0.105511      0.157894
      5.20886      2.52394     18.15308         0.009763     -0.020070      0.050353
      7.67473      9.29571     19.19786         0.011731      0.003308      0.003954
      4.70754     12.15804     18.92037         0.010477      0.003728     -0.020163
     10.23460     11.81248     19.67089        -0.008289     -0.004839     -0.005336
      2.79988      8.51244     19.59654        -0.009677      0.003343     -0.000987
      8.88224      3.27598     19.45994        -0.004201     -0.003415     -0.000691
      5.90312      5.85455     19.99409        -0.003060     -0.021430      0.009913
      9.58214      5.98613     21.87876        -0.000510      0.017862      0.007642
      3.20070      2.91205     21.60207         0.006373      0.006578     -0.004955
      5.31723     11.24195     22.77393        -0.001843     -0.002210      0.005588
      7.03485      2.51277     22.57985        -0.001430     -0.001443      0.005181
      7.55713     10.98918     10.02235         0.020474      0.026858     -0.016859
      6.72011      4.98459     17.56633        -0.038479      0.154097      0.068586
      9.18198      7.15958      9.43951        -0.003566      0.017009     -0.012508
      3.13468      3.03399      9.66554         0.005643     -0.029579     -0.008843
      3.50233     11.22838     11.78953         0.006843      0.007358     -0.022128
      5.81949      5.93184     13.44404         0.245298     -0.048776      0.045050
      1.38590      6.86557     14.43994        -0.058809      0.184910      0.134884
      8.32014      1.27721     16.89854         0.027400     -0.201547     -0.247125
      4.98362      9.42225     17.02673         0.047750      0.021565     -0.043820
      2.61460      5.21527     19.47819         0.005337      0.012903      0.004570
      4.90508      0.29840     20.73636         0.009203     -0.009631      0.015206
      0.70209      0.97201     21.65544        -0.000806     -0.009567      0.008325
 -----------------------------------------------------------------------------------
    total drift:                               -0.040288     -0.013452      0.057460

 magnetization (x)

# of ion       s       p       d       f       tot
--------------------------------------------------
    1        0.000   0.000   0.000   0.000   0.001
    2        0.000   0.000   0.000   0.000   0.000
    3        0.021   0.022   3.961  -0.000   4.004
    4        0.018   0.026   3.942  -0.000   3.986
    5        0.000   0.001   0.000   0.000   0.001
    6        0.000   0.000   0.000   0.000   0.000
    7        0.004   0.103  -0.000   0.000   0.107
    8        0.000   0.009   0.000   0.000   0.009
    9        0.005   0.146  -0.000   0.000   0.150
   10        0.001   0.007   0.000   0.000   0.008
   11        0.000   0.002   0.000   0.000   0.002
   12        0.004   0.136  -0.000   0.000   0.140
   13        0.000   0.003   0.000   0.000   0.004
   14        0.004   0.118  -0.000   0.000   0.122
   15        0.001   0.008   0.000   0.000   0.009
   16        0.004   0.073   0.000   0.000   0.078
   17        0.000   0.003   0.000   0.000   0.003
   18        0.000   0.002   0.000   0.000   0.002
   19        0.000   0.002   0.000   0.000   0.003
   20        0.000   0.007   0.000   0.000   0.007
   21        0.000   0.006   0.000   0.000   0.007
   22        0.000   0.003   0.000   0.000   0.004
   23        0.006   0.200  -0.000   0.000   0.206
   24        0.000   0.003   0.000   0.000   0.003
   25        0.004   0.097  -0.000   0.000   0.101
   26        0.000   0.008   0.000   0.000   0.008
   27        0.004   0.073   0.000   0.000   0.077
   28        0.000   0.004   0.000   0.000   0.004
   29        0.000   0.002   0.000   0.000   0.002
   30        0.004   0.111   0.000   0.000   0.116
   31        0.000   0.002   0.000   0.000   0.003
   32        0.004   0.083   0.000   0.000   0.087
   33        0.000   0.002   0.000   0.000   0.002
   34        0.000   0.013   0.000   0.000   0.013
   35        0.000   0.001   0.000   0.000   0.001
   36        0.000   0.000   0.000   0.000   0.000
   37        0.001   0.006   0.000   0.000   0.006
   38        0.000   0.003   0.000   0.000   0.003
   39        0.000   0.000   0.000   0.000   0.000
   40        0.000   0.001   0.000   0.000   0.001
   41        0.000   0.000   0.000   0.000   0.000
   42        0.000   0.001   0.000   0.000   0.001
   43       -0.000  -0.000   0.012   0.000   0.011
   44       -0.000   0.000   0.006   0.000   0.006
   45        0.000   0.001   0.000   0.000   0.001
   46        0.000   0.000   0.000   0.000   0.000
   47        0.000   0.000   0.000   0.000   0.001
   48        0.000   0.001   0.001   0.000   0.002
   49        0.000   0.000   0.000   0.000   0.001
   50        0.000   0.000   0.000   0.000   0.001
   51        0.000   0.000   0.000   0.000   0.000
   52       -0.000   0.000   0.000   0.000   0.001
   53        0.000   0.000   0.000   0.000   0.000
   54       -0.000   0.000   0.000   0.000   0.000
--------------------------------------------------
tot          0.089   1.292   7.923  -0.000   9.304
```

For each point the relaxation's driver returned the following. Its force is the largest on a free atom, after the crystal's are taken off.

| Point | Energy (eV) | Work added back (eV) | Largest force (eV/Å) | Surface energy (J/m²) | Expected further fall (J/m²) | Electronic cycles |
| --- | --- | --- | --- | --- | --- | --- |
| 1 | −929.0857 | 0.0524 | 0.253 | 0.2978 | 0.0065 | 39 |
| 2 | −929.1401 | 0.0291 | 0.074 | 0.2922 | 0.0007 | 24 |
| 3 | −929.1430 | 0.0282 | 0.030 | 0.2920 | 0.0002 | 17 |

At the lowest point, γ = (E_slab + W − N e_crystal)/2A = (−929.1430 + (0.0282) − 54 × (−17.28122))/(2 × 111.70) = 0.01822 eV/Å², or 0.292 J/m². PET-OMat gave 0.258. The largest force on a held atom is 0.45 eV/Å. The relaxation ends here, since the forces on free atoms are under 0.04 eV/Å.

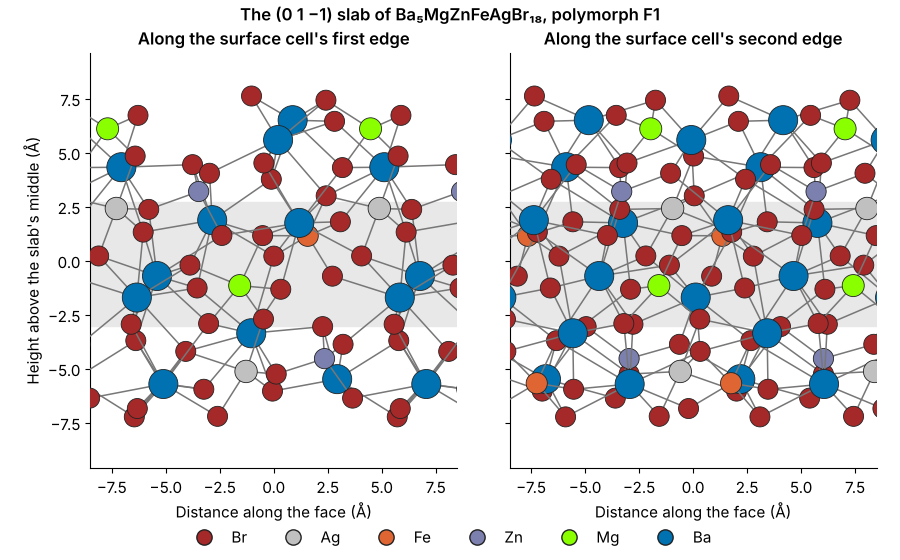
The (0 1 −1) slab at its lowest point in DFT, seen edge on from two directions, with vacuum above and below. The grey band spans the atoms that were held where the crystal has them.

To test the thickness, the same cut is relaxed in PET-OMat with more repeats and a deeper skin of free atoms, in the cut's own symmetry. It returned:

| Atoms | Thickness (Å) | Energy (eV) | Crystal's energy per atom (eV) | γ (J/m²) |
| --- | --- | --- | --- | --- |
| 54 | 14.51 | −199.9476 | −3.769252 | 0.2576 |
| 81 | 21.97 | −301.8392 | −3.769252 | 0.2489 |
| 108 | 29.43 | −403.6679 | −3.769252 | 0.2446 |

Once relaxed it has Br outermost. The atom that moved most is Br 41, by 2.52 Å. The atoms are numbered in the order of VASP's output. In the table x and y lie in the face and z is the height above the slab's middle, all in Å. The move is from the atom's place in the crystal, and a positive outward move is away from the middle. Neighbours are counted out to the bonds' cutoffs.

| Atom | x | y | z | Move | Outward | Neighbours in the crystal, as cut and relaxed |
| --- | --- | --- | --- | --- | --- | --- |
| Mg 1 | 8.508 | 10.694 | −1.156 | held |  | 5, 5, 5 |
| Mg 2 | 7.672 | 4.579 | 6.103 | 0.250 | −0.203 | 5, 4, 4 |
| Fe 3 | 4.375 | 7.063 | −5.676 | 0.949 | −0.636 | 5, 4, 5 |
| Fe 4 | 3.711 | 1.668 | 1.150 | held |  | 5, 5, 5 |
| Zn 5 | 8.270 | 2.447 | −4.537 | 0.389 | +0.277 | 4, 4, 4 |
| Zn 6 | 9.884 | 8.794 | 3.200 | 0.053 | −0.002 | 4, 4, 4 |
| Br 7 | 2.764 | 5.815 | −7.234 | 0.346 | −0.018 | 4, 3, 3 |
| Br 8 | 8.289 | 9.669 | −7.209 | 0.725 | −0.037 | 4, 2, 2 |
| Br 9 | 6.162 | 5.955 | −6.848 | 0.640 | +0.544 | 4, 3, 2 |
| Br 10 | 9.179 | 3.747 | −6.366 | 0.143 | +0.069 | 4, 3, 3 |
| Br 11 | 2.716 | 0.039 | −6.041 | 0.112 | −0.101 | 5, 3, 3 |
| Br 12 | 3.026 | 9.033 | −5.955 | 0.386 | +0.292 | 3, 3, 3 |
| Br 13 | 7.824 | 0.212 | −5.253 | 0.305 | +0.163 | 4, 3, 3 |
| Br 14 | 6.058 | 8.196 | −4.202 | 0.397 | −0.260 | 5, 5, 5 |
| Br 15 | 6.065 | 3.307 | −3.875 | 0.338 | +0.254 | 3, 3, 3 |
| Br 16 | 3.206 | 5.884 | −3.704 | 0.229 | +0.213 | 4, 4, 5 |
| Br 17 | 8.729 | 5.671 | −2.945 | 0.121 | −0.098 | 3, 3, 3 |
| Br 18 | 1.104 | 2.361 | −3.055 | 0.259 | +0.038 | 3, 3, 3 |
| Br 19 | 9.876 | 9.255 | −2.914 | 0.065 | +0.016 | 4, 4, 4 |
| Br 20 | 6.796 | 11.796 | −2.707 | held |  | 3, 3, 3 |
| Br 21 | 7.797 | 0.422 | −1.326 | held |  | 3, 3, 3 |
| Br 22 | 4.064 | 8.723 | −1.267 | held |  | 4, 4, 4 |
| Br 23 | 4.445 | 2.813 | −0.719 | held |  | 2, 2, 2 |
| Br 24 | 7.551 | 8.392 | −0.209 | held |  | 4, 4, 4 |
| Br 25 | 1.936 | 0.100 | 0.209 | held |  | 4, 4, 4 |
| Br 26 | 7.822 | 4.165 | 0.216 | held |  | 4, 4, 4 |
| Br 27 | 7.637 | 11.756 | 1.158 | held |  | 4, 4, 4 |
| Br 28 | 10.774 | 9.870 | 1.165 | held |  | 4, 4, 4 |
| Br 29 | 4.180 | 6.227 | 1.320 | held |  | 5, 5, 5 |
| Br 30 | 1.895 | 3.182 | 1.798 | held |  | 3, 3, 3 |
| Br 31 | 9.515 | 6.483 | 2.372 | held |  | 4, 4, 4 |
| Br 32 | 5.209 | 2.524 | 3.000 | 0.079 | 0.000 | 5, 5, 5 |
| Br 33 | 7.675 | 9.296 | 4.045 | 0.206 | +0.204 | 3, 3, 3 |
| Br 34 | 4.708 | 12.158 | 3.768 | 0.298 | −0.203 | 4, 4, 4 |
| Br 35 | 10.235 | 11.812 | 4.518 | 0.140 | +0.100 | 3, 3, 3 |
| Br 36 | 2.800 | 8.512 | 4.444 | 0.046 | −0.001 | 3, 3, 3 |
| Br 37 | 8.882 | 3.276 | 4.307 | 0.257 | −0.257 | 4, 4, 4 |
| Br 38 | 5.903 | 5.855 | 4.841 | 0.143 | +0.087 | 3, 3, 3 |
| Br 39 | 9.582 | 5.986 | 6.726 | 0.882 | +0.590 | 3, 2, 2 |
| Br 40 | 3.201 | 2.912 | 6.449 | 0.352 | +0.255 | 4, 3, 3 |
| Br 41 | 5.317 | 11.242 | 7.621 | 2.525 | +0.879 | 2, 1, 2 |
| Br 42 | 7.035 | 2.513 | 7.427 | 0.500 | +0.174 | 4, 3, 3 |
| Ag 43 | 7.557 | 10.989 | −5.130 | 0.149 | +0.082 | 5, 5, 5 |
| Ag 44 | 6.720 | 4.985 | 2.414 | held |  | 5, 5, 5 |
| Ba 45 | 9.182 | 7.160 | −5.713 | 0.181 | −0.003 | 10, 9, 9 |
| Ba 46 | 3.135 | 3.034 | −5.487 | 0.465 | −0.101 | 9, 7, 6 |
| Ba 47 | 3.502 | 11.228 | −3.363 | 0.246 | +0.232 | 10, 10, 10 |
| Ba 48 | 5.819 | 5.932 | −1.709 | held |  | 9, 9, 9 |
| Ba 49 | 1.386 | 6.866 | −0.713 | held |  | 9, 9, 9 |
| Ba 50 | 8.320 | 1.277 | 1.746 | held |  | 10, 10, 10 |
| Ba 51 | 4.984 | 9.422 | 1.874 | held |  | 9, 9, 9 |
| Ba 52 | 2.615 | 5.215 | 4.325 | 0.031 | −0.005 | 10, 9, 9 |
| Ba 53 | 7.333 | 12.472 | 5.584 | 0.438 | −0.169 | 9, 7, 7 |
| Ba 54 | 0.702 | 0.972 | 6.503 | 0.395 | −0.246 | 9, 5, 6 |

These are the cut slab's bonds that have an atom within 2 Å of the outermost ones, with the same pairs of atoms after relaxing.

| Bond | Count | Mean and range as cut (Å) | Relaxed (Å) |
| --- | --- | --- | --- |
| Ag–Br | 3 | 2.932 (2.59 to 3.17) | 2.820 (2.57 to 3.04) |
| Ba–Br | 29 | 3.419 (3.17 to 4.06) | 3.387 (3.06 to 4.42) |
| Fe–Br | 4 | 2.514 (2.45 to 2.57) | 2.471 (2.40 to 2.57) |
| Mg–Br | 4 | 2.597 (2.56 to 2.67) | 2.509 (2.45 to 2.54) |
| Zn–Br | 2 | 2.467 (2.46 to 2.48) | 2.405 (2.39 to 2.42) |

The surface stress f is the face's pull on the crystal along it. VASP printed these stresses for the slab's lowest point and then for the crystal, where a negative one is tension. x and y are those of the coordinates above, in which the surface cell's edges are (9.176, 0.000) and (2.428, 12.174) Å.

```
  Direction    XX          YY          ZZ          XY          YZ          ZX
  in kB      -3.00329    -1.66482    -0.25957     0.39470    -0.03891    -0.21419

  Direction    XX          YY          ZZ          XY          YZ          ZX
  in kB      -0.54532    -0.66682    -0.43997    -0.00012     0.12449    -0.16383
```

With the slab's cell of 3385.2 Å³, and the 1667.0 Å³ that its atoms fill in the crystal, f = −0.01 (σ_slab V_slab − σ_crystal V_crystal)/2A in N/m. So f_xx = −0.01 × (−3.003 × 3385.2 − (−0.545) × 1667.0)/(2 × 111.70) = 0.41 N/m, and likewise f_yy = 0.20 and f_xy = −0.06. Its principal values are 0.19 and 0.43 N/m. A positive value means that the face would shrink, and each is the mean of the slab's two sides.

At point 2, one step from the lowest, the slab's stress was:

```
  Direction    XX          YY          ZZ          XY          YZ          ZX
  in kB      -2.92197    -1.43623    -0.26529     0.38382     0.12420    -0.08077
```

That step changes a principal value by at most 0.03 N/m.

The error bar of this face's principal stresses, in N/m, is 0.033 for the last step. It leaves out the mesh, the thickness and the held atoms.

### What the slabs give

| Face | DFT (J/m²) | PET-OMat (J/m²) | Ratio | 2γ in DFT (meV/Å²) |
| --- | --- | --- | --- | --- |
| (010) | 0.281 | 0.239 | 1.17 | 35.0 |
| (0 1 −1) | 0.292 | 0.258 | 1.13 | 36.4 |

The errors of (010) in J/m² are 0.000 for further relaxation, 0.007 for the thickness and 0.000 for the mesh, which combine as √(0.000² + 0.007² + 0.000²) = 0.007. The errors of (0 1 −1) in J/m² are 0.000 for further relaxation, 0.013 for the thickness and 0.000 for the mesh, which combine as √(0.000² + 0.013² + 0.000²) = 0.013. The mesh's was found on (010), and is taken for every face. The error bars cover further relaxation, the thickness and the mesh. They don't cover any difference between the slab's and the crystal's filling of the orbitals or the functional's own error.

The least work that parts the crystal along (010) is that of making two faces, 2γ = 0.561 J/m². A real crack takes more.

### Result

Of the 2 faces calculated in r²SCAN+rVV10+U, the lowest is (010) at 0.28 ± 0.01 J/m², with Br outermost. Its cut breaks 6 Ba–Br bonds and 2 Ag–Br bonds in each surface cell. Making two such faces takes 2γ = 0.56 J/m², or 35 meV/Å². Next comes (0 1 −1) at 0.29 ± 0.01 J/m². Within the error bars (010) ties with (0 1 −1). PET-OMat gives 0.24 and 0.26 for these. The error bars cover further relaxation, the thickness and the mesh. They don't cover any difference between the slab's and the crystal's filling of the orbitals or the functional's own error. In PET-OMat the 11 faces run from 0.24 to 0.32 J/m².

By PET-OMat's energies the equilibrium crystal has the most area on (010) (16% of its area), (001) (14%) and (0 1 −1) (13%), with a mean of 0.27 J/m².

### Limits

The faces are clean, in vacuum and at 0 K, and have the crystal's own composition. A rearrangement that one shake missed, a reconstruction in a larger cell, another termination or adsorbed molecules could lower them. The two sides of (010) differ, so its energy is their mean. The two sides of (0 1 −1) differ, so its energy is their mean. In PET-OMat an atom moves over 2 Å on (1 1 −1), which may be a reaction. DFT didn't check that, and the ranking depends on it. (001) has no DFT value, since its run didn't finish.

On (010) the slab's unlike sides leave an electric field in its middle, so γ in DFT may change with the thickness by more than PET-OMat's test and the ± show.

Further known sources of error: the slab's atoms that were held still.

## Band edges against the vacuum of Ba₅MgZnFeAgBr₁₈, polymorph F1

### Set-up

The slabs are cut from F1-1, the ordering of polymorph F1 that stands for the most weight at 300 K, 97%. All the spins start parallel. No other order or filling of the orbitals was tried in the slabs. U is 2.4 eV on Fe, as calculated for this crystal. The crystal's cell and atoms were relaxed without U, and are kept. The slabs are those of the surface energies, with the same indices.

A crystal's levels have no zero of their own, so a slab ties them to the vacuum. A thin slab's own levels are moved by its faces and by confinement, so the crystal's edges are carried into it instead, by the potential at the cores of the atoms in its middle. The ionisation energy runs from the valence top to the vacuum, and the electron affinity from the conduction bottom. Both depend on the face, through its dipole.

### The crystal

In r²SCAN+rVV10+U on a 3×3×3 mesh, VASP printed the potential at each atom's core, and the levels at the k-points of the two edges:

```
 average (electrostatic) potential at core
       1 -42.7595       2 -96.8262       3 -71.4630       4 -67.9425       5 -67.4904
       6 -67.6244       7 -67.9575       8 -67.3711       9 -67.6102      10 -67.6937
      11 -67.5493      12 -67.9021      13 -67.3010      14 -68.1303      15 -67.9869
      16 -67.2732      17 -67.5958      18 -67.6603      19 -67.6813      20 -67.2567
      21 -68.0074      22 -95.9056      23 -90.4717      24 -90.2488      25 -90.5496
      26 -90.2737      27 -90.5444

 spin component 1
 k-point     4 :       0.3333    0.3333    0.0000
  band No.  band energies     occupation 
    113       0.7426      1.00000
    114       0.7874      1.00000
    115       1.4050      1.00000
    116       5.7630      0.00000
    117       5.8758      0.00000
    118       6.1300      0.00000

 spin component 2
 k-point    12 :       0.0000   -0.3333    0.3333
  band No.  band energies     occupation 
    108       0.6925      1.00000
    109       0.7714      1.00000
    110       1.3128      1.00000
    111       2.7790      0.00000
    112       2.8424      0.00000
    113       2.9389      0.00000
```

The highest filled level is 1.405 eV and the lowest empty one 2.779, on the crystal's own zero. The gap on this mesh is 1.374 eV.

### The (010) face

The slab has 54 atoms in 2 repeats of the crystal, and as cut is 18.4 Å thick. No thicker one was run in DFT.

This is VASP's electrostatic energy of an electron, averaged over planes, on the slab's own zero. Each pair is a height above the slab's middle in Å and the energy in eV.

```
−16.59 3.581; −16.09 3.581; −15.59 3.581; −15.09 3.581; −14.59 3.581; −14.09 3.581; −13.59 3.581; −13.09 3.581; −12.59 3.581; −12.09 3.580; −11.59 3.578; −11.09 3.566; −10.59 3.509; −10.09 3.236; −9.59 1.918; −9.09 −0.101; −8.59 −1.435; −8.09 −3.462; −7.59 −5.849; −7.09 −6.473; −6.59 −6.137; −6.09 −7.013; −5.59 −5.743; −5.09 −2.116; −4.59 −1.028; −4.09 −2.328; −3.59 −5.678; −3.09 −7.840; −2.59 −6.936; −2.09 −4.756; −1.59 −2.884; −1.09 −2.540; −0.59 −2.380; −0.09 −2.310; 0.41 −1.404; 0.91 −1.034; 1.41 −2.527; 1.91 −4.603; 2.41 −4.975; 2.91 −5.264; 3.41 −5.749; 3.91 −3.953; 4.41 −0.717; 4.91 0.005; 5.41 −2.010; 5.91 −4.922; 6.41 −7.187; 6.91 −5.449; 7.41 −2.414; 7.91 −1.347; 8.41 −1.794; 8.91 −1.010; 9.41 1.461; 9.91 4.039; 10.41 5.120; 10.91 5.334; 11.41 5.377; 11.91 5.386; 12.41 5.387; 12.91 5.388; 13.41 5.388; 13.91 5.389; 14.41 5.389; 14.91 5.389; 15.41 5.389; 15.91 5.390; 16.41 5.390
```

The vacuum level, read 1.5 Å from the cell's edge, is 3.581 eV below the slab and 5.389 above it. It changes by 0.000 eV over the next 0.7 Å inward.

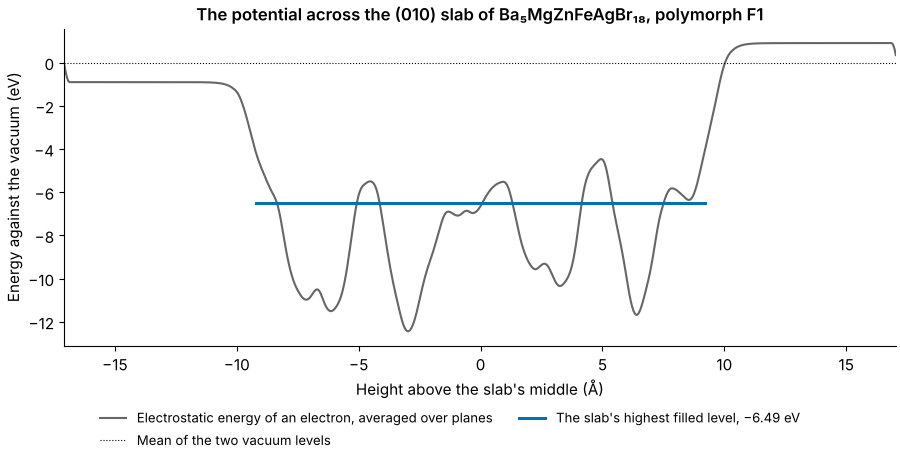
The potential across the (010) slab in r²SCAN+rVV10+U, with the slab's own highest filled level. The step at the cell's edge is the dipole correction.

VASP printed the potential at each atom's core, and the levels at the k-points of the slab's highest filled one and its lowest empty one:

```
 average (electrostatic) potential at core
       1 -47.2123       2 -45.9383       3-100.8940       4-100.1685       5 -75.2991
       6 -74.1435       7 -71.0833       8 -71.8796       9 -72.2073      10 -72.0821
      11 -71.7358      12 -72.1893      13 -72.2577      14 -72.1246      15 -72.3569
      16 -71.7766      17 -72.0018      18 -71.3169      19 -71.7933      20 -71.2378
      21 -71.4128      22 -71.2962      23 -71.3627      24 -71.3429      25 -71.0721
      26 -71.3163      27 -70.9492      28 -71.2817      29 -70.5712      30 -71.3887
      31 -71.1009      32 -70.7879      33 -71.2849      34 -70.5093      35 -70.8549
      36 -70.3930      37 -70.6306      38 -70.2471      39 -70.4698      40 -69.9279
      41 -69.9890      42 -70.0013      43-100.2279      44 -99.3786      45 -95.1749
      46 -94.6326      47 -94.6305      48 -94.5821      49 -94.1757      50 -93.5140
      51 -93.7714      52 -93.6639      53 -93.2352      54 -93.3886

 spin component 1
 k-point     5 :      -0.3333    0.3333    0.0000
  band No.  band energies     occupation 
    228      -2.1285      1.00000
    229      -2.0696      1.00000
    230      -2.0016      1.00000
    231       1.6511      0.00000
    232       1.7752      0.00000
    233       1.8550      0.00000

 spin component 2
 k-point     5 :      -0.3333    0.3333    0.0000
  band No.  band energies     occupation 
    218      -2.1293      1.00000
    219      -2.0760      1.00000
    220      -2.0022      1.00000
    221      -1.3449      0.00000
    222      -1.2245      0.00000
    223      -1.1516      0.00000
```

The potential at each atom's core, in eV, is compared with that at the same site of the crystal. The atoms marked as inner give the shift between the two zeros, and the others show how far the face's influence reaches.

| Atom | Height (Å) | In the slab | In the crystal | Shift | Inner |
| --- | --- | --- | --- | --- | --- |
| Br 7 | −9.06 | −71.083 | −67.490 | −3.593 |  |
| Br 8 | −8.71 | −71.880 | −67.902 | −3.977 |  |
| Ag 43 | −8.10 | −100.228 | −95.906 | −4.322 |  |
| Br 9 | −7.54 | −72.207 | −67.694 | −4.514 |  |
| Br 10 | −7.46 | −72.082 | −67.942 | −4.140 |  |
| Br 11 | −7.46 | −71.736 | −67.273 | −4.463 |  |
| Ba 45 | −7.19 | −95.175 | −90.249 | −4.926 |  |
| Fe 3 | −6.72 | −100.894 | −96.826 | −4.068 |  |
| Br 13 | −6.21 | −72.258 | −67.987 | −4.271 |  |
| Ba 46 | −6.01 | −94.633 | −90.472 | −4.161 |  |
| Br 12 | −5.94 | −72.189 | −68.007 | −4.182 |  |
| Br 14 | −5.77 | −72.125 | −67.610 | −4.514 |  |
| Mg 1 | −5.69 | −47.212 | −42.760 | −4.453 |  |
| Br 15 | −5.06 | −72.357 | −68.130 | −4.227 |  |
| Br 16 | −4.25 | −71.777 | −67.371 | −4.406 |  |
| Br 17 | −3.68 | −72.002 | −67.957 | −4.044 |  |
| Br 18 | −3.42 | −71.317 | −67.301 | −4.016 | yes |
| Br 19 | −3.32 | −71.793 | −67.681 | −4.112 | yes |
| Br 20 | −3.06 | −71.238 | −67.257 | −3.981 | yes |
| Ba 47 | −2.80 | −94.630 | −90.544 | −4.086 | yes |
| Ba 48 | −2.47 | −94.582 | −90.550 | −4.032 | yes |
| Ba 49 | −2.38 | −94.176 | −90.274 | −3.902 | yes |
| Zn 5 | −1.45 | −75.299 | −71.463 | −3.836 | yes |
| Br 21 | −1.43 | −71.413 | −67.596 | −3.817 | yes |
| Br 22 | −0.68 | −71.296 | −67.549 | −3.747 | yes |
| Br 23 | −0.49 | −71.363 | −67.624 | −3.738 | yes |
| Br 24 | −0.21 | −71.343 | −67.660 | −3.683 | yes |
| Br 25 | 0.21 | −71.072 | −67.490 | −3.582 | yes |
| Br 26 | 0.66 | −71.316 | −67.902 | −3.414 | yes |
| Ag 44 | 0.97 | −99.379 | −95.906 | −3.473 | yes |
| Br 27 | 1.86 | −70.949 | −67.694 | −3.255 | yes |
| Br 28 | 1.98 | −71.282 | −67.942 | −3.339 | yes |
| Ba 50 | 1.99 | −93.514 | −90.249 | −3.265 | yes |
| Br 29 | 2.12 | −70.571 | −67.273 | −3.298 | yes |
| Fe 4 | 2.73 | −100.168 | −96.826 | −3.342 | yes |
| Br 30 | 3.30 | −71.389 | −68.007 | −3.381 | yes |
| Br 31 | 3.35 | −71.101 | −67.987 | −3.114 | yes |
| Ba 51 | 3.41 | −93.771 | −90.472 | −3.300 | yes |
| Br 32 | 3.56 | −70.788 | −67.610 | −3.178 |  |
| Mg 2 | 3.76 | −45.938 | −42.760 | −3.179 |  |
| Br 33 | 4.36 | −71.285 | −68.130 | −3.155 |  |
| Br 34 | 5.02 | −70.509 | −67.371 | −3.138 |  |
| Br 35 | 5.83 | −70.855 | −67.957 | −2.897 |  |
| Br 36 | 5.90 | −70.393 | −67.301 | −3.092 |  |
| Br 37 | 5.99 | −70.631 | −67.681 | −2.949 |  |
| Br 38 | 6.42 | −70.247 | −67.257 | −2.990 |  |
| Ba 54 | 6.77 | −93.389 | −90.274 | −3.115 |  |
| Ba 52 | 6.84 | −93.664 | −90.544 | −3.120 |  |
| Ba 53 | 6.84 | −93.235 | −90.550 | −2.686 |  |
| Br 39 | 8.15 | −70.470 | −67.596 | −2.874 |  |
| Zn 6 | 8.21 | −74.144 | −71.463 | −2.681 |  |
| Br 40 | 8.56 | −69.928 | −67.549 | −2.379 |  |
| Br 41 | 9.00 | −69.989 | −67.624 | −2.365 |  |
| Br 42 | 9.24 | −70.001 | −67.660 | −2.341 |  |

The 22 inner atoms' mean shift is −3.623 eV, with a scatter of 0.079 about a slope that, if it went on, would drop 1.21 eV from the middle to a side.

No band edges are taken from this face, since its two sides differ, and its middle holds a field of about 0.1 V/Å, in a slab 18 Å thick. Its own highest filled level lies 5.58 and 7.39 eV under the vacuum below and above.

### The (0 1 −1) face

The slab has 54 atoms in 2 repeats of the crystal, and as cut is 14.5 Å thick. No thicker one was run in DFT.

This is VASP's electrostatic energy of an electron, averaged over planes, on the slab's own zero. Each pair is a height above the slab's middle in Å and the energy in eV.

```
−14.65 4.317; −14.15 4.316; −13.65 4.316; −13.15 4.316; −12.65 4.316; −12.15 4.316; −11.65 4.316; −11.15 4.316; −10.65 4.315; −10.15 4.314; −9.65 4.310; −9.15 4.289; −8.65 4.183; −8.15 3.674; −7.65 1.488; −7.15 −0.800; −6.65 −2.869; −6.15 −5.000; −5.65 −6.722; −5.15 −4.862; −4.65 −2.972; −4.15 −3.071; −3.65 −4.156; −3.15 −4.922; −2.65 −3.460; −2.15 −1.533; −1.65 −2.907; −1.15 −4.510; −0.65 −4.193; −0.15 −3.574; 0.35 −2.870; 0.85 −4.653; 1.35 −6.836; 1.85 −6.793; 2.35 −5.011; 2.85 −3.073; 3.35 −2.645; 3.85 −4.592; 4.35 −6.189; 4.85 −4.515; 5.35 −2.033; 5.85 −2.185; 6.35 −3.186; 6.85 −2.773; 7.35 −1.159; 7.85 0.662; 8.35 2.677; 8.85 3.435; 9.35 3.593; 9.85 3.627; 10.35 3.634; 10.85 3.636; 11.35 3.636; 11.85 3.637; 12.35 3.637; 12.85 3.637; 13.35 3.638; 13.85 3.638; 14.35 3.638; 14.85 3.638
```

The vacuum level, read 1.5 Å from the cell's edge, is 4.316 eV below the slab and 3.638 above it. It changes by 0.001 eV over the next 0.7 Å inward.

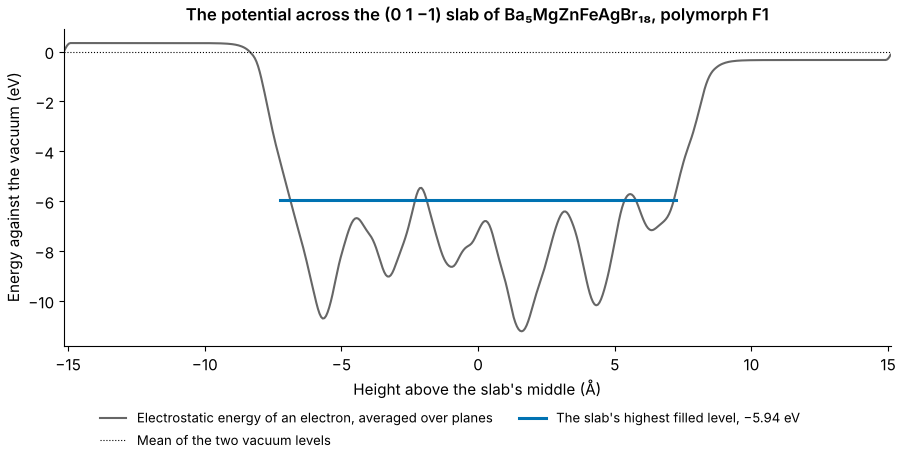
The potential across the (0 1 −1) slab in r²SCAN+rVV10+U, with the slab's own highest filled level. The step at the cell's edge is the dipole correction.

VASP printed the potential at each atom's core, and the levels at the k-points of the slab's highest filled one and its lowest empty one:

```
 average (electrostatic) potential at core
       1 -46.7952       2 -46.8265       3-100.9408       4-101.0928       5 -75.1919
       6 -75.7413       7 -71.6698       8 -70.3814       9 -71.6560      10 -71.3897
      11 -70.7550      12 -71.8692      13 -71.1047      14 -71.8176      15 -71.5362
      16 -72.5092      17 -71.2492      18 -71.5610      19 -71.5301      20 -71.3721
      21 -71.2091      22 -71.4293      23 -72.1459      24 -71.8513      25 -72.0308
      26 -71.6592      27 -72.3764      28 -72.1966      29 -71.8387      30 -72.1814
      31 -71.9794      32 -72.4813      33 -71.8308      34 -71.7040      35 -71.6867
      36 -71.8693      37 -72.1229      38 -72.1148      39 -71.2146      40 -71.4591
      41 -70.8197      42 -71.8656      43 -99.2440      44-100.2090      45 -94.2316
      46 -94.5451      47 -94.1711      48 -94.4562      49 -94.7700      50 -94.6991
      51 -94.8732      52 -94.6036      53 -94.5599      54 -94.6471

 spin component 2
 k-point     2 :       0.3333    0.0000    0.0000
  band No.  band energies     occupation 
    218      -2.7526      1.00000
    219      -2.5371      1.00000
    220      -1.9669      1.00000
    221      -1.4837      0.00000
    222      -1.4237      0.00000
    223      -1.3560      0.00000

 spin component 2
 k-point     1 :       0.0000    0.0000    0.0000
  band No.  band energies     occupation 
    218      -2.7172      1.00000
    219      -2.5032      1.00000
    220      -2.0500      1.00000
    221      -1.4876      0.00000
    222      -1.4150      0.00000
    223      -1.3564      0.00000
```

The potential at each atom's core, in eV, is compared with that at the same site of the crystal. The atoms marked as inner give the shift between the two zeros, and the others show how far the face's influence reaches.

| Atom | Height (Å) | In the slab | In the crystal | Shift | Inner |
| --- | --- | --- | --- | --- | --- |
| Br 7 | −7.23 | −71.670 | −67.987 | −3.683 |  |
| Br 8 | −7.21 | −70.381 | −67.490 | −2.891 |  |
| Br 9 | −6.85 | −71.656 | −68.130 | −3.526 |  |
| Br 10 | −6.37 | −71.390 | −67.957 | −3.432 |  |
| Br 11 | −6.04 | −70.755 | −67.549 | −3.206 |  |
| Br 12 | −5.96 | −71.869 | −67.942 | −3.927 |  |
| Ba 45 | −5.71 | −94.232 | −90.472 | −3.760 |  |
| Fe 3 | −5.68 | −100.941 | −96.826 | −4.115 |  |
| Ba 46 | −5.49 | −94.545 | −90.544 | −4.001 |  |
| Br 13 | −5.25 | −71.105 | −67.660 | −3.444 |  |
| Ag 43 | −5.13 | −99.244 | −95.906 | −3.338 |  |
| Zn 5 | −4.54 | −75.192 | −71.463 | −3.729 |  |
| Br 14 | −4.20 | −71.818 | −68.007 | −3.810 |  |
| Br 15 | −3.87 | −71.536 | −67.596 | −3.940 |  |
| Br 16 | −3.70 | −72.509 | −67.301 | −5.208 |  |
| Ba 47 | −3.36 | −94.171 | −90.249 | −3.922 |  |
| Br 18 | −3.06 | −71.561 | −67.624 | −3.937 |  |
| Br 17 | −2.95 | −71.249 | −67.257 | −3.993 |  |
| Br 19 | −2.91 | −71.530 | −67.610 | −3.920 |  |
| Br 20 | −2.71 | −71.372 | −67.694 | −3.678 | yes |
| Ba 48 | −1.71 | −94.456 | −90.274 | −4.182 | yes |
| Br 21 | −1.33 | −71.209 | −67.273 | −3.936 | yes |
| Br 22 | −1.27 | −71.429 | −67.371 | −4.058 | yes |
| Mg 1 | −1.16 | −46.795 | −42.760 | −4.036 | yes |
| Br 23 | −0.72 | −72.146 | −67.902 | −4.244 | yes |
| Ba 49 | −0.71 | −94.770 | −90.550 | −4.220 | yes |
| Br 24 | −0.21 | −71.851 | −67.681 | −4.170 | yes |
| Br 25 | 0.21 | −72.031 | −67.987 | −4.044 | yes |
| Br 26 | 0.22 | −71.659 | −67.490 | −4.169 | yes |
| Fe 4 | 1.15 | −101.093 | −96.826 | −4.267 | yes |
| Br 27 | 1.16 | −72.376 | −68.130 | −4.246 | yes |
| Br 28 | 1.17 | −72.197 | −67.957 | −4.239 | yes |
| Br 29 | 1.32 | −71.839 | −67.549 | −4.289 | yes |
| Ba 50 | 1.75 | −94.699 | −90.472 | −4.227 | yes |
| Br 30 | 1.80 | −72.181 | −67.942 | −4.239 | yes |
| Ba 51 | 1.87 | −94.873 | −90.544 | −4.329 | yes |
| Br 31 | 2.37 | −71.979 | −67.660 | −4.319 | yes |
| Ag 44 | 2.41 | −100.209 | −95.906 | −4.303 | yes |
| Br 32 | 3.00 | −72.481 | −68.007 | −4.474 |  |
| Zn 6 | 3.20 | −75.741 | −71.463 | −4.278 |  |
| Br 34 | 3.77 | −71.704 | −67.301 | −4.403 |  |
| Br 33 | 4.05 | −71.831 | −67.596 | −4.235 |  |
| Br 37 | 4.31 | −72.123 | −67.610 | −4.513 |  |
| Ba 52 | 4.33 | −94.604 | −90.249 | −4.355 |  |
| Br 36 | 4.44 | −71.869 | −67.624 | −4.245 |  |
| Br 35 | 4.52 | −71.687 | −67.257 | −4.430 |  |
| Br 38 | 4.84 | −72.115 | −67.694 | −4.421 |  |
| Ba 53 | 5.58 | −94.560 | −90.274 | −4.286 |  |
| Mg 2 | 6.10 | −46.827 | −42.760 | −4.067 |  |
| Br 40 | 6.45 | −71.459 | −67.371 | −4.088 |  |
| Ba 54 | 6.50 | −94.647 | −90.550 | −4.097 |  |
| Br 39 | 6.73 | −71.215 | −67.273 | −3.941 |  |
| Br 42 | 7.43 | −71.866 | −67.681 | −4.184 |  |
| Br 41 | 7.62 | −70.820 | −67.902 | −2.918 |  |

The 19 inner atoms' mean shift is −4.168 eV, with a scatter of 0.095 about a slope that, if it went on, would drop 0.60 eV from the middle to a side.

No band edges are taken from this face, since its two sides differ, and its middle holds a field of about 0.08 V/Å, in a slab 15 Å thick. Its own highest filled level lies 6.28 and 5.61 eV under the vacuum below and above.

### Limits

The faces are clean and in vacuum. Water, adsorbates or another termination add dipoles, which would move these levels. Spin–orbit coupling is left out, and would move an edge that lies on a heavy element. An edge that lies in a shell with a U moves with that U, whose own error isn't in the bar, and multiplets are left out. (010) gives no band edges, since its two sides differ, and its middle holds a field of about 0.1 V/Å, in a slab 18 Å thick. (0 1 −1) gives no band edges, since its two sides differ, and its middle holds a field of about 0.08 V/Å, in a slab 15 Å thick.

## Adsorption of small molecules on Ba₅MgZnFeAgBr₁₈, polymorph F1

### Set-up

The slabs are cut from F1-1, the ordering of polymorph F1 that stands for the most weight at 300 K, 97%. Its indices are those of the surface energies.

The adsorption energy is E = E_both − E_slab − E_molecule, which is negative where the molecule binds. It bears on how the crystal takes to air, and on its use as a sensor or a catalyst.

The face is (010), on its best cut. It is the upper side of the (010) slab, whose other side differs and isn't searched. It is in a slab of 54 atoms whose surface cell is 9.18 by 9.77 Å at 81.3°, with one molecule in it. The sites are searched in PET-MAD, an open machine-learned potential trained on r²SCAN, with the D3 dispersion correction added. In each try the molecule is turned at random, lowered at a random place until it touches, and relaxed together with 12 of the slab's atoms. Those over 4 Å under the top are held. So are the magnetic atoms and their nearest neighbours, out to 1.15 times each one's shortest distance, where PET-OMat had relaxed them, since PET-MAD has no spin. Any binding to them is therefore unsure, in either direction. Water is also started split, as OH and H. A molecule counts as split if its own bonds have changed. After each try the molecule is taken away and the face relaxed again. If that lies over 0.05 eV under the clean face, the molecule has also set off a change of the face, and E_slab is the changed face's energy. A try doesn't count if it gains over 6 eV, if it only swaps an H with the slab, or if the molecule or a piece of it ends over 4.5 Å from the slab.

### The search

PET-MAD returned −212.6097 eV for the clean slab, and the following for the molecules alone.

| Molecule | Energy (eV) | Bonds (Å) |
| --- | --- | --- |
| H₂O | −15.3019 | O–H 0.96, O–H 0.96 |
| CO₂ | −24.7570 | C–O 1.16, C–O 1.16 |
| CO | −16.0395 | O–C 1.13 |
| NH₃ | −20.7768 | N–H 1.01, N–H 1.01, N–H 1.01 |

#### H₂O

The contacts are the shortest distance from each of the molecule's elements to the slab, and name the molecule's atom first. The height is its mean above the face's outermost atom.

| Started | Ended | Energy (eV) | E_slab (eV) | Adsorption energy (eV) | Its bonds (Å) | Closest contacts (Å) | Height (Å) | Face's largest move (Å) | Counts |
| --- | --- | --- | --- | --- | --- | --- | --- | --- | --- |
| split | whole | −228.8254 | −212.6097 | −0.914 | O–H 0.96, O–H 0.97 | H–Br 2.36, O–Ba 2.68 | 0.05 | 0.18 | yes |
| whole | whole | −228.8232 | −212.6097 | −0.912 | O–H 0.96, O–H 0.97 | H–Br 2.37, O–Ba 2.68 | 0.09 | 0.18 | yes |
| whole | whole | −228.7686 | −212.6097 | −0.857 | O–H 0.97, O–H 0.98 | H–Br 2.21, O–Ba 2.63 | −0.49 | 1.75 | yes |
| whole | whole | −228.7595 | −212.6097 | −0.848 | O–H 0.96, O–H 0.97 | H–Br 2.52, O–Ba 2.73 | −0.04 | 0.15 | yes |
| whole | whole | −228.7526 | −212.6097 | −0.841 | O–H 0.97, O–H 0.97 | H–Br 2.36, O–Ba 2.66 | −0.14 | 0.87 | yes |
| split | whole | −228.7489 | −212.6097 | −0.837 | O–H 0.97, O–H 0.97 | H–Br 2.36, O–Ba 2.67 | −0.03 | 0.71 | yes |
| split | whole | −228.7443 | −212.6097 | −0.833 | O–H 0.97, O–H 0.97 | H–Br 2.36, O–Ba 2.67 | −0.03 | 0.60 | yes |
| whole | whole | −228.6049 | −212.6097 | −0.693 | O–H 0.96, O–H 0.96 | H–Br 2.65, O–Ba 2.74 | 0.29 | 0.26 | yes |
| split | whole | −228.5568 | −212.6097 | −0.645 | O–H 0.97, O–H 0.97 | H–Br 2.49, O–Ba 2.77 | 0.44 | 0.25 | yes |
| split | whole | −228.5278 | −212.6097 | −0.616 | O–H 0.96, O–H 0.97 | H–Br 2.39, O–Ba 2.67 | 0.33 | 0.79 | yes |
| split | whole | −228.4035 | −212.6097 | −0.492 | O–H 0.96, O–H 0.97 | H–Br 2.56, O–Ba 2.86 | −0.65 | 1.64 | yes |
| split | whole | −228.3909 | −212.6097 | −0.479 | O–H 0.96, O–H 1.00 | O–Zn 2.00, H–Br 2.05 | 0.41 | 1.71 | yes |
| whole | whole | −228.2487 | −212.6097 | −0.337 | O–H 0.96, O–H 0.96 | H–Br 2.63, O–Br 3.52 | 1.47 | 0.16 | yes |
| whole | whole | −228.2458 | −212.6097 | −0.334 | O–H 0.96, O–H 0.96 | H–Br 2.56, O–Br 3.40 | 1.26 | 0.27 | yes |
| whole | whole | −228.2410 | −212.6097 | −0.329 | O–H 0.97, O–H 0.97 | O–Zn 2.29, H–Br 2.52 | 1.53 | 0.32 | yes |
| whole | whole | −228.1934 | −212.6097 | −0.282 | O–H 0.96, O–H 0.96 | H–Br 2.50, O–Br 3.46 | 2.36 | 0.08 | yes |
| whole | whole | −228.1858 | −212.6097 | −0.274 | O–H 0.96, O–H 0.96 | H–Br 2.60, O–Br 3.52 | 2.32 | 0.08 | yes |
| whole | whole | −228.1713 | −212.6097 | −0.260 | O–H 0.96, O–H 0.96 | H–Br 2.58, O–Br 3.43 | 2.37 | 0.09 | yes |
| whole | whole | −228.1613 | −212.6097 | −0.250 | O–H 0.96, O–H 0.96 | H–Br 2.58, O–Br 3.51 | 2.53 | 0.07 | yes |
| whole | whole | −228.1573 | −212.6097 | −0.246 | O–H 0.96, O–H 0.96 | H–Br 2.69, O–Br 3.62 | 3.21 | 0.07 | yes |
| whole | whole | −228.1042 | −212.6097 | −0.193 | O–H 0.96, O–H 0.96 | H–Br 2.59, O–Br 3.54 | 2.13 | 0.08 | yes |
| split | split | −227.3669 | −212.6097 | 0.545 | O–H 0.96 | H–Br 1.48, O–Ba 2.52 | −0.45 | 1.97 | yes |
| split | split | −226.9791 | −212.6097 | 0.933 | O–H 0.96 | H–Br 1.53, O–Ba 2.52 | −0.99 | 0.89 | yes |
| split | split | −226.9739 | −212.6097 | 0.938 | O–H 0.96 | H–Br 1.65, O–Ba 2.50 | −1.94 | 3.55 | yes |
| split | split | −226.9620 | −212.6097 | 0.950 | O–H 0.96 | H–Br 1.46, O–Ba 2.64 | −0.70 | 1.27 | yes, though still falling |
| split | split | −226.4593 | −212.6097 | 1.452 | O–H 0.96 | H–Br 1.50, O–Ba 2.50 | −1.07 | 1.77 | yes, though still falling |
| split | split | −225.6987 | −212.6097 | 2.213 | O–H 0.96 | H–Br 1.49, O–Zn 1.82 | −0.48 | 1.47 | yes |
| split | split | −223.3907 | −212.6097 | 4.521 | O–H 0.98 | O–Br 1.88, H–Br 2.31 | −1.04 | 0.84 | yes |

#### CO₂

| Started | Ended | Energy (eV) | E_slab (eV) | Adsorption energy (eV) | Its bonds (Å) | Closest contacts (Å) | Height (Å) | Face's largest move (Å) | Counts |
| --- | --- | --- | --- | --- | --- | --- | --- | --- | --- |
| whole | whole | −237.9211 | −212.6097 | −0.554 | C–O 1.15, C–O 1.16 | O–Ba 2.88, C–Br 3.52 | 1.10 | 0.08 | yes |
| whole | whole | −237.9191 | −212.6097 | −0.552 | C–O 1.15, C–O 1.16 | O–Ba 2.87, C–Br 3.50 | 1.05 | 0.06 | yes |
| whole | whole | −237.8784 | −212.6097 | −0.512 | C–O 1.15, C–O 1.16 | O–Ba 2.84, C–Br 3.51 | 1.21 | 0.09 | yes |
| whole | whole | −237.7987 | −212.6097 | −0.432 | C–O 1.15, C–O 1.16 | O–Ba 2.87, C–Br 3.41 | 1.45 | 0.30 | yes |
| whole | whole | −237.7960 | −212.6097 | −0.429 | C–O 1.15, C–O 1.16 | O–Ba 2.88, C–Br 3.45 | 1.44 | 0.24 | yes |
| whole | whole | −237.7176 | −212.6097 | −0.351 | C–O 1.15, C–O 1.16 | O–Ba 2.95, C–Br 3.64 | 1.16 | 0.18 | yes |
| whole | whole | −237.6480 | −212.6097 | −0.281 | C–O 1.16, C–O 1.16 | C–Br 3.89, O–Br 4.01 | 2.93 | 0.05 | yes |
| whole | whole | −237.6475 | −212.6097 | −0.281 | C–O 1.16, C–O 1.16 | C–Br 3.50, O–Br 3.65 | 2.23 | 0.05 | yes |
| whole | whole | −237.6451 | −212.6097 | −0.278 | C–O 1.16, C–O 1.16 | O–Br 3.68, C–Br 3.71 | 3.13 | 0.06 | yes |
| whole | whole | −237.6323 | −212.6097 | −0.266 | C–O 1.16, C–O 1.16 | O–Br 3.58, C–Br 3.72 | 3.66 | 0.04 | yes |
| whole | whole | −237.6299 | −212.6097 | −0.263 | C–O 1.16, C–O 1.16 | C–Br 3.48, O–Br 3.57 | 2.59 | 0.11 | yes |
| whole | whole | −237.6291 | −212.6097 | −0.262 | C–O 1.16, C–O 1.16 | C–Br 3.58, O–Br 3.67 | 2.98 | 0.06 | yes |
| whole | whole | −237.6207 | −212.6097 | −0.254 | C–O 1.16, C–O 1.16 | C–Br 3.52, O–Br 3.60 | 3.15 | 0.09 | yes |
| whole | whole | −237.6058 | −212.6097 | −0.239 | C–O 1.16, C–O 1.16 | C–Br 3.57, O–Br 3.57 | 3.05 | 0.04 | yes |

#### CO

| Started | Ended | Energy (eV) | E_slab (eV) | Adsorption energy (eV) | Its bonds (Å) | Closest contacts (Å) | Height (Å) | Face's largest move (Å) | Counts |
| --- | --- | --- | --- | --- | --- | --- | --- | --- | --- |
| whole | whole | −229.0757 | −212.6097 | −0.427 | O–C 1.12 | C–Ba 3.15, O–Br 3.85 | 1.00 | 0.11 | yes |
| whole | whole | −229.0753 | −212.6097 | −0.426 | O–C 1.12 | C–Ba 3.17, O–Br 3.78 | 0.92 | 0.07 | yes |
| whole | whole | −229.0640 | −212.6097 | −0.415 | O–C 1.12 | C–Ba 3.17, O–Br 3.68 | 0.85 | 0.06 | yes |
| whole | whole | −228.9900 | −212.6097 | −0.341 | O–C 1.12 | C–Ba 3.22, O–Br 3.78 | 0.76 | 0.10 | yes |
| whole | whole | −228.8317 | −212.6097 | −0.182 | O–C 1.12 | O–Br 3.59, C–Br 3.84 | 1.83 | 0.03 | yes |
| whole | whole | −228.8305 | −212.6097 | −0.181 | O–C 1.12 | C–Br 3.59, O–Br 3.65 | 1.75 | 0.06 | yes |
| whole | whole | −228.8240 | −212.6097 | −0.175 | O–C 1.12 | C–Br 3.51, O–Br 3.85 | 1.50 | 0.06 | yes |
| whole | whole | −228.7885 | −212.6097 | −0.139 | O–C 1.13 | C–Br 3.53, O–Br 3.69 | 2.51 | 0.09 | yes |
| whole | whole | −228.7852 | −212.6097 | −0.136 | O–C 1.12 | C–Br 3.57, O–Br 3.95 | 3.20 | 0.07 | yes |
| whole | whole | −228.7823 | −212.6097 | −0.133 | O–C 1.13 | C–Br 3.51, O–Br 3.80 | 2.39 | 0.06 | yes |
| whole | whole | −228.7780 | −212.6097 | −0.129 | O–C 1.12 | C–Br 3.43, O–Br 3.69 | 2.79 | 0.05 | yes |
| whole | whole | −228.7734 | −212.6097 | −0.124 | O–C 1.12 | C–Br 3.53, O–Br 3.72 | 2.90 | 0.05 | yes |
| whole | whole | −228.7657 | −212.6097 | −0.116 | O–C 1.12 | O–Br 3.59, C–Br 3.63 | 3.43 | 0.05 | yes |
| whole | whole | −228.7593 | −212.6097 | −0.110 | O–C 1.13 | C–Br 3.52, O–Br 3.81 | 3.07 | 0.08 | yes |

#### NH₃

| Started | Ended | Energy (eV) | E_slab (eV) | Adsorption energy (eV) | Its bonds (Å) | Closest contacts (Å) | Height (Å) | Face's largest move (Å) | Counts |
| --- | --- | --- | --- | --- | --- | --- | --- | --- | --- |
| whole | whole | −234.3037 | −212.6097 | −0.917 | N–H 1.01, N–H 1.01, N–H 1.01 | H–Br 2.82, N–Ba 2.82 | 0.51 | 0.42 | yes |
| whole | whole | −234.3028 | −212.6097 | −0.916 | N–H 1.01, N–H 1.01, N–H 1.01 | N–Ba 2.82, H–Br 2.90 | 0.54 | 0.40 | yes |
| whole | whole | −234.1471 | −212.6097 | −0.761 | N–H 1.01, N–H 1.01, N–H 1.01 | H–Br 2.79, N–Ba 2.88 | 0.53 | 0.24 | yes |
| whole | whole | −234.0688 | −212.6097 | −0.682 | N–H 1.01, N–H 1.01, N–H 1.01 | N–Zn 2.12, H–Zn 2.63 | 1.86 | 0.85 | yes |
| whole | whole | −233.6821 | −212.6097 | −0.296 | N–H 1.01, N–H 1.01, N–H 1.01 | H–Br 3.12, N–Br 4.07 | 2.32 | 0.06 | yes |
| whole | whole | −233.6722 | −212.6097 | −0.286 | N–H 1.01, N–H 1.01, N–H 1.01 | H–Br 2.70, N–Br 3.69 | 1.36 | 0.07 | yes |
| whole | whole | −233.6592 | −212.6097 | −0.273 | N–H 1.01, N–H 1.01, N–H 1.01 | H–Br 3.15, N–Br 3.83 | 2.79 | 0.07 | yes |
| whole | whole | −233.6573 | −212.6097 | −0.271 | N–H 1.01, N–H 1.01, N–H 1.01 | H–Br 3.10, N–Br 3.86 | 3.21 | 0.05 | yes |
| whole | whole | −233.6551 | −212.6097 | −0.269 | N–H 1.01, N–H 1.01, N–H 1.01 | H–Br 2.95, N–Br 3.79 | 2.17 | 0.09 | yes |
| whole | whole | −233.6531 | −212.6097 | −0.267 | N–H 1.01, N–H 1.01, N–H 1.01 | H–Br 2.76, N–Br 3.74 | 2.61 | 0.08 | yes |
| whole | whole | −233.6429 | −212.6097 | −0.256 | N–H 1.01, N–H 1.01, N–H 1.01 | H–Br 3.54, N–Br 3.99 | 3.12 | 0.07 | yes |
| whole | whole | −233.6387 | −212.6097 | −0.252 | N–H 1.01, N–H 1.01, N–H 1.01 | H–Br 3.03, N–Br 3.89 | 3.13 | 0.12 | yes |
| whole | whole | −233.6377 | −212.6097 | −0.251 | N–H 1.01, N–H 1.01, N–H 1.01 | H–Br 3.20, N–Br 3.76 | 3.53 | 0.10 | yes |
| whole | whole | −233.6368 | −212.6097 | −0.250 | N–H 1.01, N–H 1.01, N–H 1.01 | H–Br 2.98, N–Br 3.89 | 2.56 | 0.07 | yes |

For the most strongly bound try, NH₃, E = −234.3037 − (−212.6097) − (−20.7768) = −0.917 eV.

### The check in DFT

These lowest tries are run as they are in r²SCAN+rVV10+U, with a dipole correction, a 600 eV cutoff and a 2×2×1 mesh. Forces remain, since DFT relaxes nothing here and the held atoms never moved. All the spins start parallel. No other order or filling of the orbitals was tried in the slabs. U is 2.4 eV on Fe, as calculated for this crystal. The crystal's cell and atoms were relaxed without U, and are kept. For the clean slab VASP printed:

```
       N       E                     dE             d eps       ncg     rms          rms(c)
DAV:   1    -0.930822773301E+03   -0.93082E+03   -0.17945E+01  7635   0.196E+01    0.194E+01
DAV:   2    -0.932610043626E+03   -0.17873E+01   -0.78439E+01  8475   0.520E+01    0.143E+01
DAV:   3    -0.931223824847E+03    0.13862E+01   -0.33136E+00  8115   0.221E+01    0.995E+00
DAV:   4    -0.930387443800E+03    0.83638E+00   -0.19317E+00  8925   0.264E+01    0.556E+00
DAV:   5    -0.930156352643E+03    0.23109E+00   -0.93971E-01  8805   0.103E+01    0.276E+00
DAV:   6    -0.930109007470E+03    0.47345E-01   -0.17276E-01  8730   0.264E+00    0.214E+00
DAV:   7    -0.930037710333E+03    0.71297E-01   -0.14290E-01  8445   0.564E+00    0.103E+00
DAV:   8    -0.930035919822E+03    0.17905E-02   -0.22735E-01  8490   0.439E+00    0.135E+00
DAV:   9    -0.930025378556E+03    0.10541E-01   -0.80546E-02  8910   0.236E+00    0.599E-01
DAV:  10    -0.930025616281E+03   -0.23772E-03   -0.10252E-02  8385   0.320E-01    0.569E-01
DAV:  11    -0.930019557418E+03    0.60589E-02   -0.53666E-03  8640   0.110E+00    0.224E-01
DAV:  12    -0.930017768786E+03    0.17886E-02   -0.61325E-03  8565   0.497E-01    0.111E-01
DAV:  13    -0.930017879509E+03   -0.11072E-03   -0.42484E-03  8535   0.237E-01    0.714E-02
DAV:  14    -0.930017875383E+03    0.41260E-05   -0.54330E-04  6510   0.136E-01    0.556E-02
DAV:  15    -0.930018147413E+03   -0.27203E-03   -0.42034E-04  5925   0.190E-01    0.293E-02
DAV:  16    -0.930018491280E+03   -0.34387E-03   -0.10900E-03  7485   0.126E-01    0.219E-02
DAV:  17    -0.930018634245E+03   -0.14296E-03   -0.26785E-04  5520   0.655E-02    0.207E-02
DAV:  18    -0.930018867019E+03   -0.23277E-03   -0.54551E-05  3825   0.547E-02    0.145E-02
DAV:  19    -0.930019190776E+03   -0.32376E-03   -0.85327E-05  4200   0.500E-02    0.784E-03
DAV:  20    -0.930019466186E+03   -0.27541E-03   -0.68483E-05  3930   0.643E-02    0.102E-02
DAV:  21    -0.930019621325E+03   -0.15514E-03   -0.38871E-05  3675   0.559E-02    0.552E-03
DAV:  22    -0.930019729426E+03   -0.10810E-03   -0.32986E-05  3675   0.526E-02    0.457E-03
DAV:  23    -0.930019825101E+03   -0.95675E-04   -0.43414E-05  3720   0.596E-02    0.736E-03
DAV:  24    -0.930019943639E+03   -0.11854E-03   -0.50164E-05  3810   0.565E-02    0.482E-03
DAV:  25    -0.930019996360E+03   -0.52722E-04   -0.50754E-05  3795   0.418E-02
   1 F= -.93002000E+03 E0= -.93002000E+03  d E =-.127262E-08  mag=     9.9998

  FREE ENERGIE OF THE ION-ELECTRON SYSTEM (eV)
  ---------------------------------------------------
  free  energy   TOTEN  =      -930.01999636 eV

  energy  without entropy=     -930.01999636  energy(sigma->0) =     -930.01999636

 dipolmoment           0.000000      0.000000      1.070775 electrons x Angstroem
```

With NH₃:

```
       N       E                     dE             d eps       ncg     rms          rms(c)
DAV:   1    -0.951350235310E+03   -0.95135E+03   -0.14259E+01  7470   0.190E+01    0.974E+00
DAV:   2    -0.951653119508E+03   -0.30288E+00   -0.17422E+01  8490   0.254E+01    0.843E+00
DAV:   3    -0.951350392061E+03    0.30273E+00   -0.97112E-01  8040   0.150E+01    0.556E+00
DAV:   4    -0.951113088590E+03    0.23730E+00   -0.92514E-01  8595   0.135E+01    0.227E+00
DAV:   5    -0.951094379915E+03    0.18709E-01   -0.19983E-01  8250   0.154E+00    0.186E+00
DAV:   6    -0.951076724667E+03    0.17655E-01   -0.43209E-02  9105   0.165E+00    0.138E+00
DAV:   7    -0.951062813279E+03    0.13911E-01   -0.59486E-02  8280   0.150E+00    0.691E-01
DAV:   8    -0.951060958266E+03    0.18550E-02   -0.51632E-02  8850   0.158E+00    0.267E-01
DAV:   9    -0.951060750140E+03    0.20813E-03   -0.69572E-03  8295   0.289E-01    0.219E-01
DAV:  10    -0.951060311762E+03    0.43838E-03   -0.13575E-03  8685   0.198E-01    0.114E-01
DAV:  11    -0.951060378224E+03   -0.66462E-04   -0.11039E-03  8295   0.295E-01    0.673E-02
DAV:  12    -0.951060505173E+03   -0.12695E-03   -0.26817E-04  5145   0.145E-01    0.349E-02
DAV:  13    -0.951060751916E+03   -0.24674E-03   -0.24822E-04  5280   0.791E-02    0.265E-02
DAV:  14    -0.951061146030E+03   -0.39411E-03   -0.26166E-04  5130   0.972E-02    0.218E-02
DAV:  15    -0.951061401906E+03   -0.25588E-03   -0.24397E-04  5220   0.590E-02    0.151E-02
DAV:  16    -0.951061720840E+03   -0.31893E-03   -0.64817E-05  3690   0.508E-02    0.818E-03
DAV:  17    -0.951062020160E+03   -0.29932E-03   -0.13440E-04  4680   0.505E-02    0.710E-03
DAV:  18    -0.951062198903E+03   -0.17874E-03   -0.44849E-05  3765   0.451E-02    0.578E-03
DAV:  19    -0.951062439324E+03   -0.24042E-03   -0.90391E-05  4005   0.448E-02    0.443E-03
DAV:  20    -0.951062526519E+03   -0.87196E-04   -0.31661E-05  3705   0.472E-02    0.367E-03
DAV:  21    -0.951062609108E+03   -0.82589E-04   -0.32663E-05  3570   0.408E-02    0.277E-03
DAV:  22    -0.951062646623E+03   -0.37515E-04   -0.22297E-05  3645   0.453E-02
   1 F= -.95106265E+03 E0= -.95106265E+03  d E =-.148739E-09  mag=     9.9999

  FREE ENERGIE OF THE ION-ELECTRON SYSTEM (eV)
  ---------------------------------------------------
  free  energy   TOTEN  =      -951.06264662 eV

  energy  without entropy=     -951.06264662  energy(sigma->0) =     -951.06264662

 dipolmoment           0.000000      0.000000      0.882858 electrons x Angstroem

 POSITION                                       TOTAL-FORCE (eV/Angst)
 -----------------------------------------------------------------------------------
      9.15984      1.04112     27.25579        -0.013008     -0.041333      0.083357
      1.58799      0.98297     26.91598         0.086747     -0.079407      0.050620
      0.89289      2.40756     27.27609        -0.003244      0.067189      0.088460
      0.74245      1.53018     26.79505        -0.064964      0.023243     -0.263345
      5.96059      8.26774     11.54416         0.021526     -0.038144      0.089347
      3.66765      0.51989     21.03332        -0.007930     -0.034370      0.093786
      2.27160      2.38963     10.54859        -0.013485      0.006280      0.176388
      1.28260      4.28159     20.01493        -0.308377     -0.224420      0.526778
      6.03603      0.71999     15.82818         0.026187     -0.034120      0.219737
      5.00558      2.31261     25.43696         0.047840     -0.002923      0.137212
      6.43451      3.58082      8.14634        -0.016498      0.030860      0.084614
      3.18050      1.71257      8.55751         0.004025     -0.014781     -0.067131
      4.14748      7.74166      9.72959        -0.000043     -0.018980     -0.012726
      9.70063      3.97735      9.78944         0.032128     -0.075416     -0.012059
      7.63902      9.27540      9.78444         0.027426     -0.009301      0.019971
      3.72023      4.27386     11.35435        -0.044200     -0.031403     -0.046905
      0.39188      0.69990     11.11021         0.008604      0.045988     -0.065128
      7.35535      6.06929     11.52049         0.000463     -0.019015     -0.088968
      3.67774      0.99477     12.22366        -0.016463      0.071066     -0.056842
      1.63089      6.91356     13.03384         0.009997      0.007186     -0.116096
      8.33013      9.51416     13.64571         0.008766     -0.003138     -0.148358
      0.72935      3.33213     13.86304        -0.014145     -0.022419     -0.120831
      5.12321      7.50344     13.95923        -0.037724      0.038410     -0.142398
      6.24796      3.61560     14.22339         0.092774     -0.012576     -0.233980
      3.77398      1.52534     15.85511        -0.029210      0.008017     -0.123560
      1.75143      7.30833     16.60260        -0.014167     -0.011618     -0.220841
      8.10229      1.53571     16.79344        -0.043574     -0.022703     -0.222780
      7.08681      8.28443     17.07301         0.023885      0.003730     -0.253951
      5.39410      5.14634     17.49302        -0.016881      0.017398     -0.199297
      2.01681      3.56498     17.94297         0.115756     -0.064279     -0.363160
      1.94021      0.00252     19.14498         0.030980     -0.018916     -0.043507
      8.64296      5.74330     19.25817        -0.021794      0.091755     -0.149811
      5.36859      1.57726     19.40456        -0.017966     -0.005644     -0.062032
      2.75396      6.20629     20.58665         0.118294      0.122303     -0.204398
      8.68389      2.55816     20.62815         0.010980     -0.064233     -0.148831
      6.42501      7.91188     20.86270        -0.025301      0.026199     -0.114403
      2.77379      2.99431     21.65589         0.020903      0.009897     -0.007935
      9.87155      8.82742     22.33634        -0.046961      0.077542     -0.099135
      5.79554      1.69225     23.12957         0.051735      0.007607     -0.149090
      8.92158      5.12831     23.11497        -0.011881     -0.014080     -0.075084
      4.11253      9.37955     23.31406         0.034272      0.056177     -0.093073
      5.38513      5.56672     23.68909        -0.018952     -0.041371     -0.116860
      2.91475      3.55467     25.43048        -0.084143      0.048160     -0.089050
      9.91218      8.33572     25.90696        -0.014877     -0.038723     -0.059066
      7.00924      3.28633     26.26877         0.023478     -0.029218     -0.076521
      4.54469      0.22997     26.54785         0.019586     -0.066101     -0.060585
      5.19642      5.48128      9.16556         0.050994     -0.016649     -0.021610
      4.29200      7.36397     18.25665         0.043786      0.077454      0.077545
     10.08999      7.20169     10.05658         0.007437      0.039874      0.139305
      6.78762      2.58765     11.21094         0.007346      0.017801      0.090134
      1.08525      0.10432     14.48685        -0.058916      0.090365      0.305228
      8.13344      6.14463     14.81781        -0.073775      0.022378      0.399877
      3.39138      4.78233     14.90617         0.048960     -0.070970      0.417108
      9.35366      9.01003     19.27366        -0.006607      0.073098      0.137534
      5.89203      4.49290     20.69542         0.089557     -0.039578      0.400794
      9.24934      1.93784     24.08746        -0.016681     -0.052046      0.364811
      7.25871      8.07441     24.10670        -0.000579      0.098369      0.193749
      2.43697      6.54375     23.90920        -0.022085      0.039531      0.232985
 -----------------------------------------------------------------------------------
    total drift:                               -0.025175      0.029124     -0.055117
```

For NH₃ alone:

```
  FREE ENERGIE OF THE ION-ELECTRON SYSTEM (eV)
  ---------------------------------------------------
  free  energy   TOTEN  =       -20.19720939 eV

  energy  without entropy=      -20.19720939  energy(sigma->0) =      -20.19720939
```

So E = −951.0626 − (−930.0200) − (−20.1972) = −0.845 eV, against PET-MAD's −0.917. The largest force on the molecule's atoms is 0.27 eV/Å.

With H₂O:

```
       N       E                     dE             d eps       ncg     rms          rms(c)
DAV:   1    -0.946407542277E+03   -0.94641E+03   -0.14747E+01  7470   0.194E+01    0.153E+01
DAV:   2    -0.947521970927E+03   -0.11144E+01   -0.17793E+01  8505   0.399E+01    0.118E+01
DAV:   3    -0.946706863088E+03    0.81511E+00   -0.20162E+00  7860   0.236E+01    0.796E+00
DAV:   4    -0.946175789101E+03    0.53107E+00   -0.18230E+00  8835   0.222E+01    0.358E+00
DAV:   5    -0.946121193683E+03    0.54595E-01   -0.42941E-01  8550   0.381E+00    0.250E+00
DAV:   6    -0.946080502977E+03    0.40691E-01   -0.88167E-02  8985   0.278E+00    0.180E+00
DAV:   7    -0.946038239192E+03    0.42264E-01   -0.80606E-02  8190   0.198E+00    0.117E+00
DAV:   8    -0.946022846215E+03    0.15393E-01   -0.15957E-01  8580   0.268E+00    0.382E-01
DAV:   9    -0.946025020829E+03   -0.21746E-02   -0.44321E-02  7770   0.536E-01    0.355E-01
DAV:  10    -0.946022269437E+03    0.27514E-02   -0.46435E-03  8895   0.792E-01    0.226E-01
DAV:  11    -0.946020401970E+03    0.18675E-02   -0.51584E-03  8235   0.710E-01    0.190E-01
DAV:  12    -0.946020193168E+03    0.20880E-03   -0.38181E-03  8625   0.399E-01    0.105E-01
DAV:  13    -0.946020263601E+03   -0.70433E-04   -0.10285E-03  7830   0.115E-01    0.708E-02
DAV:  14    -0.946020469014E+03   -0.20541E-03   -0.16881E-04  4725   0.109E-01    0.471E-02
DAV:  15    -0.946020936524E+03   -0.46751E-03   -0.63543E-04  6810   0.176E-01    0.401E-02
DAV:  16    -0.946021274632E+03   -0.33811E-03   -0.60337E-04  6495   0.928E-02    0.222E-02
DAV:  17    -0.946021460875E+03   -0.18624E-03   -0.59389E-05  3765   0.550E-02    0.157E-02
DAV:  18    -0.946021865013E+03   -0.40414E-03   -0.10940E-04  4140   0.692E-02    0.875E-03
DAV:  19    -0.946022123514E+03   -0.25850E-03   -0.80886E-05  3975   0.555E-02    0.666E-03
DAV:  20    -0.946022262047E+03   -0.13853E-03   -0.49129E-05  3660   0.541E-02    0.553E-03
DAV:  21    -0.946022434401E+03   -0.17235E-03   -0.53840E-05  3780   0.500E-02    0.503E-03
DAV:  22    -0.946022554515E+03   -0.12011E-03   -0.55355E-05  3900   0.507E-02    0.362E-03
DAV:  23    -0.946022647868E+03   -0.93353E-04   -0.56347E-05  3840   0.454E-02    0.365E-03
DAV:  24    -0.946022679903E+03   -0.32035E-04   -0.23535E-05  3705   0.452E-02
   1 F= -.94602268E+03 E0= -.94602268E+03  d E =-.220356E-13  mag=     9.9999

  FREE ENERGIE OF THE ION-ELECTRON SYSTEM (eV)
  ---------------------------------------------------
  free  energy   TOTEN  =      -946.02267990 eV

  energy  without entropy=     -946.02267990  energy(sigma->0) =     -946.02267990

 dipolmoment           0.000000      0.000000      0.878316 electrons x Angstroem

 POSITION                                       TOTAL-FORCE (eV/Angst)
 -----------------------------------------------------------------------------------
      7.15734      5.50409     26.33707        -0.004009     -0.052303      0.017252
      7.52799      6.69967     27.25407         0.047734      0.037714      0.140601
      7.28505      6.46944     26.35606        -0.018080      0.036168     -0.200779
      5.96059      8.26774     11.54416         0.020718     -0.038297      0.088108
      3.66765      0.51989     21.03332         0.039325     -0.081050      0.045853
      2.27160      2.38963     10.54859        -0.013039      0.003062      0.176213
      1.28260      4.28159     20.01493        -0.244739     -0.158194      0.498350
      6.03603      0.71999     15.82818         0.023743     -0.039339      0.218995
      5.00570      2.26360     25.45579         0.052796     -0.046741      0.132203
      6.43451      3.58082      8.14634        -0.017199      0.030872      0.081800
      3.18050      1.71257      8.55751         0.003106     -0.014497     -0.068431
      4.14748      7.74166      9.72959        -0.000517     -0.018639     -0.015350
      9.70063      3.97735      9.78944         0.032732     -0.076637     -0.013537
      7.63902      9.27540      9.78444         0.026787     -0.009263      0.016766
      3.72023      4.27386     11.35435        -0.045611     -0.032666     -0.049114
      0.39188      0.69990     11.11021         0.008860      0.046901     -0.067012
      7.35535      6.06929     11.52049        -0.000079     -0.019004     -0.090830
      3.67774      0.99477     12.22366        -0.017705      0.071807     -0.059168
      1.63089      6.91356     13.03384         0.009272      0.007327     -0.117773
      8.33013      9.51416     13.64571         0.008765     -0.002046     -0.149533
      0.72935      3.33213     13.86304        -0.014396     -0.022892     -0.121936
      5.12321      7.50344     13.95923        -0.038254      0.038765     -0.144282
      6.24796      3.61560     14.22339         0.092162     -0.013263     -0.236011
      3.77398      1.52534     15.85511        -0.030941      0.009266     -0.123810
      1.75143      7.30833     16.60260        -0.016511     -0.012833     -0.223191
      8.10229      1.53571     16.79344        -0.042406     -0.019538     -0.222399
      7.08681      8.28443     17.07301         0.025312      0.005770     -0.259709
      5.39410      5.14634     17.49302        -0.017623      0.012665     -0.208514
      2.01681      3.56498     17.94297         0.110429     -0.065779     -0.355386
      1.94021      0.00252     19.14498         0.020685     -0.007783     -0.044076
      8.64296      5.74330     19.25817        -0.015973      0.068413     -0.118972
      5.36859      1.57726     19.40456        -0.014443      0.004638     -0.043611
      2.75396      6.20629     20.58665         0.092665      0.103271     -0.122527
      8.68389      2.55816     20.62815         0.005555     -0.062112     -0.080601
      6.42501      7.91188     20.86270        -0.008490      0.010196     -0.070026
      2.77379      2.99431     21.65589         0.034652     -0.019217     -0.003631
      9.87155      8.82742     22.33634         0.002143      0.003656     -0.197694
      5.83919      1.71567     23.15768         0.031342      0.009648     -0.146211
      8.97271      5.11408     23.18137         0.011026      0.008509     -0.046938
      4.15595      9.39165     23.31500         0.016271      0.048251     -0.088733
      5.37640      5.53890     23.68370        -0.077184     -0.008453     -0.074761
      2.86354      3.42607     25.45217        -0.113376      0.092231     -0.022585
     10.17857      8.83866     25.84465        -0.010137     -0.040290     -0.016079
      7.08888      3.14647     26.31856         0.037515      0.015334     -0.041487
      4.58830      0.20649     26.59580         0.032435     -0.030713     -0.056882
      5.19642      5.48128      9.16556         0.050678     -0.016754     -0.025018
      4.29200      7.36397     18.25665         0.048917      0.075349      0.089417
     10.08999      7.20169     10.05658         0.006660      0.039799      0.138616
      6.78762      2.58765     11.21094         0.006590      0.017817      0.088453
      1.08525      0.10432     14.48685        -0.059065      0.088697      0.303467
      8.13344      6.14463     14.81781        -0.075841      0.024672      0.398447
      3.39138      4.78233     14.90617         0.051170     -0.069037      0.416921
      9.35366      9.01003     19.27366        -0.024972      0.049072      0.144470
      5.89203      4.49290     20.69542         0.056356     -0.011230      0.392523
      9.31032      1.90402     24.01915        -0.075787     -0.061489      0.188654
      7.30257      8.07283     24.21011        -0.014832      0.041164      0.162194
      2.45541      6.60481     23.98907         0.004809      0.049023      0.187288
 -----------------------------------------------------------------------------------
    total drift:                                0.010397      0.029492      0.036461
```

For H₂O alone:

```
  FREE ENERGIE OF THE ION-ELECTRON SYSTEM (eV)
  ---------------------------------------------------
  free  energy   TOTEN  =       -15.06444121 eV

  energy  without entropy=      -15.06444121  energy(sigma->0) =      -15.06444121
```

So E = −946.0227 − (−930.0200) − (−15.0644) = −0.938 eV, against PET-MAD's −0.914. The largest force on the molecule's atoms is 0.20 eV/Å.

With CO₂:

```
       N       E                     dE             d eps       ncg     rms          rms(c)
DAV:   1    -0.956184309554E+03   -0.95618E+03   -0.15685E+01  7950   0.189E+01    0.161E+01
DAV:   2    -0.957286448305E+03   -0.11021E+01   -0.64604E+01  9045   0.403E+01    0.123E+01
DAV:   3    -0.956412169752E+03    0.87428E+00   -0.21032E+00  8250   0.223E+01    0.838E+00
DAV:   4    -0.955824748056E+03    0.58742E+00   -0.19091E+00  9240   0.227E+01    0.388E+00
DAV:   5    -0.955759997711E+03    0.64750E-01   -0.53760E-01  8925   0.452E+00    0.254E+00
DAV:   6    -0.955721437943E+03    0.38560E-01   -0.94793E-02  9450   0.290E+00    0.183E+00
DAV:   7    -0.955682187529E+03    0.39250E-01   -0.52223E-02  8775   0.170E+00    0.114E+00
DAV:   8    -0.955662263020E+03    0.19925E-01   -0.12689E-01  8925   0.234E+00    0.389E-01
DAV:   9    -0.955666171502E+03   -0.39085E-02   -0.61035E-02  7980   0.550E-01    0.361E-01
DAV:  10    -0.955664306631E+03    0.18649E-02   -0.45755E-03  9390   0.622E-01    0.225E-01
DAV:  11    -0.955662117379E+03    0.21893E-02   -0.37685E-03  8760   0.582E-01    0.189E-01
DAV:  12    -0.955661794269E+03    0.32311E-03   -0.41840E-03  9150   0.421E-01    0.911E-02
DAV:  13    -0.955661855801E+03   -0.61532E-04   -0.11776E-03  8250   0.105E-01    0.611E-02
DAV:  14    -0.955661992804E+03   -0.13700E-03   -0.10498E-04  4650   0.931E-02    0.461E-02
DAV:  15    -0.955662446413E+03   -0.45361E-03   -0.58972E-04  7035   0.163E-01    0.237E-02
DAV:  16    -0.955662674731E+03   -0.22832E-03   -0.65989E-04  6975   0.762E-02    0.243E-02
DAV:  17    -0.955662790798E+03   -0.11607E-03   -0.46636E-05  3930   0.531E-02    0.168E-02
DAV:  18    -0.955663158259E+03   -0.36746E-03   -0.93620E-05  4320   0.648E-02    0.931E-03
DAV:  19    -0.955663359094E+03   -0.20083E-03   -0.80098E-05  4410   0.538E-02    0.866E-03
DAV:  20    -0.955663480698E+03   -0.12160E-03   -0.47421E-05  4095   0.594E-02    0.614E-03
DAV:  21    -0.955663632622E+03   -0.15192E-03   -0.44096E-05  4140   0.497E-02    0.514E-03
DAV:  22    -0.955663730299E+03   -0.97677E-04   -0.42411E-05  4110   0.470E-02    0.361E-03
DAV:  23    -0.955663834189E+03   -0.10389E-03   -0.51497E-05  4230   0.508E-02    0.459E-03
DAV:  24    -0.955663863928E+03   -0.29739E-04   -0.24360E-05  4020   0.428E-02
   1 F= -.95566386E+03 E0= -.95566386E+03  d E =-.108076E-07  mag=     9.9999

  FREE ENERGIE OF THE ION-ELECTRON SYSTEM (eV)
  ---------------------------------------------------
  free  energy   TOTEN  =      -955.66386393 eV

  energy  without entropy=     -955.66386392  energy(sigma->0) =     -955.66386392

 dipolmoment           0.000000      0.000000      1.023367 electrons x Angstroem

 POSITION                                       TOTAL-FORCE (eV/Angst)
 -----------------------------------------------------------------------------------
      3.68516      7.42508     27.66685        -0.040580      0.106627      0.249978
      3.73612      6.96267     26.60015         0.034127     -0.223440     -0.541434
      3.63828      7.85651     28.73210        -0.003253      0.129661      0.229092
      5.96059      8.26774     11.54416         0.020914     -0.037736      0.089681
      3.66765      0.51989     21.03332         0.000576     -0.022916      0.108696
      2.27160      2.38963     10.54859        -0.012344      0.008183      0.176160
      1.28260      4.28159     20.01493        -0.181610     -0.161707      0.509894
      6.03603      0.71999     15.82818         0.023572     -0.034575      0.221191
      4.97873      2.21510     25.47698         0.015742     -0.030828      0.092680
      6.43451      3.58082      8.14634        -0.016589      0.031151      0.082164
      3.18050      1.71257      8.55751         0.003181     -0.014073     -0.067635
      4.14748      7.74166      9.72959        -0.000176     -0.018032     -0.013983
      9.70063      3.97735      9.78944         0.033107     -0.076488     -0.012456
      7.63902      9.27540      9.78444         0.026746     -0.008811      0.018202
      3.72023      4.27386     11.35435        -0.045560     -0.032800     -0.048405
      0.39188      0.69990     11.11021         0.009266      0.047612     -0.066200
      7.35535      6.06929     11.52049        -0.000106     -0.018450     -0.089549
      3.67774      0.99477     12.22366        -0.017645      0.072436     -0.058216
      1.63089      6.91356     13.03384         0.009420      0.007765     -0.116611
      8.33013      9.51416     13.64571         0.008339     -0.001891     -0.146980
      0.72935      3.33213     13.86304        -0.014471     -0.022461     -0.121338
      5.12321      7.50344     13.95923        -0.037658      0.039376     -0.142509
      6.24796      3.61560     14.22339         0.092514     -0.012846     -0.234513
      3.77398      1.52534     15.85511        -0.029331      0.008648     -0.123033
      1.75143      7.30833     16.60260        -0.016953     -0.011878     -0.222787
      8.10229      1.53571     16.79344        -0.042288     -0.019952     -0.221171
      7.08681      8.28443     17.07301         0.023573      0.003906     -0.253735
      5.39410      5.14634     17.49302        -0.015018      0.016006     -0.205048
      2.01681      3.56498     17.94297         0.108141     -0.067243     -0.362784
      1.94021      0.00252     19.14498         0.028890     -0.013252     -0.046649
      8.64296      5.74330     19.25817        -0.028599      0.076698     -0.115445
      5.36859      1.57726     19.40456        -0.010596     -0.003326     -0.067428
      2.75396      6.20629     20.58665         0.082726      0.096862     -0.107606
      8.68389      2.55816     20.62815        -0.011549     -0.042415     -0.043039
      6.42501      7.91188     20.86270        -0.021216     -0.002133     -0.106294
      2.77379      2.99431     21.65589        -0.000500      0.004480     -0.019611
      9.87155      8.82742     22.33634        -0.001402     -0.014642     -0.204467
      5.78069      1.65862     23.13693         0.030033      0.010015     -0.146979
      8.95752      5.14354     23.20140        -0.002400     -0.017913     -0.063102
      4.11928      9.37593     23.31000         0.036479      0.045842     -0.093707
      5.37733      5.51358     23.69077        -0.029932     -0.014038     -0.083993
      2.80751      3.34311     25.46030        -0.042069      0.048844     -0.065519
      9.98821      8.76968     25.84292         0.034526     -0.012145     -0.005885
      7.01107      3.18137     26.26185         0.051801     -0.015660     -0.059723
      4.60134      0.10428     26.57100        -0.000107     -0.046693     -0.050128
      5.19642      5.48128      9.16556         0.050883     -0.016671     -0.023382
      4.29200      7.36397     18.25665         0.033430      0.071492      0.086989
     10.08999      7.20169     10.05658         0.006859      0.040213      0.140242
      6.78762      2.58765     11.21094         0.006787      0.018422      0.090069
      1.08525      0.10432     14.48685        -0.058750      0.089395      0.306008
      8.13344      6.14463     14.81781        -0.074592      0.023768      0.399368
      3.39138      4.78233     14.90617         0.049352     -0.069499      0.420140
      9.35366      9.01003     19.27366        -0.002158      0.054189      0.141609
      5.89203      4.49290     20.69542         0.028393     -0.034353      0.376122
      9.21076      1.91218     24.04773        -0.054726     -0.065485      0.215838
      7.26794      8.06176     24.10236        -0.014844      0.070938      0.183165
      2.47042      6.58462     24.04280        -0.022355      0.061827      0.214059
 -----------------------------------------------------------------------------------
    total drift:                                0.000111      0.004272     -0.056907
```

For CO₂ alone:

```
  FREE ENERGIE OF THE ION-ELECTRON SYSTEM (eV)
  ---------------------------------------------------
  free  energy   TOTEN  =       -25.19075556 eV

  energy  without entropy=      -25.19075556  energy(sigma->0) =      -25.19075556
```

So E = −955.6639 − (−930.0200) − (−25.1908) = −0.453 eV, against PET-MAD's −0.554. The largest force on the molecule's atoms is 0.59 eV/Å.

### Result

| Molecule | PET-MAD (eV) | DFT at that geometry, where checked (eV) | Closest contacts (Å) |
| --- | --- | --- | --- |
| NH₃ | −0.92 | −0.85 | H–Br 2.82, N–Ba 2.82 |
| H₂O | −0.91 | −0.94 | H–Br 2.36, O–Ba 2.68 |
| CO₂ | −0.55 | −0.45 | O–Ba 2.88, C–Br 3.52 |
| CO | −0.43 |  | C–Ba 3.15, O–Br 3.85 |
| H₂O, split | 0.54 |  | H–Br 1.48, O–Ba 2.52 |

DFT differs from PET-MAD by +0.07, −0.02 and +0.10 eV. The largest in size, 0.10 eV, is taken as PET-MAD's error bar for the molecules that were checked.

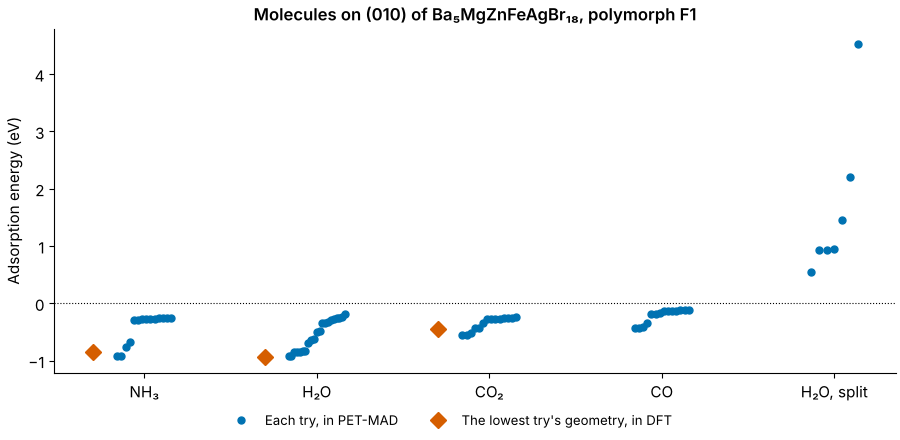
The adsorption energy at the end of each try that counts. Below zero the molecule is bound.

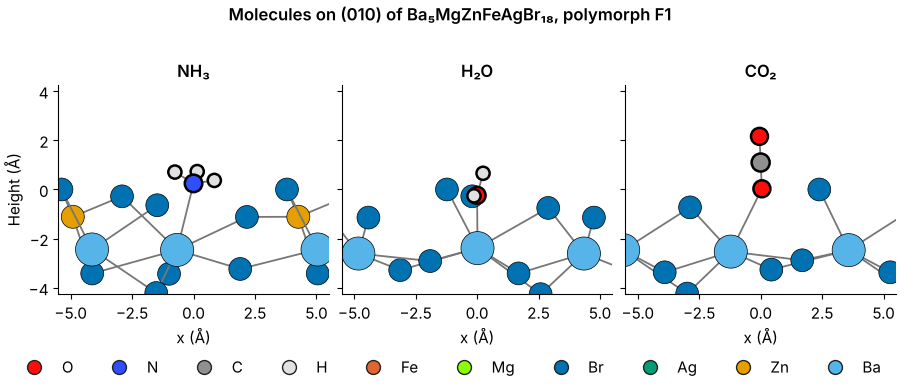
The geometries of the most strongly bound molecules in PET-MAD, seen along y, with a slice of the slab 7.2 Å deep. The molecule's atoms have heavy outlines and are drawn in front, and heights are from the face's outermost atom, which can lie outside the slice.

### Limits

These are static energies at 0 K for one molecule in each cell, with no zero-point energy or entropy. No barrier to splitting was calculated, and a search from random starts can miss the lowest site. Molecules with a spin, such as O₂, were left out, as PET-MAD has none. CO₂ was only started straight, and its lowest try stayed nearly so. Bent and bonded to the face, it might bind far more strongly. Under H₂O, split, an atom of the face moves 2.0 Å.

## Native point defects in polymorph F1 of Ba₅MgZnFeAgBr₁₈

### The set-up

The host is state F1-1, which belongs to polymorph F1. Its space group is P1, with 54 atoms in the smallest cell that holds its spin order. Only one of the polymorph's orderings was used, and it stands for orderings with 97% of the weight at 300 K.

Each defect is put in a supercell of 108 atoms, whose edges are 13.92, 14.93 and 16.82 Å and whose angles are 91.6°, 107.4° and 90.6°. A defect lies 13.92 Å from its nearest image. The supercell's vectors are the rows (1, 1, 0), (0, 0, 1) and (1, −1, 0) in the small cell's. The cell is held at the perfect crystal's size and shape, as suits a dilute defect, and all the atoms move, with no symmetry imposed.

The energies are from VASP in r²SCAN+rVV10, with plane waves to 330 eV and lighter PAW datasets than the crystal's own relaxation had, as is usual for supercells. The supercell has one k-point, (0.230, −0.230, 0.208), chosen so that the waves of the shortest lattice vectors are small there, which is meant to average a defect level's dispersion. A second point, (0.188, −0.355, −0.208), is used to measure the error of that choice. VASP's output for the small cell, with these settings, ended as follows.

```
       N       E                     dE             d eps       ncg     rms          rms(c)
...
DAV:  12    -0.923110857727E+03   -0.12830E-01   -0.24488E-01 11320   0.237E+00    0.143E+00
DAV:  13    -0.923113662352E+03   -0.28046E-02   -0.76338E-02 11290   0.110E+00    0.108E+00
DAV:  14    -0.923114064585E+03   -0.40223E-03   -0.31895E-02 11440   0.823E-01    0.359E-01
DAV:  15    -0.923115103930E+03   -0.10393E-02   -0.47689E-03 11290   0.271E-01    0.143E-01
DAV:  16    -0.923115678678E+03   -0.57475E-03   -0.96733E-04 11950   0.107E-01    0.138E-01
DAV:  17    -0.923115896555E+03   -0.21788E-03   -0.90032E-04 11210   0.102E-01    0.519E-02
DAV:  18    -0.923115980379E+03   -0.83824E-04   -0.27112E-04 11020   0.475E-02    0.419E-02
DAV:  19    -0.923115995353E+03   -0.14974E-04   -0.35258E-05  6700   0.218E-02
   1 F= -.92311600E+03 E0= -.92311600E+03  d E =-.917591E-29  mag=    -0.0000

  free  energy   TOTEN  =      -923.11599535 eV
  energy  without entropy=     -923.11599535  energy(sigma->0) =     -923.11599535
```

VASP's last iterations for it, and its energy in eV, were these.

```
       N       E                     dE             d eps       ncg     rms          rms(c)
DAV:   1    -0.184635689881E+04   -0.18464E+04   -0.27073E+00  1760   0.236E+00    0.271E+00
DAV:   2    -0.184632822756E+04    0.28671E-01   -0.18930E-01  1760   0.663E-01    0.137E+00
DAV:   3    -0.184628666402E+04    0.41564E-01   -0.58498E-02  1904   0.398E-01    0.706E-01
DAV:   4    -0.184627041159E+04    0.16252E-01   -0.11201E-01  1760   0.493E-01    0.218E-01
DAV:   5    -0.184627259111E+04   -0.21795E-02   -0.24018E-02  2000   0.236E-01    0.320E-01
DAV:   6    -0.184627241903E+04    0.17208E-03   -0.16101E-03  1456   0.708E-02
   1 F= -.18462724E+04 E0= -.18462724E+04  d E =-.171650E-39  mag=    -0.0000

  free  energy   TOTEN  =     -1846.27241903 eV
  energy  without entropy=    -1846.27241903  energy(sigma->0) =    -1846.27241903
```

With the second sampling of k, which measures the error of the first, it gave this.

```
   1 F= -.18462641E+04 E0= -.18462641E+04  d E =-.820212E-42  mag=    -0.0001
```

Its levels round the gap, in eV, were these.

```
 spin component 1
 k-point     1 :       0.2300   -0.2300    0.2080
  band No.  band energies     occupation
    413       0.1232      1.00000
    414       0.1503      1.00000
    415       0.6660      1.00000
    416       0.6871      1.00000
    417       0.6878      1.00000
    418       0.6950      1.00000
    419       1.9963      0.00000
    420       2.0024      0.00000
    421       2.0268      0.00000
    422       2.0343      0.00000
    423       2.1449      0.00000
    424       2.1479      0.00000
 spin component 2
 k-point     1 :       0.2300   -0.2300    0.2080
  band No.  band energies     occupation
    413       0.1230      1.00000
    414       0.1501      1.00000
    415       0.6659      1.00000
    416       0.6867      1.00000
    417       0.6877      1.00000
    418       0.6957      1.00000
    419       1.9962      0.00000
    420       2.0020      0.00000
    421       2.0266      0.00000
    422       2.0339      0.00000
    423       2.1451      0.00000
    424       2.1475      0.00000
```

It printed this electrostatic potential at each atom, as an electron's energy in eV. Its atoms are Mg 1 to 4, Fe 5 to 8, Zn 9 to 12, Br 13 to 84, Ag 85 to 88 and Ba 89 to 108.

```
       1 -43.4453       2 -43.4450       3 -43.4473       4 -43.4446       5 -55.8866
       6 -55.8856       7 -55.8866       8 -55.8872       9 -42.8342      10 -42.8301
      11 -42.8325      12 -42.8329      13 -68.6469      14 -68.2155      15 -68.3435
      16 -68.6601      17 -68.0686      18 -68.3069      19 -68.4105      20 -68.2592
      21 -68.5803      22 -68.0086      23 -68.8192      24 -68.6943      25 -67.9704
      26 -68.3082      27 -68.3786      28 -68.3806      29 -67.9591      30 -68.6825
      31 -68.6453      32 -68.2160      33 -68.3440      34 -68.6579      35 -68.0707
      36 -68.3069      37 -68.4098      38 -68.2604      39 -68.5788      40 -68.0096
      41 -68.8202      42 -68.6955      43 -67.9689      44 -68.3062      45 -68.3764
      46 -68.3808      47 -67.9617      48 -68.6813      49 -68.6465      50 -68.2169
      51 -68.3453      52 -68.6585      53 -68.0706      54 -68.3085      55 -68.4120
      56 -68.2609      57 -68.5801      58 -68.0096      59 -68.8209      60 -68.6956
      61 -67.9708      62 -68.3082      63 -68.3781      64 -68.3811      65 -67.9599
      66 -68.6826      67 -68.6472      68 -68.2159      69 -68.3419      70 -68.6594
      71 -68.0702      72 -68.3059      73 -68.4103      74 -68.2591      75 -68.5807
      76 -68.0111      77 -68.8201      78 -68.6950      79 -67.9707      80 -68.3077
      81 -68.3785      82 -68.3823      83 -67.9601      84 -68.6831      85 -80.8103
      86 -80.8102      87 -80.8121      88 -80.8104      89 -43.1647      90 -42.9513
      91 -43.2630      92 -42.9841      93 -43.2246      94 -43.1653      95 -42.9482
      96 -43.2622      97 -42.9868      98 -43.2249      99 -43.1672     100 -42.9521
     101 -43.2623     102 -42.9861     103 -43.2273     104 -43.1649     105 -42.9515
     106 -43.2653     107 -42.9868     108 -43.2251
```

With these settings the largest force in the small cell was 0.154 eV/Å, so its atoms were relaxed again, which left 0.017 eV/Å on a 3×2×2 mesh. The perfect supercell's energy is −1846.2724 eV, or −17.0951 eV per atom, against −923.1160/54 = −17.0947 from the small cell on that mesh. Defects are compared with the perfect supercell, and the second sampling shows how much of that difference cancels. The ions' moments start with 1 Fe up and 1 Fe down in the cell of 54 atoms, an order taken from the study of its magnetism. A Hubbard term is added, with U − J = 2.4 eV on the d shell of Fe (fitted so that the shell has HSE06's moment), in the crystal and in every phase that holds that element.

A defect's formation energy is

E_f = E_defect − E_perfect + E_corr − Σ n_i μ_i + q (E_v + E_F),

where n_i atoms of element i are added from a reservoir at the chemical potential μ_i, q is the defect's charge, E_v is the top of the valence band, E_F is the Fermi level above it, and E_corr removes what the charge owes to the cell's finite size. The sections that follow find each term.

### The band edges and the screening

These are the small cell's levels, in eV, at the k-points that hold the valence band's top and the conduction band's bottom.

```
 spin component 1
 k-point     1 :      -0.5000    0.0000    0.0000
  band No.  band energies     occupation
    206       0.0968      1.00000
    207       0.1433      1.00000
    208       0.7196      1.00000
    209       0.7295      1.00000
    210       2.0014      0.00000
    211       2.0139      0.00000
    212       2.1470      0.00000

 spin component 2
 k-point     5 :       0.0000    0.0000    0.5000
  band No.  band energies     occupation
    207       0.1410      1.00000
    208       0.6340      1.00000
    209       0.6385      1.00000
    210       1.9841      0.00000
    211       2.0358      0.00000
    212       2.1394      0.00000
    213       2.2082      0.00000
```

In the small cell the valence band's top is at 0.730 eV and the conduction band's bottom at 1.984 eV, from the cell's mean electrostatic potential. That is a gap of 1.25 eV with the Hubbard term, against 1.00 eV with the fuller PAW datasets and cutoff of the crystal's own relaxation and no such term, where the spins were also parallel.

The edges aren't shifted to a hybrid functional's here, so E_v = 0.730 eV and the gap of 1.25 eV are those of r²SCAN+rVV10+U. The calculation of the optical properties, which has its error bar, gave this polymorph an HSE06 gap of 2.14 eV, 0.89 eV wider than the one used here. So a level's distance from an edge may be off by about that much, and the free carriers are probably overcounted.

A charged defect is screened by both the electrons and the relaxed ions, so its correction needs the static permittivity.

DFT gave this polymorph's dielectric response for other orderings, so its mean over directions stands in for the tensor, and its principal values are 10.3, 10.3 and 10.3.

| Static permittivity | x | y | z |
|---|---|---|---|
| x | 10.29 | 0.00 | 0.00 |
| y | 0.00 | 10.29 | 0.00 |
| z | 0.00 | 0.00 | 10.29 |

### The chemical potentials

The potentials must add up to the crystal's energy, and mustn't be so high that another phase would grow instead. From the competing phases that the structure search had relaxed in its learned potential, those that bound this region were picked, with the pure elements, and calculated with the supercells' settings. Each takes the form that that potential puts lowest at 0 K, or a nearly equal one, so molecular elements are solids or lone molecules with no thermal energy. A U suits ions and not metals, so the pure metals that have one, and their alloys, may be far too high, the more so if they ran without moments. That shifts their Δμ and every value against the pure elements, but cancels under any condition that those phases don't bound. A phase whose cell had already been relaxed in DFT, for the crystal's stability, keeps that cell, and only its atoms move.

VASP's last line for each phase is this, with the cell that it's for.

```
Fe2Br6          1 F= -.11014991E+03 E0= -.11014991E+03  d E =-.995197E-18  mag=    10.0000
Fe1Br2          1 F= -.41755408E+02 E0= -.41755408E+02  d E =-.111960E-18  mag=     4.0000
Ba1             1 F= -.26196922E+02 E0= -.26193928E+02  d E =-.598876E-02
Br1Ag1          1 F= -.34964456E+02 E0= -.34964456E+02  d E =-.219996E-23
Ba4Br8          1 F= -.23960457E+03 E0= -.23960457E+03  d E =-.595295E-12
Mg1Br2          1 F= -.35289858E+02 E0= -.35289858E+02  d E =-.227758E-20
Zn2Br4          1 F= -.75407387E+02 E0= -.75407387E+02  d E =-.756613E-35
Fe1             1 F= -.12444699E+02 E0= -.12442964E+02  d E =-.347074E-02  mag=     2.8417
Ag1             1 F= -.21045678E+02 E0= -.21044910E+02  d E =-.153641E-02
Zn4Br16Ba4      1 F= -.39039848E+03 E0= -.39039848E+03  d E =-.476140E-37
Br4             1 F= -.52246917E+02 E0= -.52246917E+02  d E =-.217037E-35
Mg2             1 F= -.80571146E+01 E0= -.80553713E+01  d E =-.348669E-02
Zn2             1 F= -.17116649E+02 E0= -.17116188E+02  d E =-.922897E-03
```

A phase's energy is its E0 over its atoms, and its formation energy is that less the pure elements' in the same proportions. For the crystal that is −17.0947 − (0.1852 × (−26.1939) + 0.0370 × (−4.0277) + 0.0370 × (−8.5581) + 0.0370 × (−12.4430) + 0.0370 × (−21.0449) + 0.6667 × (−13.0617)) = −1.830 eV per atom.

| Phase | Space group | Energy (eV/atom) | Formation energy (eV/atom) | In the learned potential | Source |
|---|---|---|---|---|---|
| FeBr₃ | R-3 | −13.7687 | −0.862 | −0.677 | DFT |
| FeBr₂ | P-3m1 | −13.9185 | −1.063 | −0.833 | DFT |
| Ba | Im-3m | −26.1939 | 0.000 | 0.000 | DFT |
| AgBr | Fm-3m | −17.4822 | −0.429 | −0.462 | DFT |
| BaBr₂ | Pnma | −19.9670 | −2.528 | −2.585 | DFT |
| MgBr₂ | P-3m1 | −11.7633 | −1.713 | −1.765 | DFT |
| ZnBr₂ | P4_2/nmc | −12.5679 | −1.007 | −1.099 | DFT |
| Fe | Im-3m | −12.4430 | 0.000 | 0.000 | DFT |
| Ag | Fm-3m | −21.0449 | 0.000 | 0.000 | DFT |
| BaZnBr₄ | Pnna | −16.2666 | −1.767 | −1.843 | DFT |
| Br | Cmce | −13.0617 | 0.000 | 0.000 | DFT |
| Mg | P6_3/mmc | −4.0277 | 0.000 | 0.000 | DFT |
| Zn | P6_3/mmc | −8.5581 | 0.000 | 0.000 | DFT |
| Ba₅MgZnFeAgBr₁₈ | P1 | −17.0947 | −1.830 |  | DFT |

With these settings the crystal lies 36 meV per atom above a mixture of FeBr₃, AgBr, BaBr₂, MgBr₂ and ZnBr₂, so no chemical potentials make it stable. A choice has to be made, and the one made here is to raise every other phase by those 36 meV per atom. The crystal then just touches that mixture, and the potentials can move only as far as the mixture's own can. This describes a metastable crystal that is kept from splitting, and a potential can exceed its pure element's by that much.

Writing Δμ for a potential less the pure element's, the crystal requires 0.1852 Δμ(Ba) + 0.0370 Δμ(Mg) + 0.0370 Δμ(Zn) + 0.0370 Δμ(Fe) + 0.0370 Δμ(Ag) + 0.6667 Δμ(Br) = −1.830 eV. The region's corners are these, in eV.

| Δμ(Ba) | Δμ(Mg) | Δμ(Zn) | Δμ(Fe) | Δμ(Ag) | Δμ(Br) | Phases that it touches |
|---|---|---|---|---|---|---|
| −7.55 | −5.10 | −2.99 | −3.41 | −0.82 | 0.04 | FeBr₃, AgBr, BaBr₂, MgBr₂, ZnBr₂, BaZnBr₄, Br |
| −7.03 | −4.59 | −2.47 | −2.64 | −0.56 | −0.22 | FeBr₃, FeBr₂, AgBr, BaBr₂, MgBr₂, ZnBr₂, BaZnBr₄ |

Two conditions are followed in full, each the mean of the corners at one extreme. Br-rich, where the crystal touches FeBr₃, AgBr, BaBr₂, MgBr₂, ZnBr₂, BaZnBr₄ and Br, has Δμ = −7.55 eV for Ba, −5.10 eV for Mg, −2.99 eV for Zn, −3.41 eV for Fe, −0.82 eV for Ag and 0.04 eV for Br. Br-poor, where the crystal touches FeBr₃, FeBr₂, AgBr, BaBr₂, MgBr₂, ZnBr₂ and BaZnBr₄, has Δμ = −7.03 eV for Ba, −4.59 eV for Mg, −2.47 eV for Zn, −2.64 eV for Fe, −0.56 eV for Ag and −0.22 eV for Br.

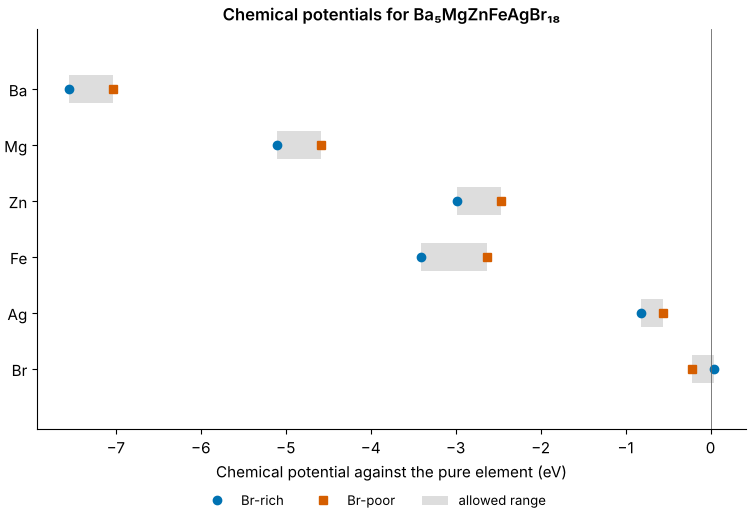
The range over which each element's chemical potential can vary, and its values under the two conditions that are used. The ranges aren't independent, since the potentials must add up to the crystal's own energy.

### Choosing each defect's site

The small cell has 27 distinct sites, and the widest corners of the atoms' Voronoi cells give 8 distinct voids. Its vectors are (9.176, −0.026, −0.007), (−2.400, 7.677, 9.455) and (−0.538, −11.522, 9.484) Å.

| Site | Fractional coordinates | In the small cell | Nearest atom (Å) |
|---|---|---|---|
| Ba1 | 0.824 0.902 0.011 | 2 |  |
| Ba2 | 0.105 0.578 0.837 | 2 |  |
| Ba3 | 0.955 0.442 0.175 | 2 |  |
| Ba4 | 0.462 0.518 0.242 | 2 |  |
| Ba5 | 0.283 0.233 0.002 | 2 |  |
| Mg1 | 0.650 0.627 0.705 | 2 |  |
| Zn1 | 0.831 0.287 0.913 | 2 |  |
| Fe1 | 0.315 0.870 0.051 | 2 |  |
| Ag1 | 0.566 0.598 0.966 | 2 |  |
| Br1 | 0.082 0.746 0.007 | 2 |  |
| Br2 | 0.712 0.664 0.113 | 2 |  |
| Br3 | 0.057 0.307 0.830 | 2 |  |
| Br4 | 0.906 0.196 0.050 | 2 |  |
| Br5 | 0.209 0.289 0.213 | 2 |  |
| Br6 | 0.832 0.740 0.822 | 2 |  |
| Br7 | 0.445 0.536 0.809 | 2 |  |
| Br8 | 0.266 0.496 0.039 | 2 |  |
| Br9 | 0.377 0.775 0.176 | 2 |  |
| Br10 | 0.181 0.527 0.362 | 2 |  |
| Br11 | 0.524 0.541 0.550 | 2 |  |
| Br12 | 0.159 0.498 0.614 | 2 |  |
| Br13 | 0.796 0.471 0.717 | 2 |  |
| Br14 | 0.572 0.247 0.870 | 2 |  |
| Br15 | 0.838 0.475 0.969 | 2 |  |
| Br16 | 0.592 0.317 0.142 | 2 |  |
| Br17 | 0.783 0.535 0.332 | 2 |  |
| Br18 | 0.452 0.807 0.927 | 2 |  |
| void 1 | 0.077 0.168 0.685 | 2 | 2.81 |
| void 2 | 0.963 0.813 0.156 | 2 | 2.71 |
| void 3 | 0.955 0.651 0.211 | 2 | 2.65 |
| void 4 | 0.211 0.079 0.692 | 2 | 2.62 |
| void 5 | 0.145 0.122 0.640 | 2 | 2.61 |
| void 6 | 0.377 0.151 0.172 | 2 | 2.61 |
| void 7 | 0.517 0.887 0.486 | 2 | 2.59 |
| void 8 | 0.341 0.835 0.353 | 2 | 2.57 |

Every vacancy, interstitial and antisite was first relaxed, shaken and neutral, in the potential PET-MAD, with the far atoms held, and the lowest site of each kind went on to DFT. Cations and anions were put on one another's sites only where their electronegativities are close. Such a potential knows no charge states, so a charged defect may prefer another site. The table gives the energy that it returned for each, in eV, with a star where the relaxation hadn't ended. The perfect supercell's was −419.305.

| Defect | Sites | Chosen |
|---|---|---|
| Ba vacancy | Ba1 −408.973; Ba2 −408.847; Ba3 −409.503; Ba4 −409.275; Ba5 −409.112 | Ba3 |
| Ba interstitial | void 1 −426.090; void 2 −426.082*; void 3 −426.118; void 4 −425.955; void 5 −426.048; void 6 −424.455*; void 7 −426.285*; void 8 −425.477 | void 7 |
| Ba-on-Mg antisite | Mg1 −421.185 | Mg1 |
| Ba-on-Zn antisite | Zn1 −423.499 | Zn1 |
| Ba-on-Fe antisite | Fe1 −419.137 | Fe1 |
| Ba-on-Ag antisite | Ag1 −423.378 | Ag1 |
| Mg vacancy | Mg1 −411.894 | Mg1 |
| Mg interstitial | void 1 −423.911; void 2 −423.870; void 3 −423.860; void 4 −423.595*; void 5 −423.482; void 6 −422.762; void 7 −423.575*; void 8 −424.043 | void 8 |
| Mg-on-Ba antisite | Ba1 −415.281; Ba2 −415.356; Ba3 −415.606; Ba4 −415.408*; Ba5 −415.006 | Ba3 |
| Mg-on-Zn antisite | Zn1 −421.554 | Zn1 |
| Mg-on-Fe antisite | Fe1 −416.765 | Fe1 |
| Mg-on-Ag antisite | Ag1 −421.099 | Ag1 |
| Zn vacancy | Zn1 −414.072 | Zn1 |
| Zn interstitial | void 1 −421.913; void 2 −421.181; void 3 −421.550*; void 4 −422.096*; void 5 −422.105*; void 6 −420.770; void 7 −421.169; void 8 −422.094 | void 5 |
| Zn-on-Ba antisite | Ba1 −412.858; Ba2 −412.885; Ba3 −413.106; Ba4 −413.046; Ba5 −412.357 | Ba3 |
| Zn-on-Mg antisite | Mg1 −416.889 | Mg1 |
| Zn-on-Fe antisite | Fe1 −414.427 | Fe1 |
| Zn-on-Ag antisite | Ag1 −419.002 | Ag1 |
| Fe vacancy | Fe1 −409.233 | Fe1 |
| Fe interstitial | void 1 −426.075*; void 2 −425.446; void 3 −424.772; void 4 −425.292*; void 5 −425.743*; void 6 −425.255; void 7 −425.488; void 8 −425.352 | void 1 |
| Fe-on-Ba antisite | Ba1 −417.430*; Ba2 −416.755*; Ba3 −417.727; Ba4 −417.195*; Ba5 −416.445* | Ba3 |
| Fe-on-Mg antisite | Mg1 −421.611 | Mg1 |
| Fe-on-Zn antisite | Zn1 −423.634 | Zn1 |
| Fe-on-Ag antisite | Ag1 −423.092 | Ag1 |
| Ag vacancy | Ag1 −415.099 | Ag1 |
| Ag interstitial | void 1 −422.704; void 2 −422.695; void 3 −422.697; void 4 −422.571*; void 5 −422.675*; void 6 −421.914; void 7 −422.593*; void 8 −422.648 | void 1 |
| Ag-on-Ba antisite | Ba1 −413.337; Ba2 −413.284; Ba3 −413.682; Ba4 −413.572; Ba5 −413.316 | Ba3 |
| Ag-on-Mg antisite | Mg1 −416.769 | Mg1 |
| Ag-on-Zn antisite | Zn1 −419.018 | Zn1 |
| Ag-on-Fe antisite | Fe1 −413.980 | Fe1 |
| Br vacancy | Br1 −416.295; Br2 −416.011; Br3 −416.023; Br4 −416.135; Br5 −416.344; Br6 −416.305; Br7 −416.273; Br8 −416.035; Br9 −416.741; Br10 −415.964; Br11 −416.108; Br12 −416.277; Br13 −416.385; Br14 −416.259; Br15 −416.481; Br16 −416.074; Br17 −416.186; Br18 −416.262 | Br9 |
| Br interstitial | void 1 −420.836; void 2 −420.833*; void 3 −420.797; void 4 −420.797; void 5 −420.829; void 6 −419.662; void 7 −419.641; void 8 −419.564* | void 1 |

Together these 111 relaxations took 9 min of wall time on 60 CPU cores.

As a check on that choice, the same relaxations were made in PET-OMat. The two potentials move the perfect crystal's atoms from DFT's places by 0.18 and 0.02 Å (root mean square). Where the second prefers another site, that one went to DFT too, and the lower energy counts.

| Defect | Sites |
|---|---|
| Ba vacancy | Ba1 −369.282; Ba2 −369.157; Ba3 −369.346; Ba4 −369.216; Ba5 −369.197 |
| Ba interstitial | void 1 −383.848; void 2 −383.813; void 3 −383.831; void 4 −383.709; void 5 −383.797; void 6 −382.524*; void 7 −382.989; void 8 −382.913 |
| Ba-on-Mg antisite | Mg1 −379.827 |
| Ba-on-Zn antisite | Zn1 −381.868 |
| Ba-on-Fe antisite | Fe1 −375.416* |
| Ba-on-Ag antisite | Ag1 −381.955 |
| Mg vacancy | Mg1 −371.791 |
| Mg interstitial | void 1 −381.688; void 2 −381.542; void 3 −381.388; void 4 −381.543*; void 5 −381.485*; void 6 −381.084; void 7 −381.529; void 8 −381.657 |
| Mg-on-Ba antisite | Ba1 −374.896; Ba2 −374.883; Ba3 −374.901*; Ba4 −374.896; Ba5 −374.536 |
| Mg-on-Zn antisite | Zn1 −380.485 |
| Mg-on-Fe antisite | Fe1 −374.121 |
| Mg-on-Ag antisite | Ag1 −379.984 |
| Zn vacancy | Zn1 −373.760 |
| Zn interstitial | void 1 −379.659; void 2 −379.305; void 3 −379.225; void 4 −379.445; void 5 −379.921*; void 6 −379.117; void 7 −379.212; void 8 −379.714 |
| Zn-on-Ba antisite | Ba1 −372.559; Ba2 −372.507; Ba3 −372.742; Ba4 −372.845; Ba5 −372.310 |
| Zn-on-Mg antisite | Mg1 −375.979 |
| Zn-on-Fe antisite | Fe1 −371.877 |
| Zn-on-Ag antisite | Ag1 −377.890 |
| Fe vacancy | Fe1 −367.725 |
| Fe interstitial | void 1 −385.893; void 2 −385.739*; void 3 −385.171; void 4 −385.458; void 5 −386.134*; void 6 −385.154; void 7 −385.274; void 8 −385.490 |
| Fe-on-Ba antisite | Ba1 −378.715; Ba2 −378.409; Ba3 −378.549; Ba4 −378.716; Ba5 −378.081 |
| Fe-on-Mg antisite | Mg1 −381.988 |
| Fe-on-Zn antisite | Zn1 −384.250 |
| Fe-on-Ag antisite | Ag1 −383.599 |
| Ag vacancy | Ag1 −374.832 |
| Ag interstitial | void 1 −380.661; void 2 −380.700; void 3 −380.709; void 4 −380.632; void 5 −380.651; void 6 −380.485*; void 7 −380.556; void 8 −380.757* |
| Ag-on-Ba antisite | Ba1 −372.945; Ba2 −372.849; Ba3 −372.978; Ba4 −373.037; Ba5 −372.761* |
| Ag-on-Mg antisite | Mg1 −375.807 |
| Ag-on-Zn antisite | Zn1 −377.926 |
| Ag-on-Fe antisite | Fe1 −371.265 |
| Br vacancy | Br1 −375.999; Br2 −375.545; Br3 −375.478; Br4 −375.612; Br5 −375.821; Br6 −375.655; Br7 −375.438; Br8 −375.425; Br9 −376.059; Br10 −375.538; Br11 −375.951; Br12 −375.918; Br13 −375.844; Br14 −375.788; Br15 −375.978; Br16 −375.527; Br17 −375.793; Br18 −375.899 |
| Br interstitial | void 1 −378.635; void 2 −378.680; void 3 −378.556; void 4 −378.824; void 5 −378.868; void 6 −378.183; void 7 −378.422; void 8 −378.355 |

Together these 111 relaxations took 4 min of wall time on 60 CPU cores.

### How a charged supercell is read

A charged supercell has a neutralising background, and its charge meets its own images. The correction is that of Kumagai and Oba: the energy of a point charge's lattice in the permittivity above is taken away, and so is q times the constant by which the potential at the far atoms differs from that point charge's. The scatter about that constant, to which strain, shifted layers and any carrier held far from the defect also add, goes into the error bar. One thing is added to their method. A host atom whose potential misses the far atoms' median by over 1.5 V, and five times their median miss, has usually changed its charge or its bonds. So it and its nearest neighbours aren't counted among the far atoms.

Each defect's orbitals are measured from the perfect supercell's highest filled level, 0.696 eV, after aligning the two cells' mean potentials. Those well inside its gap, which ends at 1.30 eV on this scale, are listed, with the last filled and first empty ones. That highest level isn't E_v, since the supercell's one k-point misses the true band edges. In the same functional those lie at 0.03 and 1.29 eV on this scale. Atoms are numbered as in each supercell.

An orbital spans 1/Σw² atoms, where w are its shares in the atoms' spheres. The perfect supercell's highest filled and lowest empty orbitals span 7.7 and 2.6. A carrier counts as gone to a band if its orbital spans over 40% as many atoms as that band's, and lies no more than 0.35 eV into the gap from it. If the orbital closely resembles the band's own, twice that depth is allowed. An orbital that spans at most 12 atoms, and is centred within 3.2 Å of the defect, always counts as the defect's own. So does one that is mostly on a single ion, or whose band's edge is itself a level of single ions.

### The defects, one by one

Each energy's error bar adds these in quadrature, in this order: its change with the second sampling of k, the charge times the scatter of the far atoms' potentials, and the energy that the optimiser still expected to gain, or that of the last three steps where a large force was left. The sum goes up to the next 0.01 eV, unless it's within 0.003 eV of the one below, and is never under 0.01 eV. In VASP's lines F is the free energy and E0 the energy without smearing, which is the one used, and the count of steps starts again whenever the program did. Each defect's first charges were guessed from its ions' nominal charges or valence electrons, and go up to three steps towards neutral or just past it. The cheaper defects at least got a further charge where the last was stable and wouldn't repel another carrier, or lost a carrier to a band, and some a second start where two charges had relaxed to different structures. A transition level's error bar is found in the same way, from the difference of its two states' changes with k and from their other parts, over the change of charge.

The nominal charges, +2 for Ba, +2 for Mg, +2 for Zn, +3 for Fe, +1 for Ag and −1 for Br, balance the formula and choose the charges and dopants that are tried. They needn't be the ions' real ones.

#### The Ba vacancy, on site Ba3

##### Charge 0

VASP printed this energy after each step of the relaxation, in eV, and then these last iterations.

```
   1 F= -.18101942E+04 E0= -.18101865E+04  d E =-.154429E-01  mag=     1.1942
   1 F= -.18114015E+04 E0= -.18113942E+04  d E =-.147306E-01  mag=    -0.8516
   1 F= -.18115921E+04 E0= -.18115858E+04  d E =-.126044E-01  mag=    -1.4782
   1 F= -.18117014E+04 E0= -.18116945E+04  d E =-.139200E-01  mag=     0.6866
   1 F= -.18117043E+04 E0= -.18116975E+04  d E =-.134774E-01  mag=     0.6951
   1 F= -.18117287E+04 E0= -.18117207E+04  d E =-.181173E+04  mag=     0.6913
   2 F= -.18117600E+04 E0= -.18117523E+04  d E =-.181176E+04  mag=     0.6488
   3 F= -.18116429E+04 E0= -.18116348E+04  d E =-.181164E+04  mag=     0.8543
   4 F= -.18107796E+04 E0= -.18107746E+04  d E =-.181078E+04  mag=     0.4532
   5 F= -.18116246E+04 E0= -.18116185E+04  d E =-.181162E+04  mag=     0.4867
   6 F= -.18117360E+04 E0= -.18117299E+04  d E =-.181174E+04  mag=     0.5339
   7 F= -.18118026E+04 E0= -.18117966E+04  d E =-.181180E+04  mag=     0.5935
   8 F= -.18117408E+04 E0= -.18117353E+04  d E =-.181174E+04  mag=     0.5233
   9 F= -.18096253E+04 E0= -.18096218E+04  d E =-.180963E+04  mag=     0.3262
  10 F= -.18114703E+04 E0= -.18114668E+04  d E =-.181147E+04  mag=     0.3077
  11 F= -.18116712E+04 E0= -.18116685E+04  d E =-.181167E+04  mag=     0.1150
  12 F= -.18116837E+04 E0= -.18116819E+04  d E =-.181168E+04  mag=    -0.0493
  13 F= -.18117084E+04 E0= -.18117058E+04  d E =-.181171E+04  mag=     0.2086
  14 F= -.18116309E+04 E0= -.18116289E+04  d E =-.181163E+04  mag=     0.1422
   1 F= -.18117660E+04 E0= -.18117624E+04  d E =-.719614E-02  mag=     0.0896
   1 F= -.18118223E+04 E0= -.18118192E+04  d E =-.600720E-02  mag=     0.0203

       N       E                     dE             d eps       ncg     rms          rms(c)
DAV:   1    -0.181182242352E+04   -0.18118E+04   -0.17731E-02  1875   0.212E-01    0.317E-01
DAV:   2    -0.181182227864E+04    0.14488E-03   -0.83744E-04   930   0.603E-02    0.288E-01
DAV:   3    -0.181182225190E+04    0.26734E-04   -0.21857E-04   960   0.361E-02
   1 F= -.18118223E+04 E0= -.18118192E+04  d E =-.600720E-02  mag=     0.0203

  free  energy   TOTEN  =     -1811.82225190 eV
  energy  without entropy=    -1811.81624470  energy(sigma->0) =    -1811.81924830
```

It started from PET-MAD's structure, with the bonds round one or two ions bent to hold the extra charge, slightly shaken. In 21 steps F fell by 1.63 eV, E0 ended at −1811.8193 eV, and the largest force ended at 0.144 eV/Å. The relaxation hadn't ended, with about 0.07 eV still to gain, so the energy is an upper bound. The cell's moment is 0.05 μB, against 0.00 without the defect.

Its atoms are Mg 1 to 4, Fe 5 to 8, Zn 9 to 12, Br 13 to 84, Ag 85 to 88 and Ba 89 to 107. These are the relaxed atoms nearest to the defect, and any others that moved far, with the moments that VASP found in their spheres.

| Atom | From the defect (Å) | Offset x, y, z (Å) | Moved (Å) | Moment (μB) |
|---|---|---|---|---|
| Br27 | 3.11 | −0.99 2.53 −1.52 | 0.20 | −0.05 |
| Br53 | 3.14 | 2.47 −1.59 −1.09 | 0.20 | 0.00 |
| Br29 | 3.16 | −1.70 −0.99 2.47 | 0.23 | 0.00 |
| Br28 | 3.51 | −3.09 −0.60 −1.55 | 0.09 | 0.00 |
| Br16 | 3.67 | 0.10 −0.55 −3.63 | 0.17 | 0.00 |
| Br36 | 3.74 | −0.98 −3.58 −0.46 | 0.42 | 0.10 |
| Br56 | 3.93 | 3.20 2.12 −0.83 | 0.43 | −0.09 |
| Br58 | 3.97 | 1.94 −2.22 2.66 | 0.70 | −0.06 |
| Br14 | 4.18 | −2.91 2.55 1.57 | 0.24 | −0.04 |
| Mg2 | 4.21 | −1.93 −2.58 −2.71 | 0.22 | 0.00 |
| Zn9 | 4.24 | −0.67 1.75 −3.81 | 0.19 | 0.00 |
| Br49 | 4.45 | 0.52 4.23 1.29 | 0.03 | 0.12 |
| Ba101 | 4.45 | 4.25 −0.29 1.29 | 0.20 | 0.00 |
| Ba91 | 4.85 | −4.65 −0.25 1.35 | 0.12 | 0.00 |
| Zn10 | 5.33 | −1.97 −0.26 4.95 | 0.58 | 0.00 |
| Br74 | 8.82 | 1.68 0.20 8.65 | 0.37 | 0.07 |
| Ag88 | 8.98 | 6.59 −6.06 −0.74 | 0.36 | 0.07 |

VASP's levels round the last filled one were these, in eV.

```
 spin component 1
 k-point     1 :       0.2300   -0.2300    0.2080
  band No.  band energies     occupation
    408       0.0671      1.00000
    409       0.1041      1.00000
    410       0.1670      1.00000
    411       0.2483      1.00000
    412       0.5081      1.00000
    413       0.5991      0.96774
    414       0.6478      0.05508
    415       1.8777      0.00000
    416       1.9184      0.00000
    417       2.0161      0.00000
    418       2.0318      0.00000
    419       2.0345      0.00000
 spin component 2
 k-point     1 :       0.2300   -0.2300    0.2080
  band No.  band energies     occupation
    408       0.0658      1.00000
    409       0.0872      1.00000
    410       0.1226      1.00000
    411       0.2994      1.00000
    412       0.4608      1.00000
    413       0.6046      0.92730
    414       0.6485      0.04988
    415       1.9506      0.00000
    416       1.9598      0.00000
    417       1.9931      0.00000
    418       2.0004      0.00000
    419       2.0932      0.00000
```

The mean potential at the atoms differs from the perfect cell's so that +0.144 eV is added to each, and the perfect cell's highest filled level, 0.696 eV, is taken away. The shares are from VASP's projections on the atoms.

| Spin | Band | Level (eV) | Filling | Atoms spanned | Largest shares |
|---|---|---|---|---|---|
| up | 413 | 0.05 | 0.97 | 6.8 | Ag85 32%, Ag87 12%, Br14 12% |
| up | 414 | 0.10 | 0.06 | 7.3 | Ag87 29%, Ag85 13%, Br56 11% |
| down | 413 | 0.05 | 0.93 | 5.4 | Ag88 38%, Br68 11%, Br45 11% |
| down | 414 | 0.10 | 0.05 | 6.1 | Ag86 33%, Br37 12%, Br36 12% |

The orbital that holds the hole, or part of it, spans 7.3 atoms and lies near the valence band's edge, so the hole has gone to the band. From this start the defect doesn't localise that carrier, so this isn't counted as a charge state of its own. The carrier is taken as free, which leaves out any weaker binding.

##### Charge −1

VASP printed this energy after each step of the relaxation, in eV, and then these last iterations.

```
   1 F= -.18099682E+04 E0= -.18099662E+04  d E =-.410283E-02  mag=     1.0066
   1 F= -.18104079E+04 E0= -.18104033E+04  d E =-.910213E-02  mag=     0.5436
   1 F= -.18107286E+04 E0= -.18107223E+04  d E =-.124766E-01  mag=    -0.5494
   1 F= -.18109309E+04 E0= -.18109276E+04  d E =-.646882E-02  mag=    -0.4056
   1 F= -.18110173E+04 E0= -.18110127E+04  d E =-.915538E-02  mag=     0.9991
   1 F= -.18110168E+04 E0= -.18110116E+04  d E =-.104623E-01  mag=     0.3642
   1 F= -.18110510E+04 E0= -.18110445E+04  d E =-.181105E+04  mag=    -0.1581
   2 F= -.18110910E+04 E0= -.18110844E+04  d E =-.181109E+04  mag=    -0.1279
   3 F= -.18111274E+04 E0= -.18111207E+04  d E =-.181113E+04  mag=    -0.0937
   4 F= -.18111555E+04 E0= -.18111504E+04  d E =-.181116E+04  mag=     0.2334
   5 F= -.18111788E+04 E0= -.18111731E+04  d E =-.181118E+04  mag=     0.2748
   6 F= -.18111899E+04 E0= -.18111846E+04  d E =-.181119E+04  mag=     0.2319
   7 F= -.18112002E+04 E0= -.18111948E+04  d E =-.181120E+04  mag=     0.2575
   8 F= -.18112069E+04 E0= -.18112016E+04  d E =-.181121E+04  mag=     0.2657
   9 F= -.18112128E+04 E0= -.18112076E+04  d E =-.181121E+04  mag=     0.2618
  10 F= -.18112182E+04 E0= -.18112129E+04  d E =-.181122E+04  mag=     0.2624
  11 F= -.18112274E+04 E0= -.18112223E+04  d E =-.181123E+04  mag=     0.2495
  12 F= -.18112149E+04 E0= -.18112095E+04  d E =-.181121E+04  mag=     0.2414
  13 F= -.18112362E+04 E0= -.18112307E+04  d E =-.181124E+04  mag=     0.2433
  14 F= -.18112386E+04 E0= -.18112332E+04  d E =-.181124E+04  mag=     0.2408
  15 F= -.18112415E+04 E0= -.18112361E+04  d E =-.181124E+04  mag=     0.2255
  16 F= -.18112417E+04 E0= -.18112362E+04  d E =-.181124E+04  mag=     0.2055
  17 F= -.18112450E+04 E0= -.18112395E+04  d E =-.181124E+04  mag=     0.1867
  18 F= -.18112442E+04 E0= -.18112388E+04  d E =-.181124E+04  mag=     0.1842
  19 F= -.18112431E+04 E0= -.18112376E+04  d E =-.181124E+04  mag=     0.1854
  20 F= -.18112455E+04 E0= -.18112400E+04  d E =-.181125E+04  mag=     0.1839
  21 F= -.18112460E+04 E0= -.18112405E+04  d E =-.181125E+04  mag=     0.1751
  22 F= -.18112477E+04 E0= -.18112422E+04  d E =-.181125E+04  mag=     0.1701
  23 F= -.18112493E+04 E0= -.18112437E+04  d E =-.181125E+04  mag=     0.1549
  24 F= -.18112503E+04 E0= -.18112448E+04  d E =-.181125E+04  mag=     0.1512
   1 F= -.18112510E+04 E0= -.18112454E+04  d E =-.111849E-01  mag=     0.1382

       N       E                     dE             d eps       ncg     rms          rms(c)
...
DAV:   4    -0.181130154206E+04    0.23853E-01   -0.45886E-02  1800   0.609E-01    0.265E+00
DAV:   5    -0.181124719500E+04    0.54347E-01   -0.17800E-01  1830   0.870E-01    0.135E+00
DAV:   6    -0.181125228170E+04   -0.50867E-02   -0.49632E-02  1890   0.482E-01    0.130E+00
DAV:   7    -0.181125101127E+04    0.12704E-02   -0.12457E-02  1800   0.229E-01    0.626E-01
DAV:   8    -0.181125101092E+04    0.35327E-06   -0.42852E-03  2010   0.173E-01    0.280E-01
DAV:   9    -0.181125096775E+04    0.43175E-04   -0.13333E-03  1545   0.993E-02
   1 F= -.18112510E+04 E0= -.18112454E+04  d E =-.111849E-01  mag=     0.1382

  free  energy   TOTEN  =     -1811.25096775 eV
  energy  without entropy=    -1811.23978280  energy(sigma->0) =    -1811.24537527
```

It started from the perfect crystal's positions, with the bonds round one or two ions bent to hold the extra charge, slightly shaken. In 31 steps F fell by 1.28 eV, E0 ended at −1811.2454 eV, and the largest force ended at 0.035 eV/Å. The cell's moment is 0.11 μB, against 0.00 without the defect.

Its atoms are Mg 1 to 4, Fe 5 to 8, Zn 9 to 12, Br 13 to 84, Ag 85 to 88 and Ba 89 to 107. These are the relaxed atoms nearest to the defect, and any others that moved far, with the moments that VASP found in their spheres.

| Atom | From the defect (Å) | Offset x, y, z (Å) | Moved (Å) | Moment (μB) |
|---|---|---|---|---|
| Br27 | 2.91 | −0.79 2.39 −1.45 | 0.42 | 0.02 |
| Br53 | 3.14 | 2.49 −1.56 −1.11 | 0.18 | 0.00 |
| Br29 | 3.14 | −1.73 −1.02 2.41 | 0.18 | 0.00 |
| Br28 | 3.49 | −3.08 −0.54 −1.55 | 0.07 | 0.00 |
| Br36 | 3.59 | −0.88 −3.45 −0.44 | 0.27 | −0.05 |
| Br16 | 3.71 | 0.11 −0.58 −3.67 | 0.21 | 0.01 |
| Br56 | 3.89 | 3.15 2.12 −0.84 | 0.39 | 0.07 |
| Br58 | 3.96 | 1.90 −2.23 2.67 | 0.70 | −0.06 |
| Mg2 | 4.17 | −1.92 −2.57 −2.66 | 0.24 | 0.00 |
| Br14 | 4.21 | −2.94 2.60 1.51 | 0.28 | 0.02 |
| Zn9 | 4.22 | −0.64 1.74 −3.79 | 0.21 | 0.00 |
| Ba101 | 4.43 | 4.22 −0.29 1.30 | 0.22 | 0.00 |
| Br49 | 4.49 | 0.50 4.27 1.30 | 0.06 | 0.12 |
| Ba91 | 4.85 | −4.67 −0.16 1.32 | 0.09 | 0.00 |
| Ag85 | 4.88 | −3.22 3.56 −0.90 | 0.70 | 0.03 |
| Zn10 | 5.22 | −1.93 −0.33 4.84 | 0.71 | 0.00 |
| Ag88 | 9.19 | 6.85 −6.06 −0.93 | 0.68 | −0.01 |

VASP's levels round the last filled one were these, in eV.

```
 spin component 1
 k-point     1 :       0.2300   -0.2300    0.2080
  band No.  band energies     occupation
    409       0.1240      1.00000
    410       0.1491      1.00000
    411       0.3825      1.00000
    412       0.5063      1.00000
    413       0.5451      1.00000
    414       0.6600      0.55277
    415       1.8368      0.00000
    416       1.8693      0.00000
    417       1.9788      0.00000
    418       2.0527      0.00000
    419       2.0702      0.00000
    420       2.0827      0.00000
 spin component 2
 k-point     1 :       0.2300   -0.2300    0.2080
  band No.  band energies     occupation
    408       0.0786      1.00000
    409       0.1082      1.00000
    410       0.1411      1.00000
    411       0.4437      1.00000
    412       0.5283      1.00000
    413       0.5365      1.00000
    414       0.6637      0.44723
    415       1.9216      0.00000
    416       1.9284      0.00000
    417       1.9792      0.00000
    418       1.9848      0.00000
    419       2.0689      0.00000
```

The mean potential at the atoms differs from the perfect cell's so that +0.124 eV is added to each, and the perfect cell's highest filled level, 0.696 eV, is taken away. The shares are from VASP's projections on the atoms.

| Spin | Band | Level (eV) | Filling | Atoms spanned | Largest shares |
|---|---|---|---|---|---|
| up | 414 | 0.09 | 0.55 | 4.5 | Ag86 42%, Br37 13%, Br36 12% |
| up | 415 | 1.26 | 0.00 | 1.5 | Fe6 82%, Br39 9% |
| down | 413 | −0.04 | 1.00 | 6.8 | Ag88 32%, Br45 13%, Br68 11% |
| down | 414 | 0.09 | 0.45 | 5.4 | Ag87 36%, Br56 14%, Br50 12% |

The orbital that holds the hole, or part of it, spans 4.5 atoms and lies near the valence band's edge, so the hole has gone to the band. From this start the defect doesn't localise that carrier, so this isn't counted as a charge state of its own. The carrier is taken as free, which leaves out any weaker binding.

##### Charge −2

VASP printed this energy after each step of the relaxation, in eV, and then these last iterations.

```
   1 F= -.18095533E+04 E0= -.18095533E+04  d E =-.354122E-37  mag=    -0.0000
   1 F= -.18100382E+04 E0= -.18100382E+04  d E =-.291462E-21  mag=    -0.0110
   1 F= -.18102294E+04 E0= -.18102294E+04  d E =-.514050E-13  mag=     0.0013
   1 F= -.18103112E+04 E0= -.18103112E+04  d E =-.606856E-27  mag=     0.0000
   1 F= -.18103891E+04 E0= -.18103891E+04  d E =-.475431E-36  mag=     0.0018
   1 F= -.18104012E+04 E0= -.18104012E+04  d E =-.368257E-22  mag=     0.0037
   1 F= -.18104440E+04 E0= -.18104440E+04  d E =-.256709E-11  mag=     0.0000
   1 F= -.18104676E+04 E0= -.18104676E+04  d E =-.304696E-42  mag=    -0.0000
   1 F= -.18104847E+04 E0= -.18104847E+04  d E =-.990014E-34  mag=     0.0000
   1 F= -.18104940E+04 E0= -.18104940E+04  d E =-.767021E-34  mag=     0.0000
   1 F= -.18104994E+04 E0= -.18104994E+04  d E =-.491908E-35  mag=     0.0000
   1 F= -.18105054E+04 E0= -.18105054E+04  d E =-.222750E-34  mag=     0.0000
   1 F= -.18105105E+04 E0= -.18105105E+04  d E =-.653772E-35  mag=     0.0000
   1 F= -.18105148E+04 E0= -.18105148E+04  d E =-.183740E-35  mag=     0.0000
   1 F= -.18105179E+04 E0= -.18105179E+04  d E =-.204388E-36  mag=     0.0000
   1 F= -.18105223E+04 E0= -.18105223E+04  d E =-.105603E-32  mag=     0.0000

       N       E                     dE             d eps       ncg     rms          rms(c)
...
DAV:   9    -0.181052518239E+04    0.77051E-02   -0.32786E-02  2136   0.432E-01    0.354E-01
DAV:  10    -0.181052596502E+04   -0.78262E-03   -0.21789E-02  1728   0.203E-01    0.371E-01
DAV:  11    -0.181052385370E+04    0.21113E-02   -0.26703E-03  1880   0.167E-01    0.261E-01
DAV:  12    -0.181052194827E+04    0.19054E-02   -0.87142E-03  2024   0.277E-01    0.122E-01
DAV:  13    -0.181052234493E+04   -0.39665E-03   -0.51402E-03  1944   0.106E-01    0.873E-02
DAV:  14    -0.181052231093E+04    0.33999E-04   -0.41670E-04   880   0.515E-02
   1 F= -.18105223E+04 E0= -.18105223E+04  d E =-.105603E-32  mag=     0.0000

  free  energy   TOTEN  =     -1810.52231093 eV
  energy  without entropy=    -1810.52231093  energy(sigma->0) =    -1810.52231093
```

At this charge every ion could keep its nominal one. It started from the perfect crystal's positions, slightly shaken. In 16 steps F fell by 0.97 eV, E0 ended at −1810.5223 eV, and the largest force ended at 0.069 eV/Å. The cell's moment is 0.00 μB, against 0.00 without the defect.

Its atoms are Mg 1 to 4, Fe 5 to 8, Zn 9 to 12, Br 13 to 84, Ag 85 to 88 and Ba 89 to 107. These are the relaxed atoms nearest to the defect, and any others that moved far, with the moments that VASP found in their spheres.

| Atom | From the defect (Å) | Offset x, y, z (Å) | Moved (Å) | Moment (μB) |
|---|---|---|---|---|
| Br27 | 3.03 | −0.93 2.46 −1.51 | 0.28 | 0.00 |
| Br29 | 3.24 | −1.75 −1.02 2.52 | 0.22 | 0.00 |
| Br53 | 3.26 | 2.60 −1.61 −1.13 | 0.07 | 0.00 |
| Br36 | 3.47 | −0.79 −3.35 −0.44 | 0.16 | 0.00 |
| Br28 | 3.50 | −3.09 −0.56 −1.55 | 0.08 | 0.00 |
| Br16 | 3.70 | 0.13 −0.57 −3.66 | 0.19 | 0.01 |
| Br56 | 3.76 | 3.03 2.06 −0.87 | 0.25 | 0.00 |
| Br58 | 3.96 | 1.95 −2.21 2.65 | 0.69 | −0.06 |
| Br14 | 4.20 | −2.93 2.57 1.56 | 0.26 | 0.01 |
| Mg2 | 4.20 | −1.96 −2.63 −2.63 | 0.18 | 0.00 |
| Zn9 | 4.22 | −0.66 1.73 −3.79 | 0.21 | 0.00 |
| Ba101 | 4.44 | 4.24 −0.21 1.28 | 0.19 | 0.00 |
| Br49 | 4.47 | 0.50 4.25 1.30 | 0.04 | 0.12 |
| Ba91 | 4.82 | −4.63 −0.18 1.32 | 0.12 | 0.00 |
| Ag85 | 4.99 | −3.44 3.53 −0.81 | 0.46 | 0.00 |
| Zn10 | 5.41 | −1.99 −0.25 5.02 | 0.51 | 0.00 |
| Ag86 | 6.36 | −2.58 −5.78 −0.60 | 0.38 | −0.01 |
| Ag88 | 8.95 | 6.55 −6.06 −0.75 | 0.33 | 0.00 |

VASP's levels round the last filled one were these, in eV.

```
 spin component 1
 k-point     1 :       0.2300   -0.2300    0.2080
  band No.  band energies     occupation
    409       0.1421      1.00000
    410       0.1724      1.00000
    411       0.5516      1.00000
    412       0.6199      1.00000
    413       0.6889      1.00000
    414       0.7777      1.00000
    415       1.8083      0.00000
    416       1.8505      0.00000
    417       1.9595      0.00000
    418       2.0227      0.00000
    419       2.0394      0.00000
    420       2.0462      0.00000
 spin component 2
 k-point     1 :       0.2300   -0.2300    0.2080
  band No.  band energies     occupation
    409       0.1219      1.00000
    410       0.1639      1.00000
    411       0.5519      1.00000
    412       0.6266      1.00000
    413       0.6856      1.00000
    414       0.7743      1.00000
    415       1.8890      0.00000
    416       1.9140      0.00000
    417       1.9317      0.00000
    418       1.9767      0.00000
    419       2.0359      0.00000
    420       2.0706      0.00000
```

The mean potential at the atoms differs from the perfect cell's so that +0.104 eV is added to each, and the perfect cell's highest filled level, 0.696 eV, is taken away. The shares are from VASP's projections on the atoms.

| Spin | Band | Level (eV) | Filling | Atoms spanned | Largest shares |
|---|---|---|---|---|---|
| up | 414 | 0.19 | 1.00 | 4 | Ag87 46%, Br56 13%, Br55 12% |
| up | 415 | 1.22 | 0.00 | 1.4 | Fe6 83%, Br39 9% |
| down | 414 | 0.18 | 1.00 | 4 | Ag87 45%, Br56 13%, Br55 11% |
| down | 415 | 1.30 | 0.00 | 1.5 | Fe5 80%, Br21 10%, Br13 3% |

VASP's potentials at the atoms were these, in eV.

```
       1 -43.6219       2 -43.4896       3 -43.5447       4 -43.6306       5 -55.9803
       6 -56.0590       7 -55.9454       8 -56.0091       9 -42.7981      10 -42.9550
      11 -43.0603      12 -43.0582      13 -68.7961      14 -68.0443      15 -68.5276
      16 -68.5258      17 -68.1488      18 -68.4858      19 -68.5967      20 -68.2792
      21 -68.6885      22 -68.1622      23 -69.0006      24 -68.8905      25 -68.0637
      26 -68.4007      27 -68.2249      28 -68.1352      29 -68.0588      30 -68.7118
      31 -68.8386      32 -68.2755      33 -68.5010      34 -68.8235      35 -68.2604
      36 -68.1200      37 -68.3588      38 -68.3857      39 -68.7754      40 -68.1610
      41 -68.8951      42 -68.8195      43 -68.1196      44 -68.4180      45 -68.1968
      46 -68.5553      47 -68.0428      48 -68.8338      49 -68.7017      50 -68.2765
      51 -68.3743      52 -68.8326      53 -67.7231      54 -68.4617      55 -68.3586
      56 -68.1446      57 -68.6785      58 -68.4349      59 -68.8922      60 -68.6527
      61 -68.1693      62 -68.4969      63 -68.6195      64 -68.5041      65 -68.1485
      66 -68.7657      67 -68.7036      68 -68.4629      69 -68.4136      70 -68.8528
      71 -68.2216      72 -68.5019      73 -68.5767      74 -68.2678      75 -68.3784
      76 -68.1512      77 -68.9766      78 -68.7879      79 -68.0682      80 -68.5087
      81 -68.5693      82 -68.5561      83 -68.1776      84 -68.6654      85 -80.8236
      86 -80.8010      87 -80.8046      88 -80.9618      89 -43.2730      90 -43.1747
      91 -43.1400      92 -43.3008      93 -43.2920      94 -43.0929      95 -43.4487
      96 -43.1536      97 -43.4293      98 -43.3094      99 -43.0427     100 -43.4837
     101 -43.2530     102 -43.2506     103 -43.4011     104 -43.0905     105 -43.4732
     106 -43.2036     107 -43.3501
```

The point-charge model gives +0.530 eV for the images. Beyond 6.96 Å the 59 far atoms' potentials differ from the model's by +0.052 V, with a scatter of 0.082 V. So E_corr = 0.530 − (−2)(0.052) = +0.633 eV.

E_defect − E_perfect = −1810.5223 − (−1846.2724) = 35.750 eV.

With the second sampling of k the same atoms gave this.

```
   1 F= -.18105148E+04 E0= -.18105148E+04  d E =-.509679E-15  mag=    -0.0001
```

There the difference is −1810.5148 − (−1846.2641) = 35.749 eV. The error bar is √(0.001² + 0.163² + 0.003²), which is rounded to 0.17 eV.

Against the pure elements, with E_F = 0, E_f = 35.750 + (0.633) + (−26.194) + (−2)(0.730) = 8.73 ± 0.17 eV. It becomes 8.73 + (−7.55) = 1.18 eV when Br-rich and 8.73 + (−7.03) = 1.70 eV when Br-poor.

##### Its transition levels

Only charge −2 counts as a state of its own, so no level is found.

#### The Ba interstitial, from void 7

##### Charge +2

VASP printed this energy after each step of the relaxation, in eV, and then these last iterations.

```
   1 F= -.18799794E+04 E0= -.18799794E+04  d E =-.198402E-40  mag=    -0.0000
   1 F= -.18803512E+04 E0= -.18803512E+04  d E =-.188035E+04  mag=     0.0197
   2 F= -.18804983E+04 E0= -.18804983E+04  d E =-.188050E+04  mag=     0.0034
   3 F= -.18805463E+04 E0= -.18805463E+04  d E =-.188055E+04  mag=     0.0167
   4 F= -.18805767E+04 E0= -.18805767E+04  d E =-.188058E+04  mag=     0.0146
   5 F= -.18805951E+04 E0= -.18805951E+04  d E =-.188060E+04  mag=     0.0016
   6 F= -.18806046E+04 E0= -.18806046E+04  d E =-.188060E+04  mag=    -0.0011
   7 F= -.18806080E+04 E0= -.18806080E+04  d E =-.188061E+04  mag=    -0.0003
   8 F= -.18806074E+04 E0= -.18806074E+04  d E =-.188061E+04  mag=     0.0000
   9 F= -.18805988E+04 E0= -.18805988E+04  d E =-.188060E+04  mag=     0.0022
  10 F= -.18806121E+04 E0= -.18806121E+04  d E =-.188061E+04  mag=     0.0003
  11 F= -.18805734E+04 E0= -.18805734E+04  d E =-.188057E+04  mag=    -0.0004
  12 F= -.18806162E+04 E0= -.18806162E+04  d E =-.188062E+04  mag=     0.0005
  13 F= -.18806171E+04 E0= -.18806171E+04  d E =-.188062E+04  mag=    -0.0003
  14 F= -.18806172E+04 E0= -.18806172E+04  d E =-.188062E+04  mag=     0.0003
  15 F= -.18806176E+04 E0= -.18806176E+04  d E =-.188062E+04  mag=    -0.0011
  16 F= -.18806181E+04 E0= -.18806181E+04  d E =-.188062E+04  mag=    -0.0001
  17 F= -.18806166E+04 E0= -.18806166E+04  d E =-.188062E+04  mag=    -0.0004
   1 F= -.18806189E+04 E0= -.18806189E+04  d E =-.553708E-20  mag=     0.0000
   1 F= -.18805278E+04 E0= -.18805278E+04  d E =-.335314E-29  mag=     0.0157
   1 F= -.18806186E+04 E0= -.18806186E+04  d E =-.406151E-37  mag=     0.0004

       N       E                     dE             d eps       ncg     rms          rms(c)
...
DAV:  15    -0.188062751560E+04    0.33744E-01   -0.49254E-02  2336   0.881E-01    0.561E-01
DAV:  16    -0.188062174694E+04    0.57687E-02   -0.53254E-02  2128   0.429E-01    0.546E-01
DAV:  17    -0.188061918719E+04    0.25598E-02   -0.14684E-02  2232   0.323E-01    0.369E-01
DAV:  18    -0.188061823623E+04    0.95096E-03   -0.62219E-03  2240   0.252E-01    0.279E-01
DAV:  19    -0.188061855894E+04   -0.32271E-03   -0.65016E-03  2168   0.168E-01    0.162E-01
DAV:  20    -0.188061858413E+04   -0.25189E-04   -0.81791E-04  1208   0.580E-02
   1 F= -.18806186E+04 E0= -.18806186E+04  d E =-.406151E-37  mag=     0.0004

  free  energy   TOTEN  =     -1880.61858413 eV
  energy  without entropy=    -1880.61858413  energy(sigma->0) =    -1880.61858413
```

At this charge every ion could keep its nominal one. It started from PET-MAD's structure, slightly shaken. In 21 steps F fell by 0.64 eV, E0 ended at −1880.6186 eV, and the largest force ended at 0.049 eV/Å. The cell's moment is 0.00 μB, against 0.00 without the defect.

Its atoms are Mg 1 to 4, Fe 5 to 8, Zn 9 to 12, Br 13 to 84, Ag 85 to 88 and Ba 89 to 109. These are the relaxed atoms nearest to the defect, and any others that moved far, with the moments that VASP found in their spheres.

| Atom | From the defect (Å) | Offset x, y, z (Å) | Moved (Å) | Moment (μB) |
|---|---|---|---|---|
| Ba109 (the defect's) | 0.00 | 0.00 0.00 0.00 |  | 0.00 |
| Br45 | 3.05 | 2.84 −1.12 −0.16 | 0.79 | 0.00 |
| Br73 | 3.07 | −1.80 2.30 −0.94 | 0.85 | 0.00 |
| Br44 | 3.29 | 0.31 −1.46 −2.93 | 0.15 | 0.01 |
| Br68 | 3.29 | 0.52 −1.16 3.04 | 0.18 | −0.01 |
| Br38 | 3.36 | −3.06 −1.27 0.55 | 0.42 | 0.00 |
| Br72 | 3.38 | 1.38 2.87 1.14 | 0.12 | −0.01 |
| Br43 | 3.47 | 1.74 1.97 −2.27 | 0.21 | 0.00 |
| Ag88 | 3.52 | −2.01 −0.47 2.85 | 2.27 | −0.02 |
| Br46 | 3.92 | 0.22 −3.91 0.14 | 0.16 | 0.00 |
| Mg4 | 3.98 | 0.27 3.82 −1.10 | 0.46 | 0.00 |
| Br84 | 4.17 | −2.18 2.23 2.76 | 0.05 | −0.09 |
| Zn10 | 4.39 | 2.77 −1.85 −2.87 | 0.65 | 0.00 |
| Ba98 | 4.60 | −2.50 −3.25 −2.09 | 0.25 | 0.00 |
| Ba107 | 5.32 | −1.41 −4.11 3.07 | 0.49 | 0.00 |
| Br75 | 6.07 | −3.17 −0.85 5.11 | 0.37 | −0.17 |

These pairs are much closer than any of their kind in the perfect crystal: Fe–Ag at 3.16 Å.

VASP's levels round the last filled one were these, in eV.

```
 spin component 1
 k-point     1 :       0.2300   -0.2300    0.2080
  band No.  band energies     occupation
    417       0.2501      1.00000
    418       0.2754      1.00000
    419       0.3131      1.00000
    420       0.8352      1.00000
    421       0.8721      1.00000
    422       0.9874      1.00000
    423       1.9655      0.00000
    424       2.0489      0.00000
    425       2.1125      0.00000
    426       2.1195      0.00000
    427       2.1945      0.00000
    428       2.2115      0.00000
 spin component 2
 k-point     1 :       0.2300   -0.2300    0.2080
  band No.  band energies     occupation
    417       0.2441      1.00000
    418       0.2699      1.00000
    419       0.3319      1.00000
    420       0.8324      1.00000
    421       0.8687      1.00000
    422       0.9878      1.00000
    423       2.0627      0.00000
    424       2.0821      0.00000
    425       2.1412      0.00000
    426       2.2026      0.00000
    427       2.2208      0.00000
    428       2.2972      0.00000
```

The mean potential at the atoms differs from the perfect cell's so that −0.095 eV is added to each, and the perfect cell's highest filled level, 0.696 eV, is taken away. The shares are from VASP's projections on the atoms.

| Spin | Band | Level (eV) | Filling | Atoms spanned | Largest shares |
|---|---|---|---|---|---|
| up | 422 | 0.20 | 1.00 | 3.4 | Ag86 51%, Br32 13%, Br37 10% |
| up | 423 | 1.18 | 0.00 | 1.7 | Fe8 75%, Br75 11%, Br60 3% |
| down | 422 | 0.20 | 1.00 | 3.3 | Ag86 51%, Br32 13%, Br37 11% |
| down | 423 | 1.27 | 0.00 | 1.4 | Fe5 85%, Br21 7%, Br30 3% |

VASP's potentials at the atoms were these, in eV.

```
       1 -43.3450       2 -43.2414       3 -43.2404       4 -43.4105       5 -55.8334
       6 -55.7457       7 -55.7504       8 -55.9277       9 -42.6363      10 -42.9067
      11 -42.7271      12 -42.6478      13 -68.5299      14 -68.1065      15 -68.2038
      16 -68.4848      17 -67.9226      18 -68.1933      19 -68.1490      20 -68.0938
      21 -68.5184      22 -68.0296      23 -68.7304      24 -68.5939      25 -67.7330
      26 -68.1094      27 -68.2581      28 -68.2190      29 -68.4304      30 -68.6619
      31 -68.5203      32 -67.9906      33 -68.1448      34 -68.4912      35 -68.0600
      36 -68.1556      37 -68.1075      38 -68.8456      39 -68.4348      40 -67.8979
      41 -68.6169      42 -68.5654      43 -68.1540      44 -68.6855      45 -68.3369
      46 -68.4031      47 -67.7887      48 -68.5136      49 -68.4815      50 -68.1357
      51 -68.1623      52 -68.7402      53 -67.8457      54 -68.1285      55 -68.2132
      56 -68.0939      57 -68.3601      58 -68.0081      59 -68.7163      60 -68.6332
      61 -67.8019      62 -68.2249      63 -68.2319      64 -68.2280      65 -67.8342
      66 -68.4951      67 -68.5634      68 -68.5984      69 -68.2469      70 -68.5114
      71 -67.9483      72 -68.3045      73 -68.0506      74 -67.9760      75 -68.8608
      76 -67.8253      77 -68.7494      78 -68.5371      79 -67.8134      80 -68.1315
      81 -68.2435      82 -68.1806      83 -67.9763      84 -68.7969      85 -80.6011
      86 -80.4890      87 -80.6588      88 -81.6194      89 -43.1278      90 -42.7979
      91 -43.1946      92 -42.9921      93 -43.0132      94 -43.0076      95 -42.8768
      96 -43.1589      97 -42.6997      98 -43.1489      99 -42.9011     100 -42.7335
     101 -43.2100     102 -42.8354     103 -43.0864     104 -43.0803     105 -42.7511
     106 -43.1271     107 -42.9776     108 -42.9925     109 -42.9671
```

The point-charge model gives +0.530 eV for the images. Beyond 6.96 Å the 62 far atoms' potentials differ from the model's by −0.073 V, with a scatter of 0.055 V. So E_corr = 0.530 − (+2)(−0.073) = +0.676 eV.

E_defect − E_perfect = −1880.6186 − (−1846.2724) = −34.346 eV.

With the second sampling of k the same atoms gave this.

```
   1 F= -.18806097E+04 E0= -.18806097E+04  d E =-.578713E-17  mag=    -0.0001
```

There the difference is −1880.6097 − (−1846.2641) = −34.346 eV. The error bar is √(0.001² + 0.110² + 0.002²), which is rounded to 0.11 eV.

Against the pure elements, with E_F = 0, E_f = −34.346 + (0.676) − (−26.194) + (+2)(0.730) = −6.02 ± 0.11 eV. It becomes −6.02 − (−7.55) = 1.53 eV when Br-rich and −6.02 − (−7.03) = 1.01 eV when Br-poor.

##### Charge +2, another start, from void 1

VASP printed this energy after each step of the relaxation, in eV, and then these last iterations.

```
   1 F= -.18799717E+04 E0= -.18799717E+04  d E =-.788589E-33  mag=    -0.0000
   1 F= -.18802378E+04 E0= -.18802378E+04  d E =-.188024E+04  mag=    -0.0027
   2 F= -.18803614E+04 E0= -.18803614E+04  d E =-.188036E+04  mag=    -0.0012
   3 F= -.18804047E+04 E0= -.18804047E+04  d E =-.188040E+04  mag=     0.0014
   4 F= -.18804331E+04 E0= -.18804331E+04  d E =-.188043E+04  mag=     0.0019
   5 F= -.18804493E+04 E0= -.18804493E+04  d E =-.188045E+04  mag=    -0.0005
   6 F= -.18804595E+04 E0= -.18804595E+04  d E =-.188046E+04  mag=     0.0014
   7 F= -.18804650E+04 E0= -.18804650E+04  d E =-.188047E+04  mag=     0.0001
   8 F= -.18804652E+04 E0= -.18804652E+04  d E =-.188047E+04  mag=     0.0013
   9 F= -.18804352E+04 E0= -.18804352E+04  d E =-.188044E+04  mag=     0.0019
  10 F= -.18804718E+04 E0= -.18804718E+04  d E =-.188047E+04  mag=    -0.0011
  11 F= -.18804782E+04 E0= -.18804782E+04  d E =-.188048E+04  mag=    -0.0002
  12 F= -.18804736E+04 E0= -.18804736E+04  d E =-.188047E+04  mag=     0.0011
  13 F= -.18804834E+04 E0= -.18804834E+04  d E =-.188048E+04  mag=     0.0002
  14 F= -.18804818E+04 E0= -.18804818E+04  d E =-.188048E+04  mag=     0.0001
  15 F= -.18804843E+04 E0= -.18804843E+04  d E =-.188048E+04  mag=     0.0002
  16 F= -.18804851E+04 E0= -.18804851E+04  d E =-.188049E+04  mag=    -0.0002
  17 F= -.18804870E+04 E0= -.18804870E+04  d E =-.188049E+04  mag=     0.0001
  18 F= -.18804864E+04 E0= -.18804864E+04  d E =-.188049E+04  mag=     0.0004
  19 F= -.18804884E+04 E0= -.18804884E+04  d E =-.188049E+04  mag=    -0.0000
  20 F= -.18804861E+04 E0= -.18804861E+04  d E =-.188049E+04  mag=    -0.0005
   1 F= -.18804888E+04 E0= -.18804888E+04  d E =-.759905E-20  mag=     0.0000

       N       E                     dE             d eps       ncg     rms          rms(c)
...
DAV:   4    -0.188048939477E+04    0.93151E-01   -0.42809E-01  1776   0.941E-01    0.670E-01
DAV:   5    -0.188049489244E+04   -0.54977E-02   -0.12616E-01  2160   0.510E-01    0.739E-01
DAV:   6    -0.188049333783E+04    0.15546E-02   -0.66756E-03  2544   0.161E-01    0.420E-01
DAV:   7    -0.188048981215E+04    0.35257E-02   -0.40735E-03  1952   0.168E-01    0.142E-01
DAV:   8    -0.188048893480E+04    0.87735E-03   -0.53211E-03  1992   0.128E-01    0.134E-01
DAV:   9    -0.188048884515E+04    0.89649E-04   -0.19815E-03  1584   0.674E-02
   1 F= -.18804888E+04 E0= -.18804888E+04  d E =-.759905E-20  mag=     0.0000

  free  energy   TOTEN  =     -1880.48884515 eV
  energy  without entropy=    -1880.48884515  energy(sigma->0) =    -1880.48884515
```

At this charge every ion could keep its nominal one. It started from PET-OMat's structure, slightly shaken. In 22 steps F fell by 0.52 eV, E0 ended at −1880.4888 eV, and the largest force ended at 0.043 eV/Å. The cell's moment is 0.00 μB, against 0.00 without the defect.

Its atoms are Mg 1 to 4, Fe 5 to 8, Zn 9 to 12, Br 13 to 84, Ag 85 to 88 and Ba 89 to 109. These are the relaxed atoms nearest to the defect, and any others that moved far, with the moments that VASP found in their spheres.

| Atom | From the defect (Å) | Offset x, y, z (Å) | Moved (Å) | Moment (μB) |
|---|---|---|---|---|
| Ba109 (the defect's) | 0.00 | 0.00 0.00 0.00 |  | 0.00 |
| Br15 | 3.04 | −0.12 −1.14 2.82 | 0.74 | 0.00 |
| Br31 | 3.19 | 0.47 2.70 −1.62 | 0.37 | −0.09 |
| Br68 | 3.22 | −2.89 0.78 −1.19 | 0.27 | 0.00 |
| Br39 | 3.24 | 3.09 0.96 0.24 | 0.33 | −0.16 |
| Br40 | 3.31 | 1.65 −2.87 −0.22 | 0.56 | 0.00 |
| Br83 | 3.39 | −1.83 −2.80 −0.55 | 0.26 | 0.00 |
| Br24 | 3.47 | 0.47 2.92 1.83 | 0.20 | −0.08 |
| Fe6 | 3.96 | 2.29 3.23 0.01 | 0.39 | −4.02 |
| Ba96 | 4.00 | 0.02 −2.32 −3.26 | 0.69 | 0.00 |
| Br61 | 4.16 | −2.70 1.69 2.68 | 0.14 | −0.01 |
| Br74 | 4.35 | 2.56 −0.02 −3.51 | 0.21 | 0.00 |
| Ba104 | 4.48 | −2.40 3.79 0.10 | 0.26 | 0.00 |
| Br45 | 4.52 | −1.08 0.62 −4.34 | 0.17 | 0.00 |
| Zn11 | 4.52 | −2.42 −2.17 3.14 | 0.52 | 0.00 |
| Ba90 | 5.29 | −0.33 1.17 5.15 | 0.37 | 0.00 |
| Ag88 | 5.36 | −3.61 1.81 −3.53 | 0.37 | 0.00 |
| Br18 | 6.43 | −0.97 −5.37 −3.39 | 0.33 | 0.01 |

VASP's levels round the last filled one were these, in eV.

```
 spin component 1
 k-point     1 :       0.2300   -0.2300    0.2080
  band No.  band energies     occupation
    417       0.2798      1.00000
    418       0.3915      1.00000
    419       0.7392      1.00000
    420       0.7534      1.00000
    421       0.8188      1.00000
    422       0.9498      1.00000
    423       1.9412      0.00000
    424       1.9791      0.00000
    425       2.0226      0.00000
    426       2.0985      0.00000
    427       2.1557      0.00000
    428       2.2120      0.00000
 spin component 2
 k-point     1 :       0.2300   -0.2300    0.2080
  band No.  band energies     occupation
    417       0.2622      1.00000
    418       0.3511      1.00000
    419       0.7362      1.00000
    420       0.7565      1.00000
    421       0.8206      1.00000
    422       0.9415      1.00000
    423       2.1323      0.00000
    424       2.1396      0.00000
    425       2.1730      0.00000
    426       2.1844      0.00000
    427       2.2856      0.00000
    428       2.2910      0.00000
```

The mean potential at the atoms differs from the perfect cell's so that −0.099 eV is added to each, and the perfect cell's highest filled level, 0.696 eV, is taken away. The shares are from VASP's projections on the atoms.

| Spin | Band | Level (eV) | Filling | Atoms spanned | Largest shares |
|---|---|---|---|---|---|
| up | 422 | 0.16 | 1.00 | 3.3 | Ag87 51%, Br50 13%, Br55 10% |
| up | 423 | 1.15 | 0.00 | 1.5 | Fe6 81%, Br39 9%, Br22 3% |
| up | 424 | 1.18 | 0.00 | 1.2 | Fe6 90%, Br39 3%, Br48 3% |
| down | 422 | 0.15 | 1.00 | 3.4 | Ag87 51%, Br50 13%, Br55 10% |
| down | 423 | 1.34 | 0.00 | 2.7 | Fe7 48%, Fe5 36%, Br21 4% |

VASP's potentials at the atoms were these, in eV.

```
       1 -43.3672       2 -43.2700       3 -43.3430       4 -43.2502       5 -55.7509
       6 -56.0151       7 -55.7119       8 -55.7391       9 -42.5996      10 -42.8025
      11 -43.0463      12 -42.6190      13 -68.5471      14 -68.0713      15 -68.9231
      16 -68.3980      17 -67.9768      18 -68.3955      19 -68.3919      20 -68.1300
      21 -68.4176      22 -68.2829      23 -68.8994      24 -68.7165      25 -67.8387
      26 -68.1678      27 -68.1612      28 -68.2887      29 -67.7392      30 -68.6137
      31 -68.9080      32 -68.1073      33 -68.1087      34 -68.6620      35 -68.0105
      36 -68.1520      37 -68.3522      38 -68.0433      39 -68.6487      40 -68.2929
      41 -68.7166      42 -68.5002      43 -67.8649      44 -68.2502      45 -68.4844
      46 -68.3506      47 -67.7928      48 -68.6135      49 -68.4924      50 -67.8601
      51 -68.1416      52 -68.8461      53 -67.8023      54 -68.1430      55 -68.2047
      56 -68.1173      57 -68.4551      58 -67.7883      59 -68.6667      60 -68.4879
      61 -67.9269      62 -68.4015      63 -68.4579      64 -68.1847      65 -67.9360
      66 -68.5320      67 -68.4497      68 -68.4655      69 -68.2479      70 -68.4606
      71 -68.0830      72 -68.1958      73 -68.1307      74 -68.0869      75 -68.4048
      76 -67.8321      77 -68.7412      78 -68.6732      79 -67.7258      80 -68.1034
      81 -68.1943      82 -68.1978      83 -68.3143      84 -68.4507      85 -80.6711
      86 -80.7275      87 -80.5700      88 -80.6386      89 -43.2429      90 -42.8774
      91 -42.9906      92 -42.8190      93 -43.2286      94 -42.8925      95 -42.8576
      96 -43.0653      97 -42.7638      98 -43.0567      99 -42.8211     100 -42.7242
     101 -43.1738     102 -42.7593     103 -43.0184     104 -43.0725     105 -42.6452
     106 -43.1049     107 -43.0161     108 -43.0918     109 -43.3652
```

The point-charge model gives +0.530 eV for the images. Beyond 6.96 Å the 64 far atoms' potentials differ from the model's by −0.087 V, with a scatter of 0.056 V. So E_corr = 0.530 − (+2)(−0.087) = +0.704 eV.

E_defect − E_perfect = −1880.4888 − (−1846.2724) = −34.216 eV.

With the second sampling of k the same atoms gave this.

```
   1 F= -.18804831E+04 E0= -.18804831E+04  d E =-.158040E-12  mag=    -0.0001
```

There the difference is −1880.4831 − (−1846.2641) = −34.219 eV. The error bar is √(0.003² + 0.113² + 0.006²), which is rounded to 0.12 eV.

Against the pure elements, with E_F = 0, E_f = −34.216 + (0.704) − (−26.194) + (+2)(0.730) = −5.86 ± 0.12 eV. It becomes −5.86 − (−7.55) = 1.69 eV when Br-rich and −5.86 − (−7.03) = 1.17 eV when Br-poor. The first start shown for this charge has a formation energy lower by 0.158 eV, and that one counts.

##### Charge +1

VASP printed this energy after each step of the relaxation, in eV, and then these last iterations.

```
   1 F= -.18783122E+04 E0= -.18783122E+04  d E =-.202509E-11  mag=     1.0013
   1 F= -.18787960E+04 E0= -.18787960E+04  d E =-.187880E+04  mag=     1.0028
   2 F= -.18791276E+04 E0= -.18791276E+04  d E =-.187913E+04  mag=     0.9954
   3 F= -.18791917E+04 E0= -.18791917E+04  d E =-.187919E+04  mag=     0.9950
   4 F= -.18792386E+04 E0= -.18792386E+04  d E =-.187924E+04  mag=     1.0001
   5 F= -.18792673E+04 E0= -.18792673E+04  d E =-.187927E+04  mag=     0.9998
   6 F= -.18792877E+04 E0= -.18792877E+04  d E =-.187929E+04  mag=     0.9995
   7 F= -.18792975E+04 E0= -.18792975E+04  d E =-.187930E+04  mag=     0.9991
   8 F= -.18793010E+04 E0= -.18793010E+04  d E =-.187930E+04  mag=     0.9999
   9 F= -.18793060E+04 E0= -.18793060E+04  d E =-.187931E+04  mag=     1.0001
  10 F= -.18793103E+04 E0= -.18793103E+04  d E =-.187931E+04  mag=     0.9995
  11 F= -.18793135E+04 E0= -.18793135E+04  d E =-.187931E+04  mag=     0.9997
  12 F= -.18793144E+04 E0= -.18793144E+04  d E =-.187931E+04  mag=     0.9990
  13 F= -.18793131E+04 E0= -.18793131E+04  d E =-.187931E+04  mag=     1.0008
  14 F= -.18793167E+04 E0= -.18793167E+04  d E =-.187932E+04  mag=     1.0002
  15 F= -.18793171E+04 E0= -.18793171E+04  d E =-.187932E+04  mag=     1.0002
  16 F= -.18793194E+04 E0= -.18793194E+04  d E =-.187932E+04  mag=     1.0003
  17 F= -.18793171E+04 E0= -.18793171E+04  d E =-.187932E+04  mag=     0.9999
  18 F= -.18793201E+04 E0= -.18793201E+04  d E =-.187932E+04  mag=     0.9997
  19 F= -.18793201E+04 E0= -.18793201E+04  d E =-.187932E+04  mag=     0.9998
   1 F= -.18793226E+04 E0= -.18793226E+04  d E =-.534322E-30  mag=     1.0000

       N       E                     dE             d eps       ncg     rms          rms(c)
...
DAV:   4    -0.187933117806E+04    0.59235E-01   -0.20147E-01  1784   0.653E-01    0.619E-01
DAV:   5    -0.187932634089E+04    0.48372E-02   -0.86362E-02  2168   0.449E-01    0.475E-01
DAV:   6    -0.187932518084E+04    0.11601E-02   -0.11640E-02  2384   0.197E-01    0.341E-01
DAV:   7    -0.187932404485E+04    0.11360E-02   -0.25158E-03  1704   0.115E-01    0.171E-01
DAV:   8    -0.187932276102E+04    0.12838E-02   -0.30501E-03  1712   0.123E-01    0.673E-02
DAV:   9    -0.187932261125E+04    0.14977E-03   -0.18669E-03  1752   0.779E-02
   1 F= -.18793226E+04 E0= -.18793226E+04  d E =-.534322E-30  mag=     1.0000

  free  energy   TOTEN  =     -1879.32261125 eV
  energy  without entropy=    -1879.32261125  energy(sigma->0) =    -1879.32261125
```

It has 1 electron more than the nominal charges would give. It started from PET-MAD's structure, with the bonds round one or two ions bent to hold the extra charge, slightly shaken. In 21 steps F fell by 1.01 eV, E0 ended at −1879.3226 eV, and the largest force ended at 0.050 eV/Å. The cell's moment is 1.00 μB, against 0.00 without the defect.

Its atoms are Mg 1 to 4, Fe 5 to 8, Zn 9 to 12, Br 13 to 84, Ag 85 to 88 and Ba 89 to 109. These are the relaxed atoms nearest to the defect, and any others that moved far, with the moments that VASP found in their spheres.

| Atom | From the defect (Å) | Offset x, y, z (Å) | Moved (Å) | Moment (μB) |
|---|---|---|---|---|
| Ba109 (the defect's) | 0.00 | 0.00 0.00 0.00 |  | 0.00 |
| Br45 | 3.06 | 2.82 −1.17 −0.16 | 0.78 | 0.00 |
| Br73 | 3.06 | −1.81 2.26 −0.99 | 0.87 | 0.00 |
| Br68 | 3.29 | 0.56 −1.18 3.02 | 0.19 | 0.00 |
| Br44 | 3.31 | 0.31 −1.49 −2.93 | 0.17 | 0.01 |
| Br38 | 3.31 | −3.00 −1.29 0.51 | 0.48 | 0.00 |
| Br72 | 3.37 | 1.39 2.86 1.11 | 0.10 | 0.00 |
| Br43 | 3.47 | 1.74 1.94 −2.29 | 0.19 | 0.00 |
| Ag88 | 3.49 | −1.96 −0.40 2.86 | 2.23 | −0.01 |
| Mg4 | 3.95 | 0.26 3.78 −1.12 | 0.48 | 0.00 |
| Br46 | 3.98 | 0.18 −3.97 0.15 | 0.14 | 0.00 |
| Br84 | 4.09 | −2.12 2.23 2.70 | 0.15 | −0.03 |
| Zn10 | 4.44 | 2.75 −1.96 −2.88 | 0.66 | 0.00 |
| Ba98 | 4.63 | −2.52 −3.29 −2.09 | 0.22 | 0.00 |
| Ba107 | 5.30 | −1.52 −3.99 3.13 | 0.32 | 0.00 |
| Br75 | 6.01 | −3.41 −1.33 4.77 | 0.58 | −0.04 |
| Br74 | 6.49 | 6.25 −1.53 0.82 | 0.31 | 0.00 |

These pairs are much closer than any of their kind in the perfect crystal: Fe–Ag at 2.95 Å.

VASP's levels round the last filled one were these, in eV.

```
 spin component 1
 k-point     1 :       0.2300   -0.2300    0.2080
  band No.  band energies     occupation
    418       0.2959      1.00000
    419       0.4310      1.00000
    420       0.7936      1.00000
    421       0.8377      1.00000
    422       0.9288      1.00000
    423       0.9708      1.00000
    424       2.0925      0.00000
    425       2.1756      0.00000
    426       2.2597      0.00000
    427       2.3377      0.00000
    428       2.4280      0.00000
    429       3.6623      0.00000
 spin component 2
 k-point     1 :       0.2300   -0.2300    0.2080
  band No.  band energies     occupation
    417       0.3140      1.00000
    418       0.4613      1.00000
    419       0.5618      1.00000
    420       0.7936      1.00000
    421       0.8325      1.00000
    422       0.9723      1.00000
    423       2.0322      0.00000
    424       2.0566      0.00000
    425       2.1105      0.00000
    426       2.1684      0.00000
    427       2.1803      0.00000
    428       2.2593      0.00000
```

The mean potential at the atoms differs from the perfect cell's so that −0.123 eV is added to each, and the perfect cell's highest filled level, 0.696 eV, is taken away. The shares are from VASP's projections on the atoms.

| Spin | Band | Level (eV) | Filling | Atoms spanned | Largest shares |
|---|---|---|---|---|---|
| up | 422 | 0.11 | 1.00 | 1.4 | Fe8 85%, Br67 4%, Br75 3% |
| up | 423 | 0.15 | 1.00 | 3.5 | Ag86 50%, Br32 12%, Br37 11% |
| up | 424 | 1.27 | 0.00 | 1.5 | Fe6 81%, Br39 11% |
| down | 422 | 0.15 | 1.00 | 3.3 | Ag86 51%, Br32 13%, Br37 11% |
| down | 423 | 1.21 | 0.00 | 1.4 | Fe5 85%, Br21 8%, Br30 3% |

VASP's potentials at the atoms were these, in eV.

```
       1 -43.3736       2 -43.2549       3 -43.1817       4 -43.4505       5 -55.8729
       6 -55.7708       7 -55.7663       8 -53.2018       9 -42.6931      10 -42.9362
      11 -42.7549      12 -42.6592      13 -68.5753      14 -68.1947      15 -68.2587
      16 -68.5710      17 -67.9918      18 -68.2390      19 -68.1972      20 -68.1734
      21 -68.5214      22 -68.0712      23 -68.7355      24 -68.5903      25 -67.7020
      26 -68.1876      27 -68.2994      28 -68.2530      29 -68.4774      30 -68.6480
      31 -68.5402      32 -68.0136      33 -68.1286      34 -68.5730      35 -68.0511
      36 -68.1432      37 -68.1220      38 -68.7135      39 -68.4485      40 -67.9218
      41 -68.6760      42 -68.5758      43 -68.1917      44 -68.7010      45 -68.3393
      46 -68.3725      47 -67.8575      48 -68.5183      49 -68.5311      50 -68.1514
      51 -68.2134      52 -68.8038      53 -67.8712      54 -68.1081      55 -68.1935
      56 -68.0959      57 -68.4332      58 -67.8635      59 -68.3439      60 -68.1827
      61 -67.7910      62 -68.1655      63 -68.2751      64 -68.2881      65 -67.8963
      66 -68.5317      67 -67.9330      68 -68.6011      69 -68.2285      70 -68.4660
      71 -67.9768      72 -68.3422      73 -68.0447      74 -67.9901      75 -68.2168
      76 -67.8852      77 -68.7867      78 -68.5891      79 -67.8092      80 -68.1503
      81 -68.2363      82 -68.1342      83 -67.9963      84 -68.5084      85 -80.6697
      86 -80.5054      87 -80.6743      88 -81.4765      89 -43.2202      90 -42.8500
      91 -43.2259      92 -43.0533      93 -43.0582      94 -42.9447      95 -42.9215
      96 -43.1748      97 -42.7463      98 -43.1375      99 -42.9484     100 -42.7565
     101 -43.2694     102 -42.8604     103 -43.1573     104 -43.0827     105 -42.6916
     106 -43.2445     107 -43.0285     108 -42.9715     109 -42.9594
```

Fe8, 6.0 Å away, lies 2.6 V from the far atoms' median, and its moment has gone from −4.01 to −3.67 μB, so it holds a carrier. So the alignment leaves out Br59 and Br60.

The point-charge model gives +0.132 eV for the images. Beyond 6.96 Å the 60 remaining far atoms' potentials differ from the model's by −0.101 V, with a scatter of 0.063 V. So E_corr = 0.132 − (+1)(−0.101) = +0.233 eV.

E_defect − E_perfect = −1879.3226 − (−1846.2724) = −33.050 eV.

With the second sampling of k the same atoms gave this.

```
   1 F= -.18793094E+04 E0= -.18793094E+04  d E =-.423792E-36  mag=     1.0000
```

There the difference is −1879.3094 − (−1846.2641) = −33.045 eV. The error bar is √(0.005² + 0.063² + 0.004²), which is rounded to 0.07 eV.

Against the pure elements, with E_F = 0, E_f = −33.050 + (0.233) − (−26.194) + (+1)(0.730) = −5.89 ± 0.07 eV. It becomes −5.89 − (−7.55) = 1.65 eV when Br-rich and −5.89 − (−7.03) = 1.14 eV when Br-poor.

##### Charge 0

VASP printed this energy after each step of the relaxation, in eV, and then these last iterations.

```
   1 F= -.18767298E+04 E0= -.18767298E+04  d E =-.333093E-15  mag=     0.0004
   1 F= -.18772159E+04 E0= -.18772159E+04  d E =-.187722E+04  mag=    -0.3210
   2 F= -.18773479E+04 E0= -.18773479E+04  d E =-.187735E+04  mag=    -0.0028
   3 F= -.18775798E+04 E0= -.18775798E+04  d E =-.187758E+04  mag=    -0.0017
   4 F= -.18777917E+04 E0= -.18777917E+04  d E =-.187779E+04  mag=    -0.0015
   5 F= -.18778345E+04 E0= -.18778345E+04  d E =-.187783E+04  mag=    -0.0010
   6 F= -.18778579E+04 E0= -.18778579E+04  d E =-.187786E+04  mag=     0.0011
   7 F= -.18778792E+04 E0= -.18778792E+04  d E =-.187788E+04  mag=    -0.0003
   8 F= -.18778966E+04 E0= -.18778966E+04  d E =-.187790E+04  mag=     0.0002
   9 F= -.18779109E+04 E0= -.18779109E+04  d E =-.187791E+04  mag=    -0.0001
  10 F= -.18779198E+04 E0= -.18779198E+04  d E =-.187792E+04  mag=    -0.0000
  11 F= -.18779263E+04 E0= -.18779263E+04  d E =-.187793E+04  mag=     0.0018
  12 F= -.18779287E+04 E0= -.18779287E+04  d E =-.187793E+04  mag=    -0.0001
  13 F= -.18779324E+04 E0= -.18779324E+04  d E =-.187793E+04  mag=     0.0002
  14 F= -.18779364E+04 E0= -.18779364E+04  d E =-.187794E+04  mag=     0.0008
  15 F= -.18779382E+04 E0= -.18779382E+04  d E =-.187794E+04  mag=    -0.0000
  16 F= -.18779386E+04 E0= -.18779386E+04  d E =-.187794E+04  mag=    -0.0003
  17 F= -.18779400E+04 E0= -.18779400E+04  d E =-.187794E+04  mag=    -0.0007
  18 F= -.18779434E+04 E0= -.18779434E+04  d E =-.187794E+04  mag=    -0.0002
  19 F= -.18779449E+04 E0= -.18779449E+04  d E =-.187794E+04  mag=     0.0003
  20 F= -.18779465E+04 E0= -.18779465E+04  d E =-.187795E+04  mag=     0.0000
  21 F= -.18779492E+04 E0= -.18779492E+04  d E =-.187795E+04  mag=     0.0004
  22 F= -.18779515E+04 E0= -.18779515E+04  d E =-.187795E+04  mag=     0.0001
  23 F= -.18779521E+04 E0= -.18779521E+04  d E =-.187795E+04  mag=     0.0001
   1 F= -.18779532E+04 E0= -.18779532E+04  d E =-.516685E-15  mag=    -0.0000

       N       E                     dE             d eps       ncg     rms          rms(c)
...
DAV:   5    -0.187795769326E+04   -0.42992E-02   -0.64687E-02  2248   0.388E-01    0.544E-01
DAV:   6    -0.187795696245E+04    0.73081E-03   -0.32492E-03  1864   0.128E-01    0.315E-01
DAV:   7    -0.187795513863E+04    0.18238E-02   -0.12101E-03  1464   0.115E-01    0.189E-01
DAV:   8    -0.187795327930E+04    0.18593E-02   -0.34637E-03  2272   0.192E-01    0.124E-01
DAV:   9    -0.187795318523E+04    0.94076E-04   -0.35477E-03  1808   0.977E-02    0.114E-01
DAV:  10    -0.187795323164E+04   -0.46414E-04   -0.63181E-04  1168   0.432E-02
   1 F= -.18779532E+04 E0= -.18779532E+04  d E =-.516685E-15  mag=    -0.0000

  free  energy   TOTEN  =     -1877.95323164 eV
  energy  without entropy=    -1877.95323164  energy(sigma->0) =    -1877.95323164
```

It has 2 electrons more than the nominal charges would give. It started from PET-MAD's structure, with the bonds round one or two ions bent to hold the extra charge, slightly shaken. In 25 steps F fell by 1.22 eV, E0 ended at −1877.9532 eV, and the largest force ended at 0.028 eV/Å. The cell's moment is 0.00 μB, against 0.00 without the defect.

Its atoms are Mg 1 to 4, Fe 5 to 8, Zn 9 to 12, Br 13 to 84, Ag 85 to 88 and Ba 89 to 109. These are the relaxed atoms nearest to the defect, and any others that moved far, with the moments that VASP found in their spheres.

| Atom | From the defect (Å) | Offset x, y, z (Å) | Moved (Å) | Moment (μB) |
|---|---|---|---|---|
| Ba109 (the defect's) | 0.00 | 0.00 0.00 0.00 |  | 0.00 |
| Br73 | 3.06 | −1.80 2.27 −0.97 | 0.93 | 0.00 |
| Br45 | 3.08 | 2.82 −1.23 −0.13 | 0.78 | 0.00 |
| Br38 | 3.30 | −3.03 −1.25 0.34 | 0.64 | 0.00 |
| Br44 | 3.31 | 0.36 −1.61 −2.87 | 0.26 | 0.00 |
| Br68 | 3.31 | 0.51 −1.29 3.01 | 0.20 | 0.00 |
| Br72 | 3.34 | 1.40 2.81 1.12 | 0.09 | 0.00 |
| Br43 | 3.42 | 1.74 1.88 −2.27 | 0.21 | 0.00 |
| Ag88 | 3.49 | −2.03 −0.65 2.76 | 2.25 | −0.01 |
| Mg4 | 3.95 | 0.28 3.78 −1.11 | 0.54 | 0.00 |
| Br84 | 3.97 | −2.06 2.03 2.71 | 0.19 | −0.04 |
| Br46 | 4.09 | 0.18 −4.09 0.16 | 0.09 | 0.00 |
| Zn10 | 4.49 | 2.78 −2.03 −2.88 | 0.66 | 0.00 |
| Ba98 | 4.67 | −2.49 −3.34 −2.11 | 0.23 | 0.00 |
| Ba105 | 5.21 | −4.95 1.55 −0.51 | 0.33 | 0.00 |
| Ba107 | 5.50 | −1.49 −4.25 3.17 | 0.53 | 0.00 |
| Br64 | 5.81 | −0.81 5.75 0.23 | 0.33 | 0.00 |
| Br75 | 6.03 | −3.57 −1.55 4.60 | 0.82 | −0.04 |
| Br74 | 6.53 | 6.29 −1.60 0.78 | 0.35 | 0.00 |
| Ba101 | 7.10 | 2.16 6.47 1.98 | 0.56 | 0.00 |
| Ba106 | 7.17 | −6.06 −3.34 1.90 | 0.32 | 0.00 |
| Ag86 | 8.81 | 8.77 −0.14 0.83 | 0.39 | 0.00 |

These pairs are much closer than any of their kind in the perfect crystal: Fe–Ag at 2.99 Å.

VASP's levels round the last filled one were these, in eV.

```
 spin component 1
 k-point     1 :       0.2300   -0.2300    0.2080
  band No.  band energies     occupation
    418       0.3581      1.00000
    419       0.5873      1.00000
    420       0.7996      1.00000
    421       0.8228      1.00000
    422       0.8568      1.00000
    423       0.8893      1.00000
    424       2.0492      0.00000
    425       2.1568      0.00000
    426       2.2285      0.00000
    427       2.3022      0.00000
    428       2.3988      0.00000
    429       3.5684      0.00000
 spin component 2
 k-point     1 :       0.2300   -0.2300    0.2080
  band No.  band energies     occupation
    418       0.3908      1.00000
    419       0.4770      1.00000
    420       0.8034      1.00000
    421       0.8396      1.00000
    422       0.8891      1.00000
    423       1.0106      1.00000
    424       2.1093      0.00000
    425       2.1712      0.00000
    426       2.2615      0.00000
    427       2.3343      0.00000
    428       2.4318      0.00000
    429       3.8645      0.00000
```

The mean potential at the atoms differs from the perfect cell's so that −0.155 eV is added to each, and the perfect cell's highest filled level, 0.696 eV, is taken away. The shares are from VASP's projections on the atoms.

| Spin | Band | Level (eV) | Filling | Atoms spanned | Largest shares |
|---|---|---|---|---|---|
| up | 423 | 0.04 | 1.00 | 3.5 | Ag86 49%, Br32 12%, Br37 10% |
| up | 424 | 1.20 | 0.00 | 1.5 | Fe6 80%, Br39 11% |
| down | 423 | 0.16 | 1.00 | 1.2 | Fe5 90%, Br13 3% |
| down | 424 | 1.26 | 0.00 | 1.4 | Fe7 83%, Br57 9% |

E_defect − E_perfect = −1877.9532 − (−1846.2724) = −31.681 eV.

With the second sampling of k the same atoms gave this.

```
   1 F= -.18779378E+04 E0= -.18779378E+04  d E =-.372218E-17  mag=    -0.0000
```

There the difference is −1877.9378 − (−1846.2641) = −31.674 eV. The error bar is √(0.007² + 0.003²), which is rounded to 0.01 eV.

Against the pure elements, with E_F = 0, E_f = −31.681 − (−26.194) = −5.49 ± 0.01 eV. It becomes −5.49 − (−7.55) = 2.06 eV when Br-rich and −5.49 − (−7.03) = 1.54 eV when Br-poor.

##### Charge −1

VASP printed this energy after each step of the relaxation, in eV, and then these last iterations.

```
   1 F= -.18750980E+04 E0= -.18750980E+04  d E =-.240652E-13  mag=     0.9908
   1 F= -.18758369E+04 E0= -.18758369E+04  d E =-.187584E+04  mag=     1.0000
   2 F= -.18762197E+04 E0= -.18762197E+04  d E =-.187622E+04  mag=     1.0000
   3 F= -.18763284E+04 E0= -.18763284E+04  d E =-.187633E+04  mag=     1.0000
   4 F= -.18763876E+04 E0= -.18763876E+04  d E =-.187639E+04  mag=     1.0000
   5 F= -.18764229E+04 E0= -.18764229E+04  d E =-.187642E+04  mag=     1.0000
   6 F= -.18764271E+04 E0= -.18764271E+04  d E =-.187643E+04  mag=     1.0000
   7 F= -.18764647E+04 E0= -.18764647E+04  d E =-.187646E+04  mag=     1.0000
   8 F= -.18764327E+04 E0= -.18764327E+04  d E =-.187643E+04  mag=     1.0000
   9 F= -.18764823E+04 E0= -.18764823E+04  d E =-.187648E+04  mag=     1.0000
  10 F= -.18764820E+04 E0= -.18764820E+04  d E =-.187648E+04  mag=     1.0000
  11 F= -.18764876E+04 E0= -.18764876E+04  d E =-.187649E+04  mag=     1.0000
  12 F= -.18764508E+04 E0= -.18764508E+04  d E =-.187645E+04  mag=     1.0000
  13 F= -.18765067E+04 E0= -.18765067E+04  d E =-.187651E+04  mag=     1.0000
  14 F= -.18764967E+04 E0= -.18764967E+04  d E =-.187650E+04  mag=     1.0000
  15 F= -.18765170E+04 E0= -.18765170E+04  d E =-.187652E+04  mag=     1.0000
  16 F= -.18764978E+04 E0= -.18764978E+04  d E =-.187650E+04  mag=     1.0000
  17 F= -.18765210E+04 E0= -.18765210E+04  d E =-.187652E+04  mag=     1.0000
  18 F= -.18764497E+04 E0= -.18764497E+04  d E =-.187645E+04  mag=     1.0000
  19 F= -.18765264E+04 E0= -.18765264E+04  d E =-.187653E+04  mag=     1.0000
   1 F= -.18765406E+04 E0= -.18765406E+04  d E =-.190539E-17  mag=     1.0000

       N       E                     dE             d eps       ncg     rms          rms(c)
DAV:   1    -0.187654053743E+04   -0.18765E+04   -0.10745E-03   968   0.706E-02    0.830E-02
DAV:   2    -0.187654055507E+04   -0.17642E-04   -0.22007E-04   920   0.417E-02    0.534E-02
DAV:   3    -0.187654056288E+04   -0.78093E-05   -0.85509E-05   904   0.209E-02
   1 F= -.18765406E+04 E0= -.18765406E+04  d E =-.190539E-17  mag=     1.0000

  free  energy   TOTEN  =     -1876.54056288 eV
  energy  without entropy=    -1876.54056288  energy(sigma->0) =    -1876.54056288
```

It has 3 electrons more than the nominal charges would give. It started from PET-MAD's structure, with the bonds round one or two ions bent to hold the extra charge, slightly shaken. In 21 steps F fell by 1.44 eV, E0 ended at −1876.5406 eV, and the largest force ended at 0.121 eV/Å. The cell's moment is 1.00 μB, against 0.00 without the defect.

Its atoms are Mg 1 to 4, Fe 5 to 8, Zn 9 to 12, Br 13 to 84, Ag 85 to 88 and Ba 89 to 109. These are the relaxed atoms nearest to the defect, and any others that moved far, with the moments that VASP found in their spheres.

| Atom | From the defect (Å) | Offset x, y, z (Å) | Moved (Å) | Moment (μB) |
|---|---|---|---|---|
| Ba109 (the defect's) | 0.00 | 0.00 0.00 0.00 |  | 0.00 |
| Br73 | 3.06 | −1.81 2.20 −1.11 | 0.89 | 0.00 |
| Br45 | 3.08 | 2.79 −1.28 −0.25 | 0.79 | 0.00 |
| Br68 | 3.32 | 0.48 −1.42 2.96 | 0.25 | 0.00 |
| Br38 | 3.33 | −3.05 −1.31 0.21 | 0.66 | 0.00 |
| Br72 | 3.35 | 1.39 2.89 0.99 | 0.16 | 0.00 |
| Br44 | 3.37 | 0.33 −1.62 −2.94 | 0.28 | 0.00 |
| Ag88 | 3.46 | −2.07 −0.82 2.65 | 2.29 | 0.00 |
| Br43 | 3.46 | 1.73 1.85 −2.36 | 0.21 | 0.00 |
| Br84 | 3.73 | −1.92 1.86 2.60 | 0.40 | −0.03 |
| Mg4 | 3.96 | 0.25 3.76 −1.22 | 0.54 | 0.00 |
| Br46 | 4.11 | 0.18 −4.10 0.10 | 0.13 | 0.00 |
| Zn10 | 4.49 | 2.76 −2.02 −2.91 | 0.60 | 0.00 |
| Br31 | 4.52 | 3.56 0.66 2.70 | 0.14 | −0.03 |
| Ba98 | 4.77 | −2.42 −3.46 −2.20 | 0.30 | 0.00 |
| Ba95 | 4.85 | 4.64 1.36 −0.30 | 0.30 | 0.00 |
| Ba105 | 5.21 | −4.95 1.51 −0.59 | 0.31 | 0.00 |
| Ba96 | 5.23 | 3.29 −3.63 1.84 | 0.34 | 0.00 |
| Ba107 | 5.54 | −1.46 −4.36 3.08 | 0.62 | 0.00 |
| Br64 | 5.81 | −0.86 5.75 0.09 | 0.34 | 0.00 |
| Br75 | 6.02 | −3.63 −1.57 4.54 | 0.84 | −0.04 |
| Br74 | 6.51 | 6.28 −1.61 0.63 | 0.38 | 0.00 |
| Br83 | 6.53 | 1.45 −4.86 4.12 | 0.34 | 0.00 |
| Ba101 | 7.00 | 2.15 6.40 1.85 | 0.51 | 0.00 |

These pairs are much closer than any of their kind in the perfect crystal: Fe–Ag at 3.03 Å and Ag–Ba at 3.46 Å.

VASP's levels round the last filled one were these, in eV.

```
 spin component 1
 k-point     1 :       0.2300   -0.2300    0.2080
  band No.  band energies     occupation
    419       0.5472      1.00000
    420       0.7453      1.00000
    421       0.8421      1.00000
    422       0.8791      1.00000
    423       0.9366      1.00000
    424       1.0193      1.00000
    425       3.6338      0.00000
    426       3.7635      0.00000
    427       3.8194      0.00000
    428       4.0563      0.00000
    429       4.1167      0.00000
    430       4.1568      0.00000
 spin component 2
 k-point     1 :       0.2300   -0.2300    0.2080
  band No.  band energies     occupation
    418       0.4414      1.00000
    419       0.5470      1.00000
    420       0.7470      1.00000
    421       0.8448      1.00000
    422       0.9549      1.00000
    423       0.9741      1.00000
    424       2.0688      0.00000
    425       2.1367      0.00000
    426       2.2315      0.00000
    427       2.2710      0.00000
    428       2.3705      0.00000
    429       3.8154      0.00000
```

The mean potential at the atoms differs from the perfect cell's so that −0.185 eV is added to each, and the perfect cell's highest filled level, 0.696 eV, is taken away. The shares are from VASP's projections on the atoms.

| Spin | Band | Level (eV) | Filling | Atoms spanned | Largest shares |
|---|---|---|---|---|---|
| up | 424 | 0.14 | 1.00 | 1.4 | Fe6 83%, Ag86 3%, Br48 3% |
| up | 425 | 2.75 | 0.00 | 1.2 | Fe8 92% |
| down | 423 | 0.09 | 1.00 | 1.3 | Fe5 89%, Br13 3% |
| down | 424 | 1.19 | 0.00 | 1.4 | Fe7 85%, Br57 8% |

VASP's potentials at the atoms were these, in eV.

```
       1 -43.3267       2 -43.2996       3 -43.3126       4 -43.3786       5 -53.0646
       6 -53.0579       7 -55.8336       8 -53.3113       9 -42.7627      10 -42.9257
      11 -42.7857      12 -42.7244      13 -68.0248      14 -68.2104      15 -68.2609
      16 -68.6694      17 -67.9498      18 -68.1953      19 -68.1181      20 -68.1928
      21 -67.8209      22 -68.0394      23 -68.4388      24 -68.1699      25 -67.7606
      26 -68.1764      27 -68.4076      28 -68.3222      29 -68.4735      30 -68.2840
      31 -67.9636      32 -68.1341      33 -68.1302      34 -68.5496      35 -68.1490
      36 -68.2234      37 -68.0926      38 -68.7525      39 -67.8139      40 -68.0629
      41 -68.7194      42 -68.1563      43 -68.1585      44 -68.6268      45 -68.3753
      46 -68.3240      47 -67.9243      48 -68.0532      49 -68.5796      50 -68.2622
      51 -68.2787      52 -68.7603      53 -67.9601      54 -68.1815      55 -68.3082
      56 -68.2049      57 -68.4229      58 -67.9175      59 -68.5629      60 -68.1953
      61 -67.8059      62 -68.2751      63 -68.3146      64 -68.2759      65 -67.9230
      66 -68.5395      67 -68.0787      68 -68.5308      69 -68.2311      70 -68.5403
      71 -68.0541      72 -68.1995      73 -68.0036      74 -68.0137      75 -68.4154
      76 -67.8962      77 -68.5231      78 -68.5774      79 -67.8291      80 -68.2421
      81 -68.2922      82 -68.2458      83 -68.0958      84 -68.3972      85 -80.6611
      86 -80.5158      87 -80.7761      88 -81.4537      89 -43.2153      90 -42.8820
      91 -43.3251      92 -43.0198      93 -43.1295      94 -43.0281      95 -42.8991
      96 -43.3668      97 -42.7382      98 -43.1448      99 -42.9420     100 -42.8617
     101 -43.4318     102 -42.9332     103 -43.1948     104 -42.9988     105 -42.7394
     106 -43.3848     107 -43.0031     108 -43.0159     109 -43.0076
```

Fe6, 7.1 Å away, lies 2.7 V from the far atoms' median, and its moment has gone from −4.01 to −3.67 μB, so it holds a carrier. So the alignment leaves out Br24, Fe6, Br39 and Br48. Fe5, 6.3 Å away, lies 2.7 V from the far atoms' median, and its moment has gone from 4.01 to 3.67 μB, so it holds a carrier. So the alignment leaves out Br13 and Br30. Fe8, 5.9 Å away, lies 2.4 V from the far atoms' median, and its moment has gone from −4.01 to −3.67 μB, so it holds a carrier. So the alignment leaves out Br60.

The point-charge model gives +0.132 eV for the images. Beyond 6.96 Å the 54 remaining far atoms' potentials differ from the model's by −0.139 V, with a scatter of 0.096 V. So E_corr = 0.132 − (−1)(−0.139) = −0.007 eV.

E_defect − E_perfect = −1876.5406 − (−1846.2724) = −30.268 eV.

With the second sampling of k the same atoms gave this.

```
   1 F= -.18765322E+04 E0= -.18765322E+04  d E =-.165546E-24  mag=     1.0000
```

There the difference is −1876.5322 − (−1846.2641) = −30.268 eV. The error bar is √(0.000² + 0.096² + 0.020²), which is rounded to 0.10 eV.

Against the pure elements, with E_F = 0, E_f = −30.268 + (−0.007) − (−26.194) + (−1)(0.730) = −4.81 ± 0.10 eV. It becomes −4.81 − (−7.55) = 2.74 eV when Br-rich and −4.81 − (−7.03) = 2.22 eV when Br-poor.

##### Its transition levels

Its lowest states cross where E_F = (−5.89 − (−6.02))/1 = 0.12 eV, from +2 to +1, E_F = (−5.49 − (−5.89))/1 = 0.41 eV, from +1 to 0 and E_F = (−4.81 − (−5.49))/1 = 0.68 eV, from 0 to −1.

#### The Ba-on-Mg antisite, on site Mg1

##### Charge +1

VASP printed this energy after each step of the relaxation, in eV, and then these last iterations.

```
   1 F= -.18655771E+04 E0= -.18655695E+04  d E =-.152049E-01  mag=     0.5769
   1 F= -.18688306E+04 E0= -.18688229E+04  d E =-.186883E+04  mag=     0.5162
   2 F= -.18702289E+04 E0= -.18702209E+04  d E =-.187023E+04  mag=     0.5815
   3 F= -.18701857E+04 E0= -.18701780E+04  d E =-.187019E+04  mag=     0.5074
   4 F= -.18704512E+04 E0= -.18704433E+04  d E =-.187045E+04  mag=     0.6177
   5 F= -.18705316E+04 E0= -.18705239E+04  d E =-.187053E+04  mag=     0.4411
   6 F= -.18707003E+04 E0= -.18706926E+04  d E =-.187070E+04  mag=     0.4386
   7 F= -.18703978E+04 E0= -.18703908E+04  d E =-.187040E+04  mag=     0.5005
   8 F= -.18708225E+04 E0= -.18708152E+04  d E =-.187082E+04  mag=     0.4906
   9 F= -.18704470E+04 E0= -.18704414E+04  d E =-.187045E+04  mag=     0.3885
  10 F= -.18704824E+04 E0= -.18704743E+04  d E =-.187048E+04  mag=     0.2687
  11 F= -.18697990E+04 E0= -.18697943E+04  d E =-.186980E+04  mag=     0.6523
  12 F= -.18706722E+04 E0= -.18706663E+04  d E =-.187067E+04  mag=     0.5428
  13 F= -.18706622E+04 E0= -.18706554E+04  d E =-.187066E+04  mag=     0.3467
   1 F= -.18707336E+04 E0= -.18707271E+04  d E =-.128078E-01  mag=     0.5107
   1 F= -.18708740E+04 E0= -.18708675E+04  d E =-.187087E+04  mag=    -0.7387
   2 F= -.18709266E+04 E0= -.18709209E+04  d E =-.187093E+04  mag=    -0.7396
   3 F= -.18709401E+04 E0= -.18709341E+04  d E =-.187094E+04  mag=    -0.7431
   4 F= -.18709468E+04 E0= -.18709409E+04  d E =-.187095E+04  mag=    -0.7414
   5 F= -.18709488E+04 E0= -.18709430E+04  d E =-.187095E+04  mag=    -0.7550
   6 F= -.18709510E+04 E0= -.18709450E+04  d E =-.187095E+04  mag=    -0.7606
   7 F= -.18709522E+04 E0= -.18709463E+04  d E =-.187095E+04  mag=    -0.7659
   8 F= -.18709517E+04 E0= -.18709457E+04  d E =-.187095E+04  mag=    -0.7697
   9 F= -.18709540E+04 E0= -.18709480E+04  d E =-.187095E+04  mag=    -0.7643
  10 F= -.18709515E+04 E0= -.18709457E+04  d E =-.187095E+04  mag=    -0.7595
  11 F= -.18709530E+04 E0= -.18709473E+04  d E =-.187095E+04  mag=    -0.7697
  12 F= -.18709533E+04 E0= -.18709476E+04  d E =-.187095E+04  mag=    -0.7810
   1 F= -.18709605E+04 E0= -.18709546E+04  d E =-.117348E-01  mag=    -0.7330

       N       E                     dE             d eps       ncg     rms          rms(c)
...
DAV:  25    -0.187096224973E+04    0.11146E-02   -0.83627E-04  1024   0.593E-02    0.748E-01
DAV:  26    -0.187096054140E+04    0.17083E-02   -0.50717E-04   944   0.655E-02    0.686E-01
DAV:  27    -0.187095928253E+04    0.12589E-02   -0.65524E-04   960   0.590E-02    0.406E-01
DAV:  28    -0.187095982679E+04   -0.54426E-03   -0.51389E-04   952   0.489E-02    0.184E-01
DAV:  29    -0.187096033128E+04   -0.50449E-03   -0.59358E-04   944   0.541E-02    0.118E-01
DAV:  30    -0.187096045163E+04   -0.12035E-03   -0.28711E-04   944   0.459E-02
   1 F= -.18709605E+04 E0= -.18709546E+04  d E =-.117348E-01  mag=    -0.7330

  free  energy   TOTEN  =     -1870.96045163 eV
  energy  without entropy=    -1870.94871679  energy(sigma->0) =    -1870.95458421
```

It started from the perfect crystal's positions, with the bonds round one or two ions bent to hold the extra charge, slightly shaken. In 28 steps F fell by 5.38 eV, E0 ended at −1870.9546 eV, and the largest force ended at 0.060 eV/Å. The cell's moment is −0.69 μB, against 0.00 without the defect.

Its atoms are Mg 1 to 3, Fe 4 to 7, Zn 8 to 11, Br 12 to 83, Ag 84 to 87 and Ba 88 to 108. These are the relaxed atoms nearest to the defect, and any others that moved far, with the moments that VASP found in their spheres.

| Atom | From the defect (Å) | Offset x, y, z (Å) | Moved (Å) | Moment (μB) |
|---|---|---|---|---|
| Ba88 (the defect's) | 0.00 | 0.00 0.00 0.00 | 0.67 | 0.00 |
| Br18 | 3.10 | −1.31 −2.80 0.14 | 1.10 | −0.01 |
| Br24 | 3.12 | 2.46 −1.30 −1.41 | 0.22 | −0.01 |
| Br17 | 3.14 | 1.98 −0.34 2.41 | 0.13 | 0.01 |
| Br22 | 3.17 | −0.24 1.74 −2.64 | 0.66 | −0.09 |
| Br45 | 3.19 | −0.42 2.83 1.40 | 0.52 | 0.00 |
| Br23 | 3.70 | −3.23 0.23 −1.79 | 0.33 | −0.08 |
| Br33 | 3.78 | 2.81 2.43 −0.69 | 0.10 | 0.00 |
| Br38 | 3.96 | −0.76 −1.96 −3.35 | 0.38 | −0.21 |
| Ag84 | 4.16 | −0.31 −3.36 2.45 | 0.34 | −0.03 |
| Br34 | 4.24 | −3.69 1.27 1.67 | 0.14 | 0.00 |
| Fe5 | 4.25 | −1.68 0.12 −3.90 | 0.19 | −4.00 |
| Br29 | 4.34 | −1.73 −1.17 3.80 | 0.19 | 0.09 |
| Ba98 | 4.62 | −2.91 3.50 −0.79 | 0.19 | 0.00 |
| Br19 | 6.17 | −2.99 −4.87 2.33 | 0.42 | 0.00 |

VASP's levels round the last filled one were these, in eV.

```
 spin component 1
 k-point     1 :       0.2300   -0.2300    0.2080
  band No.  band energies     occupation
    416       0.1875      1.00000
    417       0.2526      1.00000
    418       0.2765      1.00000
    419       0.6189      1.00000
    420       0.6679      0.99540
    421       0.6896      0.85699
    422       0.7119      0.30471
    423       2.0683      0.00000
    424       2.0761      0.00000
    425       2.1028      0.00000
    426       2.1276      0.00000
    427       2.1663      0.00000
 spin component 2
 k-point     1 :       0.2300   -0.2300    0.2080
  band No.  band energies     occupation
    417       0.2232      1.00000
    418       0.2775      1.00000
    419       0.4763      1.00000
    420       0.5653      1.00000
    421       0.6166      1.00000
    422       0.6905      0.84290
    423       2.0781      0.00000
    424       2.0826      0.00000
    425       2.0916      0.00000
    426       2.1133      0.00000
    427       2.2139      0.00000
    428       2.2313      0.00000
```

The mean potential at the atoms differs from the perfect cell's so that −0.035 eV is added to each, and the perfect cell's highest filled level, 0.696 eV, is taken away. The shares are from VASP's projections on the atoms.

| Spin | Band | Level (eV) | Filling | Atoms spanned | Largest shares |
|---|---|---|---|---|---|
| up | 421 | −0.04 | 0.86 | 5.7 | Ag86 38%, Br49 11%, Br54 9% |
| up | 422 | −0.02 | 0.30 | 8.3 | Ag85 29%, Br31 11%, Br36 8% |
| down | 422 | −0.04 | 0.84 | 3.8 | Ag87 48%, Br67 13%, Br72 10% |
| down | 423 | 1.35 | 0.00 | 1.7 | Fe4 76%, Br20 10%, Fe6 4% |

The orbital that holds the hole, or part of it, spans 3.8 atoms and lies near the valence band's edge, so the hole has gone to the band. From this start the defect doesn't localise that carrier, so this isn't counted as a charge state of its own. The carrier is taken as free, which leaves out any weaker binding.

##### Charge 0

VASP printed this energy after each step of the relaxation, in eV, and then these last iterations.

```
   1 F= -.18698113E+04 E0= -.18698113E+04  d E =-.231536E-19  mag=    -0.0000
   1 F= -.18700800E+04 E0= -.18700800E+04  d E =-.187008E+04  mag=     0.0011
   2 F= -.18701474E+04 E0= -.18701474E+04  d E =-.187015E+04  mag=    -0.0014
   3 F= -.18701826E+04 E0= -.18701826E+04  d E =-.187018E+04  mag=     0.0004
   4 F= -.18701975E+04 E0= -.18701975E+04  d E =-.187020E+04  mag=     0.0054
   5 F= -.18702065E+04 E0= -.18702065E+04  d E =-.187021E+04  mag=    -0.0020
   6 F= -.18702095E+04 E0= -.18702095E+04  d E =-.187021E+04  mag=    -0.0013
   7 F= -.18702118E+04 E0= -.18702118E+04  d E =-.187021E+04  mag=    -0.0026
   8 F= -.18702135E+04 E0= -.18702135E+04  d E =-.187021E+04  mag=     0.0019
   9 F= -.18702157E+04 E0= -.18702157E+04  d E =-.187022E+04  mag=     0.0001
  10 F= -.18702107E+04 E0= -.18702107E+04  d E =-.187021E+04  mag=     0.0029
  11 F= -.18702097E+04 E0= -.18702097E+04  d E =-.187021E+04  mag=    -0.0024
  12 F= -.18702127E+04 E0= -.18702127E+04  d E =-.187021E+04  mag=    -0.0010
  13 F= -.18702163E+04 E0= -.18702163E+04  d E =-.187022E+04  mag=    -0.0001
  14 F= -.18702153E+04 E0= -.18702153E+04  d E =-.187022E+04  mag=     0.0020
   1 F= -.18702154E+04 E0= -.18702154E+04  d E =-.117927E-34  mag=     0.0000

       N       E                     dE             d eps       ncg     rms          rms(c)
DAV:   1    -0.187021529306E+04   -0.18702E+04   -0.17750E-03  1696   0.154E-01    0.537E-02
DAV:   2    -0.187021541272E+04   -0.11966E-03   -0.16016E-03  1552   0.632E-02    0.678E-02
DAV:   3    -0.187021538917E+04    0.23549E-04   -0.61979E-05   896   0.189E-02    0.548E-02
DAV:   4    -0.187021536342E+04    0.25752E-04   -0.21283E-05   896   0.130E-02
   1 F= -.18702154E+04 E0= -.18702154E+04  d E =-.117927E-34  mag=     0.0000

  free  energy   TOTEN  =     -1870.21536342 eV
  energy  without entropy=    -1870.21536342  energy(sigma->0) =    -1870.21536342
```

At this charge every ion could keep its nominal one. It started from PET-MAD's structure, slightly shaken. In 16 steps F fell by 0.40 eV, E0 ended at −1870.2154 eV, and the largest force ended at 0.054 eV/Å. The cell's moment is 0.00 μB, against 0.00 without the defect.

Its atoms are Mg 1 to 3, Fe 4 to 7, Zn 8 to 11, Br 12 to 83, Ag 84 to 87 and Ba 88 to 108. These are the relaxed atoms nearest to the defect, and any others that moved far, with the moments that VASP found in their spheres.

| Atom | From the defect (Å) | Offset x, y, z (Å) | Moved (Å) | Moment (μB) |
|---|---|---|---|---|
| Ba88 (the defect's) | 0.00 | 0.00 0.00 0.00 | 0.66 | 0.00 |
| Br18 | 3.08 | −1.32 −2.79 0.14 | 1.09 | 0.00 |
| Br24 | 3.11 | 2.47 −1.28 −1.40 | 0.21 | −0.01 |
| Br17 | 3.14 | 1.99 −0.33 2.40 | 0.13 | 0.01 |
| Br22 | 3.16 | −0.24 1.76 −2.61 | 0.64 | −0.09 |
| Br45 | 3.19 | −0.42 2.84 1.39 | 0.51 | 0.00 |
| Br23 | 3.70 | −3.23 0.25 −1.79 | 0.35 | −0.08 |
| Br33 | 3.80 | 2.82 2.46 −0.69 | 0.08 | 0.00 |
| Br38 | 3.94 | −0.73 −1.91 −3.37 | 0.42 | −0.20 |
| Ag84 | 4.20 | −0.39 −3.36 2.49 | 0.40 | 0.01 |
| Fe5 | 4.25 | −1.69 0.16 −3.89 | 0.20 | −4.00 |
| Br34 | 4.26 | −3.70 1.29 1.67 | 0.13 | 0.00 |
| Br29 | 4.32 | −1.72 −1.08 3.81 | 0.13 | 0.10 |
| Ba98 | 4.64 | −2.91 3.52 −0.81 | 0.19 | 0.00 |
| Br19 | 6.16 | −3.00 −4.85 2.33 | 0.42 | 0.00 |

VASP's levels round the last filled one were these, in eV.

```
 spin component 1
 k-point     1 :       0.2300   -0.2300    0.2080
  band No.  band energies     occupation
    417       0.2374      1.00000
    418       0.2541      1.00000
    419       0.6390      1.00000
    420       0.7222      1.00000
    421       0.7500      1.00000
    422       0.8064      1.00000
    423       2.0624      0.00000
    424       2.0747      0.00000
    425       2.1045      0.00000
    426       2.1142      0.00000
    427       2.1613      0.00000
    428       2.2192      0.00000
 spin component 2
 k-point     1 :       0.2300   -0.2300    0.2080
  band No.  band energies     occupation
    417       0.2158      1.00000
    418       0.2674      1.00000
    419       0.6351      1.00000
    420       0.7239      1.00000
    421       0.7477      1.00000
    422       0.8118      1.00000
    423       2.0335      0.00000
    424       2.0341      0.00000
    425       2.0919      0.00000
    426       2.1150      0.00000
    427       2.1694      0.00000
    428       2.2238      0.00000
```

The mean potential at the atoms differs from the perfect cell's so that −0.055 eV is added to each, and the perfect cell's highest filled level, 0.696 eV, is taken away. The shares are from VASP's projections on the atoms.

| Spin | Band | Level (eV) | Filling | Atoms spanned | Largest shares |
|---|---|---|---|---|---|
| up | 422 | 0.05 | 1.00 | 3.7 | Ag85 48%, Br31 13%, Br36 10% |
| up | 423 | 1.31 | 0.00 | 1.5 | Fe5 81%, Br38 7%, Fe7 5% |
| down | 422 | 0.06 | 1.00 | 3.5 | Ag85 49%, Br31 13%, Br36 11% |
| down | 423 | 1.28 | 0.00 | 1.3 | Fe4 86%, Br20 8% |

E_defect − E_perfect = −1870.2154 − (−1846.2724) = −23.943 eV.

With the second sampling of k the same atoms gave this.

```
   1 F= -.18702087E+04 E0= -.18702087E+04  d E =-.454133E-24  mag=    -0.0001
```

There the difference is −1870.2087 − (−1846.2641) = −23.945 eV. The error bar is √(0.002² + 0.007²), which is rounded to 0.01 eV.

Against the pure elements, with E_F = 0, E_f = −23.943 − (−26.194) + (−4.028) = −1.78 ± 0.01 eV. It becomes −1.78 − (−7.55) + (−5.10) = 0.67 eV when Br-rich and −1.78 − (−7.03) + (−4.59) = 0.67 eV when Br-poor.

#### The Ba-on-Zn antisite, on site Zn1

##### Charge +1

VASP printed this energy after each step of the relaxation, in eV, and then these last iterations.

```
   1 F= -.18609323E+04 E0= -.18609290E+04  d E =-.659839E-02  mag=     1.0000
   1 F= -.18653709E+04 E0= -.18653647E+04  d E =-.186537E+04  mag=     1.0000
   2 F= -.18668414E+04 E0= -.18668344E+04  d E =-.186684E+04  mag=     1.0000
   3 F= -.18673098E+04 E0= -.18673031E+04  d E =-.186731E+04  mag=     1.0000
   4 F= -.18663391E+04 E0= -.18663326E+04  d E =-.186634E+04  mag=     1.0000
   5 F= -.18672980E+04 E0= -.18672918E+04  d E =-.186730E+04  mag=     1.0000
   6 F= -.18664673E+04 E0= -.18664616E+04  d E =-.186647E+04  mag=     0.9925
   7 F= -.18675373E+04 E0= -.18675314E+04  d E =-.186754E+04  mag=     1.0000
   8 F= -.18674192E+04 E0= -.18674138E+04  d E =-.186742E+04  mag=     1.0000
   9 F= -.18676931E+04 E0= -.18676866E+04  d E =-.186769E+04  mag=     0.9280
  10 F= -.18676463E+04 E0= -.18676405E+04  d E =-.186765E+04  mag=     0.9942
   1 F= -.18677340E+04 E0= -.18677285E+04  d E =-.109010E-01  mag=     1.0000
   1 F= -.18677352E+04 E0= -.18677295E+04  d E =-.113082E-01  mag=    -0.1020
   1 F= -.18679235E+04 E0= -.18679171E+04  d E =-.186792E+04  mag=    -0.2206
   2 F= -.18678145E+04 E0= -.18678078E+04  d E =-.186781E+04  mag=    -0.0977
   3 F= -.18659636E+04 E0= -.18659581E+04  d E =-.186596E+04  mag=    -0.1704
   4 F= -.18674553E+04 E0= -.18674489E+04  d E =-.186746E+04  mag=    -0.1626
   5 F= -.18678822E+04 E0= -.18678758E+04  d E =-.186788E+04  mag=    -0.1893
   6 F= -.18678724E+04 E0= -.18678660E+04  d E =-.186787E+04  mag=    -0.2843
   7 F= -.18671503E+04 E0= -.18671451E+04  d E =-.186715E+04  mag=    -0.4418
   8 F= -.18679576E+04 E0= -.18679520E+04  d E =-.186796E+04  mag=    -0.4831
   9 F= -.18676211E+04 E0= -.18676181E+04  d E =-.186762E+04  mag=    -0.7951
  10 F= -.18679751E+04 E0= -.18679702E+04  d E =-.186798E+04  mag=    -0.6691
  11 F= -.18677906E+04 E0= -.18677882E+04  d E =-.186779E+04  mag=    -0.9825
  12 F= -.18680545E+04 E0= -.18680508E+04  d E =-.186805E+04  mag=    -0.9953
  13 F= -.18680621E+04 E0= -.18680594E+04  d E =-.186806E+04  mag=    -1.0000
  14 F= -.18675216E+04 E0= -.18675216E+04  d E =-.186752E+04  mag=    -1.0000
  15 F= -.18680919E+04 E0= -.18680897E+04  d E =-.186809E+04  mag=    -0.9866
  16 F= -.18679100E+04 E0= -.18679096E+04  d E =-.186791E+04  mag=    -0.9988
  17 F= -.18680940E+04 E0= -.18680931E+04  d E =-.186809E+04  mag=    -0.9993
  18 F= -.18680488E+04 E0= -.18680482E+04  d E =-.186805E+04  mag=    -0.9999
  19 F= -.18681042E+04 E0= -.18681027E+04  d E =-.186810E+04  mag=    -0.9998
  20 F= -.18681261E+04 E0= -.18681252E+04  d E =-.186813E+04  mag=    -0.9997
  21 F= -.18681539E+04 E0= -.18681528E+04  d E =-.186815E+04  mag=    -1.0000
  22 F= -.18681682E+04 E0= -.18681667E+04  d E =-.186817E+04  mag=    -0.9990
   1 F= -.18681706E+04 E0= -.18681692E+04  d E =-.298784E-02  mag=    -0.9998
   1 F= -.18681704E+04 E0= -.18681688E+04  d E =-.325145E-02  mag=    -1.0007
   1 F= -.18682631E+04 E0= -.18682607E+04  d E =-.186826E+04  mag=    -0.9325
   2 F= -.18682994E+04 E0= -.18682957E+04  d E =-.186830E+04  mag=    -0.8116
   3 F= -.18683161E+04 E0= -.18683125E+04  d E =-.186832E+04  mag=    -0.8156
   4 F= -.18683252E+04 E0= -.18683216E+04  d E =-.186833E+04  mag=    -0.8101
   5 F= -.18683300E+04 E0= -.18683260E+04  d E =-.186833E+04  mag=    -0.8339
   6 F= -.18683352E+04 E0= -.18683302E+04  d E =-.186834E+04  mag=    -0.8436
   7 F= -.18683332E+04 E0= -.18683273E+04  d E =-.186833E+04  mag=    -0.9311
   8 F= -.18683392E+04 E0= -.18683340E+04  d E =-.186834E+04  mag=    -0.8845
   9 F= -.18683412E+04 E0= -.18683362E+04  d E =-.186834E+04  mag=    -0.8358
  10 F= -.18683421E+04 E0= -.18683375E+04  d E =-.186834E+04  mag=    -0.8477
  11 F= -.18683432E+04 E0= -.18683380E+04  d E =-.186834E+04  mag=    -0.8290
   1 F= -.18683446E+04 E0= -.18683404E+04  d E =-.839835E-02  mag=    -0.7635

       N       E                     dE             d eps       ncg     rms          rms(c)
...
DAV:  11    -0.186834638685E+04   -0.45072E-02   -0.14822E-02  1950   0.194E-01    0.315E-01
DAV:  12    -0.186834744024E+04   -0.10534E-02   -0.41175E-03  1785   0.158E-01    0.661E-01
DAV:  13    -0.186834437554E+04    0.30647E-02   -0.49763E-03  2130   0.236E-01    0.438E-01
DAV:  14    -0.186834447175E+04   -0.96217E-04   -0.65290E-03  1935   0.136E-01    0.239E-01
DAV:  15    -0.186834472255E+04   -0.25079E-03   -0.10682E-03  1470   0.636E-02    0.371E-01
DAV:  16    -0.186834464052E+04    0.82026E-04   -0.36650E-04  1005   0.372E-02
   1 F= -.18683446E+04 E0= -.18683404E+04  d E =-.839835E-02  mag=    -0.7635

  free  energy   TOTEN  =     -1868.34464052 eV
  energy  without entropy=    -1868.33624217  energy(sigma->0) =    -1868.34044135
```

It started from the perfect crystal's positions, with the bonds round one or two ions bent to hold the extra charge, slightly shaken. In 49 steps F fell by 7.41 eV, E0 ended at −1868.3404 eV, and the largest force ended at 0.044 eV/Å. The cell's moment is −0.87 μB, against 0.00 without the defect.

Its atoms are Mg 1 to 4, Fe 5 to 8, Zn 9 to 11, Br 12 to 83, Ag 84 to 87 and Ba 88 to 108. These are the relaxed atoms nearest to the defect, and any others that moved far, with the moments that VASP found in their spheres.

| Atom | From the defect (Å) | Offset x, y, z (Å) | Moved (Å) | Moment (μB) |
|---|---|---|---|---|
| Ba88 (the defect's) | 0.00 | 0.00 0.00 0.00 | 1.15 | 0.00 |
| Br50 | 3.06 | 2.93 0.59 0.64 | 0.95 | −0.01 |
| Br25 | 3.06 | −3.00 −0.61 −0.06 | 0.77 | −0.02 |
| Br46 | 3.15 | −0.03 −1.91 −2.51 | 0.39 | 0.00 |
| Br24 | 3.23 | −0.48 3.08 0.82 | 0.24 | −0.01 |
| Br26 | 3.23 | −0.59 0.19 3.17 | 0.23 | −0.07 |
| Br15 | 3.28 | 0.91 −2.89 1.24 | 0.17 | 0.00 |
| Br31 | 3.46 | −0.62 1.71 −2.95 | 0.20 | −0.01 |
| Ba100 | 4.49 | 2.05 2.32 3.25 | 0.37 | 0.00 |
| Ba97 | 4.50 | −2.91 −0.87 −3.32 | 0.28 | 0.00 |
| Br75 | 4.72 | 3.69 −2.12 −2.04 | 0.21 | 0.00 |
| Br38 | 4.77 | −3.99 2.12 −1.52 | 0.21 | −0.22 |
| Br40 | 4.84 | −2.29 −4.26 −0.17 | 0.06 | 0.08 |
| Ba103 | 4.98 | 4.24 −2.29 1.28 | 0.11 | 0.00 |
| Ag84 | 5.32 | −3.03 1.11 4.23 | 0.18 | −0.23 |
| Br74 | 6.00 | 5.43 2.08 −1.46 | 0.32 | −0.21 |
| Br39 | 6.44 | −5.55 −2.48 −2.15 | 0.39 | 0.01 |
| Br48 | 6.47 | 1.08 1.34 6.24 | 0.34 | 0.11 |

VASP's levels round the last filled one were these, in eV.

```
 spin component 1
 k-point     1 :       0.2300   -0.2300    0.2080
  band No.  band energies     occupation
    411       0.2211      1.00000
    412       0.2477      1.00000
    413       0.2594      1.00000
    414       0.6046      1.00000
    415       0.6688      0.99964
    416       0.6998      0.88318
    417       0.7294      0.18429
    418       2.1455      0.00000
    419       2.1503      0.00000
    420       2.1992      0.00000
    421       2.2493      0.00000
    422       2.3098      0.00000
 spin component 2
 k-point     1 :       0.2300   -0.2300    0.2080
  band No.  band energies     occupation
    412       0.2409      1.00000
    413       0.3118      1.00000
    414       0.4023      1.00000
    415       0.6019      1.00000
    416       0.6305      1.00000
    417       0.6955      0.93289
    418       1.9953      0.00000
    419       2.0612      0.00000
    420       2.0740      0.00000
    421       2.1487      0.00000
    422       2.1597      0.00000
    423       2.2489      0.00000
```

The mean potential at the atoms differs from the perfect cell's so that −0.047 eV is added to each, and the perfect cell's highest filled level, 0.696 eV, is taken away. The shares are from VASP's projections on the atoms.

| Spin | Band | Level (eV) | Filling | Atoms spanned | Largest shares |
|---|---|---|---|---|---|
| up | 416 | −0.04 | 0.88 | 4.6 | Ag87 43%, Br67 12%, Br72 10% |
| up | 417 | −0.01 | 0.18 | 5.2 | Ag84 38%, Br13 14%, Br26 11% |
| down | 417 | −0.05 | 0.93 | 4 | Ag86 45%, Br49 12%, Br54 12% |
| down | 418 | 1.25 | 0.00 | 1.6 | Fe5 78%, Br20 11%, Br12 4% |

The orbital that holds the hole, or part of it, spans 5.2 atoms and lies near the valence band's edge, so the hole has gone to the band. From this start the defect doesn't localise that carrier, so this isn't counted as a charge state of its own. The carrier is taken as free, which leaves out any weaker binding.

##### Charge 0

VASP printed this energy after each step of the relaxation, in eV, and then these last iterations.

```
   1 F= -.18670697E+04 E0= -.18670697E+04  d E =-.257577E-11  mag=    -0.0000
   1 F= -.18673474E+04 E0= -.18673474E+04  d E =-.186735E+04  mag=    -0.0032
   2 F= -.18674487E+04 E0= -.18674487E+04  d E =-.186745E+04  mag=     0.0018
   3 F= -.18675033E+04 E0= -.18675033E+04  d E =-.186750E+04  mag=    -0.0008
   4 F= -.18675370E+04 E0= -.18675370E+04  d E =-.186754E+04  mag=    -0.0012
   5 F= -.18675541E+04 E0= -.18675541E+04  d E =-.186755E+04  mag=     0.0013
   6 F= -.18675628E+04 E0= -.18675628E+04  d E =-.186756E+04  mag=     0.0013
   7 F= -.18675671E+04 E0= -.18675671E+04  d E =-.186757E+04  mag=    -0.0013
   8 F= -.18675697E+04 E0= -.18675697E+04  d E =-.186757E+04  mag=    -0.0003
   9 F= -.18675707E+04 E0= -.18675707E+04  d E =-.186757E+04  mag=    -0.0011
  10 F= -.18675739E+04 E0= -.18675739E+04  d E =-.186757E+04  mag=    -0.0001
  11 F= -.18675711E+04 E0= -.18675711E+04  d E =-.186757E+04  mag=     0.0018
  12 F= -.18675739E+04 E0= -.18675739E+04  d E =-.186757E+04  mag=    -0.0000
  13 F= -.18675760E+04 E0= -.18675760E+04  d E =-.186758E+04  mag=     0.0001
  14 F= -.18675773E+04 E0= -.18675773E+04  d E =-.186758E+04  mag=     0.0004
  15 F= -.18675779E+04 E0= -.18675779E+04  d E =-.186758E+04  mag=     0.0005
  16 F= -.18675784E+04 E0= -.18675784E+04  d E =-.186758E+04  mag=    -0.0003
  17 F= -.18675790E+04 E0= -.18675790E+04  d E =-.186758E+04  mag=    -0.0001
   1 F= -.18675794E+04 E0= -.18675794E+04  d E =-.461547E-33  mag=    -0.0000

       N       E                     dE             d eps       ncg     rms          rms(c)
...
DAV:   5    -0.186758334082E+04    0.20889E-02   -0.55708E-02  2168   0.371E-01    0.498E-01
DAV:   6    -0.186758197657E+04    0.13643E-02   -0.67355E-03  2376   0.174E-01    0.268E-01
DAV:   7    -0.186758048709E+04    0.14895E-02   -0.17795E-03  1784   0.111E-01    0.120E-01
DAV:   8    -0.186757972515E+04    0.76194E-03   -0.18122E-03  1744   0.933E-02    0.639E-02
DAV:   9    -0.186757944011E+04    0.28505E-03   -0.65566E-04  1072   0.643E-02    0.797E-02
DAV:  10    -0.186757939035E+04    0.49761E-04   -0.46531E-04   944   0.422E-02
   1 F= -.18675794E+04 E0= -.18675794E+04  d E =-.461547E-33  mag=    -0.0000

  free  energy   TOTEN  =     -1867.57939035 eV
  energy  without entropy=    -1867.57939035  energy(sigma->0) =    -1867.57939035
```

At this charge every ion could keep its nominal one. It started from PET-MAD's structure, slightly shaken. In 19 steps F fell by 0.51 eV, E0 ended at −1867.5794 eV, and the largest force ended at 0.039 eV/Å. The cell's moment is 0.00 μB, against 0.00 without the defect.

Its atoms are Mg 1 to 4, Fe 5 to 8, Zn 9 to 11, Br 12 to 83, Ag 84 to 87 and Ba 88 to 108. These are the relaxed atoms nearest to the defect, and any others that moved far, with the moments that VASP found in their spheres.

| Atom | From the defect (Å) | Offset x, y, z (Å) | Moved (Å) | Moment (μB) |
|---|---|---|---|---|
| Ba88 (the defect's) | 0.00 | 0.00 0.00 0.00 | 1.14 | 0.00 |
| Br50 | 3.06 | 2.95 0.60 0.58 | 0.97 | 0.00 |
| Br25 | 3.07 | −3.01 −0.60 −0.03 | 0.74 | −0.02 |
| Br46 | 3.15 | −0.05 −1.89 −2.52 | 0.40 | 0.00 |
| Br26 | 3.16 | −0.40 0.18 3.13 | 0.12 | 0.00 |
| Br24 | 3.24 | −0.54 3.09 0.80 | 0.20 | −0.01 |
| Br15 | 3.28 | 0.88 −2.92 1.20 | 0.17 | 0.01 |
| Br31 | 3.48 | −0.64 1.72 −2.96 | 0.19 | −0.01 |
| Ba100 | 4.47 | 2.05 2.34 3.21 | 0.36 | 0.00 |
| Ba97 | 4.51 | −2.95 −0.85 −3.31 | 0.28 | 0.00 |
| Br75 | 4.71 | 3.66 −2.13 −2.06 | 0.18 | 0.00 |
| Br38 | 4.80 | −4.04 2.08 −1.54 | 0.16 | −0.22 |
| Br40 | 4.83 | −2.34 −4.22 −0.17 | 0.06 | 0.08 |
| Ba103 | 4.95 | 4.21 −2.28 1.27 | 0.13 | 0.00 |
| Ba93 | 5.85 | −5.23 −2.30 1.25 | 0.31 | 0.00 |
| Br74 | 6.01 | 5.42 2.12 −1.50 | 0.34 | −0.22 |
| Br39 | 6.44 | −5.56 −2.45 −2.14 | 0.38 | 0.01 |
| Br48 | 6.46 | 1.06 1.40 6.22 | 0.30 | 0.12 |

VASP's levels round the last filled one were these, in eV.

```
 spin component 1
 k-point     1 :       0.2300   -0.2300    0.2080
  band No.  band energies     occupation
    412       0.2476      1.00000
    413       0.2719      1.00000
    414       0.5645      1.00000
    415       0.6822      1.00000
    416       0.7831      1.00000
    417       0.8592      1.00000
    418       2.0884      0.00000
    419       2.0936      0.00000
    420       2.1562      0.00000
    421       2.2185      0.00000
    422       2.2686      0.00000
    423       2.2950      0.00000
 spin component 2
 k-point     1 :       0.2300   -0.2300    0.2080
  band No.  band energies     occupation
    412       0.2374      1.00000
    413       0.3108      1.00000
    414       0.5668      1.00000
    415       0.6802      1.00000
    416       0.7795      1.00000
    417       0.8607      1.00000
    418       2.0675      0.00000
    419       2.0747      0.00000
    420       2.1363      0.00000
    421       2.1450      0.00000
    422       2.2269      0.00000
    423       2.2494      0.00000
```

The mean potential at the atoms differs from the perfect cell's so that −0.068 eV is added to each, and the perfect cell's highest filled level, 0.696 eV, is taken away. The shares are from VASP's projections on the atoms.

| Spin | Band | Level (eV) | Filling | Atoms spanned | Largest shares |
|---|---|---|---|---|---|
| up | 417 | 0.10 | 1.00 | 3.4 | Ag84 51%, Br13 14%, Br26 11% |
| up | 418 | 1.32 | 0.00 | 2.8 | Fe6 53%, Fe8 27%, Br38 9% |
| down | 417 | 0.10 | 1.00 | 3.4 | Ag84 50%, Br13 14%, Br26 11% |
| down | 418 | 1.30 | 0.00 | 1.8 | Fe7 73%, Br56 9%, Fe5 8% |

E_defect − E_perfect = −1867.5794 − (−1846.2724) = −21.307 eV.

With the second sampling of k the same atoms gave this.

```
   1 F= -.18675711E+04 E0= -.18675711E+04  d E =-.195667E-15  mag=    -0.0001
```

There the difference is −1867.5711 − (−1846.2641) = −21.307 eV. The error bar is √(0.000² + 0.001²), which is rounded to 0.01 eV.

Against the pure elements, with E_F = 0, E_f = −21.307 − (−26.194) + (−8.558) = −3.67 ± 0.01 eV. It becomes −3.67 − (−7.55) + (−2.99) = 0.89 eV when Br-rich and −3.67 − (−7.03) + (−2.47) = 0.89 eV when Br-poor.

#### The Ba-on-Fe antisite, on site Fe1

##### Charge 0

VASP printed this energy after each step of the relaxation, in eV, and then these last iterations.

```
   1 F= -.18607057E+04 E0= -.18607057E+04  d E =-.106939E-34  mag=    -3.9991
   1 F= -.18624976E+04 E0= -.18624976E+04  d E =-.186250E+04  mag=    -4.0000
   2 F= -.18629535E+04 E0= -.18629535E+04  d E =-.186295E+04  mag=    -3.9990
   3 F= -.18631395E+04 E0= -.18631394E+04  d E =-.186314E+04  mag=    -4.0021
   4 F= -.18632628E+04 E0= -.18632622E+04  d E =-.186326E+04  mag=    -4.0013
   5 F= -.18634078E+04 E0= -.18634046E+04  d E =-.186341E+04  mag=    -4.0729
   6 F= -.18635473E+04 E0= -.18635459E+04  d E =-.186355E+04  mag=    -4.3977
   7 F= -.18635795E+04 E0= -.18635772E+04  d E =-.186358E+04  mag=    -4.1484
   8 F= -.18636296E+04 E0= -.18636274E+04  d E =-.186363E+04  mag=    -4.1617
   9 F= -.18636340E+04 E0= -.18636326E+04  d E =-.186363E+04  mag=    -4.0508
  10 F= -.18636743E+04 E0= -.18636723E+04  d E =-.186367E+04  mag=    -4.0667
  11 F= -.18636834E+04 E0= -.18636819E+04  d E =-.186368E+04  mag=    -4.0378
  12 F= -.18636943E+04 E0= -.18636932E+04  d E =-.186369E+04  mag=    -4.0309
  13 F= -.18636954E+04 E0= -.18636944E+04  d E =-.186370E+04  mag=    -4.0058
  14 F= -.18636995E+04 E0= -.18636986E+04  d E =-.186370E+04  mag=    -4.0101
  15 F= -.18636995E+04 E0= -.18636985E+04  d E =-.186370E+04  mag=    -4.0045
  16 F= -.18637019E+04 E0= -.18637011E+04  d E =-.186370E+04  mag=    -4.0077
  17 F= -.18637009E+04 E0= -.18636997E+04  d E =-.186370E+04  mag=    -3.9859
  18 F= -.18637023E+04 E0= -.18637012E+04  d E =-.186370E+04  mag=    -3.9822
   1 F= -.18637027E+04 E0= -.18637021E+04  d E =-.125937E-02  mag=    -4.0047

       N       E                     dE             d eps       ncg     rms          rms(c)
...
DAV:   6    -0.186370747971E+04    0.84090E-02   -0.48272E-02  1856   0.465E-01    0.756E-01
DAV:   7    -0.186370561059E+04    0.18691E-02   -0.28102E-02  1784   0.499E-01    0.543E-01
DAV:   8    -0.186370486595E+04    0.74464E-03   -0.76717E-03  1944   0.174E-01    0.342E-01
DAV:   9    -0.186370369481E+04    0.11711E-02   -0.26439E-03  1608   0.117E-01    0.231E-01
DAV:  10    -0.186370285242E+04    0.84238E-03   -0.15362E-03  1488   0.130E-01    0.114E-01
DAV:  11    -0.186370274841E+04    0.10401E-03   -0.16525E-03  1528   0.720E-02
   1 F= -.18637027E+04 E0= -.18637021E+04  d E =-.125937E-02  mag=    -4.0047

  free  energy   TOTEN  =     -1863.70274841 eV
  energy  without entropy=    -1863.70148904  energy(sigma->0) =    -1863.70211872
```

It started from PET-MAD's structure, slightly shaken. In 20 steps F fell by 3.00 eV, E0 ended at −1863.7021 eV, and the largest force ended at 0.076 eV/Å. The cell's moment is −4.00 μB, against 0.00 without the defect.

Its atoms are Mg 1 to 4, Fe 5 to 7, Zn 8 to 11, Br 12 to 83, Ag 84 to 87 and Ba 88 to 108. These are the relaxed atoms nearest to the defect, and any others that moved far, with the moments that VASP found in their spheres.

| Atom | From the defect (Å) | Offset x, y, z (Å) | Moved (Å) | Moment (μB) |
|---|---|---|---|---|
| Ba88 (the defect's) | 0.00 | 0.00 0.00 0.00 | 1.56 | 0.00 |
| Br20 | 3.11 | −1.18 −2.68 −1.03 | 2.25 | −0.01 |
| Br76 | 3.16 | 0.87 2.81 1.16 | 0.29 | 0.01 |
| Br12 | 3.23 | −2.36 0.68 −2.09 | 0.24 | 0.00 |
| Br41 | 3.32 | −2.54 1.49 1.53 | 0.20 | 0.00 |
| Br29 | 3.37 | 1.16 2.14 −2.33 | 0.47 | 0.14 |
| Br72 | 3.45 | −0.05 −0.27 3.44 | 0.22 | 0.00 |
| Br13 | 3.51 | 2.88 −1.03 −1.72 | 0.49 | 0.11 |
| Br42 | 3.75 | 3.25 0.15 1.87 | 0.20 | 0.01 |
| Br43 | 3.82 | 1.60 −3.25 1.21 | 0.25 | 0.00 |
| Mg4 | 4.12 | 1.74 1.67 3.34 | 0.28 | 0.00 |
| Br32 | 4.38 | −3.13 −2.52 1.74 | 0.20 | 0.00 |
| Ag84 | 4.54 | 2.34 0.28 −3.88 | 0.19 | 0.26 |
| Br19 | 4.57 | 0.01 −1.41 −4.34 | 0.38 | 0.03 |
| Ba89 | 4.63 | 4.03 2.20 −0.56 | 0.33 | 0.00 |
| Ba92 | 4.86 | 1.37 −4.16 −2.11 | 0.50 | 0.00 |
| Ba99 | 5.34 | −4.95 1.91 −0.59 | 0.38 | 0.00 |
| Br21 | 6.21 | −1.20 −6.03 −0.87 | 1.02 | −0.08 |
| Br30 | 9.10 | 5.06 −1.64 7.38 | 0.45 | −0.11 |

VASP's levels round the last filled one were these, in eV.

```
 spin component 1
 k-point     1 :       0.2300   -0.2300    0.2080
  band No.  band energies     occupation
    412       0.2715      1.00000
    413       0.3189      1.00000
    414       0.3978      1.00000
    415       0.7066      1.00000
    416       0.7427      1.00000
    417       0.7606      0.99973
    418       2.0717      0.00000
    419       2.1175      0.00000
    420       2.1573      0.00000
    421       2.1964      0.00000
    422       2.2272      0.00000
    423       2.2357      0.00000
 spin component 2
 k-point     1 :       0.2300   -0.2300    0.2080
  band No.  band energies     occupation
    416       0.2731      1.00000
    417       0.3298      1.00000
    418       0.3936      1.00000
    419       0.7211      1.00000
    420       0.7541      0.99995
    421       0.7797      0.98232
    422       0.8391      0.01799
    423       2.0284      0.00000
    424       2.0834      0.00000
    425       2.1796      0.00000
    426       2.2710      0.00000
    427       2.3584      0.00000
```

The mean potential at the atoms differs from the perfect cell's so that −0.043 eV is added to each, and the perfect cell's highest filled level, 0.696 eV, is taken away. The shares are from VASP's projections on the atoms.

| Spin | Band | Level (eV) | Filling | Atoms spanned | Largest shares |
|---|---|---|---|---|---|
| up | 417 | 0.02 | 1.00 | 3.9 | Ag86 47%, Br49 11%, Br54 10% |
| up | 418 | 1.33 | 0.00 | 1.6 | Fe7 79%, Br74 11%, Br66 3% |
| down | 421 | 0.04 | 0.98 | 4.6 | Ag85 43%, Br31 12%, Br36 10% |
| down | 422 | 0.10 | 0.02 | 5.3 | Ag84 35%, Br29 16%, Br18 15% |

The orbital that holds the hole, or part of it, spans 5.3 atoms and lies near the valence band's edge, so the hole has gone to the band. From this start the defect doesn't localise that carrier, so this isn't counted as a charge state of its own. The carrier is taken as free, which leaves out any weaker binding.

##### Charge −1

VASP printed this energy after each step of the relaxation, in eV, and then these last iterations.

```
   1 F= -.18526600E+04 E0= -.18526600E+04  d E =-.904641E-16  mag=    -4.9995
   1 F= -.18584992E+04 E0= -.18584992E+04  d E =-.185850E+04  mag=    -4.9966
   2 F= -.18598348E+04 E0= -.18598348E+04  d E =-.185983E+04  mag=    -5.0025
   3 F= -.18605817E+04 E0= -.18605817E+04  d E =-.186058E+04  mag=    -5.0010
   4 F= -.18610853E+04 E0= -.18610853E+04  d E =-.186109E+04  mag=    -5.0006
   5 F= -.18615098E+04 E0= -.18615098E+04  d E =-.186151E+04  mag=    -5.0000
   6 F= -.18618828E+04 E0= -.18618828E+04  d E =-.186188E+04  mag=    -5.0002
   7 F= -.18621665E+04 E0= -.18621665E+04  d E =-.186217E+04  mag=    -4.9995
   8 F= -.18623941E+04 E0= -.18623941E+04  d E =-.186239E+04  mag=    -5.0006
   9 F= -.18624918E+04 E0= -.18624918E+04  d E =-.186249E+04  mag=    -5.0009
  10 F= -.18625350E+04 E0= -.18625350E+04  d E =-.186253E+04  mag=    -5.0030
  11 F= -.18625044E+04 E0= -.18625044E+04  d E =-.186250E+04  mag=    -4.9999
  12 F= -.18626080E+04 E0= -.18626080E+04  d E =-.186261E+04  mag=    -4.9998
  13 F= -.18625906E+04 E0= -.18625906E+04  d E =-.186259E+04  mag=    -4.9999
  14 F= -.18626460E+04 E0= -.18626460E+04  d E =-.186265E+04  mag=    -4.9999
  15 F= -.18626552E+04 E0= -.18626552E+04  d E =-.186266E+04  mag=    -5.0006
  16 F= -.18626814E+04 E0= -.18626814E+04  d E =-.186268E+04  mag=    -4.9995
  17 F= -.18627003E+04 E0= -.18627003E+04  d E =-.186270E+04  mag=    -5.0002
  18 F= -.18627198E+04 E0= -.18627198E+04  d E =-.186272E+04  mag=    -5.0006
  19 F= -.18627408E+04 E0= -.18627408E+04  d E =-.186274E+04  mag=    -5.0002
  20 F= -.18627537E+04 E0= -.18627537E+04  d E =-.186275E+04  mag=    -4.9999
  21 F= -.18627636E+04 E0= -.18627636E+04  d E =-.186276E+04  mag=    -4.9995
  22 F= -.18627666E+04 E0= -.18627666E+04  d E =-.186277E+04  mag=    -4.9995
  23 F= -.18627733E+04 E0= -.18627733E+04  d E =-.186277E+04  mag=    -4.9999
  24 F= -.18627785E+04 E0= -.18627785E+04  d E =-.186278E+04  mag=    -5.0007
  25 F= -.18627841E+04 E0= -.18627841E+04  d E =-.186278E+04  mag=    -5.0004
  26 F= -.18627863E+04 E0= -.18627863E+04  d E =-.186279E+04  mag=    -4.9996
  27 F= -.18627890E+04 E0= -.18627890E+04  d E =-.186279E+04  mag=    -4.9999
  28 F= -.18627914E+04 E0= -.18627914E+04  d E =-.186279E+04  mag=    -4.9998
  29 F= -.18627915E+04 E0= -.18627915E+04  d E =-.186279E+04  mag=    -5.0003
  30 F= -.18627939E+04 E0= -.18627939E+04  d E =-.186279E+04  mag=    -5.0003
  31 F= -.18627939E+04 E0= -.18627939E+04  d E =-.186279E+04  mag=    -5.0000
  32 F= -.18627963E+04 E0= -.18627963E+04  d E =-.186280E+04  mag=    -5.0002
  33 F= -.18627953E+04 E0= -.18627953E+04  d E =-.186280E+04  mag=    -5.0001
  34 F= -.18627979E+04 E0= -.18627979E+04  d E =-.186280E+04  mag=    -5.0001
   1 F= -.18627982E+04 E0= -.18627982E+04  d E =-.301053E-37  mag=    -5.0000

       N       E                     dE             d eps       ncg     rms          rms(c)
...
DAV:   7    -0.186280130400E+04    0.68687E-02   -0.10208E-02  1896   0.237E-01    0.236E-01
DAV:   8    -0.186279912544E+04    0.21786E-02   -0.97929E-03  2032   0.212E-01    0.228E-01
DAV:   9    -0.186279904601E+04    0.79428E-04   -0.52532E-03  1800   0.104E-01    0.200E-01
DAV:  10    -0.186279875788E+04    0.28813E-03   -0.49226E-04  1088   0.507E-02    0.163E-01
DAV:  11    -0.186279820943E+04    0.54845E-03   -0.13230E-03  1520   0.104E-01    0.787E-02
DAV:  12    -0.186279816947E+04    0.39960E-04   -0.14040E-03  1544   0.670E-02
   1 F= -.18627982E+04 E0= -.18627982E+04  d E =-.301053E-37  mag=    -5.0000

  free  energy   TOTEN  =     -1862.79816947 eV
  energy  without entropy=    -1862.79816947  energy(sigma->0) =    -1862.79816947
```

At this charge every ion could keep its nominal one. It started from the perfect crystal's positions, slightly shaken. In 36 steps F fell by 10.14 eV, E0 ended at −1862.7982 eV, and the largest force ended at 0.053 eV/Å. The cell's moment is −5.00 μB, against 0.00 without the defect.

Its atoms are Mg 1 to 4, Fe 5 to 7, Zn 8 to 11, Br 12 to 83, Ag 84 to 87 and Ba 88 to 108. These are the relaxed atoms nearest to the defect, and any others that moved far, with the moments that VASP found in their spheres.

| Atom | From the defect (Å) | Offset x, y, z (Å) | Moved (Å) | Moment (μB) |
|---|---|---|---|---|
| Ba88 (the defect's) | 0.00 | 0.00 0.00 0.00 | 1.38 | 0.00 |
| Br20 | 3.12 | −1.10 −2.83 −0.72 | 2.20 | −0.01 |
| Br76 | 3.16 | 0.94 2.65 1.45 | 0.32 | 0.00 |
| Br12 | 3.18 | −2.47 0.42 −1.96 | 0.22 | 0.00 |
| Br29 | 3.27 | 1.04 2.28 −2.11 | 0.38 | 0.00 |
| Br41 | 3.30 | −2.52 1.35 1.65 | 0.16 | 0.00 |
| Br13 | 3.41 | 2.88 −1.11 −1.45 | 0.58 | 0.00 |
| Br72 | 3.59 | −0.01 −0.46 3.56 | 0.20 | 0.00 |
| Br42 | 4.01 | 3.38 0.05 2.15 | 0.11 | 0.00 |
| Br43 | 4.07 | 1.72 −3.41 1.41 | 0.18 | 0.00 |
| Mg4 | 4.27 | 1.78 1.48 3.59 | 0.22 | 0.00 |
| Ag84 | 4.37 | 2.32 0.13 −3.69 | 0.16 | 0.00 |
| Br19 | 4.41 | −0.12 −1.58 −4.11 | 0.20 | 0.00 |
| Ba89 | 4.48 | 3.97 2.03 −0.40 | 0.25 | 0.00 |
| Ba92 | 4.85 | 1.44 −4.21 −1.93 | 0.42 | 0.00 |
| Ba101 | 5.51 | −3.05 −3.28 −3.21 | 0.32 | 0.00 |
| Br21 | 6.31 | −1.13 −6.16 −0.74 | 1.02 | −0.08 |
| Br30 | 9.30 | 5.11 −1.79 7.56 | 0.47 | −0.11 |

VASP's levels round the last filled one were these, in eV.

```
 spin component 1
 k-point     1 :       0.2300   -0.2300    0.2080
  band No.  band energies     occupation
    412       0.2528      1.00000
    413       0.2669      1.00000
    414       0.7141      1.00000
    415       0.7424      1.00000
    416       0.7666      1.00000
    417       0.9760      1.00000
    418       2.0534      0.00000
    419       2.0951      0.00000
    420       2.1588      0.00000
    421       2.2002      0.00000
    422       2.2100      0.00000
    423       2.2225      0.00000
 spin component 2
 k-point     1 :       0.2300   -0.2300    0.2080
  band No.  band energies     occupation
    417       0.3066      1.00000
    418       0.3396      1.00000
    419       0.7168      1.00000
    420       0.7501      1.00000
    421       0.7616      1.00000
    422       0.9782      1.00000
    423       2.0421      0.00000
    424       2.0871      0.00000
    425       2.1875      0.00000
    426       2.2809      0.00000
    427       2.3608      0.00000
    428       4.7450      0.00000
```

The mean potential at the atoms differs from the perfect cell's so that −0.067 eV is added to each, and the perfect cell's highest filled level, 0.696 eV, is taken away. The shares are from VASP's projections on the atoms.

| Spin | Band | Level (eV) | Filling | Atoms spanned | Largest shares |
|---|---|---|---|---|---|
| up | 417 | 0.21 | 1.00 | 3.5 | Ag84 49%, Br18 13%, Br29 13% |
| up | 418 | 1.29 | 0.00 | 1.6 | Fe7 79%, Br74 11%, Br66 3% |
| down | 422 | 0.22 | 1.00 | 3.5 | Ag84 49%, Br18 13%, Br29 13% |
| down | 423 | 1.28 | 0.00 | 1.4 | Fe6 83%, Br56 9% |

VASP's potentials at the atoms were these, in eV.

```
       1 -43.3801       2 -43.3903       3 -43.4088       4 -43.3590       5 -55.8243
       6 -55.8320       7 -55.8160       8 -42.8586       9 -42.9120      10 -42.7556
      11 -42.8852      12 -67.6605      13 -68.2988      14 -68.1509      15 -68.6638
      16 -68.0817      17 -68.2763      18 -68.1713      19 -68.0484      20 -67.9719
      21 -68.5156      22 -68.7143      23 -68.4904      24 -67.9466      25 -68.3129
      26 -68.4923      27 -68.4118      28 -68.1261      29 -67.7551      30 -68.5392
      31 -68.1921      32 -68.3747      33 -68.6782      34 -68.0205      35 -68.3231
      36 -68.3053      37 -68.1744      38 -68.2279      39 -68.0648      40 -68.7156
      41 -67.9236      42 -68.0425      43 -68.4702      44 -68.4432      45 -68.3792
      46 -67.8390      47 -68.6483      48 -68.6358      49 -68.1665      50 -68.3043
      51 -68.5581      52 -68.0729      53 -68.2281      54 -68.3402      55 -68.1853
      56 -68.5367      57 -68.0229      58 -68.7948      59 -68.6177      60 -67.8224
      61 -68.1961      62 -68.2328      63 -68.3365      64 -67.8660      65 -68.6102
      66 -68.6434      67 -68.1081      68 -68.3537      69 -68.7032      70 -68.0431
      71 -68.2273      72 -68.6106      73 -68.3514      74 -68.5244      75 -67.8734
      76 -68.1533      77 -68.6395      78 -67.8742      79 -68.4341      80 -68.5097
      81 -68.3710      82 -68.0414      83 -68.6311      84 -80.5921      85 -80.7993
      86 -80.7297      87 -80.7729      88 -42.8234      89 -43.0969      90 -42.7256
      91 -43.2970      92 -42.8822      93 -43.0876      94 -43.2627      95 -43.0475
      96 -43.3388      97 -43.0339      98 -43.4582      99 -43.0187     100 -42.9920
     101 -43.0191     102 -42.9512     103 -43.1246     104 -43.1298     105 -42.8881
     106 -43.2575     107 -42.8477     108 -43.2024
```

The point-charge model gives +0.132 eV for the images. Beyond 6.96 Å the 59 far atoms' potentials differ from the model's by −0.082 V, with a scatter of 0.081 V. So E_corr = 0.132 − (−1)(−0.082) = +0.051 eV.

E_defect − E_perfect = −1862.7982 − (−1846.2724) = −16.526 eV.

With the second sampling of k the same atoms gave this.

```
   1 F= -.18627929E+04 E0= -.18627929E+04  d E =-.619455E-31  mag=    -5.0000
```

There the difference is −1862.7929 − (−1846.2641) = −16.529 eV. The error bar is √(0.003² + 0.081² + 0.002²), which is rounded to 0.08 eV.

Against the pure elements, with E_F = 0, E_f = −16.526 + (0.051) − (−26.194) + (−12.443) + (−1)(0.730) = −3.45 ± 0.08 eV. It becomes −3.45 − (−7.55) + (−3.41) = 0.68 eV when Br-rich and −3.45 − (−7.03) + (−2.64) = 0.94 eV when Br-poor.

##### Its transition levels

Only charge −1 counts as a state of its own, so no level is found.

#### The Ba-on-Ag antisite, on site Ag1

##### Charge +1

VASP printed this energy after each step of the relaxation, in eV, and then these last iterations.

```
   1 F= -.18555792E+04 E0= -.18555792E+04  d E =-.226419E-33  mag=     0.0000
   1 F= -.18574241E+04 E0= -.18574241E+04  d E =-.185742E+04  mag=     0.0001
   2 F= -.18579447E+04 E0= -.18579447E+04  d E =-.185794E+04  mag=     0.0010
   3 F= -.18581209E+04 E0= -.18581209E+04  d E =-.185812E+04  mag=     0.0046
   4 F= -.18581979E+04 E0= -.18581979E+04  d E =-.185820E+04  mag=    -0.0012
   5 F= -.18582597E+04 E0= -.18582597E+04  d E =-.185826E+04  mag=    -0.0013
   6 F= -.18583153E+04 E0= -.18583153E+04  d E =-.185832E+04  mag=     0.0000
   7 F= -.18583479E+04 E0= -.18583479E+04  d E =-.185835E+04  mag=    -0.0012
   8 F= -.18583668E+04 E0= -.18583668E+04  d E =-.185837E+04  mag=    -0.0014
   9 F= -.18583758E+04 E0= -.18583758E+04  d E =-.185838E+04  mag=    -0.0008
  10 F= -.18583828E+04 E0= -.18583828E+04  d E =-.185838E+04  mag=     0.0003
  11 F= -.18583867E+04 E0= -.18583867E+04  d E =-.185839E+04  mag=    -0.0007
  12 F= -.18583894E+04 E0= -.18583894E+04  d E =-.185839E+04  mag=    -0.0009
  13 F= -.18583907E+04 E0= -.18583907E+04  d E =-.185839E+04  mag=    -0.0000
  14 F= -.18583928E+04 E0= -.18583928E+04  d E =-.185839E+04  mag=    -0.0009
  15 F= -.18583901E+04 E0= -.18583901E+04  d E =-.185839E+04  mag=    -0.0014
  16 F= -.18583929E+04 E0= -.18583929E+04  d E =-.185839E+04  mag=     0.0000
  17 F= -.18583943E+04 E0= -.18583943E+04  d E =-.185839E+04  mag=    -0.0000
  18 F= -.18583961E+04 E0= -.18583961E+04  d E =-.185840E+04  mag=    -0.0006
  19 F= -.18583949E+04 E0= -.18583949E+04  d E =-.185839E+04  mag=     0.0004
  20 F= -.18583969E+04 E0= -.18583969E+04  d E =-.185840E+04  mag=    -0.0000
   1 F= -.18583972E+04 E0= -.18583972E+04  d E =-.262190E-30  mag=    -0.0000

       N       E                     dE             d eps       ncg     rms          rms(c)
...
DAV:   5    -0.185840486569E+04    0.91131E-02   -0.11820E-01  2208   0.558E-01    0.635E-01
DAV:   6    -0.185840258854E+04    0.22771E-02   -0.19637E-02  2368   0.298E-01    0.440E-01
DAV:   7    -0.185840045618E+04    0.21324E-02   -0.38638E-03  1936   0.170E-01    0.200E-01
DAV:   8    -0.185839815483E+04    0.23013E-02   -0.53635E-03  1752   0.155E-01    0.103E-01
DAV:   9    -0.185839717048E+04    0.98435E-03   -0.26458E-03  2104   0.139E-01    0.125E-01
DAV:  10    -0.185839716670E+04    0.37851E-05   -0.20977E-03  1560   0.666E-02
   1 F= -.18583972E+04 E0= -.18583972E+04  d E =-.262190E-30  mag=    -0.0000

  free  energy   TOTEN  =     -1858.39716670 eV
  energy  without entropy=    -1858.39716670  energy(sigma->0) =    -1858.39716670
```

At this charge every ion could keep its nominal one. It started from the perfect crystal's positions, slightly shaken. In 22 steps F fell by 2.82 eV, E0 ended at −1858.3972 eV, and the largest force ended at 0.034 eV/Å. The cell's moment is 0.00 μB, against 0.00 without the defect.

Its atoms are Mg 1 to 4, Fe 5 to 8, Zn 9 to 12, Br 13 to 84, Ag 85 to 87 and Ba 88 to 108. These are the relaxed atoms nearest to the defect, and any others that moved far, with the moments that VASP found in their spheres.

| Atom | From the defect (Å) | Offset x, y, z (Å) | Moved (Å) | Moment (μB) |
|---|---|---|---|---|
| Ba88 (the defect's) | 0.00 | 0.00 0.00 0.00 | 0.91 | 0.00 |
| Br19 | 3.07 | −1.61 2.21 −1.39 | 0.75 | 0.00 |
| Br27 | 3.10 | 2.89 −1.03 −0.46 | 0.64 | 0.00 |
| Br14 | 3.17 | 0.81 −1.14 2.84 | 0.23 | 0.01 |
| Br20 | 3.24 | −2.92 −1.37 0.37 | 0.19 | 0.00 |
| Br18 | 3.38 | 1.58 2.89 0.76 | 0.11 | 0.01 |
| Br26 | 3.47 | 0.43 −1.35 −3.17 | 0.29 | −0.01 |
| Br30 | 3.65 | −1.90 2.07 2.33 | 0.23 | 0.11 |
| Br25 | 3.87 | 1.95 2.01 −2.66 | 0.17 | 0.00 |
| Br28 | 3.89 | 0.38 −3.87 −0.17 | 0.16 | 0.00 |
| Mg1 | 4.08 | 0.44 3.77 −1.49 | 0.39 | 0.00 |
| Zn9 | 4.56 | 2.86 −1.77 −3.07 | 0.45 | 0.00 |
| Ba93 | 4.60 | −2.34 −3.18 −2.37 | 0.19 | 0.00 |
| Ba89 | 4.70 | 1.14 1.96 4.11 | 0.05 | 0.00 |

VASP's levels round the last filled one were these, in eV.

```
 spin component 1
 k-point     1 :       0.2300   -0.2300    0.2080
  band No.  band energies     occupation
    412       0.1494      1.00000
    413       0.1888      1.00000
    414       0.2100      1.00000
    415       0.7330      1.00000
    416       0.7514      1.00000
    417       0.8668      1.00000
    418       2.0084      0.00000
    419       2.0445      0.00000
    420       2.0484      0.00000
    421       2.1080      0.00000
    422       2.1511      0.00000
    423       2.2001      0.00000
 spin component 2
 k-point     1 :       0.2300   -0.2300    0.2080
  band No.  band energies     occupation
    412       0.1509      1.00000
    413       0.1712      1.00000
    414       0.2009      1.00000
    415       0.7337      1.00000
    416       0.7556      1.00000
    417       0.8654      1.00000
    418       1.9884      0.00000
    419       2.0257      0.00000
    420       2.1030      0.00000
    421       2.1062      0.00000
    422       2.1552      0.00000
    423       2.1948      0.00000
```

The mean potential at the atoms differs from the perfect cell's so that −0.036 eV is added to each, and the perfect cell's highest filled level, 0.696 eV, is taken away. The shares are from VASP's projections on the atoms.

| Spin | Band | Level (eV) | Filling | Atoms spanned | Largest shares |
|---|---|---|---|---|---|
| up | 417 | 0.14 | 1.00 | 3.3 | Ag86 51%, Br50 13%, Br55 11% |
| up | 418 | 1.28 | 0.00 | 1.4 | Fe6 83%, Br39 9% |
| down | 417 | 0.13 | 1.00 | 3.4 | Ag86 50%, Br50 12%, Br55 11% |
| down | 418 | 1.26 | 0.00 | 1.6 | Fe5 79%, Br21 11%, Br13 3% |

VASP's potentials at the atoms were these, in eV.

```
       1 -43.4664       2 -43.4641       3 -43.3745       4 -43.3653       5 -55.8734
       6 -55.8845       7 -55.8401       8 -55.8451       9 -42.9744      10 -42.8200
      11 -42.8062      12 -42.7467      13 -68.6084      14 -68.0139      15 -68.2945
      16 -68.6155      17 -68.0652      18 -68.4261      19 -68.1308      20 -68.3848
      21 -68.5657      22 -67.8830      23 -68.7700      24 -68.6022      25 -68.1110
      26 -68.6459      27 -68.4459      28 -68.4482      29 -67.9844      30 -68.5782
      31 -68.5951      32 -68.2691      33 -68.2625      34 -68.7985      35 -67.9502
      36 -68.2577      37 -68.2761      38 -68.1651      39 -68.5700      40 -68.0789
      41 -68.8135      42 -68.5860      43 -67.8946      44 -68.2645      45 -68.3331
      46 -68.3356      47 -68.4245      48 -68.6330      49 -68.5953      50 -68.0822
      51 -68.3020      52 -68.6254      53 -68.0002      54 -68.2804      55 -68.2176
      56 -68.0840      57 -68.5246      58 -67.9727      59 -68.7422      60 -68.6497
      61 -67.9252      62 -68.2772      63 -68.3610      64 -68.3032      65 -67.8944
      66 -68.5971      67 -68.5890      68 -68.2160      69 -68.3145      70 -68.6146
      71 -68.0555      72 -68.2132      73 -68.3123      74 -68.2229      75 -68.5174
      76 -67.9744      77 -68.7776      78 -68.6462      79 -67.8524      80 -68.2345
      81 -68.3468      82 -68.3419      83 -67.9384      84 -68.5910      85 -80.7275
      86 -80.6096      87 -80.7423      88 -42.9638      89 -43.1083      90 -42.8726
      91 -43.2191      92 -42.9799      93 -43.1816      94 -43.1843      95 -42.8795
      96 -43.3268      97 -43.0914      98 -43.1570      99 -43.1146     100 -42.9411
     101 -43.2527     102 -42.8564     103 -43.1280     104 -43.0408     105 -42.8704
     106 -43.3118     107 -42.9378     108 -43.1486
```

The point-charge model gives +0.132 eV for the images. Beyond 6.96 Å the 62 far atoms' potentials differ from the model's by −0.017 V, with a scatter of 0.046 V. So E_corr = 0.132 − (+1)(−0.017) = +0.149 eV.

E_defect − E_perfect = −1858.3972 − (−1846.2724) = −12.125 eV.

With the second sampling of k the same atoms gave this.

```
   1 F= -.18583881E+04 E0= -.18583881E+04  d E =-.454097E-41  mag=    -0.0000
```

There the difference is −1858.3881 − (−1846.2641) = −12.124 eV. The error bar is √(0.001² + 0.046² + 0.002²), which is rounded to 0.05 eV.

Against the pure elements, with E_F = 0, E_f = −12.125 + (0.149) − (−26.194) + (−21.045) + (+1)(0.730) = −6.10 ± 0.05 eV. It becomes −6.10 − (−7.55) + (−0.82) = 0.63 eV when Br-rich and −6.10 − (−7.03) + (−0.56) = 0.37 eV when Br-poor.

#### The Mg vacancy, on site Mg1

##### Charge 0

VASP printed this energy after each step of the relaxation, in eV, and then these last iterations.

```
   1 F= -.18349194E+04 E0= -.18349142E+04  d E =-.104621E-01  mag=     1.6034
   1 F= -.18359201E+04 E0= -.18359152E+04  d E =-.183592E+04  mag=    -1.5397
   2 F= -.18360943E+04 E0= -.18360917E+04  d E =-.183609E+04  mag=     0.1318
   3 F= -.18361614E+04 E0= -.18361564E+04  d E =-.183616E+04  mag=     0.0216
   4 F= -.18361930E+04 E0= -.18361884E+04  d E =-.183619E+04  mag=    -0.0091
   5 F= -.18362168E+04 E0= -.18362126E+04  d E =-.183622E+04  mag=     0.0510
   6 F= -.18362311E+04 E0= -.18362272E+04  d E =-.183623E+04  mag=     0.0960
   7 F= -.18362368E+04 E0= -.18362328E+04  d E =-.183624E+04  mag=     0.0289
   8 F= -.18362439E+04 E0= -.18362395E+04  d E =-.183624E+04  mag=    -0.0526
   9 F= -.18362418E+04 E0= -.18362370E+04  d E =-.183624E+04  mag=     0.2008
  10 F= -.18362232E+04 E0= -.18362180E+04  d E =-.183622E+04  mag=     0.3559
  11 F= -.18362352E+04 E0= -.18362308E+04  d E =-.183624E+04  mag=     0.0212
  12 F= -.18362493E+04 E0= -.18362453E+04  d E =-.183625E+04  mag=     0.0031
  13 F= -.18362575E+04 E0= -.18362541E+04  d E =-.183626E+04  mag=    -0.0017
  14 F= -.18362606E+04 E0= -.18362580E+04  d E =-.183626E+04  mag=     0.0005
  15 F= -.18362632E+04 E0= -.18362611E+04  d E =-.183626E+04  mag=    -0.0033
  16 F= -.18362652E+04 E0= -.18362629E+04  d E =-.183627E+04  mag=    -0.0025
  17 F= -.18362670E+04 E0= -.18362651E+04  d E =-.183627E+04  mag=    -0.0013
  18 F= -.18362694E+04 E0= -.18362675E+04  d E =-.183627E+04  mag=     0.0014
  19 F= -.18362665E+04 E0= -.18362644E+04  d E =-.183627E+04  mag=     0.0037
  20 F= -.18362698E+04 E0= -.18362677E+04  d E =-.183627E+04  mag=     0.0001
  21 F= -.18362698E+04 E0= -.18362682E+04  d E =-.183627E+04  mag=    -0.0032
  22 F= -.18362718E+04 E0= -.18362703E+04  d E =-.183627E+04  mag=    -0.0016
  23 F= -.18362703E+04 E0= -.18362686E+04  d E =-.183627E+04  mag=     0.0002
  24 F= -.18362727E+04 E0= -.18362711E+04  d E =-.183627E+04  mag=    -0.0013
   1 F= -.18362728E+04 E0= -.18362715E+04  d E =-.259005E-02  mag=    -0.0533

       N       E                     dE             d eps       ncg     rms          rms(c)
...
DAV:   8    -0.183627457412E+04   -0.19368E-03   -0.76254E-03  1872   0.181E-01    0.477E-01
DAV:   9    -0.183627459371E+04   -0.19589E-04   -0.42367E-03  1688   0.143E-01    0.462E-01
DAV:  10    -0.183627393302E+04    0.66069E-03   -0.16265E-03  1576   0.109E-01    0.340E-01
DAV:  11    -0.183627348688E+04    0.44614E-03   -0.13956E-03  1448   0.845E-02    0.278E-01
DAV:  12    -0.183627286402E+04    0.62286E-03   -0.99350E-04  1296   0.111E-01    0.121E-01
DAV:  13    -0.183627281591E+04    0.48115E-04   -0.61802E-04  1168   0.629E-02
   1 F= -.18362728E+04 E0= -.18362715E+04  d E =-.259005E-02  mag=    -0.0533

  free  energy   TOTEN  =     -1836.27281591 eV
  energy  without entropy=    -1836.27022586  energy(sigma->0) =    -1836.27152088
```

It started from PET-MAD's structure, with the bonds round one or two ions bent to hold the extra charge, slightly shaken. In 26 steps F fell by 1.35 eV, E0 ended at −1836.2715 eV, and the largest force ended at 0.025 eV/Å. The cell's moment is −0.04 μB, against 0.00 without the defect.

Its atoms are Mg 1 to 3, Fe 4 to 7, Zn 8 to 11, Br 12 to 83, Ag 84 to 87 and Ba 88 to 107. These are the relaxed atoms nearest to the defect, and any others that moved far, with the moments that VASP found in their spheres.

| Atom | From the defect (Å) | Offset x, y, z (Å) | Moved (Å) | Moment (μB) |
|---|---|---|---|---|
| Br18 | 2.46 | −1.68 −1.80 0.00 | 0.18 | −0.18 |
| Br17 | 2.60 | 1.06 −0.83 2.22 | 0.43 | −0.09 |
| Br24 | 2.76 | 1.74 −1.52 −1.52 | 0.22 | 0.13 |
| Br22 | 2.82 | −0.91 1.17 −2.40 | 0.14 | −0.11 |
| Br45 | 3.05 | −1.12 2.53 1.29 | 0.41 | 0.00 |
| Br33 | 3.36 | 2.26 2.32 −0.88 | 0.07 | 0.00 |
| Ag84 | 3.64 | −0.74 −2.93 2.04 | 0.37 | −0.29 |
| Ba95 | 3.99 | 1.80 2.49 2.55 | 0.40 | 0.00 |
| Ba93 | 4.47 | 2.17 0.57 −3.86 | 0.14 | 0.00 |
| Fe5 | 4.51 | −2.32 −0.15 −3.87 | 0.09 | −4.01 |
| Ba99 | 4.60 | 4.10 −1.94 0.72 | 0.15 | 0.00 |
| Br38 | 4.66 | −1.72 −2.39 −3.61 | 0.08 | −0.20 |
| Br23 | 4.66 | −4.17 0.06 −2.07 | 0.02 | −0.09 |
| Br29 | 4.67 | −2.46 −1.13 3.81 | 0.08 | 0.11 |
| Br19 | 5.80 | −2.91 −4.65 1.89 | 0.52 | −0.10 |
| Ag87 | 6.66 | −1.54 6.17 1.99 | 0.32 | 0.01 |

VASP's levels round the last filled one were these, in eV.

```
 spin component 1
 k-point     1 :       0.2300   -0.2300    0.2080
  band No.  band energies     occupation
    412       0.1864      1.00000
    413       0.2029      1.00000
    414       0.2733      1.00000
    415       0.3084      1.00000
    416       0.5295      1.00000
    417       0.5667      0.97791
    418       1.0012      0.00000
    419       1.9574      0.00000
    420       2.0197      0.00000
    421       2.0609      0.00000
    422       2.0895      0.00000
    423       2.1026      0.00000
 spin component 2
 k-point     1 :       0.2300   -0.2300    0.2080
  band No.  band energies     occupation
    412       0.1548      1.00000
    413       0.2981      1.00000
    414       0.4163      1.00000
    415       0.4719      1.00000
    416       0.5525      0.99872
    417       0.5649      0.98371
    418       0.6200      0.03967
    419       1.9260      0.00000
    420       1.9322      0.00000
    421       1.9847      0.00000
    422       1.9925      0.00000
    423       2.0851      0.00000
```

The mean potential at the atoms differs from the perfect cell's so that +0.081 eV is added to each, and the perfect cell's highest filled level, 0.696 eV, is taken away. The shares are from VASP's projections on the atoms.

| Spin | Band | Level (eV) | Filling | Atoms spanned | Largest shares |
|---|---|---|---|---|---|
| up | 417 | −0.05 | 0.98 | 3.7 | Ag86 49%, Br49 12%, Br54 11% |
| up | 418 | 0.39 | 0.00 | 4.3 | Ag84 39%, Br18 21%, Br17 12% |
| down | 417 | −0.05 | 0.98 | 7.6 | Ag86 25%, Ag87 23%, Br67 7% |
| down | 418 | 0.01 | 0.04 | 6.7 | Ag85 29%, Br24 17%, Br31 13% |

The orbital that holds the hole, or part of it, spans 6.7 atoms and lies near the valence band's edge, so the hole has gone to the band. From this start the defect doesn't localise that carrier, so this isn't counted as a charge state of its own. The carrier is taken as free, which leaves out any weaker binding.

##### Charge −1

VASP printed this energy after each step of the relaxation, in eV, and then these last iterations.

```
   1 F= -.18345210E+04 E0= -.18345194E+04  d E =-.321145E-02  mag=     0.9999
   1 F= -.18353003E+04 E0= -.18353003E+04  d E =-.183530E+04  mag=    -1.0003
   2 F= -.18353635E+04 E0= -.18353635E+04  d E =-.183536E+04  mag=    -1.0003
   3 F= -.18355162E+04 E0= -.18355162E+04  d E =-.183552E+04  mag=    -0.9985
   4 F= -.18355471E+04 E0= -.18355471E+04  d E =-.183555E+04  mag=    -1.0019
   5 F= -.18355662E+04 E0= -.18355662E+04  d E =-.183557E+04  mag=    -0.9995
   6 F= -.18355713E+04 E0= -.18355713E+04  d E =-.183557E+04  mag=    -0.9995
   7 F= -.18355744E+04 E0= -.18355743E+04  d E =-.183557E+04  mag=    -1.0007
   8 F= -.18355759E+04 E0= -.18355759E+04  d E =-.183558E+04  mag=    -1.0011
   9 F= -.18355802E+04 E0= -.18355802E+04  d E =-.183558E+04  mag=    -1.0017
  10 F= -.18355785E+04 E0= -.18355785E+04  d E =-.183558E+04  mag=    -0.9988
  11 F= -.18355851E+04 E0= -.18355851E+04  d E =-.183559E+04  mag=    -0.9995
  12 F= -.18355845E+04 E0= -.18355845E+04  d E =-.183558E+04  mag=    -0.9997
  13 F= -.18355881E+04 E0= -.18355881E+04  d E =-.183559E+04  mag=    -1.0000
  14 F= -.18355856E+04 E0= -.18355856E+04  d E =-.183559E+04  mag=    -0.9991
  15 F= -.18355927E+04 E0= -.18355927E+04  d E =-.183559E+04  mag=    -1.0004
  16 F= -.18355920E+04 E0= -.18355920E+04  d E =-.183559E+04  mag=    -0.9992
  17 F= -.18355984E+04 E0= -.18355984E+04  d E =-.183560E+04  mag=    -0.9994
  18 F= -.18355958E+04 E0= -.18355958E+04  d E =-.183560E+04  mag=    -0.9996
  19 F= -.18356000E+04 E0= -.18356000E+04  d E =-.183560E+04  mag=    -0.9995
  20 F= -.18355998E+04 E0= -.18355998E+04  d E =-.183560E+04  mag=    -1.0003
  21 F= -.18356033E+04 E0= -.18356033E+04  d E =-.183560E+04  mag=    -0.9996
  22 F= -.18356025E+04 E0= -.18356025E+04  d E =-.183560E+04  mag=    -1.0001
  23 F= -.18356057E+04 E0= -.18356057E+04  d E =-.183561E+04  mag=    -0.9999
  24 F= -.18356057E+04 E0= -.18356057E+04  d E =-.183561E+04  mag=    -1.0006
  25 F= -.18356087E+04 E0= -.18356087E+04  d E =-.183561E+04  mag=    -1.0000
   1 F= -.18356089E+04 E0= -.18356089E+04  d E =-.925897E-11  mag=    -0.9987
   1 F= -.18355651E+04 E0= -.18355651E+04  d E =-.872868E-11  mag=    -1.0062
   1 F= -.18356082E+04 E0= -.18356082E+04  d E =-.465258E-12  mag=    -1.0003

       N       E                     dE             d eps       ncg     rms          rms(c)
...
DAV:  12    -0.183561395065E+04    0.10644E-01   -0.19428E-02  2256   0.449E-01    0.326E-01
DAV:  13    -0.183561004031E+04    0.39103E-02   -0.19571E-02  2208   0.344E-01    0.331E-01
DAV:  14    -0.183560968182E+04    0.35848E-03   -0.99638E-03  2080   0.186E-01    0.219E-01
DAV:  15    -0.183560880042E+04    0.88141E-03   -0.13440E-03  1528   0.127E-01    0.213E-01
DAV:  16    -0.183560813291E+04    0.66750E-03   -0.31914E-03  1936   0.165E-01    0.121E-01
DAV:  17    -0.183560821272E+04   -0.79807E-04   -0.16399E-03  1584   0.689E-02
   1 F= -.18356082E+04 E0= -.18356082E+04  d E =-.465258E-12  mag=    -1.0003

  free  energy   TOTEN  =     -1835.60821272 eV
  energy  without entropy=    -1835.60821272  energy(sigma->0) =    -1835.60821272
```

It started from the perfect crystal's positions, with the bonds round one or two ions bent to hold the extra charge, slightly shaken. In 29 steps F fell by 1.09 eV, E0 ended at −1835.6082 eV, and the largest force ended at 0.038 eV/Å. The cell's moment is −1.00 μB, against 0.00 without the defect.

Its atoms are Mg 1 to 3, Fe 4 to 7, Zn 8 to 11, Br 12 to 83, Ag 84 to 87 and Ba 88 to 107. These are the relaxed atoms nearest to the defect, and any others that moved far, with the moments that VASP found in their spheres.

| Atom | From the defect (Å) | Offset x, y, z (Å) | Moved (Å) | Moment (μB) |
|---|---|---|---|---|
| Br18 | 2.53 | −1.68 −1.89 0.01 | 0.12 | −0.19 |
| Br17 | 2.63 | 1.04 −0.83 2.27 | 0.46 | −0.10 |
| Br24 | 2.70 | 1.77 −1.48 −1.40 | 0.15 | −0.02 |
| Br22 | 2.77 | −0.93 1.18 −2.33 | 0.09 | −0.13 |
| Br45 | 3.03 | −1.10 2.50 1.30 | 0.37 | 0.00 |
| Br33 | 3.38 | 2.27 2.34 −0.87 | 0.06 | 0.00 |
| Ag84 | 3.70 | −0.74 −2.97 2.08 | 0.31 | −0.28 |
| Ba95 | 4.04 | 1.87 2.54 2.52 | 0.35 | 0.00 |
| Ba93 | 4.39 | 2.08 0.42 −3.85 | 0.21 | 0.00 |
| Fe5 | 4.51 | −2.34 −0.09 −3.85 | 0.11 | −4.01 |
| Br38 | 4.56 | −1.61 −2.30 −3.60 | 0.07 | −0.20 |
| Ba99 | 4.57 | 4.07 −1.94 0.72 | 0.17 | 0.00 |
| Br29 | 4.65 | −2.45 −1.13 3.79 | 0.07 | 0.10 |
| Br23 | 4.65 | −4.18 0.07 −2.04 | 0.04 | −0.09 |
| Br19 | 5.88 | −2.98 −4.69 1.94 | 0.44 | −0.09 |

VASP's levels round the last filled one were these, in eV.

```
 spin component 1
 k-point     1 :       0.2300   -0.2300    0.2080
  band No.  band energies     occupation
    412       0.2044      1.00000
    413       0.4591      1.00000
    414       0.5415      1.00000
    415       0.5703      1.00000
    416       0.5961      1.00000
    417       0.7075      1.00000
    418       0.9321      0.00000
    419       1.9594      0.00000
    420       1.9894      0.00000
    421       2.0781      0.00000
    422       2.0943      0.00000
    423       2.1231      0.00000
 spin component 2
 k-point     1 :       0.2300   -0.2300    0.2080
  band No.  band energies     occupation
    413       0.4187      1.00000
    414       0.4696      1.00000
    415       0.5359      1.00000
    416       0.5683      1.00000
    417       0.5983      1.00000
    418       0.7039      1.00000
    419       1.8850      0.00000
    420       1.9169      0.00000
    421       1.9378      0.00000
    422       1.9721      0.00000
    423       2.0435      0.00000
    424       2.0788      0.00000
```

The mean potential at the atoms differs from the perfect cell's so that +0.063 eV is added to each, and the perfect cell's highest filled level, 0.696 eV, is taken away. The shares are from VASP's projections on the atoms.

| Spin | Band | Level (eV) | Filling | Atoms spanned | Largest shares |
|---|---|---|---|---|---|
| up | 417 | 0.07 | 1.00 | 5.3 | Ag85 29%, Br24 29%, Br31 10% |
| up | 418 | 0.30 | 0.00 | 4.3 | Ag84 39%, Br18 22%, Br17 12% |
| down | 418 | 0.07 | 1.00 | 5.3 | Ag85 34%, Br24 23%, Br31 10% |
| down | 419 | 1.25 | 0.00 | 1.5 | Fe4 80%, Br20 10% |

The orbital that holds the hole, or part of it, spans 4.3 atoms and lies near the valence band's edge, so the hole has gone to the band. From this start the defect doesn't localise that carrier, so this isn't counted as a charge state of its own. The carrier is taken as free, which leaves out any weaker binding.

##### Charge −2

VASP printed this energy after each step of the relaxation, in eV, and then these last iterations.

```
   1 F= -.18338844E+04 E0= -.18338844E+04  d E =-.549967E-13  mag=     0.0000
   1 F= -.18345531E+04 E0= -.18345531E+04  d E =-.183455E+04  mag=     0.0000
   2 F= -.18346456E+04 E0= -.18346456E+04  d E =-.183465E+04  mag=     0.0000
   3 F= -.18346973E+04 E0= -.18346973E+04  d E =-.183470E+04  mag=     0.0000
   4 F= -.18347206E+04 E0= -.18347206E+04  d E =-.183472E+04  mag=     0.0000
   5 F= -.18347388E+04 E0= -.18347388E+04  d E =-.183474E+04  mag=    -0.0000
   6 F= -.18347539E+04 E0= -.18347539E+04  d E =-.183475E+04  mag=    -0.0000
   7 F= -.18347712E+04 E0= -.18347712E+04  d E =-.183477E+04  mag=    -0.0000
   8 F= -.18347920E+04 E0= -.18347920E+04  d E =-.183479E+04  mag=    -0.0000
   9 F= -.18348032E+04 E0= -.18348032E+04  d E =-.183480E+04  mag=    -0.0000
  10 F= -.18348162E+04 E0= -.18348162E+04  d E =-.183482E+04  mag=    -0.0000
  11 F= -.18348211E+04 E0= -.18348211E+04  d E =-.183482E+04  mag=    -0.0000
  12 F= -.18348193E+04 E0= -.18348193E+04  d E =-.183482E+04  mag=    -0.0000
  13 F= -.18348163E+04 E0= -.18348163E+04  d E =-.183482E+04  mag=    -0.0000
  14 F= -.18348237E+04 E0= -.18348237E+04  d E =-.183482E+04  mag=    -0.0000
  15 F= -.18348260E+04 E0= -.18348260E+04  d E =-.183483E+04  mag=    -0.0000
  16 F= -.18348278E+04 E0= -.18348278E+04  d E =-.183483E+04  mag=    -0.0000
  17 F= -.18348255E+04 E0= -.18348255E+04  d E =-.183483E+04  mag=    -0.0000
  18 F= -.18348280E+04 E0= -.18348280E+04  d E =-.183483E+04  mag=    -0.0000
  19 F= -.18348277E+04 E0= -.18348277E+04  d E =-.183483E+04  mag=    -0.0000
  20 F= -.18348290E+04 E0= -.18348290E+04  d E =-.183483E+04  mag=    -0.0000
  21 F= -.18348268E+04 E0= -.18348268E+04  d E =-.183483E+04  mag=    -0.0000
   1 F= -.18348292E+04 E0= -.18348292E+04  d E =-.122070E-11  mag=    -0.0000

       N       E                     dE             d eps       ncg     rms          rms(c)
...
DAV:   4    -0.183483061017E+04    0.49394E-01   -0.23508E-01  1776   0.661E-01    0.473E-01
DAV:   5    -0.183483211991E+04   -0.15097E-02   -0.60663E-02  2144   0.354E-01    0.531E-01
DAV:   6    -0.183483131880E+04    0.80111E-03   -0.32812E-03  2344   0.118E-01    0.294E-01
DAV:   7    -0.183482959888E+04    0.17199E-02   -0.18986E-03  1704   0.126E-01    0.968E-02
DAV:   8    -0.183482925578E+04    0.34310E-03   -0.27353E-03  1912   0.909E-02    0.935E-02
DAV:   9    -0.183482922810E+04    0.27684E-04   -0.73689E-04  1232   0.420E-02
   1 F= -.18348292E+04 E0= -.18348292E+04  d E =-.122070E-11  mag=    -0.0000

  free  energy   TOTEN  =     -1834.82922810 eV
  energy  without entropy=    -1834.82922810  energy(sigma->0) =    -1834.82922810
```

At this charge every ion could keep its nominal one. It started from the perfect crystal's positions, slightly shaken. In 23 steps F fell by 0.94 eV, E0 ended at −1834.8292 eV, and the largest force ended at 0.042 eV/Å. The cell's moment is 0.00 μB, against 0.00 without the defect.

Its atoms are Mg 1 to 3, Fe 4 to 7, Zn 8 to 11, Br 12 to 83, Ag 84 to 87 and Ba 88 to 107. These are the relaxed atoms nearest to the defect, and any others that moved far, with the moments that VASP found in their spheres.

| Atom | From the defect (Å) | Offset x, y, z (Å) | Moved (Å) | Moment (μB) |
|---|---|---|---|---|
| Br17 | 2.63 | 1.23 −0.60 2.24 | 0.17 | 0.01 |
| Br22 | 2.67 | −0.94 1.08 −2.25 | 0.09 | −0.12 |
| Br24 | 2.72 | 1.75 −1.54 −1.40 | 0.21 | −0.01 |
| Br45 | 3.07 | −1.09 2.56 1.31 | 0.40 | 0.00 |
| Br18 | 3.28 | −1.87 −2.70 −0.07 | 0.86 | 0.00 |
| Br33 | 3.36 | 2.27 2.33 −0.85 | 0.03 | 0.00 |
| Ag84 | 3.58 | −0.41 −2.91 2.04 | 0.54 | 0.01 |
| Ba95 | 4.13 | 1.90 2.58 2.60 | 0.27 | 0.00 |
| Ba93 | 4.35 | 2.05 0.39 −3.82 | 0.27 | 0.00 |
| Fe5 | 4.51 | −2.34 −0.14 −3.85 | 0.08 | −4.01 |
| Ba99 | 4.54 | 4.08 −1.86 0.73 | 0.16 | 0.00 |
| Br29 | 4.62 | −2.41 −1.22 3.74 | 0.09 | 0.12 |
| Br38 | 4.65 | −1.62 −2.36 −3.66 | 0.07 | −0.19 |
| Br23 | 4.66 | −4.19 0.00 −2.05 | 0.08 | −0.09 |
| Br19 | 6.49 | −3.60 −4.94 2.18 | 0.35 | 0.00 |
| Ba92 | 6.64 | −2.58 −6.06 −0.78 | 0.38 | 0.00 |
| Ag87 | 6.65 | −1.60 6.14 1.99 | 0.32 | 0.00 |

VASP's levels round the last filled one were these, in eV.

```
 spin component 1
 k-point     1 :       0.2300   -0.2300    0.2080
  band No.  band energies     occupation
    413       0.4438      1.00000
    414       0.5304      1.00000
    415       0.5426      1.00000
    416       0.5719      1.00000
    417       0.6666      1.00000
    418       0.7656      1.00000
    419       1.8875      0.00000
    420       1.9353      0.00000
    421       2.0275      0.00000
    422       2.0457      0.00000
    423       2.1167      0.00000
    424       2.1358      0.00000
 spin component 2
 k-point     1 :       0.2300   -0.2300    0.2080
  band No.  band energies     occupation
    413       0.4601      1.00000
    414       0.5353      1.00000
    415       0.5517      1.00000
    416       0.5723      1.00000
    417       0.6653      1.00000
    418       0.7670      1.00000
    419       1.9088      0.00000
    420       1.9181      0.00000
    421       1.9366      0.00000
    422       1.9700      0.00000
    423       2.0598      0.00000
    424       2.0647      0.00000
```

The mean potential at the atoms differs from the perfect cell's so that +0.047 eV is added to each, and the perfect cell's highest filled level, 0.696 eV, is taken away. The shares are from VASP's projections on the atoms.

| Spin | Band | Level (eV) | Filling | Atoms spanned | Largest shares |
|---|---|---|---|---|---|
| up | 418 | 0.12 | 1.00 | 3.5 | Ag84 49%, Br18 17%, Br13 8% |
| up | 419 | 1.24 | 0.00 | 1.5 | Fe7 82%, Br74 10% |
| down | 418 | 0.12 | 1.00 | 3.4 | Ag84 50%, Br18 17%, Br13 9% |
| down | 419 | 1.26 | 0.00 | 1.8 | Fe4 74%, Fe6 9%, Br20 8% |

VASP's potentials at the atoms were these, in eV.

```
       1 -43.5646       2 -43.5403       3 -43.6302       4 -55.9509       5 -55.8076
       6 -55.9626       7 -55.9890       8 -42.9571       9 -42.9239      10 -42.9367
      11 -42.9971      12 -68.7427      13 -68.1364      14 -68.4066      15 -68.7088
      16 -68.1079      17 -67.8296      18 -67.6707      19 -68.1144      20 -68.6718
      21 -68.0763      22 -68.4227      23 -68.6401      24 -67.0883      25 -68.3574
      26 -68.5077      27 -68.4681      28 -68.0192      29 -68.7188      30 -68.5854
      31 -68.3229      32 -68.4493      33 -68.5822      34 -68.1494      35 -68.3718
      36 -68.5495      37 -68.3506      38 -68.5281      39 -68.0358      40 -68.8791
      41 -68.7896      42 -68.1074      43 -68.4191      44 -68.5169      45 -67.7487
      46 -68.0892      47 -68.7056      48 -68.7201      49 -68.3577      50 -68.4576
      51 -68.7545      52 -68.2575      53 -68.3851      54 -68.5119      55 -68.3511
      56 -68.6864      57 -68.1459      58 -68.9423      59 -68.7738      60 -68.0269
      61 -68.4838      62 -68.4796      63 -68.5801      64 -68.1400      65 -68.7777
      66 -68.7314      67 -68.2445      68 -68.4516      69 -68.7977      70 -68.2215
      71 -68.4357      72 -68.5698      73 -68.3604      74 -68.7180      75 -68.1214
      76 -68.9564      77 -68.7311      78 -68.1051      79 -68.4689      80 -68.5285
      81 -68.5618      82 -68.0113      83 -68.7337      84 -80.5450      85 -80.9359
      86 -80.9382      87 -80.8856      88 -43.1634      89 -42.9768      90 -43.3847
      91 -43.0686      92 -43.3930      93 -43.0817      94 -43.0679      95 -43.2054
      96 -43.0843      97 -43.2221      98 -43.2846      99 -42.8952     100 -43.2454
     101 -43.1394     102 -43.3030     103 -43.2638     104 -43.1135     105 -43.3883
     106 -42.9694     107 -43.3626
```

The point-charge model gives +0.530 eV for the images. Beyond 6.96 Å the 63 far atoms' potentials differ from the model's by +0.019 V, with a scatter of 0.041 V. So E_corr = 0.530 − (−2)(0.019) = +0.568 eV.

E_defect − E_perfect = −1834.8292 − (−1846.2724) = 11.443 eV.

With the second sampling of k the same atoms gave this.

```
   1 F= -.18348201E+04 E0= -.18348201E+04  d E =-.957426E-28  mag=    -0.0001
```

There the difference is −1834.8201 − (−1846.2641) = 11.444 eV. The error bar is √(0.001² + 0.082² + 0.004²), which is rounded to 0.08 eV.

Against the pure elements, with E_F = 0, E_f = 11.443 + (0.568) + (−4.028) + (−2)(0.730) = 6.52 ± 0.08 eV. It becomes 6.52 + (−5.10) = 1.42 eV when Br-rich and 6.52 + (−4.59) = 1.94 eV when Br-poor.

##### Its transition levels

Only charge −2 counts as a state of its own, so no level is found.

#### The Mg interstitial, from void 8

##### Charge +2, from the atoms of charge +1

VASP printed this energy after each step of the relaxation, in eV, and then these last iterations.

```
   1 F= -.18558905E+04 E0= -.18558905E+04  d E =-.535867E-22  mag=     0.0001
   1 F= -.18561385E+04 E0= -.18561385E+04  d E =-.185614E+04  mag=     0.0118
   2 F= -.18562453E+04 E0= -.18562453E+04  d E =-.185625E+04  mag=    -0.0043
   3 F= -.18562571E+04 E0= -.18562571E+04  d E =-.185626E+04  mag=    -0.0118
   4 F= -.18562658E+04 E0= -.18562658E+04  d E =-.185627E+04  mag=    -0.0049
   5 F= -.18562669E+04 E0= -.18562669E+04  d E =-.185627E+04  mag=    -0.0021
   6 F= -.18562683E+04 E0= -.18562683E+04  d E =-.185627E+04  mag=    -0.0008
   7 F= -.18562695E+04 E0= -.18562695E+04  d E =-.185627E+04  mag=    -0.0004
   8 F= -.18562703E+04 E0= -.18562703E+04  d E =-.185627E+04  mag=     0.0002
   9 F= -.18562698E+04 E0= -.18562698E+04  d E =-.185627E+04  mag=     0.0014
  10 F= -.18562702E+04 E0= -.18562702E+04  d E =-.185627E+04  mag=     0.0004
  11 F= -.18562704E+04 E0= -.18562704E+04  d E =-.185627E+04  mag=     0.0010
  12 F= -.18562710E+04 E0= -.18562710E+04  d E =-.185627E+04  mag=     0.0016
   1 F= -.18562718E+04 E0= -.18562718E+04  d E =-.851673E-33  mag=    -0.0000

       N       E                     dE             d eps       ncg     rms          rms(c)
...
DAV:   6    -0.185627839125E+04    0.33753E-02   -0.17031E-02  2384   0.270E-01    0.314E-01
DAV:   7    -0.185627617040E+04    0.22208E-02   -0.35091E-03  2120   0.133E-01    0.225E-01
DAV:   8    -0.185627307996E+04    0.30904E-02   -0.26313E-03  1944   0.173E-01    0.902E-02
DAV:   9    -0.185627183110E+04    0.12489E-02   -0.39430E-03  2048   0.160E-01    0.137E-01
DAV:  10    -0.185627203453E+04   -0.20343E-03   -0.30055E-03  1560   0.751E-02    0.126E-01
DAV:  11    -0.185627184409E+04    0.19044E-03   -0.19983E-04   912   0.415E-02
   1 F= -.18562718E+04 E0= -.18562718E+04  d E =-.851673E-33  mag=    -0.0000

  free  energy   TOTEN  =     -1856.27184409 eV
  energy  without entropy=    -1856.27184409  energy(sigma->0) =    -1856.27184409
```

At this charge every ion could keep its nominal one. It started from an earlier relaxed structure of charge +1, whose atoms had ended in other places. In 14 steps F fell by 0.38 eV, E0 ended at −1856.2718 eV, and the largest force ended at 0.057 eV/Å. The cell's moment is 0.00 μB, against 0.00 without the defect.

Its atoms are Mg 1 to 5, Fe 6 to 9, Zn 10 to 13, Br 14 to 85, Ag 86 to 89 and Ba 90 to 109. These are the relaxed atoms nearest to the defect, and any others that moved far, with the moments that VASP found in their spheres.

| Atom | From the defect (Å) | Offset x, y, z (Å) | Moved (Å) | Moment (μB) |
|---|---|---|---|---|
| Mg5 (the defect's) | 0.00 | 0.00 0.00 0.00 |  | 0.00 |
| Br22 | 2.48 | −0.19 0.78 −2.35 | 0.69 | 0.09 |
| Br74 | 2.51 | −0.48 1.25 2.12 | 0.65 | 0.00 |
| Br45 | 2.55 | 1.23 −2.20 −0.43 | 0.02 | 0.00 |
| Br34 | 2.63 | −2.40 −1.06 −0.06 | 1.23 | 0.00 |
| Br44 | 2.87 | 2.57 1.25 0.27 | 0.27 | 0.00 |
| Mg4 | 3.82 | 1.41 3.12 1.71 | 0.57 | 0.00 |
| Br78 | 3.99 | 0.24 3.93 −0.64 | 0.17 | 0.08 |
| Br43 | 4.04 | −3.00 2.67 −0.44 | 0.06 | 0.09 |
| Ag89 | 4.12 | 0.11 −0.62 4.07 | 0.37 | 0.00 |
| Fe6 | 4.14 | −1.40 3.06 −2.41 | 0.61 | 4.04 |
| Br46 | 4.30 | 2.99 −1.51 2.69 | 0.12 | 0.00 |
| Zn11 | 4.31 | 3.57 −2.36 0.49 | 0.17 | 0.00 |
| Ba99 | 4.33 | −1.39 −4.03 0.77 | 0.26 | 0.00 |
| Br31 | 5.57 | 0.24 3.69 −4.17 | 0.31 | 0.12 |
| Br77 | 6.52 | −2.59 5.43 −2.53 | 0.40 | 0.08 |
| Br82 | 6.53 | −5.91 −1.60 2.26 | 0.43 | 0.00 |
| Br66 | 6.65 | −5.42 −3.05 −2.33 | 0.54 | 0.00 |
| Zn13 | 6.69 | −6.09 −2.77 0.11 | 0.63 | 0.00 |
| Br81 | 8.59 | −8.32 −2.10 −0.34 | 0.40 | 0.01 |

VASP's levels round the last filled one were these, in eV.

```
 spin component 1
 k-point     1 :       0.2300   -0.2300    0.2080
  band No.  band energies     occupation
    413       0.2098      1.00000
    414       0.2408      1.00000
    415       0.4581      1.00000
    416       0.6869      1.00000
    417       0.7613      1.00000
    418       0.8374      1.00000
    419       2.0531      0.00000
    420       2.0671      0.00000
    421       2.0863      0.00000
    422       2.1513      0.00000
    423       2.2058      0.00000
    424       2.2343      0.00000
 spin component 2
 k-point     1 :       0.2300   -0.2300    0.2080
  band No.  band energies     occupation
    413       0.2500      1.00000
    414       0.2713      1.00000
    415       0.4678      1.00000
    416       0.6903      1.00000
    417       0.7610      1.00000
    418       0.8338      1.00000
    419       1.9145      0.00000
    420       1.9434      0.00000
    421       1.9592      0.00000
    422       2.0299      0.00000
    423       2.1084      0.00000
    424       2.1290      0.00000
```

The mean potential at the atoms differs from the perfect cell's so that −0.042 eV is added to each, and the perfect cell's highest filled level, 0.696 eV, is taken away. The shares are from VASP's projections on the atoms.

| Spin | Band | Level (eV) | Filling | Atoms spanned | Largest shares |
|---|---|---|---|---|---|
| up | 418 | 0.10 | 1.00 | 3.5 | Ag88 50%, Br51 11%, Br56 11% |
| up | 419 | 1.32 | 0.00 | 1.6 | Fe9 79%, Br76 11%, Br68 3% |
| down | 418 | 0.10 | 1.00 | 3.5 | Ag88 50%, Br51 11%, Br56 11% |
| down | 419 | 1.18 | 0.00 | 1.3 | Fe6 89%, Br22 3% |

VASP's potentials at the atoms were these, in eV.

```
       1 -43.3120       2 -43.3240       3 -43.2400       4 -43.6082       5 -43.5869
       6 -56.1388       7 -55.8092       8 -55.7575       9 -55.8460      10 -42.6783
      11 -43.0054      12 -42.7390      13 -43.1651      14 -68.6148      15 -68.1683
      16 -68.1973      17 -68.5236      18 -67.9331      19 -68.1390      20 -68.2651
      21 -68.1032      22 -68.7505      23 -67.9456      24 -68.7677      25 -68.5853
      26 -67.8233      27 -68.1445      28 -68.2456      29 -68.2461      30 -67.8342
      31 -68.5835      32 -68.5457      33 -68.2689      34 -68.0900      35 -68.6918
      36 -68.0143      37 -68.2131      38 -68.2890      39 -68.2773      40 -68.4668
      41 -67.8039      42 -68.6848      43 -68.5729      44 -68.5119      45 -69.1630
      46 -68.4543      47 -68.2939      48 -67.9060      49 -68.6051      50 -68.4648
      51 -68.1413      52 -68.2213      53 -68.7682      54 -67.9619      55 -68.1068
      56 -68.2589      57 -68.1096      58 -68.4083      59 -67.8664      60 -68.7055
      61 -68.6192      62 -67.7795      63 -68.2004      64 -68.2213      65 -68.3792
      66 -68.6349      67 -68.4883      68 -68.5657      69 -68.1028      70 -68.3623
      71 -68.8217      72 -67.9090      73 -68.2849      74 -69.1096      75 -68.0950
      76 -68.5056      77 -68.6758      78 -68.7589      79 -68.4870      80 -67.8628
      81 -68.4410      82 -68.4863      83 -68.2778      84 -67.8179      85 -68.7038
      86 -80.7120      87 -80.7283      88 -80.6417      89 -80.9151      90 -43.1713
      91 -42.7964      92 -43.1001      93 -42.9620      94 -43.0603      95 -43.0865
      96 -42.9973      97 -43.1717      98 -42.8401      99 -42.9558     100 -42.9964
     101 -42.7429     102 -43.3911     103 -42.9994     104 -43.0970     105 -43.1937
     106 -42.9147     107 -43.2660     108 -42.9254     109 -42.9376
```

The point-charge model gives +0.530 eV for the images. Beyond 6.96 Å the 64 far atoms' potentials differ from the model's by −0.029 V, with a scatter of 0.065 V. So E_corr = 0.530 − (+2)(−0.029) = +0.588 eV.

E_defect − E_perfect = −1856.2718 − (−1846.2724) = −9.999 eV.

With the second sampling of k the same atoms gave this.

```
   1 F= -.18562654E+04 E0= -.18562654E+04  d E =-.695215E-13  mag=    -0.0001
```

There the difference is −1856.2654 − (−1846.2641) = −10.001 eV. The error bar is √(0.002² + 0.131² + 0.002²), which is rounded to 0.13 eV.

Against the pure elements, with E_F = 0, E_f = −9.999 + (0.588) − (−4.028) + (+2)(0.730) = −3.92 ± 0.13 eV. It becomes −3.92 − (−5.10) = 1.18 eV when Br-rich and −3.92 − (−4.59) = 0.66 eV when Br-poor.

##### Charge +2, another start, from void 1

VASP printed this energy after each step of the relaxation, in eV, and then these last iterations.

```
   1 F= -.18553414E+04 E0= -.18553414E+04  d E =-.146472E-20  mag=     0.0000
   1 F= -.18556335E+04 E0= -.18556335E+04  d E =-.185563E+04  mag=     0.0146
   2 F= -.18557438E+04 E0= -.18557438E+04  d E =-.185574E+04  mag=    -0.0013
   3 F= -.18558144E+04 E0= -.18558144E+04  d E =-.185581E+04  mag=     0.0054
   4 F= -.18558459E+04 E0= -.18558459E+04  d E =-.185585E+04  mag=    -0.0006
   5 F= -.18558601E+04 E0= -.18558601E+04  d E =-.185586E+04  mag=     0.0014
   6 F= -.18558669E+04 E0= -.18558669E+04  d E =-.185587E+04  mag=    -0.0007
   7 F= -.18558714E+04 E0= -.18558714E+04  d E =-.185587E+04  mag=    -0.0017
   8 F= -.18558805E+04 E0= -.18558805E+04  d E =-.185588E+04  mag=    -0.0007
   9 F= -.18558792E+04 E0= -.18558792E+04  d E =-.185588E+04  mag=    -0.0012
  10 F= -.18558979E+04 E0= -.18558979E+04  d E =-.185590E+04  mag=    -0.0007
  11 F= -.18558738E+04 E0= -.18558738E+04  d E =-.185587E+04  mag=    -0.0008
  12 F= -.18559031E+04 E0= -.18559031E+04  d E =-.185590E+04  mag=     0.0017
  13 F= -.18559057E+04 E0= -.18559057E+04  d E =-.185591E+04  mag=     0.0005
  14 F= -.18559080E+04 E0= -.18559080E+04  d E =-.185591E+04  mag=    -0.0003
  15 F= -.18559080E+04 E0= -.18559080E+04  d E =-.185591E+04  mag=    -0.0007
  16 F= -.18559099E+04 E0= -.18559099E+04  d E =-.185591E+04  mag=    -0.0007
  17 F= -.18559096E+04 E0= -.18559096E+04  d E =-.185591E+04  mag=     0.0009
  18 F= -.18559103E+04 E0= -.18559103E+04  d E =-.185591E+04  mag=     0.0003
  19 F= -.18559115E+04 E0= -.18559115E+04  d E =-.185591E+04  mag=     0.0001
   1 F= -.18559117E+04 E0= -.18559117E+04  d E =-.126984E-34  mag=     0.0000

       N       E                     dE             d eps       ncg     rms          rms(c)
...
DAV:   3    -0.185594247440E+04    0.83199E-01   -0.11745E-01  1800   0.554E-01    0.113E+00
DAV:   4    -0.185591109158E+04    0.31383E-01   -0.15466E-01  1760   0.549E-01    0.407E-01
DAV:   5    -0.185591304250E+04   -0.19509E-02   -0.36993E-02  2160   0.279E-01    0.463E-01
DAV:   6    -0.185591278296E+04    0.25954E-03   -0.22187E-03  1992   0.929E-02    0.239E-01
DAV:   7    -0.185591187286E+04    0.91010E-03   -0.16476E-03  1584   0.896E-02    0.872E-02
DAV:   8    -0.185591173039E+04    0.14247E-03   -0.14594E-03  1592   0.662E-02
   1 F= -.18559117E+04 E0= -.18559117E+04  d E =-.126984E-34  mag=     0.0000

  free  energy   TOTEN  =     -1855.91173039 eV
  energy  without entropy=    -1855.91173039  energy(sigma->0) =    -1855.91173039
```

At this charge every ion could keep its nominal one. It started from PET-OMat's structure, slightly shaken. In 21 steps F fell by 0.57 eV, E0 ended at −1855.9117 eV, and the largest force ended at 0.040 eV/Å. The cell's moment is 0.00 μB, against 0.00 without the defect.

Its atoms are Mg 1 to 5, Fe 6 to 9, Zn 10 to 13, Br 14 to 85, Ag 86 to 89 and Ba 90 to 109. These are the relaxed atoms nearest to the defect, and any others that moved far, with the moments that VASP found in their spheres.

| Atom | From the defect (Å) | Offset x, y, z (Å) | Moved (Å) | Moment (μB) |
|---|---|---|---|---|
| Mg5 (the defect's) | 0.00 | 0.00 0.00 0.00 |  | 0.00 |
| Br40 | 2.50 | 2.38 0.75 −0.20 | 0.59 | −0.12 |
| Br16 | 2.53 | −1.17 −1.18 1.91 | 0.38 | 0.00 |
| Br32 | 2.63 | −0.54 1.66 −1.97 | 0.34 | −0.07 |
| Br41 | 2.63 | 0.56 −2.44 −0.79 | 1.36 | 0.00 |
| Br25 | 2.82 | −0.47 2.43 1.35 | 0.30 | −0.07 |
| Fe7 | 3.30 | 1.27 2.99 −0.57 | 0.51 | −4.02 |
| Br20 | 4.04 | 1.87 0.69 3.52 | 0.10 | 0.00 |
| Br69 | 4.15 | −3.73 0.10 −1.82 | 0.11 | −0.01 |
| Ba97 | 4.41 | −1.17 −2.27 −3.59 | 0.27 | 0.00 |
| Br27 | 4.46 | 3.71 −2.11 1.29 | 0.10 | −0.01 |
| Br62 | 4.53 | −3.78 1.34 2.13 | 0.10 | −0.01 |
| Br84 | 4.55 | −2.89 −3.37 −0.99 | 0.08 | 0.00 |
| Br75 | 4.56 | 1.78 −0.22 −4.20 | 0.09 | 0.00 |
| Ba91 | 4.80 | −1.33 0.81 4.54 | 0.35 | 0.00 |
| Br23 | 5.28 | −0.12 5.23 −0.77 | 0.59 | −0.08 |
| Ag87 | 6.26 | 4.53 1.36 −4.10 | 0.32 | −0.01 |

These pairs are much closer than any of their kind in the perfect crystal: Fe–Mg at 3.30 Å.

VASP's levels round the last filled one were these, in eV.

```
 spin component 1
 k-point     1 :       0.2300   -0.2300    0.2080
  band No.  band energies     occupation
    413       0.2692      1.00000
    414       0.3033      1.00000
    415       0.7354      1.00000
    416       0.7584      1.00000
    417       0.8025      1.00000
    418       0.8519      1.00000
    419       1.7896      0.00000
    420       1.8352      0.00000
    421       1.8876      0.00000
    422       1.9150      0.00000
    423       1.9803      0.00000
    424       2.1420      0.00000
 spin component 2
 k-point     1 :       0.2300   -0.2300    0.2080
  band No.  band energies     occupation
    413       0.2218      1.00000
    414       0.2496      1.00000
    415       0.7360      1.00000
    416       0.7614      1.00000
    417       0.8050      1.00000
    418       0.8445      1.00000
    419       2.0907      0.00000
    420       2.1499      0.00000
    421       2.1553      0.00000
    422       2.1596      0.00000
    423       2.2570      0.00000
    424       2.2922      0.00000
```

The mean potential at the atoms differs from the perfect cell's so that −0.053 eV is added to each, and the perfect cell's highest filled level, 0.696 eV, is taken away. The shares are from VASP's projections on the atoms.

| Spin | Band | Level (eV) | Filling | Atoms spanned | Largest shares |
|---|---|---|---|---|---|
| up | 418 | 0.10 | 1.00 | 3.4 | Ag88 50%, Br51 12%, Br56 11% |
| up | 419 | 1.04 | 0.00 | 1.4 | Fe7 85%, Br24 5% |
| up | 420 | 1.09 | 0.00 | 1.3 | Fe7 88%, Br40 3%, Br49 3% |
| up | 421 | 1.14 | 0.00 | 1.2 | Fe7 92%, Br49 3% |
| up | 422 | 1.17 | 0.00 | 1.5 | Fe7 81%, Br40 5%, Br32 4% |
| down | 418 | 0.09 | 1.00 | 3.5 | Ag88 50%, Br51 12%, Br56 11% |
| down | 419 | 1.34 | 0.00 | 1.6 | Fe6 79%, Br22 11% |

VASP's potentials at the atoms were these, in eV.

```
       1 -43.4204       2 -43.2815       3 -43.2927       4 -43.3423       5 -44.1069
       6 -55.7942       7 -56.1922       8 -55.7170       9 -55.7549      10 -42.6867
      11 -42.7197      12 -43.0764      13 -42.6771      14 -68.5630      15 -68.1921
      16 -69.1357      17 -68.5023      18 -68.0674      19 -68.2406      20 -68.4707
      21 -68.2142      22 -68.4673      23 -68.8778      24 -68.9941      25 -68.9195
      26 -67.8890      27 -68.2584      28 -68.2433      29 -68.3117      30 -67.8637
      31 -68.6400      32 -69.1790      33 -68.1597      34 -68.2287      35 -68.5404
      36 -68.0484      37 -68.1615      38 -68.2716      39 -68.1341      40 -68.8490
      41 -68.7344      42 -68.6867      43 -68.5558      44 -67.9124      45 -68.2400
      46 -68.2671      47 -68.3912      48 -67.8513      49 -68.8087      50 -68.4825
      51 -68.0034      52 -68.1703      53 -68.7451      54 -67.8683      55 -68.1803
      56 -68.2333      57 -68.1065      58 -68.4655      59 -67.8615      60 -68.6823
      61 -68.5284      62 -67.8592      63 -68.4336      64 -68.4385      65 -68.3503
      66 -67.9381      67 -68.6152      68 -68.4850      69 -68.1902      70 -68.1925
      71 -68.4805      72 -67.9771      73 -68.2110      74 -68.2412      75 -68.0608
      76 -68.4515      77 -67.8665      78 -68.6816      79 -68.6953      80 -67.7621
      81 -68.1499      82 -68.2448      83 -68.2996      84 -67.8423      85 -68.5547
      86 -80.7708      87 -80.6894      88 -80.6283      89 -80.6671      90 -43.0507
      91 -42.8899      92 -43.0829      93 -43.0274      94 -43.3844      95 -43.0254
      96 -42.9496      97 -42.9861      98 -42.8720      99 -43.2298     100 -42.9518
     101 -42.7776     102 -43.2521     103 -42.8411     104 -43.0384     105 -43.1417
     106 -42.7515     107 -43.1528     108 -42.9069     109 -43.0731
```

The point-charge model gives +0.530 eV for the images. Beyond 6.96 Å the 66 far atoms' potentials differ from the model's by −0.036 V, with a scatter of 0.043 V. So E_corr = 0.530 − (+2)(−0.036) = +0.602 eV.

E_defect − E_perfect = −1855.9117 − (−1846.2724) = −9.639 eV.

With the second sampling of k the same atoms gave this.

```
   1 F= -.18559066E+04 E0= -.18559066E+04  d E =-.595754E-34  mag=    -0.0001
```

There the difference is −1855.9066 − (−1846.2641) = −9.643 eV. The error bar is √(0.003² + 0.086² + 0.002²), which is rounded to 0.09 eV.

Against the pure elements, with E_F = 0, E_f = −9.639 + (0.602) − (−4.028) + (+2)(0.730) = −3.55 ± 0.09 eV. It becomes −3.55 − (−5.10) = 1.55 eV when Br-rich and −3.55 − (−4.59) = 1.03 eV when Br-poor. The first start shown for this charge has a formation energy lower by 0.374 eV, and that one counts.

##### Charge +2, another start

VASP printed this energy after each step of the relaxation, in eV, and then these last iterations.

```
   1 F= -.18552562E+04 E0= -.18552562E+04  d E =-.612454E-14  mag=    -0.0000
   1 F= -.18541613E+04 E0= -.18541613E+04  d E =-.185416E+04  mag=     6.0018
   2 F= -.18540857E+04 E0= -.18540857E+04  d E =-.185409E+04  mag=     6.0015
   3 F= -.18544257E+04 E0= -.18544257E+04  d E =-.185443E+04  mag=     5.9975
   4 F= -.18545411E+04 E0= -.18545411E+04  d E =-.185454E+04  mag=     5.9992
   5 F= -.18545981E+04 E0= -.18545981E+04  d E =-.185460E+04  mag=     6.0002
   6 F= -.18546364E+04 E0= -.18546364E+04  d E =-.185464E+04  mag=     6.0006
   7 F= -.18546629E+04 E0= -.18546629E+04  d E =-.185466E+04  mag=     5.9986
   8 F= -.18546834E+04 E0= -.18546834E+04  d E =-.185468E+04  mag=     6.0005
   9 F= -.18546956E+04 E0= -.18546956E+04  d E =-.185470E+04  mag=     6.0001
  10 F= -.18547050E+04 E0= -.18547050E+04  d E =-.185471E+04  mag=     5.9995
  11 F= -.18547131E+04 E0= -.18547131E+04  d E =-.185471E+04  mag=     5.9988
  12 F= -.18547182E+04 E0= -.18547182E+04  d E =-.185472E+04  mag=     6.0001
   1 F= -.18547183E+04 E0= -.18547183E+04  d E =-.336557E-28  mag=     6.0000
   1 F= -.18552554E+04 E0= -.18552554E+04  d E =-.497074E-11  mag=    -0.0000

       N       E                     dE             d eps       ncg     rms          rms(c)
DAV:   1    -0.185525540731E+04   -0.18553E+04   -0.14402E-03   968   0.759E-02    0.529E-02
DAV:   2    -0.185525543614E+04   -0.28832E-04   -0.29723E-04   912   0.470E-02    0.411E-02
DAV:   3    -0.185525544437E+04   -0.82236E-05   -0.83264E-05   952   0.184E-02
   1 F= -.18552554E+04 E0= -.18552554E+04  d E =-.497074E-11  mag=    -0.0000

  free  energy   TOTEN  =     -1855.25544437 eV
  energy  without entropy=    -1855.25544437  energy(sigma->0) =    -1855.25544437
```

At this charge every ion could keep its nominal one. It started from PET-MAD's structure, slightly shaken. In 15 steps F fell by 0.00 eV, E0 ended at −1855.2554 eV, and the largest force ended at 2.414 eV/Å. The cell's moment is 0.00 μB, against 0.00 without the defect.

Its atoms are Mg 1 to 5, Fe 6 to 9, Zn 10 to 13, Br 14 to 85, Ag 86 to 89 and Ba 90 to 109. These are the relaxed atoms nearest to the defect, and any others that moved far, with the moments that VASP found in their spheres.

| Atom | From the defect (Å) | Offset x, y, z (Å) | Moved (Å) | Moment (μB) |
|---|---|---|---|---|
| Mg5 (the defect's) | 0.00 | 0.00 0.00 0.00 |  | 0.00 |
| Br22 | 2.23 | 0.21 0.65 −2.12 | 0.31 | 0.10 |
| Br74 | 2.44 | 0.01 1.26 2.09 | 0.30 | 0.00 |
| Br34 | 2.52 | −2.32 −0.97 0.01 | 0.73 | 0.00 |
| Br45 | 2.63 | 1.72 −1.97 −0.25 | 0.15 | 0.01 |
| Br44 | 3.64 | 3.27 1.56 0.32 | 0.15 | 0.00 |
| Fe6 | 3.71 | −0.74 2.91 −2.17 | 0.13 | 4.01 |
| Br43 | 3.87 | −2.42 3.01 −0.33 | 0.06 | 0.09 |
| Ba99 | 3.98 | −0.83 −3.79 0.86 | 0.33 | 0.00 |
| Mg4 | 4.06 | 1.85 3.18 1.70 | 0.28 | 0.00 |
| Br78 | 4.24 | 0.83 4.12 −0.56 | 0.04 | 0.08 |
| Ba106 | 4.37 | −3.37 1.14 2.54 | 0.13 | 0.00 |
| Br23 | 4.45 | −1.26 −3.50 −2.44 | 0.02 | −0.01 |
| Br39 | 4.48 | −1.74 −1.99 3.62 | 0.13 | 0.00 |
| Ag89 | 4.53 | 0.20 −0.42 4.51 | 0.91 | −0.01 |
| Zn13 | 5.76 | −5.23 −2.40 0.34 | 0.42 | 0.00 |
| Br66 | 6.04 | −4.77 −2.85 −2.36 | 0.36 | 0.00 |
| Br82 | 6.08 | −5.35 −1.34 2.56 | 0.32 | 0.00 |

VASP's levels round the last filled one were these, in eV.

```
 spin component 1
 k-point     1 :       0.2300   -0.2300    0.2080
  band No.  band energies     occupation
    413       0.2090      1.00000
    414       0.2551      1.00000
    415       0.3212      1.00000
    416       0.7202      1.00000
    417       0.7531      1.00000
    418       0.9000      1.00000
    419       1.9396      0.00000
    420       1.9780      0.00000
    421       2.0932      0.00000
    422       2.0992      0.00000
    423       2.1512      0.00000
    424       2.1661      0.00000
 spin component 2
 k-point     1 :       0.2300   -0.2300    0.2080
  band No.  band energies     occupation
    413       0.2337      1.00000
    414       0.2769      1.00000
    415       0.3372      1.00000
    416       0.7267      1.00000
    417       0.7628      1.00000
    418       0.8934      1.00000
    419       1.3019      0.00000
    420       1.6140      0.00000
    421       1.6403      0.00000
    422       1.8990      0.00000
    423       2.0430      0.00000
    424       2.2108      0.00000
```

The mean potential at the atoms differs from the perfect cell's so that −0.033 eV is added to each, and the perfect cell's highest filled level, 0.696 eV, is taken away. The shares are from VASP's projections on the atoms.

| Spin | Band | Level (eV) | Filling | Atoms spanned | Largest shares |
|---|---|---|---|---|---|
| up | 418 | 0.17 | 1.00 | 3.3 | Ag88 51%, Br56 12%, Br51 11% |
| up | 419 | 1.21 | 0.00 | 1.5 | Fe9 81%, Br76 10% |
| down | 418 | 0.16 | 1.00 | 3.4 | Ag88 51%, Br56 11%, Br51 11% |
| down | 419 | 0.57 | 0.00 | 1.5 | Fe6 81%, Br31 5%, Ag86 4% |
| down | 420 | 0.89 | 0.00 | 1.3 | Fe6 87%, Br22 4%, Br14 3% |
| down | 421 | 0.91 | 0.00 | 1.3 | Fe6 86%, Br22 5%, Br14 3% |
| down | 422 | 1.17 | 0.00 | 1.2 | Fe6 92% |

VASP's potentials at the atoms were these, in eV.

```
       1 -43.2636       2 -43.3264       3 -43.2594       4 -43.6376       5 -43.7086
       6 -56.3063       7 -55.7665       8 -55.6830       9 -55.9481      10 -42.5491
      11 -42.9980      12 -42.7076      13 -43.2186      14 -68.8367      15 -68.1289
      16 -68.1399      17 -68.4683      18 -68.0190      19 -68.0773      20 -68.3044
      21 -68.1714      22 -69.6704      23 -67.9180      24 -68.8403      25 -68.7027
      26 -67.7274      27 -68.0201      28 -68.1289      29 -68.2599      30 -67.8727
      31 -68.9116      32 -68.4940      33 -68.0735      34 -68.6042      35 -68.6586
      36 -68.0990      37 -68.2745      38 -68.2551      39 -68.5935      40 -68.4007
      41 -67.7149      42 -68.5861      43 -69.0287      44 -68.2122      45 -69.1165
      46 -68.3735      47 -68.3523      48 -67.6899      49 -68.5881      50 -68.3798
      51 -68.0884      52 -68.0690      53 -68.7989      54 -68.0344      55 -68.1207
      56 -68.1446      57 -68.0384      58 -68.3540      59 -67.8717      60 -68.7971
      61 -68.5859      62 -67.8107      63 -68.1785      64 -68.2494      65 -68.5118
      66 -68.3245      67 -68.4088      68 -68.6670      69 -68.2070      70 -68.3352
      71 -69.0062      72 -67.7901      73 -68.2943      74 -69.2447      75 -68.0458
      76 -68.6260      77 -68.0208      78 -69.0741      79 -68.5067      80 -67.9295
      81 -68.3973      82 -68.4277      83 -68.2277      84 -67.7830      85 -69.0145
      86 -80.8400      87 -80.6581      88 -80.5738      89 -81.1173      90 -43.0975
      91 -42.7874      92 -43.0623      93 -42.9087      94 -43.0202      95 -42.9930
      96 -42.8964      97 -43.0568      98 -42.6926      99 -43.0264     100 -43.0223
     101 -42.6448     102 -43.3105     103 -43.0347     104 -43.1255     105 -43.1847
     106 -43.0423     107 -43.1503     108 -42.8961     109 -43.0545
```

The point-charge model gives +0.530 eV for the images. Beyond 6.96 Å the 61 far atoms' potentials differ from the model's by −0.070 V, with a scatter of 0.080 V. So E_corr = 0.530 − (+2)(−0.070) = +0.670 eV.

E_defect − E_perfect = −1855.2554 − (−1846.2724) = −8.983 eV.

With the second sampling of k the same atoms gave this.

```
   1 F= -.18552482E+04 E0= -.18552482E+04  d E =-.149866E-40  mag=     0.0000
```

There the difference is −1855.2482 − (−1846.2641) = −8.984 eV. The error bar is √(0.001² + 0.160² + 0.007²), which is rounded to 0.16 eV.

Against the pure elements, with E_F = 0, E_f = −8.983 + (0.670) − (−4.028) + (+2)(0.730) = −2.83 ± 0.16 eV. It becomes −2.83 − (−5.10) = 2.28 eV when Br-rich and −2.83 − (−4.59) = 1.76 eV when Br-poor. The first start shown for this charge has a formation energy lower by 1.098 eV, and that one counts.

##### Charge +1

VASP printed this energy after each step of the relaxation, in eV, and then these last iterations.

```
   1 F= -.18541207E+04 E0= -.18541207E+04  d E =-.210070E-26  mag=    -1.0000
   1 F= -.18546679E+04 E0= -.18546679E+04  d E =-.185467E+04  mag=    -1.0098
   2 F= -.18548556E+04 E0= -.18548556E+04  d E =-.185486E+04  mag=    -0.9961
   3 F= -.18549462E+04 E0= -.18549462E+04  d E =-.185495E+04  mag=    -0.9995
   4 F= -.18550205E+04 E0= -.18550205E+04  d E =-.185502E+04  mag=    -1.0015
   5 F= -.18550587E+04 E0= -.18550587E+04  d E =-.185506E+04  mag=    -1.0013
   6 F= -.18550828E+04 E0= -.18550828E+04  d E =-.185508E+04  mag=    -0.9999
   7 F= -.18550927E+04 E0= -.18550927E+04  d E =-.185509E+04  mag=    -0.9977
   8 F= -.18550989E+04 E0= -.18550989E+04  d E =-.185510E+04  mag=    -0.9998
   9 F= -.18551051E+04 E0= -.18551051E+04  d E =-.185511E+04  mag=    -1.0004
  10 F= -.18551073E+04 E0= -.18551073E+04  d E =-.185511E+04  mag=    -1.0012
  11 F= -.18551108E+04 E0= -.18551108E+04  d E =-.185511E+04  mag=    -1.0003
  12 F= -.18551099E+04 E0= -.18551099E+04  d E =-.185511E+04  mag=    -0.9990
  13 F= -.18551101E+04 E0= -.18551101E+04  d E =-.185511E+04  mag=    -0.9998
  14 F= -.18551136E+04 E0= -.18551136E+04  d E =-.185511E+04  mag=    -1.0002
  15 F= -.18551134E+04 E0= -.18551134E+04  d E =-.185511E+04  mag=    -0.9992
  16 F= -.18551156E+04 E0= -.18551156E+04  d E =-.185512E+04  mag=    -0.9998
  17 F= -.18551171E+04 E0= -.18551171E+04  d E =-.185512E+04  mag=    -1.0002
  18 F= -.18551184E+04 E0= -.18551184E+04  d E =-.185512E+04  mag=    -1.0003
  19 F= -.18551181E+04 E0= -.18551181E+04  d E =-.185512E+04  mag=    -0.9994
  20 F= -.18551192E+04 E0= -.18551192E+04  d E =-.185512E+04  mag=    -1.0000
  21 F= -.18551185E+04 E0= -.18551185E+04  d E =-.185512E+04  mag=    -0.9998
   1 F= -.18551219E+04 E0= -.18551219E+04  d E =-.823430E-30  mag=    -1.0000
   1 F= -.18551192E+04 E0= -.18551192E+04  d E =-.103816E-31  mag=    -1.0000
   1 F= -.18551256E+04 E0= -.18551256E+04  d E =-.415832E-32  mag=    -1.0000
   1 F= -.18550876E+04 E0= -.18550876E+04  d E =-.691850E-31  mag=    -1.0000
   1 F= -.18551273E+04 E0= -.18551273E+04  d E =-.209379E-31  mag=    -1.0000

       N       E                     dE             d eps       ncg     rms          rms(c)
...
DAV:   9    -0.185513790824E+04    0.13562E-01   -0.17264E-01  1816   0.666E-01    0.602E-01
DAV:  10    -0.185513752994E+04    0.37830E-03   -0.52231E-02  2176   0.366E-01    0.509E-01
DAV:  11    -0.185512937366E+04    0.81563E-02   -0.10775E-02  1976   0.332E-01    0.342E-01
DAV:  12    -0.185512666320E+04    0.27105E-02   -0.16605E-02  1944   0.282E-01    0.281E-01
DAV:  13    -0.185512733710E+04   -0.67390E-03   -0.10560E-02  2032   0.147E-01    0.210E-01
DAV:  14    -0.185512731523E+04    0.21865E-04   -0.64726E-04  1112   0.515E-02
   1 F= -.18551273E+04 E0= -.18551273E+04  d E =-.209379E-31  mag=    -1.0000

  free  energy   TOTEN  =     -1855.12731523 eV
  energy  without entropy=    -1855.12731523  energy(sigma->0) =    -1855.12731523
```

It has 1 electron more than the nominal charges would give. It started from PET-MAD's structure, with the bonds round one or two ions bent to hold the extra charge, slightly shaken. In 27 steps F fell by 1.01 eV, E0 ended at −1855.1273 eV, and the largest force ended at 0.038 eV/Å. The cell's moment is −1.00 μB, against 0.00 without the defect.

Its atoms are Mg 1 to 5, Fe 6 to 9, Zn 10 to 13, Br 14 to 85, Ag 86 to 89 and Ba 90 to 109. These are the relaxed atoms nearest to the defect, and any others that moved far, with the moments that VASP found in their spheres.

| Atom | From the defect (Å) | Offset x, y, z (Å) | Moved (Å) | Moment (μB) |
|---|---|---|---|---|
| Mg5 (the defect's) | 0.00 | 0.00 0.00 0.00 |  | 0.00 |
| Br22 | 2.45 | −0.07 0.64 −2.36 | 0.66 | 0.02 |
| Br74 | 2.52 | −0.42 1.20 2.17 | 0.61 | 0.00 |
| Br45 | 2.57 | 1.28 −2.21 −0.31 | 0.09 | 0.00 |
| Br34 | 2.62 | −2.39 −1.08 −0.01 | 1.19 | 0.00 |
| Br44 | 2.95 | 2.66 1.24 0.34 | 0.25 | 0.00 |
| Mg4 | 3.86 | 1.45 3.13 1.73 | 0.56 | 0.00 |
| Br78 | 3.95 | 0.33 3.89 −0.56 | 0.15 | 0.02 |
| Br43 | 4.03 | −2.98 2.68 −0.35 | 0.09 | 0.02 |
| Fe6 | 4.07 | −1.35 2.99 −2.40 | 0.56 | 3.68 |
| Ag89 | 4.16 | 0.17 −0.66 4.10 | 0.35 | 0.00 |
| Ba99 | 4.33 | −1.34 −4.03 0.82 | 0.27 | 0.00 |
| Zn11 | 4.37 | 3.63 −2.36 0.56 | 0.19 | 0.00 |
| Br46 | 4.40 | 3.07 −1.51 2.77 | 0.11 | 0.00 |
| Br73 | 5.31 | 2.59 2.41 3.96 | 0.30 | 0.00 |
| Br31 | 5.56 | 0.39 3.66 −4.17 | 0.32 | 0.03 |
| Ba102 | 6.33 | −3.51 −1.95 −4.89 | 0.36 | 0.00 |
| Br82 | 6.48 | −5.83 −1.61 2.34 | 0.42 | 0.00 |
| Br66 | 6.59 | −5.38 −3.05 −2.28 | 0.54 | 0.00 |
| Zn13 | 6.63 | −6.03 −2.76 0.17 | 0.62 | 0.00 |
| Br81 | 8.53 | −8.26 −2.09 −0.28 | 0.40 | 0.01 |

VASP's levels round the last filled one were these, in eV.

```
 spin component 1
 k-point     1 :       0.2300   -0.2300    0.2080
  band No.  band energies     occupation
    413       0.2739      1.00000
    414       0.3972      1.00000
    415       0.4534      1.00000
    416       0.6355      1.00000
    417       0.7661      1.00000
    418       0.8328      1.00000
    419       2.0310      0.00000
    420       2.0400      0.00000
    421       2.0611      0.00000
    422       2.1308      0.00000
    423       2.1855      0.00000
    424       2.2108      0.00000
 spin component 2
 k-point     1 :       0.2300   -0.2300    0.2080
  band No.  band energies     occupation
    414       0.2606      1.00000
    415       0.4602      1.00000
    416       0.6387      1.00000
    417       0.7200      1.00000
    418       0.8269      1.00000
    419       0.8939      1.00000
    420       2.1139      0.00000
    421       2.1904      0.00000
    422       2.2729      0.00000
    423       2.3506      0.00000
    424       2.4503      0.00000
    425       3.7432      0.00000
```

The mean potential at the atoms differs from the perfect cell's so that −0.073 eV is added to each, and the perfect cell's highest filled level, 0.696 eV, is taken away. The shares are from VASP's projections on the atoms.

| Spin | Band | Level (eV) | Filling | Atoms spanned | Largest shares |
|---|---|---|---|---|---|
| up | 418 | 0.06 | 1.00 | 3.5 | Ag88 50%, Br51 12%, Br56 11% |
| up | 419 | 1.26 | 0.00 | 1.6 | Fe9 77%, Br76 11%, Fe7 3% |
| down | 419 | 0.13 | 1.00 | 2 | Fe6 69%, Ag86 10%, Br31 4% |
| down | 420 | 1.35 | 0.00 | 1.4 | Fe8 83%, Br58 9% |

VASP's potentials at the atoms were these, in eV.

```
       1 -43.3250       2 -43.3634       3 -43.2826       4 -43.5733       5 -43.5431
       6 -53.1902       7 -55.8283       8 -55.7683       9 -55.8614      10 -42.6807
      11 -43.0536      12 -42.7499      13 -43.2203      14 -68.1515      15 -68.1866
      16 -68.2060      17 -68.5349      18 -67.9186      19 -68.1636      20 -68.2375
      21 -68.1842      22 -68.3359      23 -67.9512      24 -68.8092      25 -68.6021
      26 -67.8688      27 -68.1461      28 -68.2162      29 -68.2578      30 -67.8768
      31 -68.1338      32 -68.5822      33 -68.3173      34 -68.1270      35 -68.7432
      36 -68.0363      37 -68.2570      38 -68.3308      39 -68.2853      40 -68.5069
      41 -67.8334      42 -68.6979      43 -68.1635      44 -68.4618      45 -69.1607
      46 -68.4905      47 -68.3288      48 -67.9015      49 -68.6122      50 -68.4924
      51 -68.1365      52 -68.2233      53 -68.7519      54 -67.9631      55 -68.1428
      56 -68.2972      57 -68.1233      58 -68.4242      59 -67.9285      60 -68.7643
      61 -68.6787      62 -67.8051      63 -68.1924      64 -68.2229      65 -68.3533
      66 -68.6757      67 -68.4929      68 -68.5940      69 -68.1211      70 -68.4101
      71 -68.8523      72 -67.9747      73 -68.2679      74 -69.1035      75 -68.1453
      76 -68.5276      77 -68.2167      78 -68.4336      79 -68.5015      80 -67.8598
      81 -68.4957      82 -68.5074      83 -68.3168      84 -67.8457      85 -68.7381
      86 -80.7132      87 -80.7833      88 -80.6571      89 -80.9300      90 -43.1314
      91 -42.7881      92 -43.1348      93 -42.9867      94 -43.0698      95 -43.1447
      96 -43.0457      97 -43.2122      98 -42.8452      99 -42.9802     100 -42.9553
     101 -42.7796     102 -43.4616     103 -43.0390     104 -43.0558     105 -43.2602
     106 -42.9130     107 -43.3142     108 -42.8935     109 -43.0016
```

The point-charge model gives +0.132 eV for the images. Beyond 6.96 Å the 63 far atoms' potentials differ from the model's by −0.049 V, with a scatter of 0.073 V. So E_corr = 0.132 − (+1)(−0.049) = +0.182 eV.

E_defect − E_perfect = −1855.1273 − (−1846.2724) = −8.855 eV.

With the second sampling of k the same atoms gave this.

```
   1 F= -.18551056E+04 E0= -.18551056E+04  d E =-.112707E-33  mag=    -0.9999
```

There the difference is −1855.1056 − (−1846.2641) = −8.841 eV. The error bar is √(0.013² + 0.073² + 0.003²), which is rounded to 0.08 eV.

Against the pure elements, with E_F = 0, E_f = −8.855 + (0.182) − (−4.028) + (+1)(0.730) = −3.92 ± 0.08 eV. It becomes −3.92 − (−5.10) = 1.19 eV when Br-rich and −3.92 − (−4.59) = 0.67 eV when Br-poor.

##### Charge +1, another start, from the atoms of charge +2

VASP printed this energy after each step of the relaxation, in eV, and then these last iterations.

```
   1 F= -.18545209E+04 E0= -.18545209E+04  d E =-.773786E-16  mag=     0.9977
   1 F= -.18547568E+04 E0= -.18547568E+04  d E =-.185476E+04  mag=     1.0000
   2 F= -.18548718E+04 E0= -.18548718E+04  d E =-.185487E+04  mag=     1.0003
   3 F= -.18548861E+04 E0= -.18548861E+04  d E =-.185489E+04  mag=     1.0003
   4 F= -.18548900E+04 E0= -.18548900E+04  d E =-.185489E+04  mag=     0.9998
   5 F= -.18548917E+04 E0= -.18548917E+04  d E =-.185489E+04  mag=     1.0000
   6 F= -.18548923E+04 E0= -.18548923E+04  d E =-.185489E+04  mag=     1.0000
   7 F= -.18548934E+04 E0= -.18548934E+04  d E =-.185489E+04  mag=     0.9997
   8 F= -.18548952E+04 E0= -.18548952E+04  d E =-.185490E+04  mag=     0.9999
   9 F= -.18548920E+04 E0= -.18548920E+04  d E =-.185489E+04  mag=     0.9999
  10 F= -.18548946E+04 E0= -.18548946E+04  d E =-.185489E+04  mag=     1.0001
  11 F= -.18548896E+04 E0= -.18548896E+04  d E =-.185489E+04  mag=     1.0000
  12 F= -.18548964E+04 E0= -.18548964E+04  d E =-.185490E+04  mag=     1.0000
   1 F= -.18548966E+04 E0= -.18548966E+04  d E =-.801209E-32  mag=     1.0000

       N       E                     dE             d eps       ncg     rms          rms(c)
...
DAV:   5    -0.185490675383E+04    0.84458E-03   -0.11220E-01  2112   0.501E-01    0.517E-01
DAV:   6    -0.185490503961E+04    0.17142E-02   -0.96386E-03  2464   0.163E-01    0.368E-01
DAV:   7    -0.185490142050E+04    0.36191E-02   -0.12768E-03  1488   0.152E-01    0.226E-01
DAV:   8    -0.185489662763E+04    0.47929E-02   -0.81651E-03  2304   0.302E-01    0.179E-01
DAV:   9    -0.185489649748E+04    0.13016E-03   -0.79763E-03  1864   0.140E-01    0.140E-01
DAV:  10    -0.185489656861E+04   -0.71127E-04   -0.15095E-03  1448   0.584E-02
   1 F= -.18548966E+04 E0= -.18548966E+04  d E =-.801209E-32  mag=     1.0000

  free  energy   TOTEN  =     -1854.89656861 eV
  energy  without entropy=    -1854.89656861  energy(sigma->0) =    -1854.89656861
```

It has 1 electron more than the nominal charges would give. It started from an earlier relaxed structure of charge +2, whose atoms had ended in other places. In 14 steps F fell by 0.38 eV, E0 ended at −1854.8966 eV, and the largest force ended at 0.030 eV/Å. The cell's moment is 1.00 μB, against 0.00 without the defect.

Its atoms are Mg 1 to 5, Fe 6 to 9, Zn 10 to 13, Br 14 to 85, Ag 86 to 89 and Ba 90 to 109. These are the relaxed atoms nearest to the defect, and any others that moved far, with the moments that VASP found in their spheres.

| Atom | From the defect (Å) | Offset x, y, z (Å) | Moved (Å) | Moment (μB) |
|---|---|---|---|---|
| Mg5 (the defect's) | 0.00 | 0.00 0.00 0.00 |  | 0.00 |
| Br40 | 2.47 | 2.37 0.63 −0.28 | 0.59 | −0.03 |
| Br16 | 2.56 | −1.27 −1.21 1.87 | 0.35 | 0.00 |
| Br32 | 2.60 | −0.68 1.53 −1.99 | 0.43 | −0.02 |
| Br41 | 2.69 | 0.47 −2.54 −0.76 | 1.30 | 0.00 |
| Br25 | 2.80 | −0.57 2.38 1.35 | 0.31 | −0.03 |
| Fe7 | 3.22 | 1.16 2.94 −0.61 | 0.50 | −3.67 |
| Br20 | 3.99 | 1.79 0.65 3.51 | 0.09 | 0.00 |
| Br69 | 4.31 | −3.90 0.06 −1.82 | 0.09 | −0.01 |
| Ba97 | 4.41 | −1.27 −2.27 −3.55 | 0.23 | 0.00 |
| Br27 | 4.46 | 3.64 −2.19 1.34 | 0.03 | 0.00 |
| Br75 | 4.56 | 1.71 −0.25 −4.22 | 0.11 | 0.00 |
| Ba98 | 4.57 | 3.36 −2.28 −2.08 | 0.23 | 0.00 |
| Br62 | 4.62 | −3.90 1.29 2.11 | 0.09 | 0.00 |
| Ba91 | 4.77 | −1.42 0.78 4.49 | 0.31 | 0.00 |
| Br23 | 5.37 | −0.26 5.30 −0.80 | 0.46 | −0.02 |
| Br79 | 6.74 | 0.27 −6.63 1.15 | 0.33 | 0.09 |

These pairs are much closer than any of their kind in the perfect crystal: Fe–Mg at 3.22 Å.

VASP's levels round the last filled one were these, in eV.

```
 spin component 1
 k-point     1 :       0.2300   -0.2300    0.2080
  band No.  band energies     occupation
    414       0.2735      1.00000
    415       0.6632      1.00000
    416       0.7162      1.00000
    417       0.7777      1.00000
    418       0.8010      1.00000
    419       0.8083      1.00000
    420       2.1224      0.00000
    421       2.1506      0.00000
    422       2.2616      0.00000
    423       2.3405      0.00000
    424       2.4368      0.00000
    425       3.6006      0.00000
 spin component 2
 k-point     1 :       0.2300   -0.2300    0.2080
  band No.  band energies     occupation
    413       0.2797      1.00000
    414       0.3333      1.00000
    415       0.7158      1.00000
    416       0.7721      1.00000
    417       0.7965      1.00000
    418       0.8008      1.00000
    419       2.0595      0.00000
    420       2.1217      0.00000
    421       2.1280      0.00000
    422       2.1343      0.00000
    423       2.2277      0.00000
    424       2.2632      0.00000
```

The mean potential at the atoms differs from the perfect cell's so that −0.082 eV is added to each, and the perfect cell's highest filled level, 0.696 eV, is taken away. The shares are from VASP's projections on the atoms.

| Spin | Band | Level (eV) | Filling | Atoms spanned | Largest shares |
|---|---|---|---|---|---|
| up | 419 | 0.03 | 1.00 | 7.7 | Ag88 30%, Ag87 13%, Br51 7% |
| up | 420 | 1.34 | 0.00 | 1.4 | Fe9 83%, Br76 9% |
| down | 418 | 0.02 | 1.00 | 8 | Ag89 26%, Ag88 20%, Br74 6% |
| down | 419 | 1.28 | 0.00 | 1.6 | Fe6 79%, Br22 11% |

VASP's potentials at the atoms were these, in eV.

```
       1 -43.3637       2 -43.3046       3 -43.3235       4 -43.4138       5 -43.8909
       6 -55.8171       7 -53.3718       8 -55.7425       9 -55.7749      10 -42.7192
      11 -42.7351      12 -43.1160      13 -42.7106      14 -68.6101      15 -68.2069
      16 -69.1134      17 -68.5458      18 -68.0804      19 -68.2320      20 -68.4661
      21 -68.2081      22 -68.5004      23 -68.4542      24 -68.4714      25 -68.6772
      26 -67.8702      27 -68.2444      28 -68.2808      29 -68.3333      30 -67.9011
      31 -68.6852      32 -68.8110      33 -68.2005      34 -68.2419      35 -68.5465
      36 -68.0677      37 -68.1845      38 -68.2474      39 -68.1491      40 -68.2516
      41 -68.6366      42 -68.7079      43 -68.6248      44 -67.9453      45 -68.2234
      46 -68.2734      47 -68.3373      48 -67.8778      49 -68.3010      50 -68.5152
      51 -68.0651      52 -68.2197      53 -68.7638      54 -67.9397      55 -68.2257
      56 -68.2883      57 -68.1423      58 -68.5129      59 -67.8662      60 -68.7042
      61 -68.5406      62 -67.8532      63 -68.4870      64 -68.4796      65 -68.3998
      66 -67.9701      67 -68.6309      68 -68.5007      69 -68.1526      70 -68.1921
      71 -68.5114      72 -67.9635      73 -68.2657      74 -68.2965      75 -68.1316
      76 -68.4636      77 -67.9330      78 -68.7472      79 -68.7067      80 -67.8084
      81 -68.1728      82 -68.2471      83 -68.3153      84 -67.8756      85 -68.5612
      86 -80.7973      87 -80.6748      88 -80.6882      89 -80.6898      90 -43.1210
      91 -42.9315      92 -43.1334      93 -43.0048      94 -43.3844      95 -43.0617
      96 -42.9674      97 -43.0244      98 -42.8444      99 -43.2163     100 -43.0094
     101 -42.8132     102 -43.3155     103 -42.8500     104 -43.1042     105 -43.1608
     106 -42.8085     107 -43.1881     108 -42.9219     109 -43.0991
```

The point-charge model gives +0.132 eV for the images. Beyond 6.96 Å the 66 far atoms' potentials differ from the model's by −0.050 V, with a scatter of 0.046 V. So E_corr = 0.132 − (+1)(−0.050) = +0.182 eV.

E_defect − E_perfect = −1854.8966 − (−1846.2724) = −8.624 eV.

With the second sampling of k the same atoms gave this.

```
   1 F= -.18548905E+04 E0= -.18548905E+04  d E =-.226597E-39  mag=     1.0000
```

There the difference is −1854.8905 − (−1846.2641) = −8.626 eV. The error bar is √(0.002² + 0.046² + 0.003²), which is rounded to 0.05 eV.

Against the pure elements, with E_F = 0, E_f = −8.624 + (0.182) − (−4.028) + (+1)(0.730) = −3.68 ± 0.05 eV. It becomes −3.68 − (−5.10) = 1.42 eV when Br-rich and −3.68 − (−4.59) = 0.90 eV when Br-poor. The first start shown for this charge has a formation energy lower by 0.231 eV, and that one counts.

##### Charge 0

VASP printed this energy after each step of the relaxation, in eV, and then these last iterations.

```
   1 F= -.18525963E+04 E0= -.18525963E+04  d E =-.152751E-16  mag=    -0.0000
   1 F= -.18525980E+04 E0= -.18525980E+04  d E =-.352095E-13  mag=    -0.0000
   1 F= -.18532706E+04 E0= -.18532706E+04  d E =-.185327E+04  mag=     0.0000
   2 F= -.18534704E+04 E0= -.18534704E+04  d E =-.185347E+04  mag=     0.0000
   3 F= -.18535643E+04 E0= -.18535643E+04  d E =-.185356E+04  mag=     0.0000
   4 F= -.18536206E+04 E0= -.18536206E+04  d E =-.185362E+04  mag=    -0.0000
   5 F= -.18536835E+04 E0= -.18536835E+04  d E =-.185368E+04  mag=    -0.0000
   6 F= -.18536907E+04 E0= -.18536907E+04  d E =-.185369E+04  mag=    -0.0000
   7 F= -.18537140E+04 E0= -.18537140E+04  d E =-.185371E+04  mag=    -0.0000
   8 F= -.18537203E+04 E0= -.18537203E+04  d E =-.185372E+04  mag=    -0.0000
   9 F= -.18537283E+04 E0= -.18537283E+04  d E =-.185373E+04  mag=    -0.0000
  10 F= -.18537295E+04 E0= -.18537295E+04  d E =-.185373E+04  mag=    -0.0000
  11 F= -.18537394E+04 E0= -.18537394E+04  d E =-.185374E+04  mag=    -0.0000
  12 F= -.18537234E+04 E0= -.18537234E+04  d E =-.185372E+04  mag=    -0.0000
  13 F= -.18537362E+04 E0= -.18537362E+04  d E =-.185374E+04  mag=    -0.0000
  14 F= -.18537330E+04 E0= -.18537330E+04  d E =-.185373E+04  mag=    -0.0000
  15 F= -.18537389E+04 E0= -.18537389E+04  d E =-.185374E+04  mag=    -0.0000
  16 F= -.18537231E+04 E0= -.18537231E+04  d E =-.185372E+04  mag=    -0.0000
  17 F= -.18537493E+04 E0= -.18537493E+04  d E =-.185375E+04  mag=    -0.0000
  18 F= -.18537493E+04 E0= -.18537493E+04  d E =-.185375E+04  mag=    -0.0000
  19 F= -.18537410E+04 E0= -.18537410E+04  d E =-.185374E+04  mag=    -0.0000
  20 F= -.18537492E+04 E0= -.18537492E+04  d E =-.185375E+04  mag=    -0.0000
  21 F= -.18532828E+04 E0= -.18532828E+04  d E =-.185328E+04  mag=     0.0000
  22 F= -.18537435E+04 E0= -.18537435E+04  d E =-.185374E+04  mag=    -0.0000
  23 F= -.18537433E+04 E0= -.18537433E+04  d E =-.185374E+04  mag=    -0.0000
  24 F= -.18537448E+04 E0= -.18537448E+04  d E =-.185374E+04  mag=    -0.0000
   1 F= -.18537487E+04 E0= -.18537487E+04  d E =-.477172E-12  mag=    -0.0000

       N       E                     dE             d eps       ncg     rms          rms(c)
DAV:   1    -0.185374872111E+04   -0.18537E+04   -0.10413E-03   990   0.620E-02    0.818E-02
DAV:   2    -0.185374872307E+04   -0.19649E-05   -0.14683E-04   960   0.317E-02    0.670E-02
DAV:   3    -0.185374872808E+04   -0.50091E-05   -0.57572E-05   960   0.155E-02
   1 F= -.18537487E+04 E0= -.18537487E+04  d E =-.477172E-12  mag=    -0.0000

  free  energy   TOTEN  =     -1853.74872808 eV
  energy  without entropy=    -1853.74872808  energy(sigma->0) =    -1853.74872808
```

It has 2 electrons more than the nominal charges would give. It started from PET-MAD's structure, with the bonds round one or two ions bent to hold the extra charge, slightly shaken. In 27 steps F fell by 1.15 eV, E0 ended at −1853.7487 eV, and the largest force ended at 0.077 eV/Å. The cell's moment is 0.00 μB, against 0.00 without the defect.

Its atoms are Mg 1 to 5, Fe 6 to 9, Zn 10 to 13, Br 14 to 85, Ag 86 to 89 and Ba 90 to 109. These are the relaxed atoms nearest to the defect, and any others that moved far, with the moments that VASP found in their spheres.

| Atom | From the defect (Å) | Offset x, y, z (Å) | Moved (Å) | Moment (μB) |
|---|---|---|---|---|
| Mg5 (the defect's) | 0.00 | 0.00 0.00 0.00 |  | 0.00 |
| Br22 | 2.44 | 0.14 0.71 −2.33 | 0.64 | 0.02 |
| Br74 | 2.48 | −0.20 1.22 2.16 | 0.55 | 0.00 |
| Br34 | 2.56 | −2.35 −1.03 −0.08 | 1.03 | 0.00 |
| Br45 | 2.57 | 1.45 −2.10 −0.30 | 0.10 | 0.00 |
| Br44 | 3.27 | 2.94 1.37 0.36 | 0.16 | 0.00 |
| Br43 | 3.93 | −2.77 2.76 −0.32 | 0.13 | 0.03 |
| Mg4 | 3.95 | 1.62 3.16 1.74 | 0.49 | 0.00 |
| Fe6 | 4.03 | −1.14 3.06 −2.36 | 0.51 | 3.68 |
| Br78 | 4.05 | 0.55 3.98 −0.55 | 0.15 | 0.03 |
| Ba99 | 4.21 | −1.15 −3.97 0.80 | 0.29 | 0.00 |
| Ba106 | 4.40 | −3.61 0.94 2.34 | 0.13 | 0.00 |
| Zn11 | 4.48 | 3.84 −2.24 0.57 | 0.21 | 0.00 |
| Br39 | 4.50 | −1.91 −2.12 3.48 | 0.13 | 0.00 |
| Ag89 | 4.63 | −0.05 −0.56 4.59 | 0.99 | 0.00 |
| Br73 | 5.47 | 2.79 2.52 3.97 | 0.32 | 0.00 |
| Br85 | 5.92 | −0.84 1.85 5.56 | 0.35 | −0.02 |
| Ba102 | 6.21 | −3.31 −1.90 −4.90 | 0.32 | 0.00 |
| Br82 | 6.33 | −5.69 −1.50 2.32 | 0.41 | 0.00 |
| Br66 | 6.36 | −5.16 −2.95 −2.26 | 0.56 | 0.00 |
| Zn13 | 6.46 | −5.86 −2.71 0.19 | 0.67 | 0.00 |
| Br77 | 6.56 | −2.40 5.57 −2.50 | 0.34 | 0.02 |
| Br81 | 8.33 | −8.08 −2.02 −0.31 | 0.40 | 0.01 |

VASP's levels round the last filled one were these, in eV.

```
 spin component 1
 k-point     1 :       0.2300   -0.2300    0.2080
  band No.  band energies     occupation
    414       0.3512      1.00000
    415       0.4486      1.00000
    416       0.6197      1.00000
    417       0.7044      1.00000
    418       0.8195      1.00000
    419       0.9877      1.00000
    420       2.0429      0.00000
    421       2.1166      0.00000
    422       2.1962      0.00000
    423       2.2651      0.00000
    424       2.3818      0.00000
    425       3.7868      0.00000
 spin component 2
 k-point     1 :       0.2300   -0.2300    0.2080
  band No.  band energies     occupation
    414       0.3930      1.00000
    415       0.5770      1.00000
    416       0.6274      1.00000
    417       0.6557      1.00000
    418       0.8167      1.00000
    419       0.8458      1.00000
    420       2.0716      0.00000
    421       2.1404      0.00000
    422       2.2291      0.00000
    423       2.3071      0.00000
    424       2.4136      0.00000
    425       3.6987      0.00000
```

The mean potential at the atoms differs from the perfect cell's so that −0.101 eV is added to each, and the perfect cell's highest filled level, 0.696 eV, is taken away. The shares are from VASP's projections on the atoms.

| Spin | Band | Level (eV) | Filling | Atoms spanned | Largest shares |
|---|---|---|---|---|---|
| up | 419 | 0.19 | 1.00 | 1.3 | Fe9 87%, Br68 3% |
| up | 420 | 1.25 | 0.00 | 1.5 | Fe7 82%, Br40 10% |
| down | 419 | 0.05 | 1.00 | 2 | Fe6 69%, Ag86 10%, Br31 5% |
| down | 420 | 1.27 | 0.00 | 1.4 | Fe8 83%, Br58 9% |

E_defect − E_perfect = −1853.7487 − (−1846.2724) = −7.476 eV.

With the second sampling of k the same atoms gave this.

```
   1 F= -.18537338E+04 E0= -.18537338E+04  d E =-.105607E-18  mag=    -0.0000
```

There the difference is −1853.7338 − (−1846.2641) = −7.470 eV. The error bar is √(0.007² + 0.007²), which is rounded to 0.01 eV.

Against the pure elements, with E_F = 0, E_f = −7.476 − (−4.028) = −3.45 ± 0.01 eV. It becomes −3.45 − (−5.10) = 1.65 eV when Br-rich and −3.45 − (−4.59) = 1.14 eV when Br-poor.

##### Charge 0, another start, from void 1

VASP printed this energy after each step of the relaxation, in eV, and then these last iterations.

```
   1 F= -.18522973E+04 E0= -.18522973E+04  d E =-.358858E-11  mag=     0.0000
   1 F= -.18531158E+04 E0= -.18531158E+04  d E =-.185312E+04  mag=    -0.0000
   2 F= -.18532552E+04 E0= -.18532552E+04  d E =-.185326E+04  mag=    -0.0000
   3 F= -.18533199E+04 E0= -.18533199E+04  d E =-.185332E+04  mag=    -0.0000
   4 F= -.18533490E+04 E0= -.18533490E+04  d E =-.185335E+04  mag=    -0.0000
   5 F= -.18533681E+04 E0= -.18533681E+04  d E =-.185337E+04  mag=    -0.0000
   6 F= -.18533516E+04 E0= -.18533516E+04  d E =-.185335E+04  mag=     0.0000
   7 F= -.18533925E+04 E0= -.18533925E+04  d E =-.185339E+04  mag=    -0.0000
   1 F= -.18533958E+04 E0= -.18533958E+04  d E =-.445904E-22  mag=    -0.0000
   1 F= -.18533509E+04 E0= -.18533509E+04  d E =-.225014E-21  mag=    -0.0007
   1 F= -.18533776E+04 E0= -.18533776E+04  d E =-.185338E+04  mag=    -0.0000
   2 F= -.18533966E+04 E0= -.18533966E+04  d E =-.185340E+04  mag=    -0.0000
   3 F= -.18534062E+04 E0= -.18534062E+04  d E =-.185341E+04  mag=    -0.0000
   4 F= -.18534063E+04 E0= -.18534063E+04  d E =-.185341E+04  mag=    -0.0000
   5 F= -.18534195E+04 E0= -.18534195E+04  d E =-.185342E+04  mag=    -0.0000
   6 F= -.18534236E+04 E0= -.18534236E+04  d E =-.185342E+04  mag=    -0.0000
   7 F= -.18534255E+04 E0= -.18534255E+04  d E =-.185343E+04  mag=    -0.0000
   8 F= -.18534264E+04 E0= -.18534264E+04  d E =-.185343E+04  mag=    -0.0000
   1 F= -.18534272E+04 E0= -.18534272E+04  d E =-.307164E-20  mag=    -0.0000
   1 F= -.18534115E+04 E0= -.18534115E+04  d E =-.817035E-24  mag=    -0.0000
   1 F= -.18534274E+04 E0= -.18534274E+04  d E =-.539048E-18  mag=    -0.0000

       N       E                     dE             d eps       ncg     rms          rms(c)
...
DAV:   9    -0.185343239492E+04    0.45281E-02   -0.75629E-02  2176   0.485E-01    0.369E-01
DAV:  10    -0.185343129413E+04    0.11008E-02   -0.12738E-02  1880   0.197E-01    0.307E-01
DAV:  11    -0.185342864902E+04    0.26451E-02   -0.50573E-03  1984   0.200E-01    0.242E-01
DAV:  12    -0.185342713926E+04    0.15098E-02   -0.71848E-03  2168   0.263E-01    0.171E-01
DAV:  13    -0.185342742251E+04   -0.28325E-03   -0.47884E-03  1728   0.106E-01    0.113E-01
DAV:  14    -0.185342740179E+04    0.20720E-04   -0.31326E-04   912   0.433E-02
   1 F= -.18534274E+04 E0= -.18534274E+04  d E =-.539048E-18  mag=    -0.0000

  free  energy   TOTEN  =     -1853.42740179 eV
  energy  without entropy=    -1853.42740179  energy(sigma->0) =    -1853.42740179
```

It has 2 electrons more than the nominal charges would give. It started from PET-OMat's structure, with the bonds round one or two ions bent to hold the extra charge, slightly shaken. In 21 steps F fell by 1.13 eV, E0 ended at −1853.4274 eV, and the largest force ended at 0.025 eV/Å. The cell's moment is 0.00 μB, against 0.00 without the defect.

Its atoms are Mg 1 to 5, Fe 6 to 9, Zn 10 to 13, Br 14 to 85, Ag 86 to 89 and Ba 90 to 109. These are the relaxed atoms nearest to the defect, and any others that moved far, with the moments that VASP found in their spheres.

| Atom | From the defect (Å) | Offset x, y, z (Å) | Moved (Å) | Moment (μB) |
|---|---|---|---|---|
| Mg5 (the defect's) | 0.00 | 0.00 0.00 0.00 |  | 0.00 |
| Br40 | 2.46 | 2.36 0.64 −0.26 | 0.59 | −0.03 |
| Br16 | 2.56 | −1.25 −1.22 1.88 | 0.33 | 0.00 |
| Br32 | 2.61 | −0.67 1.54 −1.99 | 0.43 | −0.02 |
| Br41 | 2.69 | 0.48 −2.53 −0.77 | 1.29 | 0.00 |
| Br25 | 2.81 | −0.57 2.39 1.36 | 0.32 | −0.03 |
| Fe7 | 3.22 | 1.17 2.94 −0.60 | 0.49 | −3.67 |
| Br20 | 4.02 | 1.79 0.70 3.53 | 0.07 | 0.00 |
| Br69 | 4.30 | −3.90 0.09 −1.81 | 0.07 | −0.01 |
| Ba97 | 4.38 | −1.25 −2.24 −3.55 | 0.23 | 0.00 |
| Br27 | 4.46 | 3.64 −2.20 1.34 | 0.05 | 0.00 |
| Br75 | 4.53 | 1.69 −0.24 −4.20 | 0.10 | 0.00 |
| Br62 | 4.62 | −3.90 1.30 2.11 | 0.07 | 0.00 |
| Br84 | 4.62 | −2.98 −3.40 −0.96 | 0.08 | 0.00 |
| Br23 | 5.38 | −0.27 5.31 −0.77 | 0.47 | −0.02 |
| Ag88 | 8.89 | −6.72 −0.52 5.80 | 0.35 | 0.00 |
| Br58 | 9.98 | 2.56 −9.64 −0.36 | 0.46 | 0.06 |

These pairs are much closer than any of their kind in the perfect crystal: Fe–Mg at 3.22 Å.

VASP's levels round the last filled one were these, in eV.

```
 spin component 1
 k-point     1 :       0.2300   -0.2300    0.2080
  band No.  band energies     occupation
    414       0.6147      1.00000
    415       0.6306      1.00000
    416       0.7175      1.00000
    417       0.7349      1.00000
    418       0.7816      1.00000
    419       0.8339      1.00000
    420       2.0988      0.00000
    421       2.1266      0.00000
    422       2.2401      0.00000
    423       2.3096      0.00000
    424       2.4131      0.00000
    425       3.5709      0.00000
 spin component 2
 k-point     1 :       0.2300   -0.2300    0.2080
  band No.  band energies     occupation
    414       0.4141      1.00000
    415       0.7146      1.00000
    416       0.7363      1.00000
    417       0.7658      1.00000
    418       0.8097      1.00000
    419       1.0862      1.00000
    420       2.0252      0.00000
    421       2.0805      0.00000
    422       2.1878      0.00000
    423       2.2467      0.00000
    424       2.3561      0.00000
    425       3.8752      0.00000
```

The mean potential at the atoms differs from the perfect cell's so that −0.113 eV is added to each, and the perfect cell's highest filled level, 0.696 eV, is taken away. The shares are from VASP's projections on the atoms.

| Spin | Band | Level (eV) | Filling | Atoms spanned | Largest shares |
|---|---|---|---|---|---|
| up | 419 | 0.03 | 1.00 | 4.4 | Ag88 44%, Br56 12%, Br67 9% |
| up | 420 | 1.29 | 0.00 | 1.4 | Fe9 84%, Br76 9% |
| down | 419 | 0.28 | 1.00 | 1.2 | Fe8 91%, Br50 3% |
| down | 420 | 1.22 | 0.00 | 1.5 | Fe6 80%, Br22 11% |

E_defect − E_perfect = −1853.4274 − (−1846.2724) = −7.155 eV.

With the second sampling of k the same atoms gave this.

```
   1 F= -.18534139E+04 E0= -.18534139E+04  d E =-.268051E-30  mag=    -0.0000
```

There the difference is −1853.4138 − (−1846.2641) = −7.150 eV. The error bar is √(0.005² + 0.003²), which is rounded to 0.01 eV.

Against the pure elements, with E_F = 0, E_f = −7.155 − (−4.028) = −3.13 ± 0.01 eV. It becomes −3.13 − (−5.10) = 1.98 eV when Br-rich and −3.13 − (−4.59) = 1.46 eV when Br-poor. The first start shown for this charge has a formation energy lower by 0.321 eV, and that one counts.

##### Charge −1

VASP printed this energy after each step of the relaxation, in eV, and then these last iterations.

```
   1 F= -.18509533E+04 E0= -.18509533E+04  d E =-.975423E-27  mag=     0.9947
   1 F= -.18506498E+04 E0= -.18506498E+04  d E =-.531535E-25  mag=   -11.0144
   1 F= -.18516810E+04 E0= -.18516810E+04  d E =-.298839E-28  mag=     1.0000
   1 F= -.18521166E+04 E0= -.18521166E+04  d E =-.362763E-16  mag=     1.0000
   1 F= -.18520988E+04 E0= -.18520988E+04  d E =-.130760E-35  mag=     0.9867
   1 F= -.18521688E+04 E0= -.18521688E+04  d E =-.185217E+04  mag=     1.0000
   2 F= -.18522433E+04 E0= -.18522433E+04  d E =-.185224E+04  mag=     1.0000
   3 F= -.18522749E+04 E0= -.18522749E+04  d E =-.185227E+04  mag=     1.0000
   4 F= -.18523041E+04 E0= -.18523041E+04  d E =-.185230E+04  mag=     1.0000
   5 F= -.18523154E+04 E0= -.18523154E+04  d E =-.185232E+04  mag=     1.0000
   6 F= -.18523211E+04 E0= -.18523211E+04  d E =-.185232E+04  mag=     1.0000
   7 F= -.18523233E+04 E0= -.18523233E+04  d E =-.185232E+04  mag=     1.0000
   1 F= -.18523260E+04 E0= -.18523260E+04  d E =-.309047E-35  mag=     1.0000
   1 F= -.18522458E+04 E0= -.18522458E+04  d E =-.356741E-22  mag=     0.9995
   1 F= -.18523292E+04 E0= -.18523292E+04  d E =-.401785E-36  mag=     1.0000
   1 F= -.18523302E+04 E0= -.18523302E+04  d E =-.312669E-33  mag=     1.0000

       N       E                     dE             d eps       ncg     rms          rms(c)
...
DAV:   9    -0.185233010445E+04   -0.65215E-03   -0.44575E-02  1815   0.321E-01    0.344E-01
DAV:  10    -0.185233096820E+04   -0.86375E-03   -0.86045E-03  1740   0.146E-01    0.308E-01
DAV:  11    -0.185233061304E+04    0.35516E-03   -0.60426E-04  1155   0.699E-02    0.265E-01
DAV:  12    -0.185233001130E+04    0.60174E-03   -0.54381E-03  2415   0.245E-01    0.165E-01
DAV:  13    -0.185233027008E+04   -0.25878E-03   -0.21061E-03  1620   0.667E-02    0.105E-01
DAV:  14    -0.185233024767E+04    0.22415E-04   -0.97894E-05   960   0.505E-02
   1 F= -.18523302E+04 E0= -.18523302E+04  d E =-.312669E-33  mag=     1.0000

  free  energy   TOTEN  =     -1852.33024767 eV
  energy  without entropy=    -1852.33024767  energy(sigma->0) =    -1852.33024767
```

It has 3 electrons more than the nominal charges would give. It started from PET-MAD's structure, with the bonds round one or two ions bent to hold the extra charge, slightly shaken. In 16 steps F fell by 1.38 eV, E0 ended at −1852.3302 eV, and the largest force ended at 0.022 eV/Å. The cell's moment is 1.00 μB, against 0.00 without the defect.

Its atoms are Mg 1 to 5, Fe 6 to 9, Zn 10 to 13, Br 14 to 85, Ag 86 to 89 and Ba 90 to 109. These are the relaxed atoms nearest to the defect, and any others that moved far, with the moments that VASP found in their spheres.

| Atom | From the defect (Å) | Offset x, y, z (Å) | Moved (Å) | Moment (μB) |
|---|---|---|---|---|
| Mg5 (the defect's) | 0.00 | 0.00 0.00 0.00 |  | 0.00 |
| Br22 | 2.43 | 0.17 0.74 −2.31 | 0.61 | 0.02 |
| Br74 | 2.48 | −0.11 1.23 2.15 | 0.51 | 0.00 |
| Br34 | 2.54 | −2.32 −1.03 −0.02 | 0.97 | 0.00 |
| Br45 | 2.57 | 1.50 −2.06 −0.30 | 0.10 | 0.00 |
| Br44 | 3.40 | 3.06 1.44 0.36 | 0.12 | 0.00 |
| Br43 | 3.87 | −2.68 2.78 −0.29 | 0.14 | 0.02 |
| Mg4 | 4.02 | 1.72 3.19 1.74 | 0.49 | 0.00 |
| Fe6 | 4.05 | −1.05 3.13 −2.34 | 0.54 | 3.67 |
| Br78 | 4.10 | 0.63 4.01 −0.54 | 0.13 | 0.03 |
| Ba99 | 4.20 | −1.05 −3.99 0.82 | 0.35 | 0.00 |
| Ba106 | 4.37 | −3.53 0.97 2.39 | 0.11 | 0.00 |
| Br39 | 4.47 | −1.84 −2.08 3.50 | 0.13 | 0.00 |
| Zn11 | 4.51 | 3.91 −2.17 0.56 | 0.17 | 0.00 |
| Ag89 | 4.63 | 0.03 −0.53 4.60 | 0.98 | 0.00 |
| Br73 | 5.54 | 2.86 2.59 3.97 | 0.33 | 0.00 |
| Br31 | 5.64 | 0.71 3.78 −4.12 | 0.32 | 0.03 |
| Br85 | 5.93 | −0.72 1.87 5.58 | 0.35 | −0.02 |
| Ba102 | 6.13 | −3.21 −1.86 −4.88 | 0.31 | 0.00 |
| Br82 | 6.26 | −5.62 −1.46 2.34 | 0.41 | 0.00 |
| Br66 | 6.28 | −5.09 −2.93 −2.24 | 0.55 | 0.00 |
| Zn13 | 6.37 | −5.78 −2.68 0.22 | 0.67 | 0.00 |
| Br77 | 6.55 | −2.32 5.62 −2.44 | 0.34 | 0.02 |
| Br76 | 7.70 | −1.74 −1.68 7.31 | 0.30 | −0.06 |

VASP's levels round the last filled one were these, in eV.

```
 spin component 1
 k-point     1 :       0.2300   -0.2300    0.2080
  band No.  band energies     occupation
    415       0.4089      1.00000
    416       0.6953      1.00000
    417       0.7172      1.00000
    418       0.7410      1.00000
    419       0.9565      1.00000
    420       1.0580      1.00000
    421       3.7523      0.00000
    422       3.8734      0.00000
    423       4.0372      0.00000
    424       4.1141      0.00000
    425       4.1456      0.00000
    426       4.2066      0.00000
 spin component 2
 k-point     1 :       0.2300   -0.2300    0.2080
  band No.  band energies     occupation
    414       0.5373      1.00000
    415       0.5668      1.00000
    416       0.6300      1.00000
    417       0.7380      1.00000
    418       0.7504      1.00000
    419       0.8225      1.00000
    420       2.0448      0.00000
    421       2.1126      0.00000
    422       2.2029      0.00000
    423       2.2614      0.00000
    424       2.3704      0.00000
    425       3.7999      0.00000
```

The mean potential at the atoms differs from the perfect cell's so that −0.132 eV is added to each, and the perfect cell's highest filled level, 0.696 eV, is taken away. The shares are from VASP's projections on the atoms.

| Spin | Band | Level (eV) | Filling | Atoms spanned | Largest shares |
|---|---|---|---|---|---|
| up | 419 | 0.13 | 1.00 | 1.3 | Fe9 87%, Br68 3%, Br76 3% |
| up | 420 | 0.23 | 1.00 | 1.2 | Fe7 90%, Br32 3% |
| up | 421 | 2.92 | 0.00 | 1.2 | Fe9 91%, Br76 3% |
| down | 419 | −0.01 | 1.00 | 2.6 | Fe6 59%, Ag86 16%, Br31 7% |
| down | 420 | 1.22 | 0.00 | 1.4 | Fe8 84%, Br58 9% |

VASP's potentials at the atoms were these, in eV.

```
       1 -43.3216       2 -43.4044       3 -43.2839       4 -43.5998       5 -43.5445
       6 -53.2705       7 -52.9904       8 -55.8459       9 -53.1165      10 -42.7528
      11 -43.0753      12 -42.8134      13 -43.2584      14 -68.2832      15 -68.2766
      16 -68.2924      17 -68.6287      18 -68.0177      19 -68.1736      20 -68.2563
      21 -68.2593      22 -68.4291      23 -67.9795      24 -68.4803      25 -68.1946
      26 -67.8415      27 -68.1553      28 -68.2681      29 -68.3624      30 -67.9643
      31 -68.1758      32 -67.9376      33 -68.2844      34 -68.3060      35 -68.6886
      36 -68.0908      37 -68.2723      38 -68.2692      39 -68.4074      40 -67.7452
      41 -67.9453      42 -68.7860      43 -68.2392      44 -68.2647      45 -69.1854
      46 -68.3888      47 -68.3142      48 -67.9749      49 -68.1433      50 -68.5700
      51 -68.2635      52 -68.3090      53 -68.7813      54 -68.0360      55 -68.1823
      56 -68.3319      57 -68.1799      58 -68.4738      59 -67.9241      60 -68.4586
      61 -68.2285      62 -67.7898      63 -68.2242      64 -68.3184      65 -68.4348
      66 -68.6976      67 -68.5745      68 -67.9968      69 -68.1366      70 -68.4023
      71 -68.8976      72 -67.9985      73 -68.2679      74 -68.9576      75 -68.1976
      76 -67.8337      77 -68.3223      78 -68.5884      79 -68.5700      80 -67.9298
      81 -68.5347      82 -68.4861      83 -68.2981      84 -67.9261      85 -68.4598
      86 -80.7937      87 -80.7115      88 -80.7708      89 -80.9505      90 -43.2171
      91 -42.8666      92 -43.2409      93 -43.0542      94 -43.1878      95 -43.0700
      96 -42.9287      97 -43.3546      98 -42.8252      99 -43.0222     100 -43.1165
     101 -42.8545     102 -43.5225     103 -43.0970     104 -43.1557     105 -43.1872
     106 -42.9289     107 -43.4238     108 -42.9116     109 -42.9876
```

Fe7, 7.5 Å away, lies 2.8 V from the far atoms' median, and its moment has gone from −4.01 to −3.66 μB, so it holds a carrier. So the alignment leaves out Br25, Fe7, Br32, Br40 and Br49. Fe9, 7.7 Å away, lies 2.7 V from the far atoms' median, and its moment has gone from −4.01 to −3.66 μB, so it holds a carrier. So the alignment leaves out Br60, Br61, Fe9 and Br76.

The point-charge model gives +0.132 eV for the images. Beyond 6.96 Å the 53 remaining far atoms' potentials differ from the model's by −0.107 V, with a scatter of 0.088 V. So E_corr = 0.132 − (−1)(−0.107) = +0.026 eV.

E_defect − E_perfect = −1852.3302 − (−1846.2724) = −6.058 eV.

With the second sampling of k the same atoms gave this.

```
   1 F= -.18522668E+04 E0= -.18522668E+04  d E =-.897728E-36  mag=     1.0000
```

There the difference is −1852.2668 − (−1846.2641) = −6.003 eV. The error bar is √(0.055² + 0.088² + 0.002²), which is rounded to 0.11 eV.

Against the pure elements, with E_F = 0, E_f = −6.058 + (0.026) − (−4.028) + (−1)(0.730) = −2.73 ± 0.11 eV. It becomes −2.73 − (−5.10) = 2.37 eV when Br-rich and −2.73 − (−4.59) = 1.85 eV when Br-poor.

##### Its transition levels

Its lowest states cross where E_F = (−3.92 − (−3.92))/1 = 0.01 eV, from +2 to +1, E_F = (−3.45 − (−3.92))/1 = 0.47 eV, from +1 to 0 and E_F = (−2.73 − (−3.45))/1 = 0.71 eV, from 0 to −1.

#### The Mg-on-Ba antisite, on site Ba3

##### Charge +1

VASP printed this energy after each step of the relaxation, in eV, and then these last iterations.

```
   1 F= -.18192765E+04 E0= -.18192682E+04  d E =-.165669E-01  mag=     0.5663
   1 F= -.18201231E+04 E0= -.18201159E+04  d E =-.182012E+04  mag=     0.9959
   2 F= -.18206587E+04 E0= -.18206524E+04  d E =-.182066E+04  mag=     0.9997
   3 F= -.18209983E+04 E0= -.18209925E+04  d E =-.182100E+04  mag=     0.9988
   4 F= -.18212384E+04 E0= -.18212333E+04  d E =-.182124E+04  mag=     1.0001
   5 F= -.18214619E+04 E0= -.18214571E+04  d E =-.182146E+04  mag=     0.9986
   6 F= -.18216453E+04 E0= -.18216407E+04  d E =-.182165E+04  mag=     0.9097
   7 F= -.18216802E+04 E0= -.18216754E+04  d E =-.182168E+04  mag=     0.4935
   8 F= -.18217101E+04 E0= -.18217086E+04  d E =-.182171E+04  mag=     0.9362
   9 F= -.18215424E+04 E0= -.18215424E+04  d E =-.182154E+04  mag=     0.4497
  10 F= -.18217284E+04 E0= -.18217265E+04  d E =-.182173E+04  mag=     0.9945
  11 F= -.18217695E+04 E0= -.18217682E+04  d E =-.182177E+04  mag=     1.1506
  12 F= -.18217226E+04 E0= -.18217194E+04  d E =-.182172E+04  mag=     1.7047
  13 F= -.18214601E+04 E0= -.18214570E+04  d E =-.182146E+04  mag=     2.4306
  14 F= -.18212910E+04 E0= -.18212869E+04  d E =-.182129E+04  mag=     1.0021
  15 F= -.18217572E+04 E0= -.18217541E+04  d E =-.182176E+04  mag=     0.9999
  16 F= -.18217919E+04 E0= -.18217884E+04  d E =-.182179E+04  mag=     1.0004
  17 F= -.18218102E+04 E0= -.18218080E+04  d E =-.182181E+04  mag=     1.0000
  18 F= -.18218175E+04 E0= -.18218158E+04  d E =-.182182E+04  mag=     1.0008
  19 F= -.18218229E+04 E0= -.18218209E+04  d E =-.182182E+04  mag=     0.9999
  20 F= -.18218267E+04 E0= -.18218250E+04  d E =-.182183E+04  mag=     0.9997
  21 F= -.18218312E+04 E0= -.18218304E+04  d E =-.182183E+04  mag=     1.0016
  22 F= -.18218311E+04 E0= -.18218305E+04  d E =-.182183E+04  mag=     0.9876
  23 F= -.18218355E+04 E0= -.18218346E+04  d E =-.182184E+04  mag=     0.9912
  24 F= -.18218343E+04 E0= -.18218330E+04  d E =-.182183E+04  mag=     0.9876
  25 F= -.18218354E+04 E0= -.18218351E+04  d E =-.182184E+04  mag=     0.9978
  26 F= -.18218354E+04 E0= -.18218351E+04  d E =-.182184E+04  mag=     0.9941
  27 F= -.18218377E+04 E0= -.18218372E+04  d E =-.182184E+04  mag=     0.9953
   1 F= -.18218372E+04 E0= -.18218364E+04  d E =-.149299E-02  mag=     0.9904

       N       E                     dE             d eps       ncg     rms          rms(c)
...
DAV:   5    -0.182184094332E+04    0.22608E-03   -0.70398E-02  2048   0.394E-01    0.482E-01
DAV:   6    -0.182183987568E+04    0.10676E-02   -0.51007E-03  2392   0.131E-01    0.309E-01
DAV:   7    -0.182183828816E+04    0.15875E-02   -0.13585E-03  1448   0.123E-01    0.172E-01
DAV:   8    -0.182183765232E+04    0.63584E-03   -0.15458E-03  1528   0.754E-02    0.913E-02
DAV:   9    -0.182183725913E+04    0.39319E-03   -0.44925E-04   896   0.648E-02    0.701E-02
DAV:  10    -0.182183717122E+04    0.87918E-04   -0.88602E-04  1192   0.577E-02
   1 F= -.18218372E+04 E0= -.18218364E+04  d E =-.149299E-02  mag=     0.9904

  free  energy   TOTEN  =     -1821.83717122 eV
  energy  without entropy=    -1821.83567823  energy(sigma->0) =    -1821.83642472
```

It started from the perfect crystal's positions, with the bonds round one or two ions bent to hold the extra charge, slightly shaken. In 29 steps F fell by 2.56 eV, E0 ended at −1821.8364 eV, and the largest force ended at 0.028 eV/Å. The cell's moment is 0.99 μB, against 0.00 without the defect.

Its atoms are Mg 1 to 5, Fe 6 to 9, Zn 10 to 13, Br 14 to 85, Ag 86 to 89 and Ba 90 to 108. These are the relaxed atoms nearest to the defect, and any others that moved far, with the moments that VASP found in their spheres.

| Atom | From the defect (Å) | Offset x, y, z (Å) | Moved (Å) | Moment (μB) |
|---|---|---|---|---|
| Mg2 (the defect's) | 0.00 | 0.00 0.00 0.00 | 1.06 | 0.00 |
| Br30 | 2.58 | −0.89 −0.13 2.41 | 0.83 | 0.00 |
| Br54 | 2.66 | 2.60 −0.53 −0.24 | 0.70 | 0.01 |
| Br28 | 2.67 | 0.01 2.59 −0.66 | 1.01 | 0.01 |
| Br37 | 2.69 | −0.31 −2.67 −0.11 | 0.25 | 0.00 |
| Br29 | 2.71 | −2.51 −0.06 −1.03 | 0.24 | 0.00 |
| Br17 | 3.15 | 0.62 −0.01 −3.09 | 0.32 | 0.01 |
| Mg3 | 3.63 | −1.63 −2.26 −2.33 | 0.33 | 0.00 |
| Zn10 | 3.92 | −0.12 2.33 −3.14 | 0.27 | 0.00 |
| Br59 | 4.39 | 2.40 −1.47 3.36 | 0.65 | −0.06 |
| Br15 | 4.53 | −2.37 3.28 2.04 | 0.21 | 0.01 |
| Ba92 | 4.54 | −4.10 0.51 1.88 | 0.20 | 0.00 |
| Br57 | 4.83 | 3.85 2.90 −0.23 | 0.62 | 0.14 |
| Ba105 | 4.89 | 2.66 −3.91 −1.23 | 0.08 | 0.00 |
| Br45 | 6.34 | −3.65 0.69 5.14 | 0.34 | 0.01 |
| Ag88 | 7.49 | 6.09 4.35 −0.15 | 0.36 | 0.27 |

These pairs are much closer than any of their kind in the perfect crystal: Mg–Mg at 3.63 Å.

VASP's levels round the last filled one were these, in eV.

```
 spin component 1
 k-point     1 :       0.2300   -0.2300    0.2080
  band No.  band energies     occupation
    409       0.1660      1.00000
    410       0.2505      1.00000
    411       0.3145      1.00000
    412       0.6022      1.00000
    413       0.6554      0.99991
    414       0.6714      0.99530
    415       1.9333      0.00000
    416       1.9737      0.00000
    417       2.0757      0.00000
    418       2.1346      0.00000
    419       2.1673      0.00000
    420       2.1772      0.00000
 spin component 2
 k-point     1 :       0.2300   -0.2300    0.2080
  band No.  band energies     occupation
    408       0.1312      1.00000
    409       0.1653      1.00000
    410       0.2599      1.00000
    411       0.6078      1.00000
    412       0.6481      0.99999
    413       0.6779      0.98368
    414       0.7369      0.02113
    415       1.9728      0.00000
    416       1.9805      0.00000
    417       2.0501      0.00000
    418       2.0581      0.00000
    419       2.1326      0.00000
```

The mean potential at the atoms differs from the perfect cell's so that +0.075 eV is added to each, and the perfect cell's highest filled level, 0.696 eV, is taken away. The shares are from VASP's projections on the atoms.

| Spin | Band | Level (eV) | Filling | Atoms spanned | Largest shares |
|---|---|---|---|---|---|
| up | 414 | 0.05 | 1.00 | 4.2 | Ag86 45%, Br15 13%, Br20 9% |
| up | 415 | 1.31 | 0.00 | 1.3 | Fe7 86%, Br40 7%, Br49 3% |
| down | 413 | 0.06 | 0.98 | 4.1 | Ag87 46%, Br33 12%, Br38 9% |
| down | 414 | 0.12 | 0.02 | 5 | Ag88 37%, Br57 16%, Br51 14% |

The orbital that holds the hole, or part of it, spans 5 atoms and lies near the valence band's edge, so the hole has gone to the band. From this start the defect doesn't localise that carrier, so this isn't counted as a charge state of its own. The carrier is taken as free, which leaves out any weaker binding.

##### Charge 0

VASP printed this energy after each step of the relaxation, in eV, and then these last iterations.

```
   1 F= -.18205419E+04 E0= -.18205419E+04  d E =-.131692E-32  mag=     0.0000
   1 F= -.18207575E+04 E0= -.18207575E+04  d E =-.182076E+04  mag=     0.0104
   2 F= -.18208686E+04 E0= -.18208686E+04  d E =-.182087E+04  mag=     0.0064
   3 F= -.18209295E+04 E0= -.18209295E+04  d E =-.182093E+04  mag=     0.0136
   4 F= -.18209611E+04 E0= -.18209611E+04  d E =-.182096E+04  mag=    -0.0006
   5 F= -.18209778E+04 E0= -.18209778E+04  d E =-.182098E+04  mag=    -0.0001
   6 F= -.18209808E+04 E0= -.18209808E+04  d E =-.182098E+04  mag=     0.0003
   7 F= -.18209856E+04 E0= -.18209856E+04  d E =-.182099E+04  mag=    -0.0043
   8 F= -.18209754E+04 E0= -.18209754E+04  d E =-.182098E+04  mag=    -0.0070
   9 F= -.18209919E+04 E0= -.18209919E+04  d E =-.182099E+04  mag=    -0.0013
  10 F= -.18209842E+04 E0= -.18209842E+04  d E =-.182098E+04  mag=     0.0019
  11 F= -.18209943E+04 E0= -.18209943E+04  d E =-.182099E+04  mag=     0.0020
  12 F= -.18209906E+04 E0= -.18209906E+04  d E =-.182099E+04  mag=    -0.0015
  13 F= -.18209971E+04 E0= -.18209971E+04  d E =-.182100E+04  mag=     0.0006
  14 F= -.18209969E+04 E0= -.18209969E+04  d E =-.182100E+04  mag=     0.0007
  15 F= -.18209978E+04 E0= -.18209978E+04  d E =-.182100E+04  mag=     0.0010
  16 F= -.18209973E+04 E0= -.18209973E+04  d E =-.182100E+04  mag=    -0.0006
   1 F= -.18209990E+04 E0= -.18209990E+04  d E =-.292392E-16  mag=    -0.0000
   1 F= -.18209905E+04 E0= -.18209905E+04  d E =-.369029E-18  mag=    -0.0000

       N       E                     dE             d eps       ncg     rms          rms(c)
...
DAV:  11    -0.182099227550E+04    0.75004E-02   -0.15396E-02  2264   0.469E-01    0.451E-01
DAV:  12    -0.182099117691E+04    0.10986E-02   -0.17312E-02  2032   0.298E-01    0.284E-01
DAV:  13    -0.182099140654E+04   -0.22964E-03   -0.68065E-03  1720   0.146E-01    0.243E-01
DAV:  14    -0.182099085526E+04    0.55129E-03   -0.16209E-03  1496   0.752E-02    0.145E-01
DAV:  15    -0.182099050809E+04    0.34717E-03   -0.20180E-03  1496   0.685E-02    0.665E-02
DAV:  16    -0.182099054917E+04   -0.41082E-04   -0.51575E-04   936   0.448E-02
   1 F= -.18209905E+04 E0= -.18209905E+04  d E =-.369029E-18  mag=    -0.0000

  free  energy   TOTEN  =     -1820.99054917 eV
  energy  without entropy=    -1820.99054917  energy(sigma->0) =    -1820.99054917
```

At this charge every ion could keep its nominal one. It started from PET-MAD's structure, slightly shaken. In 19 steps F fell by 0.45 eV, E0 ended at −1820.9905 eV, and the largest force ended at 0.062 eV/Å. The cell's moment is 0.00 μB, against 0.00 without the defect.

Its atoms are Mg 1 to 5, Fe 6 to 9, Zn 10 to 13, Br 14 to 85, Ag 86 to 89 and Ba 90 to 108. These are the relaxed atoms nearest to the defect, and any others that moved far, with the moments that VASP found in their spheres.

| Atom | From the defect (Å) | Offset x, y, z (Å) | Moved (Å) | Moment (μB) |
|---|---|---|---|---|
| Mg2 (the defect's) | 0.00 | 0.00 0.00 0.00 | 1.11 | 0.00 |
| Br30 | 2.59 | −0.88 −0.08 2.43 | 0.88 | 0.00 |
| Br54 | 2.66 | 2.58 −0.63 −0.20 | 0.64 | 0.00 |
| Br28 | 2.68 | −0.13 2.61 −0.62 | 0.93 | 0.00 |
| Br37 | 2.70 | −0.37 −2.68 −0.04 | 0.28 | 0.00 |
| Br29 | 2.74 | −2.55 −0.07 −0.98 | 0.27 | 0.00 |
| Br17 | 3.08 | 0.59 0.01 −3.03 | 0.33 | 0.01 |
| Mg3 | 3.62 | −1.68 −2.27 −2.26 | 0.36 | 0.00 |
| Zn10 | 3.89 | −0.15 2.34 −3.10 | 0.26 | 0.00 |
| Br59 | 4.43 | 2.41 −1.43 3.42 | 0.63 | −0.06 |
| Ba92 | 4.58 | −4.11 0.53 1.93 | 0.21 | 0.00 |
| Br57 | 4.59 | 3.63 2.81 −0.17 | 0.39 | 0.00 |
| Br15 | 4.62 | −2.40 3.30 2.15 | 0.23 | 0.01 |
| Ba105 | 4.85 | 2.63 −3.90 −1.20 | 0.06 | 0.00 |
| Br45 | 6.40 | −3.66 0.71 5.20 | 0.34 | 0.01 |

These pairs are much closer than any of their kind in the perfect crystal: Mg–Mg at 3.62 Å.

VASP's levels round the last filled one were these, in eV.

```
 spin component 1
 k-point     1 :       0.2300   -0.2300    0.2080
  band No.  band energies     occupation
    409       0.2037      1.00000
    410       0.2713      1.00000
    411       0.5742      1.00000
    412       0.6121      1.00000
    413       0.6537      1.00000
    414       1.0058      1.00000
    415       1.8652      0.00000
    416       1.9014      0.00000
    417       2.0067      0.00000
    418       2.1050      0.00000
    419       2.1325      0.00000
    420       2.1532      0.00000
 spin component 2
 k-point     1 :       0.2300   -0.2300    0.2080
  band No.  band energies     occupation
    409       0.1997      1.00000
    410       0.2652      1.00000
    411       0.5783      1.00000
    412       0.6111      1.00000
    413       0.6373      1.00000
    414       1.0036      1.00000
    415       1.9443      0.00000
    416       1.9910      0.00000
    417       2.0221      0.00000
    418       2.0693      0.00000
    419       2.1176      0.00000
    420       2.1504      0.00000
```

The mean potential at the atoms differs from the perfect cell's so that +0.053 eV is added to each, and the perfect cell's highest filled level, 0.696 eV, is taken away. The shares are from VASP's projections on the atoms.

| Spin | Band | Level (eV) | Filling | Atoms spanned | Largest shares |
|---|---|---|---|---|---|
| up | 414 | 0.36 | 1.00 | 3.5 | Ag88 49%, Br57 13%, Br56 12% |
| up | 415 | 1.22 | 0.00 | 1.3 | Fe7 86%, Br40 7% |
| down | 414 | 0.36 | 1.00 | 3.5 | Ag88 49%, Br57 14%, Br56 12% |
| down | 415 | 1.30 | 0.00 | 1.4 | Fe6 84%, Br22 8%, Br31 3% |

E_defect − E_perfect = −1820.9905 − (−1846.2724) = 25.282 eV.

With the second sampling of k the same atoms gave this.

```
   1 F= -.18209849E+04 E0= -.18209849E+04  d E =-.125100E-37  mag=    -0.0001
```

There the difference is −1820.9849 − (−1846.2641) = 25.279 eV. The error bar is √(0.003² + 0.015²), which is rounded to 0.02 eV.

Against the pure elements, with E_F = 0, E_f = 25.282 + (−26.194) − (−4.028) = 3.12 ± 0.02 eV. It becomes 3.12 + (−7.55) − (−5.10) = 0.67 eV when Br-rich and 3.12 + (−7.03) − (−4.59) = 0.67 eV when Br-poor.

#### The Mg-on-Zn antisite, on site Zn1

##### Charge +1

VASP printed this energy after each step of the relaxation, in eV, and then these last iterations.

```
   1 F= -.18438776E+04 E0= -.18438693E+04  d E =-.164659E-01  mag=     0.7392
   1 F= -.18443168E+04 E0= -.18443090E+04  d E =-.154464E-01  mag=    -0.0511
   1 F= -.18443659E+04 E0= -.18443571E+04  d E =-.175871E-01  mag=     0.7712
   1 F= -.18444211E+04 E0= -.18444131E+04  d E =-.158849E-01  mag=    -0.0448
   1 F= -.18444413E+04 E0= -.18444336E+04  d E =-.153923E-01  mag=    -0.0613
   1 F= -.18444366E+04 E0= -.18444281E+04  d E =-.170604E-01  mag=    -0.5959
   1 F= -.18444469E+04 E0= -.18444394E+04  d E =-.149695E-01  mag=    -0.0628
   1 F= -.18444270E+04 E0= -.18444190E+04  d E =-.184443E+04  mag=    -0.0896
   2 F= -.18441851E+04 E0= -.18441772E+04  d E =-.184419E+04  mag=    -0.0511
   3 F= -.18443765E+04 E0= -.18443687E+04  d E =-.184438E+04  mag=    -0.2814
   4 F= -.18442861E+04 E0= -.18442787E+04  d E =-.184429E+04  mag=    -0.3504
   5 F= -.18434232E+04 E0= -.18434162E+04  d E =-.184342E+04  mag=    -0.4905
   6 F= -.18409651E+04 E0= -.18409591E+04  d E =-.184097E+04  mag=    -0.8453
   7 F= -.18435970E+04 E0= -.18435903E+04  d E =-.184360E+04  mag=    -0.6635
   8 F= -.18436446E+04 E0= -.18436388E+04  d E =-.184364E+04  mag=    -0.8988
   9 F= -.18438533E+04 E0= -.18438470E+04  d E =-.184385E+04  mag=    -0.8720
  10 F= -.18429562E+04 E0= -.18429507E+04  d E =-.184296E+04  mag=    -0.6392
  11 F= -.18441113E+04 E0= -.18441057E+04  d E =-.184411E+04  mag=    -0.8721
  12 F= -.18440834E+04 E0= -.18440761E+04  d E =-.184408E+04  mag=    -0.6101
   1 F= -.18441241E+04 E0= -.18441192E+04  d E =-.989323E-02  mag=    -0.9430
   1 F= -.18444465E+04 E0= -.18444398E+04  d E =-.134152E-01  mag=    -0.5595

       N       E                     dE             d eps       ncg     rms          rms(c)
DAV:   1    -0.184445224864E+04   -0.18445E+04   -0.20214E-02  1305   0.173E-01    0.197E+00
DAV:   2    -0.184444809931E+04    0.41493E-02   -0.28953E-03  1050   0.114E-01    0.174E+00
DAV:   3    -0.184444651418E+04    0.15851E-02   -0.16732E-03   960   0.652E-02
   1 F= -.18444465E+04 E0= -.18444398E+04  d E =-.134152E-01  mag=    -0.5595

  free  energy   TOTEN  =     -1844.44651418 eV
  energy  without entropy=    -1844.43309900  energy(sigma->0) =    -1844.43980659
```

It started from the perfect crystal's positions, with the bonds round one or two ions bent to hold the extra charge, slightly shaken. In 21 steps F fell by 0.57 eV, E0 ended at −1844.4398 eV, and the largest force ended at 0.362 eV/Å. The cell's moment is −0.95 μB, against 0.00 without the defect.

Its atoms are Mg 1 to 5, Fe 6 to 9, Zn 10 to 12, Br 13 to 84, Ag 85 to 88 and Ba 89 to 108. These are the relaxed atoms nearest to the defect, and any others that moved far, with the moments that VASP found in their spheres.

| Atom | From the defect (Å) | Offset x, y, z (Å) | Moved (Å) | Moment (μB) |
|---|---|---|---|---|
| Mg2 (the defect's) | 0.00 | 0.00 0.00 0.00 | 0.33 | 0.00 |
| Br26 | 2.52 | −2.48 0.19 −0.44 | 0.24 | −0.01 |
| Br51 | 2.55 | 2.28 1.11 −0.22 | 0.20 | −0.01 |
| Br16 | 2.59 | 0.85 −2.32 0.78 | 0.03 | 0.00 |
| Br27 | 2.63 | −0.39 0.77 2.49 | 0.14 | −0.03 |
| Br47 | 2.75 | 0.21 −0.86 −2.60 | 0.25 | 0.00 |
| Br25 | 3.69 | −0.62 3.63 0.16 | 0.07 | −0.01 |
| Br41 | 4.23 | −2.29 −3.48 −0.71 | 0.02 | 0.08 |
| Ba100 | 4.34 | 1.90 3.08 2.38 | 0.02 | 0.00 |
| Br28 | 4.39 | −2.39 −2.44 2.76 | 0.04 | 0.00 |
| Br32 | 4.52 | −0.65 2.51 −3.70 | 0.04 | 0.00 |
| Ba103 | 4.55 | 4.24 −1.49 0.68 | 0.04 | 0.00 |
| Ba97 | 4.66 | −2.71 −0.10 −3.79 | 0.08 | 0.00 |
| Ba91 | 4.67 | 0.63 −1.81 4.26 | 0.05 | 0.00 |

VASP's levels round the last filled one were these, in eV.

```
 spin component 1
 k-point     1 :       0.2300   -0.2300    0.2080
  band No.  band energies     occupation
    407       0.0977      1.00000
    408       0.1560      1.00000
    409       0.1818      1.00000
    410       0.5195      1.00000
    411       0.6429      0.92207
    412       0.6560      0.68934
    413       0.6660      0.41439
    414       2.0373      0.00000
    415       2.0478      0.00000
    416       2.0762      0.00000
    417       2.1063      0.00000
    418       2.1956      0.00000
 spin component 2
 k-point     1 :       0.2300   -0.2300    0.2080
  band No.  band energies     occupation
    408       0.1525      1.00000
    409       0.1818      1.00000
    410       0.5076      1.00000
    411       0.5221      1.00000
    412       0.5370      1.00000
    413       0.6354      0.97420
    414       2.0025      0.00000
    415       2.0158      0.00000
    416       2.0403      0.00000
    417       2.0663      0.00000
    418       2.1526      0.00000
    419       2.1685      0.00000
```

The mean potential at the atoms differs from the perfect cell's so that +0.003 eV is added to each, and the perfect cell's highest filled level, 0.696 eV, is taken away. The shares are from VASP's projections on the atoms.

| Spin | Band | Level (eV) | Filling | Atoms spanned | Largest shares |
|---|---|---|---|---|---|
| up | 412 | −0.04 | 0.69 | 7.9 | Ag88 27%, Ag87 18%, Br68 7% |
| up | 413 | −0.03 | 0.41 | 6.3 | Ag85 35%, Br14 10%, Br19 9% |
| down | 413 | −0.06 | 0.97 | 3.9 | Ag86 46%, Br32 12%, Br37 12% |
| down | 414 | 1.31 | 0.00 | 1.6 | Fe8 79%, Br57 10% |

The orbital that holds the hole, or part of it, spans 7.9 atoms and lies near the valence band's edge, so the hole has gone to the band. From this start the defect doesn't localise that carrier, so this isn't counted as a charge state of its own. The carrier is taken as free, which leaves out any weaker binding.

##### Charge 0

VASP printed this energy after each step of the relaxation, in eV, and then these last iterations.

```
   1 F= -.18437083E+04 E0= -.18437083E+04  d E =-.533570E-18  mag=    -0.0000
   1 F= -.18437339E+04 E0= -.18437339E+04  d E =-.184373E+04  mag=    -0.0000
   2 F= -.18437461E+04 E0= -.18437461E+04  d E =-.184375E+04  mag=    -0.0000
   3 F= -.18437501E+04 E0= -.18437501E+04  d E =-.184375E+04  mag=    -0.0000
   4 F= -.18437557E+04 E0= -.18437557E+04  d E =-.184376E+04  mag=    -0.0000
   5 F= -.18437607E+04 E0= -.18437607E+04  d E =-.184376E+04  mag=    -0.0000
   6 F= -.18437655E+04 E0= -.18437655E+04  d E =-.184377E+04  mag=    -0.0000
   7 F= -.18437667E+04 E0= -.18437667E+04  d E =-.184377E+04  mag=    -0.0000
   8 F= -.18437671E+04 E0= -.18437671E+04  d E =-.184377E+04  mag=    -0.0000
   9 F= -.18437670E+04 E0= -.18437670E+04  d E =-.184377E+04  mag=     0.0000
  10 F= -.18437688E+04 E0= -.18437688E+04  d E =-.184377E+04  mag=     0.0000
  11 F= -.18437628E+04 E0= -.18437628E+04  d E =-.184376E+04  mag=     0.0000
  12 F= -.18437706E+04 E0= -.18437706E+04  d E =-.184377E+04  mag=     0.0000
  13 F= -.18437693E+04 E0= -.18437693E+04  d E =-.184377E+04  mag=    -0.0000
   1 F= -.18437709E+04 E0= -.18437709E+04  d E =-.418260E-36  mag=    -0.0000

       N       E                     dE             d eps       ncg     rms          rms(c)
...
DAV:   5    -0.184377521773E+04    0.42108E-02   -0.86760E-02  2144   0.454E-01    0.469E-01
DAV:   6    -0.184377366540E+04    0.15523E-02   -0.10235E-02  2360   0.190E-01    0.303E-01
DAV:   7    -0.184377249261E+04    0.11728E-02   -0.17330E-03  1640   0.937E-02    0.175E-01
DAV:   8    -0.184377116768E+04    0.13249E-02   -0.23089E-03  1800   0.119E-01    0.602E-02
DAV:   9    -0.184377093383E+04    0.23385E-03   -0.15822E-03  1544   0.758E-02    0.103E-01
DAV:  10    -0.184377090908E+04    0.24753E-04   -0.60751E-04  1048   0.417E-02
   1 F= -.18437709E+04 E0= -.18437709E+04  d E =-.418260E-36  mag=    -0.0000

  free  energy   TOTEN  =     -1843.77090908 eV
  energy  without entropy=    -1843.77090908  energy(sigma->0) =    -1843.77090908
```

At this charge every ion could keep its nominal one. It started from PET-MAD's structure, slightly shaken. In 15 steps F fell by 0.06 eV, E0 ended at −1843.7709 eV, and the largest force ended at 0.062 eV/Å. The cell's moment is 0.00 μB, against 0.00 without the defect.

Its atoms are Mg 1 to 5, Fe 6 to 9, Zn 10 to 12, Br 13 to 84, Ag 85 to 88 and Ba 89 to 108. These are the relaxed atoms nearest to the defect, and any others that moved far, with the moments that VASP found in their spheres.

| Atom | From the defect (Å) | Offset x, y, z (Å) | Moved (Å) | Moment (μB) |
|---|---|---|---|---|
| Mg2 (the defect's) | 0.00 | 0.00 0.00 0.00 | 0.35 | 0.00 |
| Br26 | 2.53 | −2.49 0.20 −0.43 | 0.21 | −0.01 |
| Br51 | 2.54 | 2.25 1.15 −0.25 | 0.20 | 0.00 |
| Br16 | 2.57 | 0.85 −2.30 0.77 | 0.05 | 0.01 |
| Br27 | 2.62 | −0.39 0.78 2.47 | 0.18 | 0.00 |
| Br47 | 2.78 | 0.17 −0.90 −2.62 | 0.19 | 0.00 |
| Br25 | 3.72 | −0.67 3.65 0.18 | 0.06 | −0.01 |
| Br41 | 4.22 | −2.33 −3.46 −0.66 | 0.02 | 0.08 |
| Ba100 | 4.33 | 1.88 3.09 2.38 | 0.03 | 0.00 |
| Br28 | 4.40 | −2.41 −2.40 2.79 | 0.02 | 0.00 |
| Br32 | 4.49 | −0.65 2.51 −3.67 | 0.01 | −0.01 |
| Ba103 | 4.52 | 4.22 −1.45 0.70 | 0.02 | 0.00 |
| Ba97 | 4.67 | −2.74 −0.07 −3.78 | 0.08 | 0.00 |
| Ba91 | 4.67 | 0.59 −1.77 4.29 | 0.06 | 0.00 |

VASP's levels round the last filled one were these, in eV.

```
 spin component 1
 k-point     1 :       0.2300   -0.2300    0.2080
  band No.  band energies     occupation
    408       0.1414      1.00000
    409       0.1670      1.00000
    410       0.6709      1.00000
    411       0.6853      1.00000
    412       0.7131      1.00000
    413       0.7295      1.00000
    414       2.0259      0.00000
    415       2.0377      0.00000
    416       2.0569      0.00000
    417       2.0979      0.00000
    418       2.1808      0.00000
    419       2.2060      0.00000
 spin component 2
 k-point     1 :       0.2300   -0.2300    0.2080
  band No.  band energies     occupation
    408       0.1393      1.00000
    409       0.1662      1.00000
    410       0.6726      1.00000
    411       0.6902      1.00000
    412       0.7123      1.00000
    413       0.7259      1.00000
    414       2.0007      0.00000
    415       2.0106      0.00000
    416       2.0398      0.00000
    417       2.0765      0.00000
    418       2.1530      0.00000
    419       2.1651      0.00000
```

The mean potential at the atoms differs from the perfect cell's so that −0.017 eV is added to each, and the perfect cell's highest filled level, 0.696 eV, is taken away. The shares are from VASP's projections on the atoms.

| Spin | Band | Level (eV) | Filling | Atoms spanned | Largest shares |
|---|---|---|---|---|---|
| up | 413 | 0.02 | 1.00 | 6.8 | Ag85 25%, Ag87 25%, Br14 6% |
| up | 414 | 1.31 | 0.00 | 1.6 | Fe9 78%, Br75 9%, Fe7 5% |
| down | 413 | 0.01 | 1.00 | 6.6 | Ag85 30%, Ag87 20%, Br14 8% |
| down | 414 | 1.29 | 0.00 | 1.7 | Fe8 76%, Br57 8%, Fe6 7% |

E_defect − E_perfect = −1843.7709 − (−1846.2724) = 2.502 eV.

With the second sampling of k the same atoms gave this.

```
   1 F= -.18437630E+04 E0= -.18437630E+04  d E =-.722431E-18  mag=    -0.0001
```

There the difference is −1843.7630 − (−1846.2641) = 2.501 eV. The error bar is √(0.000² + 0.004²), which is rounded to 0.01 eV.

Against the pure elements, with E_F = 0, E_f = 2.502 − (−4.028) + (−8.558) = −2.03 ± 0.01 eV. It becomes −2.03 − (−5.10) + (−2.99) = 0.09 eV when Br-rich and −2.03 − (−4.59) + (−2.47) = 0.09 eV when Br-poor.

#### The Mg-on-Fe antisite, on site Fe1

##### Charge 0

VASP printed this energy after each step of the relaxation, in eV, and then these last iterations.

```
   1 F= -.18381577E+04 E0= -.18381533E+04  d E =-.876593E-02  mag=    -5.7677
   1 F= -.18389075E+04 E0= -.18389015E+04  d E =-.119138E-01  mag=    -4.3165
   1 F= -.18389743E+04 E0= -.18389662E+04  d E =-.162367E-01  mag=    -5.0734
   1 F= -.18390738E+04 E0= -.18390669E+04  d E =-.138876E-01  mag=    -5.2976
   1 F= -.18390907E+04 E0= -.18390840E+04  d E =-.133795E-01  mag=    -5.2994

       N       E                     dE             d eps       ncg     rms          rms(c)
...
DAV:  37    -0.183908894647E+04    0.17646E-02   -0.66743E-03  1672   0.170E-01    0.377E-01
DAV:  38    -0.183908958507E+04   -0.63860E-03   -0.16465E-03  1480   0.846E-02    0.270E-01
DAV:  39    -0.183908981713E+04   -0.23205E-03   -0.43240E-04   960   0.367E-02    0.220E-01
DAV:  40    -0.183909034094E+04   -0.52381E-03   -0.46128E-04   968   0.647E-02    0.147E-01
DAV:  41    -0.183909056536E+04   -0.22443E-03   -0.41533E-04   984   0.424E-02    0.910E-02
DAV:  42    -0.183909068749E+04   -0.12213E-03   -0.78090E-04   992   0.636E-02
   1 F= -.18390907E+04 E0= -.18390840E+04  d E =-.133795E-01  mag=    -5.2994

  free  energy   TOTEN  =     -1839.09068749 eV
  energy  without entropy=    -1839.07730798  energy(sigma->0) =    -1839.08399773
```

It started from PET-MAD's structure, with the bonds round one or two ions bent to hold the extra charge, slightly shaken. In 5 steps F fell by 0.93 eV, E0 ended at −1839.0840 eV, and the largest force ended at 0.072 eV/Å. The cell's moment is −5.29 μB, against 0.00 without the defect.

Its atoms are Mg 1 to 5, Fe 6 to 8, Zn 9 to 12, Br 13 to 84, Ag 85 to 88 and Ba 89 to 108. These are the relaxed atoms nearest to the defect, and any others that moved far, with the moments that VASP found in their spheres.

| Atom | From the defect (Å) | Offset x, y, z (Å) | Moved (Å) | Moment (μB) |
|---|---|---|---|---|
| Mg2 (the defect's) | 0.00 | 0.00 0.00 0.00 | 0.22 | 0.00 |
| Br21 | 2.49 | 0.33 −2.47 0.08 | 0.66 | 0.01 |
| Br13 | 2.55 | −1.91 −0.23 −1.67 | 0.12 | 0.00 |
| Br77 | 2.64 | 1.53 1.43 1.60 | 0.10 | 0.00 |
| Br30 | 2.67 | 1.61 1.04 −1.85 | 0.23 | −0.05 |
| Br42 | 2.68 | −1.85 0.44 1.88 | 0.07 | 0.00 |
| Br76 | 3.93 | −1.55 3.60 −0.30 | 0.07 | 0.00 |
| Br73 | 4.32 | 0.66 −1.51 3.99 | 0.05 | 0.02 |
| Br20 | 4.51 | 0.55 −2.49 −3.73 | 0.16 | −0.02 |
| Mg5 | 4.59 | 2.39 0.41 3.89 | 0.05 | 0.00 |
| Ba99 | 4.61 | −4.52 0.91 −0.07 | 0.08 | 0.00 |
| Ba89 | 4.65 | 4.56 0.91 −0.04 | 0.05 | 0.00 |
| Ag85 | 4.67 | 3.05 −0.88 −3.42 | 0.08 | −0.17 |
| Ba103 | 4.73 | −1.15 3.49 2.98 | 0.07 | 0.00 |

VASP's levels round the last filled one were these, in eV.

```
 spin component 1
 k-point     1 :       0.2300   -0.2300    0.2080
  band No.  band energies     occupation
    407       0.1121      1.00000
    408       0.2087      1.00000
    409       0.4478      1.00000
    410       0.5284      1.00000
    411       0.5622      1.00000
    412       0.6303      0.94511
    413       0.6561      0.40875
    414       1.9790      0.00000
    415       1.9932      0.00000
    416       2.0043      0.00000
    417       2.0213      0.00000
    418       2.1186      0.00000
 spin component 2
 k-point     1 :       0.2300   -0.2300    0.2080
  band No.  band energies     occupation
    413       0.2046      1.00000
    414       0.4038      1.00000
    415       0.4674      1.00000
    416       0.5600      1.00000
    417       0.6288      0.95539
    418       0.6458      0.69075
    419       1.9788      0.00000
    420       2.0119      0.00000
    421       2.1246      0.00000
    422       2.2010      0.00000
    423       2.2972      0.00000
    424       4.7361      0.00000
```

The mean potential at the atoms differs from the perfect cell's so that +0.012 eV is added to each, and the perfect cell's highest filled level, 0.696 eV, is taken away. The shares are from VASP's projections on the atoms.

| Spin | Band | Level (eV) | Filling | Atoms spanned | Largest shares |
|---|---|---|---|---|---|
| up | 412 | −0.05 | 0.95 | 4.4 | Ag87 44%, Br50 11%, Br55 10% |
| up | 413 | −0.03 | 0.41 | 5.1 | Ag85 38%, Br14 12%, Br19 12% |
| down | 418 | −0.04 | 0.69 | 7.2 | Ag88 30%, Ag86 15%, Br73 8% |
| down | 419 | 1.29 | 0.00 | 1.5 | Fe7 81%, Br57 10% |

The orbital that holds the hole, or part of it, spans 7.2 atoms and lies near the valence band's edge, so the hole has gone to the band. From this start the defect doesn't localise that carrier, so this isn't counted as a charge state of its own. The carrier is taken as free, which leaves out any weaker binding.

##### Charge −1

VASP printed this energy after each step of the relaxation, in eV, and then these last iterations.

```
   1 F= -.18378729E+04 E0= -.18378729E+04  d E =-.121043E-35  mag=    -4.9998
   1 F= -.18382377E+04 E0= -.18382377E+04  d E =-.200815E-37  mag=    -5.0000
   1 F= -.18383546E+04 E0= -.18383546E+04  d E =-.104886E-26  mag=    -5.0002
   1 F= -.18383748E+04 E0= -.18383748E+04  d E =-.131596E-17  mag=    -5.0000
   1 F= -.18383841E+04 E0= -.18383841E+04  d E =-.931791E-22  mag=    -5.0000
   1 F= -.18383848E+04 E0= -.18383848E+04  d E =-.516856E-23  mag=    -5.0000
   1 F= -.18383644E+04 E0= -.18383644E+04  d E =-.148506E-21  mag=    -5.0000
   1 F= -.18383910E+04 E0= -.18383910E+04  d E =-.119567E-19  mag=    -4.9990
   1 F= -.18383936E+04 E0= -.18383936E+04  d E =-.420249E-18  mag=    -5.0002
   1 F= -.18383992E+04 E0= -.18383992E+04  d E =-.788128E-11  mag=    -5.0000
   1 F= -.18382404E+04 E0= -.18382404E+04  d E =-.411107E-28  mag=    -5.0016
   1 F= -.18383969E+04 E0= -.18383969E+04  d E =-.349800E-15  mag=    -5.0012
   1 F= -.18383989E+04 E0= -.18383989E+04  d E =-.500175E-13  mag=    -5.0000

       N       E                     dE             d eps       ncg     rms          rms(c)
...
DAV:   8    -0.183839745085E+04    0.22198E-01   -0.38001E-02  2304   0.820E-01    0.387E-01
DAV:   9    -0.183839903738E+04   -0.15865E-02   -0.50766E-02  1776   0.330E-01    0.335E-01
DAV:  10    -0.183839969810E+04   -0.66072E-03   -0.87509E-03  1664   0.154E-01    0.340E-01
DAV:  11    -0.183839922406E+04    0.47405E-03   -0.12952E-03  1440   0.118E-01    0.238E-01
DAV:  12    -0.183839884437E+04    0.37968E-03   -0.47276E-03  2120   0.203E-01    0.165E-01
DAV:  13    -0.183839888762E+04   -0.43249E-04   -0.14716E-03  1480   0.105E-01
   1 F= -.18383989E+04 E0= -.18383989E+04  d E =-.500175E-13  mag=    -5.0000

  free  energy   TOTEN  =     -1838.39888762 eV
  energy  without entropy=    -1838.39888762  energy(sigma->0) =    -1838.39888762
```

At this charge every ion could keep its nominal one. It started from the perfect crystal's positions, slightly shaken. In 13 steps F fell by 0.53 eV, E0 ended at −1838.3989 eV, and the largest force ended at 0.033 eV/Å. The cell's moment is −5.00 μB, against 0.00 without the defect.

Its atoms are Mg 1 to 5, Fe 6 to 8, Zn 9 to 12, Br 13 to 84, Ag 85 to 88 and Ba 89 to 108. These are the relaxed atoms nearest to the defect, and any others that moved far, with the moments that VASP found in their spheres.

| Atom | From the defect (Å) | Offset x, y, z (Å) | Moved (Å) | Moment (μB) |
|---|---|---|---|---|
| Mg2 (the defect's) | 0.00 | 0.00 0.00 0.00 | 0.12 | 0.00 |
| Br21 | 2.48 | 0.51 −2.42 0.13 | 0.46 | 0.00 |
| Br13 | 2.55 | −1.89 −0.40 −1.65 | 0.12 | 0.00 |
| Br30 | 2.62 | 1.57 1.09 −1.80 | 0.12 | 0.00 |
| Br77 | 2.65 | 1.55 1.35 1.68 | 0.10 | 0.00 |
| Br42 | 2.65 | −1.83 0.33 1.90 | 0.09 | 0.00 |
| Br76 | 3.77 | −1.50 3.44 −0.30 | 0.01 | 0.00 |
| Br73 | 4.41 | 0.70 −1.60 4.05 | 0.02 | 0.00 |
| Ag85 | 4.54 | 2.93 −1.03 −3.31 | 0.13 | 0.00 |
| Ba99 | 4.55 | −4.49 0.78 −0.07 | 0.08 | 0.00 |
| Br20 | 4.56 | 0.48 −2.61 −3.71 | 0.09 | 0.00 |
| Ba89 | 4.59 | 4.52 0.76 −0.05 | 0.10 | 0.00 |
| Mg5 | 4.62 | 2.42 0.30 3.93 | 0.03 | 0.00 |
| Ba103 | 4.64 | −1.11 3.37 3.00 | 0.09 | 0.00 |

VASP's levels round the last filled one were these, in eV.

```
 spin component 1
 k-point     1 :       0.2300   -0.2300    0.2080
  band No.  band energies     occupation
    408       0.2316      1.00000
    409       0.4852      1.00000
    410       0.6294      1.00000
    411       0.6654      1.00000
    412       0.6773      1.00000
    413       0.7509      1.00000
    414       1.9623      0.00000
    415       1.9748      0.00000
    416       1.9985      0.00000
    417       2.0064      0.00000
    418       2.1172      0.00000
    419       2.1193      0.00000
 spin component 2
 k-point     1 :       0.2300   -0.2300    0.2080
  band No.  band energies     occupation
    413       0.2297      1.00000
    414       0.4869      1.00000
    415       0.6326      1.00000
    416       0.6604      1.00000
    417       0.6850      1.00000
    418       0.7552      1.00000
    419       1.9720      0.00000
    420       2.0042      0.00000
    421       2.1134      0.00000
    422       2.1990      0.00000
    423       2.2973      0.00000
    424       4.7279      0.00000
```

The mean potential at the atoms differs from the perfect cell's so that −0.008 eV is added to each, and the perfect cell's highest filled level, 0.696 eV, is taken away. The shares are from VASP's projections on the atoms.

| Spin | Band | Level (eV) | Filling | Atoms spanned | Largest shares |
|---|---|---|---|---|---|
| up | 413 | 0.05 | 1.00 | 3.5 | Ag85 49%, Br19 13%, Br14 11% |
| up | 414 | 1.26 | 0.00 | 1.6 | Fe6 77%, Br39 9%, Fe8 6% |
| down | 418 | 0.05 | 1.00 | 3.5 | Ag85 49%, Br19 13%, Br14 11% |
| down | 419 | 1.27 | 0.00 | 1.4 | Fe7 82%, Br57 10% |

VASP's potentials at the atoms were these, in eV.

```
       1 -43.4699       2 -43.0446       3 -43.4731       4 -43.4610       5 -43.3894
       6 -55.9195       7 -55.9118       8 -55.9032       9 -42.8761      10 -42.8452
      11 -42.8306      12 -42.8868      13 -67.9613      14 -68.1920      15 -68.3211
      16 -68.6935      17 -68.0518      18 -68.3187      19 -68.3163      20 -68.2634
      21 -67.4873      22 -68.0579      23 -68.8574      24 -68.7030      25 -68.0211
      26 -68.3467      27 -68.3926      28 -68.3873      29 -67.9890      30 -68.1752
      31 -68.6937      32 -68.2972      33 -68.3613      34 -68.7147      35 -68.0971
      36 -68.3496      37 -68.4406      38 -68.2666      39 -68.5978      40 -68.0511
      41 -68.8356      42 -68.2364      43 -67.9497      44 -68.2468      45 -68.4054
      46 -68.4281      47 -67.9941      48 -68.7190      49 -68.6705      50 -68.2521
      51 -68.3841      52 -68.5933      53 -68.0939      54 -68.2785      55 -68.4398
      56 -68.2783      57 -68.6151      58 -68.0718      59 -68.8819      60 -68.7458
      61 -67.9654      62 -68.3324      63 -68.3642      64 -68.3494      65 -68.0133
      66 -68.6911      67 -68.6893      68 -68.2326      69 -68.3758      70 -68.7299
      71 -68.1469      72 -68.2862      73 -68.3910      74 -68.3255      75 -68.6128
      76 -67.9868      77 -68.4499      78 -68.6906      79 -67.9511      80 -68.4047
      81 -68.4362      82 -68.4166      83 -68.0089      84 -68.7173      85 -80.7201
      86 -80.8755      87 -80.8415      88 -80.8379      89 -43.1522      90 -42.8846
      91 -43.3304      92 -42.8767      93 -43.2124      94 -43.2352      95 -42.9985
      96 -43.3308      97 -43.0364      98 -43.3118      99 -43.1135     100 -43.0297
     101 -43.4107     102 -43.0250     103 -43.2357     104 -43.2126     105 -42.9784
     106 -43.3070     107 -42.9981     108 -43.2522
```

The point-charge model gives +0.132 eV for the images. Beyond 6.96 Å the 65 far atoms' potentials differ from the model's by −0.010 V, with a scatter of 0.021 V. So E_corr = 0.132 − (−1)(−0.010) = +0.122 eV.

E_defect − E_perfect = −1838.3989 − (−1846.2724) = 7.874 eV.

With the second sampling of k the same atoms gave this.

```
   1 F= -.18383914E+04 E0= -.18383914E+04  d E =-.265360E-12  mag=    -4.9999
```

There the difference is −1838.3914 − (−1846.2641) = 7.873 eV. The error bar is √(0.001² + 0.021² + 0.004²), which is rounded to 0.02 eV.

Against the pure elements, with E_F = 0, E_f = 7.874 + (0.122) − (−4.028) + (−12.443) + (−1)(0.730) = −1.15 ± 0.02 eV. It becomes −1.15 − (−5.10) + (−3.41) = 0.54 eV when Br-rich and −1.15 − (−4.59) + (−2.64) = 0.80 eV when Br-poor.

##### Its transition levels

Only charge −1 counts as a state of its own, so no level is found.

#### The Mg-on-Ag antisite, on site Ag1

##### Charge +1

VASP printed this energy after each step of the relaxation, in eV, and then these last iterations.

```
   1 F= -.18332663E+04 E0= -.18332663E+04  d E =-.464712E-36  mag=     0.0000
   1 F= -.18337315E+04 E0= -.18337315E+04  d E =-.183373E+04  mag=    -0.0002
   2 F= -.18338220E+04 E0= -.18338220E+04  d E =-.183382E+04  mag=     0.0001
   3 F= -.18338643E+04 E0= -.18338643E+04  d E =-.183386E+04  mag=     0.0001
   4 F= -.18338806E+04 E0= -.18338806E+04  d E =-.183388E+04  mag=    -0.0001
   5 F= -.18338878E+04 E0= -.18338878E+04  d E =-.183389E+04  mag=    -0.0002
   6 F= -.18338899E+04 E0= -.18338899E+04  d E =-.183389E+04  mag=    -0.0000
   7 F= -.18338899E+04 E0= -.18338899E+04  d E =-.183389E+04  mag=    -0.0001
   8 F= -.18338925E+04 E0= -.18338925E+04  d E =-.183389E+04  mag=     0.0001
   9 F= -.18338908E+04 E0= -.18338908E+04  d E =-.183389E+04  mag=    -0.0001
  10 F= -.18338980E+04 E0= -.18338980E+04  d E =-.183390E+04  mag=     0.0000
  11 F= -.18338934E+04 E0= -.18338934E+04  d E =-.183389E+04  mag=     0.0000
  12 F= -.18338994E+04 E0= -.18338994E+04  d E =-.183390E+04  mag=    -0.0000
  13 F= -.18339011E+04 E0= -.18339011E+04  d E =-.183390E+04  mag=    -0.0000
  14 F= -.18339032E+04 E0= -.18339032E+04  d E =-.183390E+04  mag=     0.0000
  15 F= -.18339030E+04 E0= -.18339030E+04  d E =-.183390E+04  mag=     0.0000
  16 F= -.18339041E+04 E0= -.18339041E+04  d E =-.183390E+04  mag=    -0.0000
  17 F= -.18339045E+04 E0= -.18339045E+04  d E =-.183390E+04  mag=     0.0000
  18 F= -.18339059E+04 E0= -.18339059E+04  d E =-.183391E+04  mag=     0.0000
   1 F= -.18339064E+04 E0= -.18339064E+04  d E =-.722145E-21  mag=    -0.0000

       N       E                     dE             d eps       ncg     rms          rms(c)
...
DAV:   5    -0.183390965751E+04    0.37042E-02   -0.61099E-02  2176   0.391E-01    0.455E-01
DAV:   6    -0.183390854005E+04    0.11175E-02   -0.83371E-03  2344   0.189E-01    0.295E-01
DAV:   7    -0.183390759429E+04    0.94576E-03   -0.15741E-03  1624   0.108E-01    0.139E-01
DAV:   8    -0.183390672280E+04    0.87149E-03   -0.23555E-03  1592   0.983E-02    0.661E-02
DAV:   9    -0.183390644156E+04    0.28124E-03   -0.98037E-04  1336   0.773E-02    0.828E-02
DAV:  10    -0.183390641625E+04    0.25306E-04   -0.64293E-04  1040   0.416E-02
   1 F= -.18339064E+04 E0= -.18339064E+04  d E =-.722145E-21  mag=    -0.0000

  free  energy   TOTEN  =     -1833.90641625 eV
  energy  without entropy=    -1833.90641625  energy(sigma->0) =    -1833.90641625
```

At this charge every ion could keep its nominal one. It started from the perfect crystal's positions, slightly shaken. In 20 steps F fell by 0.64 eV, E0 ended at −1833.9064 eV, and the largest force ended at 0.039 eV/Å. The cell's moment is 0.00 μB, against 0.00 without the defect.

Its atoms are Mg 1 to 5, Fe 6 to 9, Zn 10 to 13, Br 14 to 85, Ag 86 to 88 and Ba 89 to 108. These are the relaxed atoms nearest to the defect, and any others that moved far, with the moments that VASP found in their spheres.

| Atom | From the defect (Å) | Offset x, y, z (Å) | Moved (Å) | Moment (μB) |
|---|---|---|---|---|
| Mg2 (the defect's) | 0.00 | 0.00 0.00 0.00 | 0.31 | 0.00 |
| Br15 | 2.54 | 0.90 −1.27 2.01 | 0.24 | 0.01 |
| Br20 | 2.56 | −0.89 1.18 −2.09 | 0.15 | 0.00 |
| Br21 | 2.70 | −2.10 −1.67 −0.30 | 0.58 | 0.00 |
| Br31 | 2.76 | −1.51 1.69 1.58 | 0.17 | 0.09 |
| Br19 | 2.95 | 1.90 2.26 0.06 | 0.28 | 0.01 |
| Br28 | 3.00 | 2.50 −1.23 −1.11 | 0.20 | 0.00 |
| Mg1 | 3.92 | 0.83 3.11 −2.24 | 0.20 | 0.00 |
| Ba89 | 4.18 | 1.65 1.64 3.47 | 0.23 | 0.00 |
| Ba90 | 4.57 | −4.18 1.14 −1.45 | 0.12 | 0.00 |
| Br26 | 4.62 | 2.48 1.66 −3.52 | 0.06 | −0.01 |
| Ba92 | 4.63 | −0.98 −4.09 1.94 | 0.04 | 0.00 |
| Br50 | 4.65 | 4.25 0.27 1.88 | 0.07 | 0.11 |
| Br22 | 4.66 | −2.45 −1.41 3.71 | 0.11 | 0.21 |

VASP's levels round the last filled one were these, in eV.

```
 spin component 1
 k-point     1 :       0.2300   -0.2300    0.2080
  band No.  band energies     occupation
    408       0.0898      1.00000
    409       0.1283      1.00000
    410       0.1565      1.00000
    411       0.6323      1.00000
    412       0.7136      1.00000
    413       0.7396      1.00000
    414       2.0056      0.00000
    415       2.0377      0.00000
    416       2.0427      0.00000
    417       2.0775      0.00000
    418       2.1530      0.00000
    419       2.1865      0.00000
 spin component 2
 k-point     1 :       0.2300   -0.2300    0.2080
  band No.  band energies     occupation
    408       0.0909      1.00000
    409       0.1314      1.00000
    410       0.1619      1.00000
    411       0.6289      1.00000
    412       0.7184      1.00000
    413       0.7426      1.00000
    414       1.8821      0.00000
    415       1.9365      0.00000
    416       1.9831      0.00000
    417       2.0301      0.00000
    418       2.0475      0.00000
    419       2.1244      0.00000
```

The mean potential at the atoms differs from the perfect cell's so that +0.015 eV is added to each, and the perfect cell's highest filled level, 0.696 eV, is taken away. The shares are from VASP's projections on the atoms.

| Spin | Band | Level (eV) | Filling | Atoms spanned | Largest shares |
|---|---|---|---|---|---|
| up | 413 | 0.06 | 1.00 | 3.9 | Ag86 47%, Br33 12%, Br38 9% |
| up | 414 | 1.33 | 0.00 | 1.5 | Fe7 82%, Br40 9% |
| down | 413 | 0.06 | 1.00 | 4.3 | Ag86 44%, Br33 11%, Br38 9% |
| down | 414 | 1.20 | 0.00 | 1.6 | Fe6 79%, Br22 11% |

VASP's potentials at the atoms were these, in eV.

```
       1 -43.5689       2 -43.9348       3 -43.3957       4 -43.4232       5 -43.4539
       6 -55.9962       7 -55.8838       8 -55.8877       9 -55.8504      10 -42.9286
      11 -42.8236      12 -42.8381      13 -42.7745      14 -68.7161      15 -68.3219
      16 -68.3493      17 -68.6895      18 -68.1671      19 -68.6106      20 -68.5711
      21 -68.5299      22 -68.6835      23 -68.0179      24 -68.8425      25 -68.6935
      26 -68.0010      27 -68.4174      28 -68.6338      29 -68.3695      30 -67.9949
      31 -68.8340      32 -68.6503      33 -68.1424      34 -68.2923      35 -68.7346
      36 -68.0542      37 -68.2874      38 -68.3703      39 -68.2255      40 -68.5538
      41 -68.0777      42 -68.8087      43 -68.7229      44 -67.9504      45 -68.3029
      46 -68.3617      47 -68.4268      48 -67.9377      49 -68.6795      50 -68.6557
      51 -68.2892      52 -68.3786      53 -68.6720      54 -68.0528      55 -68.3136
      56 -68.4108      57 -68.2460      58 -68.5939      59 -67.9717      60 -68.7691
      61 -68.6305      62 -67.9758      63 -68.3009      64 -68.4283      65 -68.3906
      66 -68.0003      67 -68.6781      68 -68.5862      69 -68.2203      70 -68.3043
      71 -68.6122      72 -68.0881      73 -68.3034      74 -68.3695      75 -68.2286
      76 -68.5390      77 -67.9958      78 -68.8706      79 -68.7115      80 -67.9340
      81 -68.2631      82 -68.3418      83 -68.3521      84 -67.9874      85 -68.6269
      86 -80.7510      87 -80.8387      88 -80.7648      89 -43.0874      90 -43.0057
      91 -43.2839      92 -43.0405      93 -43.2104      94 -43.1851      95 -43.0054
      96 -43.3774      97 -43.0042      98 -43.2086      99 -43.1909     100 -43.0277
     101 -43.3319     102 -42.9885     103 -43.2251     104 -43.1101     105 -42.8911
     106 -43.2380     107 -42.9609     108 -43.1891
```

The point-charge model gives +0.132 eV for the images. Beyond 6.96 Å the 61 far atoms' potentials differ from the model's by +0.030 V, with a scatter of 0.028 V. So E_corr = 0.132 − (+1)(0.030) = +0.103 eV.

E_defect − E_perfect = −1833.9064 − (−1846.2724) = 12.366 eV.

With the second sampling of k the same atoms gave this.

```
   1 F= -.18338986E+04 E0= -.18338986E+04  d E =-.752865E-21  mag=    -0.0001
```

There the difference is −1833.8986 − (−1846.2641) = 12.365 eV. The error bar is √(0.001² + 0.028² + 0.002²), which is rounded to 0.03 eV.

Against the pure elements, with E_F = 0, E_f = 12.366 + (0.103) − (−4.028) + (−21.045) + (+1)(0.730) = −3.82 ± 0.03 eV. It becomes −3.82 − (−5.10) + (−0.82) = 0.46 eV when Br-rich and −3.82 − (−4.59) + (−0.56) = 0.20 eV when Br-poor.

##### Charge 0

VASP printed this energy after each step of the relaxation, in eV, and then these last iterations.

```
   1 F= -.18320309E+04 E0= -.18320309E+04  d E =-.428189E-11  mag=    -1.0000
   1 F= -.18324339E+04 E0= -.18324339E+04  d E =-.183243E+04  mag=    -1.0000
   2 F= -.18325872E+04 E0= -.18325872E+04  d E =-.183259E+04  mag=    -1.0000
   3 F= -.18326082E+04 E0= -.18326082E+04  d E =-.183261E+04  mag=    -1.0000
   4 F= -.18326245E+04 E0= -.18326245E+04  d E =-.183262E+04  mag=    -1.0000
   5 F= -.18326349E+04 E0= -.18326349E+04  d E =-.183263E+04  mag=    -1.0000
   6 F= -.18326223E+04 E0= -.18326223E+04  d E =-.183262E+04  mag=    -1.0000
   1 F= -.18326240E+04 E0= -.18326240E+04  d E =-.130029E-12  mag=    -1.0000
   1 F= -.18326223E+04 E0= -.18326223E+04  d E =-.208919E-33  mag=    -0.9969
   1 F= -.18326455E+04 E0= -.18326455E+04  d E =-.183265E+04  mag=    -1.0004
   2 F= -.18326565E+04 E0= -.18326565E+04  d E =-.183266E+04  mag=    -0.9992
   3 F= -.18326606E+04 E0= -.18326606E+04  d E =-.183266E+04  mag=    -1.0001
   4 F= -.18326620E+04 E0= -.18326620E+04  d E =-.183266E+04  mag=    -1.0001
   5 F= -.18326631E+04 E0= -.18326631E+04  d E =-.183266E+04  mag=    -1.0000
   6 F= -.18326651E+04 E0= -.18326651E+04  d E =-.183267E+04  mag=    -1.0001
   7 F= -.18326669E+04 E0= -.18326669E+04  d E =-.183267E+04  mag=    -1.0001
   8 F= -.18326660E+04 E0= -.18326660E+04  d E =-.183267E+04  mag=    -0.9995
   9 F= -.18326669E+04 E0= -.18326669E+04  d E =-.183267E+04  mag=    -0.9993
  10 F= -.18326672E+04 E0= -.18326672E+04  d E =-.183267E+04  mag=    -1.0004
  11 F= -.18326695E+04 E0= -.18326695E+04  d E =-.183267E+04  mag=    -1.0002
  12 F= -.18326704E+04 E0= -.18326704E+04  d E =-.183267E+04  mag=    -1.0003
  13 F= -.18326707E+04 E0= -.18326707E+04  d E =-.183267E+04  mag=    -1.0003
   1 F= -.18326716E+04 E0= -.18326716E+04  d E =-.108574E-25  mag=    -1.0000

       N       E                     dE             d eps       ncg     rms          rms(c)
...
DAV:   5    -0.183267741998E+04    0.30688E-02   -0.70165E-02  2136   0.417E-01    0.454E-01
DAV:   6    -0.183267530350E+04    0.21165E-02   -0.70464E-03  2352   0.176E-01    0.266E-01
DAV:   7    -0.183267341413E+04    0.18894E-02   -0.13473E-03  1600   0.117E-01    0.143E-01
DAV:   8    -0.183267166902E+04    0.17451E-02   -0.29725E-03  2008   0.158E-01    0.944E-02
DAV:   9    -0.183267157013E+04    0.98889E-04   -0.30307E-03  1872   0.930E-02    0.123E-01
DAV:  10    -0.183267158865E+04   -0.18519E-04   -0.58185E-04  1120   0.384E-02
   1 F= -.18326716E+04 E0= -.18326716E+04  d E =-.108574E-25  mag=    -1.0000

  free  energy   TOTEN  =     -1832.67158865 eV
  energy  without entropy=    -1832.67158865  energy(sigma->0) =    -1832.67158865
```

It has 1 electron more than the nominal charges would give. It started from PET-MAD's structure, with the bonds round one or two ions bent to hold the extra charge, slightly shaken. In 23 steps F fell by 0.64 eV, E0 ended at −1832.6716 eV, and the largest force ended at 0.074 eV/Å. The cell's moment is −1.00 μB, against 0.00 without the defect.

Its atoms are Mg 1 to 5, Fe 6 to 9, Zn 10 to 13, Br 14 to 85, Ag 86 to 88 and Ba 89 to 108. These are the relaxed atoms nearest to the defect, and any others that moved far, with the moments that VASP found in their spheres.

| Atom | From the defect (Å) | Offset x, y, z (Å) | Moved (Å) | Moment (μB) |
|---|---|---|---|---|
| Mg2 (the defect's) | 0.00 | 0.00 0.00 0.00 | 0.39 | 0.00 |
| Br15 | 2.52 | 1.17 −1.26 1.84 | 0.27 | 0.00 |
| Br20 | 2.53 | −0.55 1.18 −2.18 | 0.13 | 0.00 |
| Br31 | 2.56 | −1.13 1.77 1.47 | 0.20 | 0.02 |
| Br21 | 2.61 | −1.95 −1.67 −0.46 | 0.42 | 0.00 |
| Br28 | 3.38 | 2.91 −1.21 −1.22 | 0.11 | 0.00 |
| Br19 | 3.38 | 2.36 2.42 −0.07 | 0.08 | 0.00 |
| Mg1 | 4.06 | 1.19 3.11 −2.31 | 0.18 | 0.00 |
| Ba89 | 4.18 | 1.88 1.65 3.34 | 0.17 | 0.00 |
| Ba90 | 4.36 | −3.91 1.16 −1.54 | 0.11 | 0.00 |
| Fe6 | 4.38 | −2.76 0.65 3.34 | 0.23 | 3.67 |
| Br22 | 4.49 | −2.42 −1.75 3.35 | 0.64 | 0.05 |
| Ba92 | 4.55 | −0.68 −4.09 1.86 | 0.08 | 0.00 |
| Br29 | 4.70 | 1.02 −4.46 −1.07 | 0.04 | 0.00 |

VASP's levels round the last filled one were these, in eV.

```
 spin component 1
 k-point     1 :       0.2300   -0.2300    0.2080
  band No.  band energies     occupation
    408       0.1422      1.00000
    409       0.2774      1.00000
    410       0.4462      1.00000
    411       0.6405      1.00000
    412       0.6736      1.00000
    413       0.7063      1.00000
    414       1.9553      0.00000
    415       1.9845      0.00000
    416       2.0164      0.00000
    417       2.0477      0.00000
    418       2.1012      0.00000
    419       2.1574      0.00000
 spin component 2
 k-point     1 :       0.2300   -0.2300    0.2080
  band No.  band energies     occupation
    409       0.1332      1.00000
    410       0.2855      1.00000
    411       0.6360      1.00000
    412       0.6734      1.00000
    413       0.7124      1.00000
    414       0.8464      1.00000
    415       1.9598      0.00000
    416       2.0257      0.00000
    417       2.1183      0.00000
    418       2.1984      0.00000
    419       2.2925      0.00000
    420       3.6711      0.00000
```

The mean potential at the atoms differs from the perfect cell's so that −0.015 eV is added to each, and the perfect cell's highest filled level, 0.696 eV, is taken away. The shares are from VASP's projections on the atoms.

| Spin | Band | Level (eV) | Filling | Atoms spanned | Largest shares |
|---|---|---|---|---|---|
| up | 413 | −0.01 | 1.00 | 3.9 | Ag88 47%, Br69 11%, Br74 10% |
| up | 414 | 1.24 | 0.00 | 1.4 | Fe7 83%, Br40 9% |
| down | 414 | 0.13 | 1.00 | 1.3 | Fe6 89%, Br14 3% |
| down | 415 | 1.25 | 0.00 | 1.5 | Fe8 81%, Br58 10% |

E_defect − E_perfect = −1832.6716 − (−1846.2724) = 13.601 eV.

With the second sampling of k the same atoms gave this.

```
   1 F= -.18326593E+04 E0= -.18326593E+04  d E =-.287447E-12  mag=    -0.9952
```

There the difference is −1832.6593 − (−1846.2641) = 13.605 eV. The error bar is √(0.004² + 0.002²), which is rounded to 0.01 eV.

Against the pure elements, with E_F = 0, E_f = 13.601 − (−4.028) + (−21.045) = −3.42 ± 0.01 eV. It becomes −3.42 − (−5.10) + (−0.82) = 0.86 eV when Br-rich and −3.42 − (−4.59) + (−0.56) = 0.61 eV when Br-poor.

##### Its transition levels

Its lowest states cross where E_F = (−3.42 − (−3.82))/1 = 0.40 eV, from +1 to 0. This leaves out charge −1, for which no run reached a usable energy, and which could add a level or replace one.

#### The Zn vacancy, on site Zn1

##### Charge 0

VASP printed this energy after each step of the relaxation, in eV, and then these last iterations.

```
   1 F= -.18318599E+04 E0= -.18318551E+04  d E =-.965764E-02  mag=    -0.3573
   1 F= -.18331559E+04 E0= -.18331512E+04  d E =-.949604E-02  mag=    -8.0212
   1 F= -.18333172E+04 E0= -.18333121E+04  d E =-.103423E-01  mag=     1.6707
   1 F= -.18333729E+04 E0= -.18333690E+04  d E =-.783343E-02  mag=    -0.0042
   1 F= -.18333960E+04 E0= -.18333921E+04  d E =-.774053E-02  mag=    -0.0026
   1 F= -.18334088E+04 E0= -.18334049E+04  d E =-.770016E-02  mag=    -0.3350
   1 F= -.18334141E+04 E0= -.18334102E+04  d E =-.771606E-02  mag=    -0.3371
   1 F= -.18334200E+04 E0= -.18334165E+04  d E =-.683991E-02  mag=    -0.3325
   1 F= -.18334243E+04 E0= -.18334214E+04  d E =-.595527E-02  mag=     1.7241

       N       E                     dE             d eps       ncg     rms          rms(c)
DAV:   1    -0.183343002370E+04   -0.18334E+04   -0.54005E-02  1288   0.124E-01    0.172E+00
DAV:   2    -0.183342173298E+04    0.82907E-02   -0.12960E-02  1056   0.118E-01    0.105E+00
DAV:   3    -0.183342550945E+04   -0.37765E-02   -0.11784E-03   976   0.643E-02    0.101E+00
DAV:   4    -0.183342434405E+04    0.11654E-02   -0.16811E-03   952   0.386E-02
   1 F= -.18334243E+04 E0= -.18334214E+04  d E =-.595527E-02  mag=     1.7241

  free  energy   TOTEN  =     -1833.42434405 eV
  energy  without entropy=    -1833.41838879  energy(sigma->0) =    -1833.42136642
```

It started from PET-MAD's structure, with the bonds round one or two ions bent to hold the extra charge, slightly shaken. In 9 steps F fell by 1.56 eV, E0 ended at −1833.4214 eV, and the largest force ended at 0.063 eV/Å. The cell's moment is 1.79 μB, against 0.00 without the defect.

Its atoms are Mg 1 to 4, Fe 5 to 8, Zn 9 to 11, Br 12 to 83, Ag 84 to 87 and Ba 88 to 107. These are the relaxed atoms nearest to the defect, and any others that moved far, with the moments that VASP found in their spheres.

| Atom | From the defect (Å) | Offset x, y, z (Å) | Moved (Å) | Moment (μB) |
|---|---|---|---|---|
| Br26 | 2.34 | −0.60 0.85 2.09 | 0.28 | 0.23 |
| Br50 | 2.37 | 2.13 0.98 −0.31 | 0.32 | 0.14 |
| Br15 | 2.61 | 0.69 −2.46 0.56 | 0.25 | 0.02 |
| Br25 | 2.78 | −2.62 0.32 −0.88 | 0.39 | 0.15 |
| Br46 | 3.20 | 0.17 −0.89 −3.07 | 0.12 | 0.02 |
| Br24 | 3.77 | −0.66 3.71 −0.18 | 0.08 | 0.00 |
| Ba99 | 4.12 | 1.83 3.07 2.05 | 0.04 | 0.00 |
| Br27 | 4.23 | −2.47 −2.38 2.47 | 0.08 | 0.00 |
| Br40 | 4.23 | −2.36 −3.34 −1.09 | 0.15 | 0.09 |
| Ba90 | 4.25 | 0.57 −1.75 3.83 | 0.17 | 0.00 |
| Ba102 | 4.36 | 4.08 −1.47 0.40 | 0.14 | 0.00 |
| Ag84 | 4.63 | −2.91 1.70 3.18 | 0.39 | 0.20 |
| Mg2 | 4.66 | −1.19 −4.36 1.16 | 0.36 | 0.00 |
| Br55 | 4.76 | 3.45 0.15 3.27 | 0.10 | 0.00 |

VASP's levels round the last filled one were these, in eV.

```
 spin component 1
 k-point     1 :       0.2300   -0.2300    0.2080
  band No.  band energies     occupation
    408       0.1878      1.00000
    409       0.2840      1.00000
    410       0.3426      1.00000
    411       0.4874      1.00000
    412       0.5820      1.00000
    413       0.6413      0.89673
    414       1.8023      0.00000
    415       1.9649      0.00000
    416       1.9953      0.00000
    417       2.0013      0.00000
    418       2.0825      0.00000
    419       2.1124      0.00000
 spin component 2
 k-point     1 :       0.2300   -0.2300    0.2080
  band No.  band energies     occupation
    406       0.1777      1.00000
    407       0.2223      1.00000
    408       0.3963      1.00000
    409       0.5638      1.00000
    410       0.6033      0.99996
    411       0.6291      0.98339
    412       0.6758      0.11992
    413       0.8233      0.00000
    414       1.9104      0.00000
    415       1.9808      0.00000
    416       2.0040      0.00000
    417       2.0215      0.00000
```

The mean potential at the atoms differs from the perfect cell's so that +0.064 eV is added to each, and the perfect cell's highest filled level, 0.696 eV, is taken away. The shares are from VASP's projections on the atoms.

| Spin | Band | Level (eV) | Filling | Atoms spanned | Largest shares |
|---|---|---|---|---|---|
| up | 413 | 0.01 | 0.90 | 3.8 | Ag86 47%, Br49 12%, Br54 12% |
| up | 414 | 1.17 | 0.00 | 1.8 | Fe6 73%, Br38 13%, Br25 4% |
| down | 411 | 0.00 | 0.98 | 9 | Br25 22%, Ag85 20%, Br38 8% |
| down | 412 | 0.04 | 0.12 | 7.2 | Br25 24%, Ag85 24%, Br38 9% |
| down | 413 | 0.19 | 0.00 | 5 | Ag84 28%, Br26 26%, Br50 17% |

The orbital that holds the hole, or part of it, spans 7.2 atoms and lies near the valence band's edge, so the hole has gone to the band. From this start the defect doesn't localise that carrier, so this isn't counted as a charge state of its own. The carrier is taken as free, which leaves out any weaker binding.

##### Charge −1

VASP printed this energy after each step of the relaxation, in eV, and then these last iterations.

```
   1 F= -.18320070E+04 E0= -.18320049E+04  d E =-.426212E-02  mag=     0.9982
   1 F= -.18323951E+04 E0= -.18323929E+04  d E =-.425958E-02  mag=     0.9888
   1 F= -.18325909E+04 E0= -.18325882E+04  d E =-.538719E-02  mag=    -0.7959
   1 F= -.18326670E+04 E0= -.18326665E+04  d E =-.103202E-02  mag=    -0.9738
   1 F= -.18327045E+04 E0= -.18327044E+04  d E =-.187928E-03  mag=    -1.0051
   1 F= -.18327239E+04 E0= -.18327238E+04  d E =-.173922E-03  mag=    -0.9958
   1 F= -.18327320E+04 E0= -.18327318E+04  d E =-.317049E-03  mag=    -0.9934
   1 F= -.18327363E+04 E0= -.18327362E+04  d E =-.201608E-03  mag=    -0.9968
   1 F= -.18327363E+04 E0= -.18327362E+04  d E =-.108736E-03  mag=    -1.0016
   1 F= -.18327404E+04 E0= -.18327404E+04  d E =-.286758E-04  mag=    -0.9997
   1 F= -.18325287E+04 E0= -.18325286E+04  d E =-.190952E-03  mag=    -0.9822
   1 F= -.18327385E+04 E0= -.18327385E+04  d E =-.766037E-04  mag=    -0.9984

       N       E                     dE             d eps       ncg     rms          rms(c)
...
DAV:  18    -0.183274633344E+04    0.74784E-02   -0.64934E-02  2192   0.485E-01    0.526E-01
DAV:  19    -0.183274257521E+04    0.37582E-02   -0.15868E-02  2288   0.306E-01    0.353E-01
DAV:  20    -0.183273965583E+04    0.29194E-02   -0.74050E-03  2224   0.285E-01    0.303E-01
DAV:  21    -0.183273799885E+04    0.16570E-02   -0.97773E-03  2136   0.275E-01    0.168E-01
DAV:  22    -0.183273852297E+04   -0.52412E-03   -0.80950E-03  1920   0.139E-01    0.164E-01
DAV:  23    -0.183273848839E+04    0.34582E-04   -0.43255E-04  1032   0.473E-02
   1 F= -.18327385E+04 E0= -.18327385E+04  d E =-.766037E-04  mag=    -0.9984

  free  energy   TOTEN  =     -1832.73848839 eV
  energy  without entropy=    -1832.73841179  energy(sigma->0) =    -1832.73845009
```

It started from the perfect crystal's positions, with the bonds round one or two ions bent to hold the extra charge, slightly shaken. In 12 steps F fell by 0.73 eV, E0 ended at −1832.7385 eV, and the largest force ended at 0.032 eV/Å. The cell's moment is −1.00 μB, against 0.00 without the defect.

Its atoms are Mg 1 to 4, Fe 5 to 8, Zn 9 to 11, Br 12 to 83, Ag 84 to 87 and Ba 88 to 107. These are the relaxed atoms nearest to the defect, and any others that moved far, with the moments that VASP found in their spheres.

| Atom | From the defect (Å) | Offset x, y, z (Å) | Moved (Å) | Moment (μB) |
|---|---|---|---|---|
| Br26 | 2.41 | −0.67 0.86 2.15 | 0.30 | −0.22 |
| Br50 | 2.43 | 2.17 1.02 −0.35 | 0.29 | −0.11 |
| Br15 | 2.64 | 0.69 −2.48 0.55 | 0.27 | 0.00 |
| Br25 | 2.76 | −2.62 0.19 −0.82 | 0.37 | −0.07 |
| Br46 | 3.23 | 0.18 −0.95 −3.08 | 0.07 | 0.00 |
| Br24 | 3.77 | −0.67 3.71 −0.17 | 0.07 | −0.01 |
| Ba99 | 4.09 | 1.81 3.05 2.04 | 0.08 | 0.00 |
| Ba90 | 4.24 | 0.57 −1.77 3.81 | 0.18 | 0.00 |
| Br27 | 4.27 | −2.48 −2.43 2.48 | 0.10 | 0.00 |
| Br40 | 4.29 | −2.34 −3.43 −1.08 | 0.07 | 0.09 |
| Ba102 | 4.33 | 4.06 −1.44 0.38 | 0.16 | 0.00 |
| Mg2 | 4.73 | −1.21 −4.41 1.17 | 0.29 | 0.00 |
| Br55 | 4.73 | 3.41 0.13 3.27 | 0.10 | 0.00 |
| Ag84 | 4.73 | −2.95 1.74 3.26 | 0.30 | −0.20 |

VASP's levels round the last filled one were these, in eV.

```
 spin component 1
 k-point     1 :       0.2300   -0.2300    0.2080
  band No.  band energies     occupation
    407       0.3830      1.00000
    408       0.4094      1.00000
    409       0.5769      1.00000
    410       0.5921      1.00000
    411       0.6329      1.00000
    412       0.7064      0.99999
    413       0.8104      0.00079
    414       1.9281      0.00000
    415       1.9411      0.00000
    416       1.9755      0.00000
    417       2.0939      0.00000
    418       2.1628      0.00000
 spin component 2
 k-point     1 :       0.2300   -0.2300    0.2080
  band No.  band energies     occupation
    408       0.3298      1.00000
    409       0.3624      1.00000
    410       0.5902      1.00000
    411       0.6173      1.00000
    412       0.6732      1.00000
    413       0.7209      0.99923
    414       1.8415      0.00000
    415       1.9267      0.00000
    416       1.9797      0.00000
    417       1.9996      0.00000
    418       2.0283      0.00000
    419       2.0936      0.00000
```

The mean potential at the atoms differs from the perfect cell's so that +0.049 eV is added to each, and the perfect cell's highest filled level, 0.696 eV, is taken away. The shares are from VASP's projections on the atoms.

| Spin | Band | Level (eV) | Filling | Atoms spanned | Largest shares |
|---|---|---|---|---|---|
| up | 412 | 0.06 | 1.00 | 3.7 | Ag85 48%, Br31 12%, Br36 10% |
| up | 413 | 0.16 | 0.00 | 5.2 | Ag84 29%, Br26 26%, Br13 14% |
| down | 413 | 0.07 | 1.00 | 5.7 | Ag85 34%, Br25 20%, Br31 8% |
| down | 414 | 1.19 | 0.00 | 1.6 | Fe5 79%, Br20 11% |

The orbital that holds the hole, or part of it, spans 5.2 atoms and lies near the valence band's edge, so the hole has gone to the band. From this start the defect doesn't localise that carrier, so this isn't counted as a charge state of its own. The carrier is taken as free, which leaves out any weaker binding.

##### Charge −2

VASP printed this energy after each step of the relaxation, in eV, and then these last iterations.

```
   1 F= -.18309116E+04 E0= -.18309116E+04  d E =-.155850E-16  mag=    -0.0000
   1 F= -.18315887E+04 E0= -.18315887E+04  d E =-.428411E-34  mag=    -0.0019
   1 F= -.18316925E+04 E0= -.18316925E+04  d E =-.823004E-13  mag=     0.0051
   1 F= -.18317731E+04 E0= -.18317731E+04  d E =-.354821E-30  mag=    -0.0000
   1 F= -.18318234E+04 E0= -.18318234E+04  d E =-.235602E-27  mag=    -0.0000
   1 F= -.18318518E+04 E0= -.18318518E+04  d E =-.398420E-34  mag=    -0.0000
   1 F= -.18318630E+04 E0= -.18318630E+04  d E =-.530370E-14  mag=    -0.0000
   1 F= -.18318749E+04 E0= -.18318749E+04  d E =-.409500E-40  mag=    -0.0000
   1 F= -.18318813E+04 E0= -.18318813E+04  d E =-.194750E-11  mag=    -0.0005
   1 F= -.18318857E+04 E0= -.18318857E+04  d E =-.626246E-13  mag=    -0.0000
   1 F= -.18318909E+04 E0= -.18318909E+04  d E =-.862023E-16  mag=    -0.0000
   1 F= -.18318544E+04 E0= -.18318544E+04  d E =-.961938E-36  mag=     0.0055
   1 F= -.18318953E+04 E0= -.18318953E+04  d E =-.135979E-23  mag=    -0.0027

       N       E                     dE             d eps       ncg     rms          rms(c)
...
DAV:  15    -0.183191249481E+04    0.32382E-02   -0.12227E-01  2288   0.673E-01    0.753E-01
DAV:  16    -0.183190620631E+04    0.62885E-02   -0.12790E-02  2376   0.416E-01    0.558E-01
DAV:  17    -0.183189370130E+04    0.12505E-01   -0.40296E-02  2408   0.677E-01    0.329E-01
DAV:  18    -0.183189429507E+04   -0.59378E-03   -0.37514E-02  2160   0.414E-01    0.305E-01
DAV:  19    -0.183189529378E+04   -0.99871E-03   -0.10755E-02  1920   0.248E-01    0.202E-01
DAV:  20    -0.183189527957E+04    0.14207E-04   -0.12010E-03  1400   0.101E-01
   1 F= -.18318953E+04 E0= -.18318953E+04  d E =-.135979E-23  mag=    -0.0027

  free  energy   TOTEN  =     -1831.89527957 eV
  energy  without entropy=    -1831.89527957  energy(sigma->0) =    -1831.89527957
```

At this charge every ion could keep its nominal one. It started from the perfect crystal's positions, slightly shaken. In 13 steps F fell by 0.98 eV, E0 ended at −1831.8953 eV, and the largest force ended at 0.063 eV/Å. The cell's moment is 0.00 μB, against 0.00 without the defect.

Its atoms are Mg 1 to 4, Fe 5 to 8, Zn 9 to 11, Br 12 to 83, Ag 84 to 87 and Ba 88 to 107. These are the relaxed atoms nearest to the defect, and any others that moved far, with the moments that VASP found in their spheres.

| Atom | From the defect (Å) | Offset x, y, z (Å) | Moved (Å) | Moment (μB) |
|---|---|---|---|---|
| Br26 | 2.29 | −0.39 0.73 2.14 | 0.20 | 0.01 |
| Br15 | 2.67 | 0.71 −2.52 0.54 | 0.28 | 0.01 |
| Br25 | 2.77 | −2.66 0.20 −0.78 | 0.39 | −0.06 |
| Br50 | 2.79 | 2.51 1.08 −0.58 | 0.45 | −0.01 |
| Br46 | 3.17 | 0.18 −0.93 −3.03 | 0.11 | 0.00 |
| Br24 | 3.73 | −0.72 3.65 −0.21 | 0.11 | −0.01 |
| Ba99 | 3.95 | 1.83 2.95 1.88 | 0.24 | 0.00 |
| Br27 | 4.26 | −2.47 −2.42 2.48 | 0.08 | 0.00 |
| Ba90 | 4.26 | 0.56 −1.75 3.85 | 0.16 | 0.00 |
| Br40 | 4.30 | −2.37 −3.43 −1.06 | 0.07 | 0.08 |
| Ba102 | 4.34 | 4.07 −1.46 0.36 | 0.15 | 0.00 |
| Ag84 | 4.42 | −2.77 1.64 3.04 | 0.60 | 0.00 |
| Mg2 | 4.69 | −1.19 −4.39 1.17 | 0.33 | 0.00 |
| Br55 | 4.75 | 3.47 0.14 3.25 | 0.08 | 0.00 |

VASP's levels round the last filled one were these, in eV.

```
 spin component 1
 k-point     1 :       0.2300   -0.2300    0.2080
  band No.  band energies     occupation
    408       0.5048      1.00000
    409       0.5626      1.00000
    410       0.5965      1.00000
    411       0.6446      1.00000
    412       0.6961      1.00000
    413       0.9359      1.00000
    414       1.8418      0.00000
    415       1.8822      0.00000
    416       1.9982      0.00000
    417       2.1151      0.00000
    418       2.1562      0.00000
    419       2.2410      0.00000
 spin component 2
 k-point     1 :       0.2300   -0.2300    0.2080
  band No.  band energies     occupation
    408       0.5128      1.00000
    409       0.5760      1.00000
    410       0.6377      1.00000
    411       0.6632      1.00000
    412       0.7158      1.00000
    413       0.9398      1.00000
    414       1.9119      0.00000
    415       1.9519      0.00000
    416       1.9782      0.00000
    417       1.9942      0.00000
    418       2.0526      0.00000
    419       2.1075      0.00000
```

The mean potential at the atoms differs from the perfect cell's so that +0.031 eV is added to each, and the perfect cell's highest filled level, 0.696 eV, is taken away. The shares are from VASP's projections on the atoms.

| Spin | Band | Level (eV) | Filling | Atoms spanned | Largest shares |
|---|---|---|---|---|---|
| up | 413 | 0.27 | 1.00 | 4.1 | Ag84 38%, Br26 26%, Br13 14% |
| up | 414 | 1.18 | 0.00 | 1.5 | Fe8 82%, Br74 9%, Br83 3% |
| down | 413 | 0.28 | 1.00 | 4.2 | Ag84 37%, Br26 26%, Br13 14% |
| down | 414 | 1.25 | 0.00 | 1.5 | Fe5 81%, Br20 10% |

VASP's potentials at the atoms were these, in eV.

```
       1 -43.5338       2 -43.4047       3 -43.5187       4 -43.5999       5 -55.9743
       6 -55.6789       7 -55.9102       8 -55.9252       9 -43.0242      10 -42.9861
      11 -43.0156      12 -68.7243      13 -68.1159      14 -68.4657      15 -67.8761
      16 -68.1632      17 -68.3975      18 -68.4023      19 -68.2299      20 -68.6585
      21 -68.1532      22 -68.9227      23 -68.7646      24 -67.9391      25 -67.2099
      26 -67.5287      27 -68.2575      28 -68.0296      29 -68.6594      30 -68.7441
      31 -68.2688      32 -68.5170      33 -68.8598      34 -68.1987      35 -68.3641
      36 -68.3082      37 -68.3978      38 -68.6038      39 -68.0964      40 -68.8164
      41 -68.7690      42 -68.0934      43 -68.4807      44 -68.5334      45 -68.5103
      46 -67.7584      47 -68.7369      48 -68.6397      49 -68.2926      50 -67.0278
      51 -68.7750      52 -68.1197      53 -68.4068      54 -68.3497      55 -68.2911
      56 -68.6401      57 -68.0794      58 -68.9466      59 -68.7804      60 -68.1075
      61 -68.4400      62 -68.5381      63 -68.4701      64 -68.1538      65 -68.7152
      66 -68.7630      67 -68.3922      68 -68.5030      69 -68.7973      70 -68.0335
      71 -68.4219      72 -68.5661      73 -68.3404      74 -68.6688      75 -68.1178
      76 -68.8854      77 -68.7453      78 -67.9472      79 -68.4594      80 -68.5304
      81 -68.4517      82 -68.1236      83 -68.8046      84 -80.6081      85 -80.8630
      86 -80.8543      87 -80.9970      88 -43.2944      89 -43.1127      90 -43.1771
      91 -43.0847      92 -42.9797      93 -43.3167      94 -43.1481      95 -43.4144
      96 -42.9789      97 -43.3984      98 -43.1997      99 -42.7135     100 -43.4535
     101 -43.0995     102 -43.0176     103 -43.3701     104 -43.1219     105 -43.4201
     106 -43.1784     107 -43.3324
```

The point-charge model gives +0.530 eV for the images. Beyond 6.96 Å the 66 far atoms' potentials differ from the model's by +0.024 V, with a scatter of 0.059 V. So E_corr = 0.530 − (−2)(0.024) = +0.577 eV.

E_defect − E_perfect = −1831.8953 − (−1846.2724) = 14.377 eV.

With the second sampling of k the same atoms gave this.

```
   1 F= -.18318872E+04 E0= -.18318872E+04  d E =-.165062E-11  mag=     0.0000
```

There the difference is −1831.8872 − (−1846.2641) = 14.377 eV. The error bar is √(0.000² + 0.119² + 0.004²), which is rounded to 0.12 eV.

Against the pure elements, with E_F = 0, E_f = 14.377 + (0.577) + (−8.558) + (−2)(0.730) = 4.94 ± 0.12 eV. It becomes 4.94 + (−2.99) = 1.95 eV when Br-rich and 4.94 + (−2.47) = 2.47 eV when Br-poor.

##### Its transition levels

Only charge −2 counts as a state of its own, so no level is found.

#### The Zn interstitial, from void 5

##### Charge +2

VASP printed this energy after each step of the relaxation, in eV, and then these last iterations.

```
   1 F= -.18580344E+04 E0= -.18580344E+04  d E =-.868161E-11  mag=     0.0000
   1 F= -.18585202E+04 E0= -.18585202E+04  d E =-.185852E+04  mag=    -0.0099
   2 F= -.18587205E+04 E0= -.18587205E+04  d E =-.185872E+04  mag=    -0.0070
   3 F= -.18588390E+04 E0= -.18588390E+04  d E =-.185884E+04  mag=     0.0043
   4 F= -.18589072E+04 E0= -.18589072E+04  d E =-.185891E+04  mag=    -0.0005
   5 F= -.18589401E+04 E0= -.18589401E+04  d E =-.185894E+04  mag=     0.0005
   6 F= -.18589506E+04 E0= -.18589506E+04  d E =-.185895E+04  mag=    -0.0000
   7 F= -.18589568E+04 E0= -.18589568E+04  d E =-.185896E+04  mag=    -0.0003
   8 F= -.18589583E+04 E0= -.18589583E+04  d E =-.185896E+04  mag=     0.0005
   9 F= -.18589603E+04 E0= -.18589603E+04  d E =-.185896E+04  mag=     0.0001
  10 F= -.18589621E+04 E0= -.18589621E+04  d E =-.185896E+04  mag=    -0.0003
  11 F= -.18589636E+04 E0= -.18589636E+04  d E =-.185896E+04  mag=    -0.0006
  12 F= -.18589621E+04 E0= -.18589621E+04  d E =-.185896E+04  mag=    -0.0012
  13 F= -.18589587E+04 E0= -.18589587E+04  d E =-.185896E+04  mag=    -0.0007
  14 F= -.18589646E+04 E0= -.18589646E+04  d E =-.185896E+04  mag=    -0.0004
  15 F= -.18589646E+04 E0= -.18589646E+04  d E =-.185896E+04  mag=     0.0013
  16 F= -.18589656E+04 E0= -.18589656E+04  d E =-.185897E+04  mag=     0.0003
   1 F= -.18589675E+04 E0= -.18589675E+04  d E =-.216994E-15  mag=     0.0000

       N       E                     dE             d eps       ncg     rms          rms(c)
...
DAV:   5    -0.185897310950E+04    0.50524E-02   -0.12101E-01  2192   0.549E-01    0.594E-01
DAV:   6    -0.185897133219E+04    0.17773E-02   -0.17357E-02  2352   0.279E-01    0.394E-01
DAV:   7    -0.185896986270E+04    0.14695E-02   -0.34529E-03  1752   0.138E-01    0.198E-01
DAV:   8    -0.185896807696E+04    0.17857E-02   -0.43095E-03  1648   0.135E-01    0.935E-02
DAV:   9    -0.185896751625E+04    0.56071E-03   -0.21035E-03  1824   0.103E-01    0.103E-01
DAV:  10    -0.185896746426E+04    0.51989E-04   -0.12198E-03  1472   0.522E-02
   1 F= -.18589675E+04 E0= -.18589675E+04  d E =-.216994E-15  mag=     0.0000

  free  energy   TOTEN  =     -1858.96746426 eV
  energy  without entropy=    -1858.96746426  energy(sigma->0) =    -1858.96746426
```

At this charge every ion could keep its nominal one. It started from PET-MAD's structure, slightly shaken. In 18 steps F fell by 0.93 eV, E0 ended at −1858.9675 eV, and the largest force ended at 0.049 eV/Å. The cell's moment is 0.00 μB, against 0.00 without the defect.

Its atoms are Mg 1 to 4, Fe 5 to 8, Zn 9 to 13, Br 14 to 85, Ag 86 to 89 and Ba 90 to 109. These are the relaxed atoms nearest to the defect, and any others that moved far, with the moments that VASP found in their spheres.

| Atom | From the defect (Å) | Offset x, y, z (Å) | Moved (Å) | Moment (μB) |
|---|---|---|---|---|
| Zn13 (the defect's) | 0.00 | 0.00 0.00 0.00 |  | 0.00 |
| Br33 | 2.40 | 2.26 −0.75 0.24 | 0.30 | 0.00 |
| Br40 | 2.40 | −1.03 −0.44 2.12 | 0.33 | −0.11 |
| Br75 | 2.41 | −1.11 −1.25 −1.74 | 0.16 | 0.00 |
| Br49 | 2.42 | −0.15 2.41 −0.07 | 0.09 | −0.07 |
| Ag87 | 3.20 | 2.21 0.53 −2.26 | 1.06 | 0.00 |
| Fe6 | 3.32 | −1.95 1.95 1.86 | 0.59 | −4.04 |
| Br32 | 3.65 | −3.49 1.04 0.17 | 0.11 | −0.12 |
| Ba98 | 3.94 | 0.52 −3.90 0.27 | 0.42 | 0.00 |
| Br38 | 4.09 | 0.43 1.79 −3.65 | 0.16 | 0.00 |
| Ba95 | 4.30 | 3.17 2.32 1.76 | 0.29 | 0.00 |
| Br24 | 4.43 | −0.16 2.84 3.39 | 0.11 | −0.09 |
| Ba96 | 4.57 | −2.85 1.80 −3.08 | 0.21 | 0.00 |
| Br27 | 4.76 | 0.80 −3.11 3.52 | 0.17 | 0.00 |
| Br23 | 5.50 | −2.92 4.39 1.55 | 0.43 | −0.08 |
| Zn12 | 7.28 | 4.69 −1.60 −5.33 | 0.32 | 0.00 |

These pairs are much closer than any of their kind in the perfect crystal: Ag–Zn at 3.20 Å.

VASP's levels round the last filled one were these, in eV.

```
 spin component 1
 k-point     1 :       0.2300   -0.2300    0.2080
  band No.  band energies     occupation
    418       0.2036      1.00000
    419       0.2563      1.00000
    420       0.3135      1.00000
    421       0.7691      1.00000
    422       0.8137      1.00000
    423       0.8566      1.00000
    424       1.8171      0.00000
    425       1.8277      0.00000
    426       1.8655      0.00000
    427       1.9018      0.00000
    428       2.0125      0.00000
    429       2.0669      0.00000
 spin component 2
 k-point     1 :       0.2300   -0.2300    0.2080
  band No.  band energies     occupation
    418       0.1870      1.00000
    419       0.2559      1.00000
    420       0.3000      1.00000
    421       0.7696      1.00000
    422       0.8066      1.00000
    423       0.8538      1.00000
    424       2.0623      0.00000
    425       2.0994      0.00000
    426       2.1124      0.00000
    427       2.1641      0.00000
    428       2.2181      0.00000
    429       2.2633      0.00000
```

The mean potential at the atoms differs from the perfect cell's so that −0.030 eV is added to each, and the perfect cell's highest filled level, 0.696 eV, is taken away. The shares are from VASP's projections on the atoms.

| Spin | Band | Level (eV) | Filling | Atoms spanned | Largest shares |
|---|---|---|---|---|---|
| up | 423 | 0.13 | 1.00 | 3.5 | Ag88 50%, Br51 12%, Br56 11% |
| up | 424 | 1.09 | 0.00 | 1.5 | Fe6 81%, Br40 6%, Br25 5% |
| up | 425 | 1.10 | 0.00 | 1.3 | Fe6 86%, Br40 3%, Br25 3% |
| up | 426 | 1.14 | 0.00 | 1.2 | Fe6 92% |
| up | 427 | 1.18 | 0.00 | 1.2 | Fe6 93% |
| down | 423 | 0.13 | 1.00 | 3.4 | Ag88 50%, Br51 12%, Br56 10% |
| down | 424 | 1.34 | 0.00 | 1.4 | Fe7 83%, Br58 9% |

VASP's potentials at the atoms were these, in eV.

```
       1 -43.3539       2 -43.4436       3 -43.3147       4 -43.3220       5 -55.7870
       6 -56.2274       7 -55.8240       8 -55.8071       9 -42.6967      10 -42.7437
      11 -42.7062      12 -42.8224      13 -43.4739      14 -68.4997      15 -68.1682
      16 -68.2202      17 -68.5588      18 -68.0124      19 -68.2148      20 -68.2877
      21 -68.1793      22 -68.4443      23 -68.7350      24 -68.8307      25 -68.8298
      26 -67.8570      27 -68.2535      28 -68.2556      29 -68.2938      30 -67.9276
      31 -68.5375      32 -68.6906      33 -69.1192      34 -68.3020      35 -68.5660
      36 -68.0344      37 -68.3959      38 -68.3996      39 -68.1265      40 -68.9526
      41 -67.9752      42 -68.7821      43 -68.4930      44 -67.8944      45 -68.2152
      46 -68.3324      47 -68.3095      48 -67.9872      49 -69.2769      50 -68.5483
      51 -68.0779      52 -68.1636      53 -68.5524      54 -67.9142      55 -68.2193
      56 -68.2256      57 -68.0873      58 -68.4992      59 -68.0395      60 -68.7686
      61 -68.6502      62 -67.8328      63 -68.1413      64 -68.2698      65 -68.2781
      66 -68.1477      67 -68.6571      68 -68.5837      69 -68.1589      70 -68.2628
      71 -68.5660      72 -68.1035      73 -68.2182      74 -68.2939      75 -69.1744
      76 -68.4916      77 -67.9227      78 -68.6531      79 -68.6327      80 -67.8844
      81 -68.3128      82 -68.5381      83 -68.3412      84 -67.9190      85 -68.6221
      86 -80.6843      87 -81.0613      88 -80.6117      89 -80.7087      90 -42.9814
      91 -42.7700      92 -43.1905      93 -43.0035      94 -43.1441      95 -43.1405
      96 -42.9161      97 -43.2005      98 -43.0398      99 -43.1359     100 -43.0786
     101 -42.8266     102 -43.2631     103 -43.0010     104 -43.0311     105 -43.1161
     106 -42.8888     107 -43.1098     108 -42.8158     109 -43.2927
```

The point-charge model gives +0.530 eV for the images. Beyond 6.96 Å the 64 far atoms' potentials differ from the model's by −0.006 V, with a scatter of 0.059 V. So E_corr = 0.530 − (+2)(−0.006) = +0.541 eV.

E_defect − E_perfect = −1858.9675 − (−1846.2724) = −12.695 eV.

With the second sampling of k the same atoms gave this.

```
   1 F= -.18589599E+04 E0= -.18589599E+04  d E =-.186304E-18  mag=    -0.0001
```

There the difference is −1858.9599 − (−1846.2641) = −12.696 eV. The error bar is √(0.001² + 0.118² + 0.003²), which is rounded to 0.12 eV.

Against the pure elements, with E_F = 0, E_f = −12.695 + (0.541) − (−8.558) + (+2)(0.730) = −2.14 ± 0.12 eV. It becomes −2.14 − (−2.99) = 0.85 eV when Br-rich and −2.14 − (−2.47) = 0.33 eV when Br-poor.

##### Charge +1

VASP printed this energy after each step of the relaxation, in eV, and then these last iterations.

```
   1 F= -.18570607E+04 E0= -.18570607E+04  d E =-.375257E-27  mag=     1.0002
   1 F= -.18576241E+04 E0= -.18576241E+04  d E =-.185762E+04  mag=     0.9978
   2 F= -.18577729E+04 E0= -.18577729E+04  d E =-.185777E+04  mag=     1.0009
   3 F= -.18578397E+04 E0= -.18578397E+04  d E =-.185784E+04  mag=     1.0009
   4 F= -.18578909E+04 E0= -.18578909E+04  d E =-.185789E+04  mag=     0.9992
   5 F= -.18579189E+04 E0= -.18579189E+04  d E =-.185792E+04  mag=     0.9993
   6 F= -.18579314E+04 E0= -.18579314E+04  d E =-.185793E+04  mag=     1.0002
   7 F= -.18579361E+04 E0= -.18579361E+04  d E =-.185794E+04  mag=     1.0001
   8 F= -.18579388E+04 E0= -.18579388E+04  d E =-.185794E+04  mag=     0.9997
   9 F= -.18579409E+04 E0= -.18579409E+04  d E =-.185794E+04  mag=     0.9998
  10 F= -.18579423E+04 E0= -.18579423E+04  d E =-.185794E+04  mag=     0.9999
  11 F= -.18579443E+04 E0= -.18579443E+04  d E =-.185794E+04  mag=     1.0001
  12 F= -.18579438E+04 E0= -.18579438E+04  d E =-.185794E+04  mag=     0.9997
  13 F= -.18579434E+04 E0= -.18579434E+04  d E =-.185794E+04  mag=     1.0004
  14 F= -.18579448E+04 E0= -.18579448E+04  d E =-.185794E+04  mag=     1.0002
  15 F= -.18579422E+04 E0= -.18579422E+04  d E =-.185794E+04  mag=     0.9996
  16 F= -.18579450E+04 E0= -.18579450E+04  d E =-.185794E+04  mag=     1.0003
   1 F= -.18579450E+04 E0= -.18579450E+04  d E =-.114065E-34  mag=     1.0000

       N       E                     dE             d eps       ncg     rms          rms(c)
DAV:   1    -0.185794500105E+04   -0.18579E+04   -0.26321E-04   928   0.739E-02    0.472E-02
DAV:   2    -0.185794502783E+04   -0.26776E-04   -0.34784E-04   928   0.432E-02    0.491E-02
DAV:   3    -0.185794503418E+04   -0.63500E-05   -0.97080E-05   896   0.266E-02    0.193E-02
DAV:   4    -0.185794503559E+04   -0.14077E-05   -0.32458E-05   896   0.117E-02
   1 F= -.18579450E+04 E0= -.18579450E+04  d E =-.114065E-34  mag=     1.0000

  free  energy   TOTEN  =     -1857.94503559 eV
  energy  without entropy=    -1857.94503559  energy(sigma->0) =    -1857.94503559
```

It has 1 electron more than the nominal charges would give. It started from PET-MAD's structure, with the bonds round one or two ions bent to hold the extra charge, slightly shaken. In 18 steps F fell by 0.88 eV, E0 ended at −1857.9450 eV, and the largest force ended at 0.082 eV/Å. The cell's moment is 1.00 μB, against 0.00 without the defect.

Its atoms are Mg 1 to 4, Fe 5 to 8, Zn 9 to 13, Br 14 to 85, Ag 86 to 89 and Ba 90 to 109. These are the relaxed atoms nearest to the defect, and any others that moved far, with the moments that VASP found in their spheres.

| Atom | From the defect (Å) | Offset x, y, z (Å) | Moved (Å) | Moment (μB) |
|---|---|---|---|---|
| Zn13 (the defect's) | 0.00 | 0.00 0.00 0.00 |  | 0.00 |
| Br40 | 2.35 | −1.04 −0.71 1.99 | 0.20 | −0.02 |
| Br49 | 2.40 | 0.02 2.40 −0.16 | 0.18 | −0.02 |
| Br33 | 2.44 | 2.32 −0.74 0.18 | 0.31 | 0.00 |
| Br75 | 2.44 | −1.02 −1.19 −1.86 | 0.13 | 0.00 |
| Fe6 | 3.20 | −1.85 1.92 1.76 | 0.52 | −3.67 |
| Ag87 | 3.24 | 2.22 0.55 −2.29 | 1.02 | 0.00 |
| Br32 | 3.58 | −3.43 1.03 0.06 | 0.11 | −0.04 |
| Ba98 | 3.81 | 0.54 −3.76 0.29 | 0.31 | 0.00 |
| Br38 | 4.20 | 0.50 1.81 −3.75 | 0.15 | 0.00 |
| Ba95 | 4.25 | 3.14 2.30 1.72 | 0.20 | 0.00 |
| Br24 | 4.36 | −0.04 2.80 3.34 | 0.05 | −0.03 |
| Ba96 | 4.53 | −2.77 1.79 −3.10 | 0.16 | 0.00 |
| Br27 | 4.84 | 0.92 −3.14 3.57 | 0.05 | 0.00 |

These pairs are much closer than any of their kind in the perfect crystal: Fe–Zn at 3.20 Å and Ag–Zn at 3.24 Å.

VASP's levels round the last filled one were these, in eV.

```
 spin component 1
 k-point     1 :       0.2300   -0.2300    0.2080
  band No.  band energies     occupation
    419       0.2428      1.00000
    420       0.2903      1.00000
    421       0.6842      1.00000
    422       0.7600      1.00000
    423       0.7765      1.00000
    424       0.8008      1.00000
    425       2.0396      0.00000
    426       2.1045      0.00000
    427       2.2004      0.00000
    428       2.2639      0.00000
    429       2.3614      0.00000
    430       3.8326      0.00000
 spin component 2
 k-point     1 :       0.2300   -0.2300    0.2080
  band No.  band energies     occupation
    418       0.2679      1.00000
    419       0.2963      1.00000
    420       0.3599      1.00000
    421       0.7613      1.00000
    422       0.7760      1.00000
    423       0.7854      1.00000
    424       2.0190      0.00000
    425       2.0592      0.00000
    426       2.0715      0.00000
    427       2.1162      0.00000
    428       2.1775      0.00000
    429       2.2255      0.00000
```

The mean potential at the atoms differs from the perfect cell's so that −0.058 eV is added to each, and the perfect cell's highest filled level, 0.696 eV, is taken away. The shares are from VASP's projections on the atoms.

| Spin | Band | Level (eV) | Filling | Atoms spanned | Largest shares |
|---|---|---|---|---|---|
| up | 424 | 0.05 | 1.00 | 5.2 | Ag86 40%, Br20 10%, Br15 9% |
| up | 425 | 1.29 | 0.00 | 1.5 | Fe8 81%, Br76 10% |
| down | 423 | 0.03 | 1.00 | 6 | Ag86 34%, Ag88 17%, Br15 8% |
| down | 424 | 1.26 | 0.00 | 1.4 | Fe7 83%, Br58 9% |

VASP's potentials at the atoms were these, in eV.

```
       1 -43.3409       2 -43.4675       3 -43.3598       4 -43.3497       5 -55.8135
       6 -53.2928       7 -55.8625       8 -55.8371       9 -42.7527      10 -42.7543
      11 -42.7567      12 -42.8656      13 -43.2752      14 -68.5408      15 -68.1821
      16 -68.2478      17 -68.6317      18 -68.0413      19 -68.2080      20 -68.2870
      21 -68.2050      22 -68.5308      23 -68.2445      24 -68.5457      25 -68.1894
      26 -67.8769      27 -68.2240      28 -68.3028      29 -68.3276      30 -67.9729
      31 -68.5688      32 -68.2448      33 -69.0363      34 -68.3005      35 -68.5667
      36 -68.0355      37 -68.4197      38 -68.3807      39 -68.1558      40 -68.4124
      41 -68.0139      42 -68.8099      43 -68.5782      44 -67.9122      45 -68.2175
      46 -68.3206      47 -68.2860      48 -68.0204      49 -68.9449      50 -68.5913
      51 -68.1387      52 -68.2547      53 -68.5933      54 -67.9992      55 -68.2716
      56 -68.2796      57 -68.1561      58 -68.5415      59 -68.0720      60 -68.7741
      61 -68.6580      62 -67.8024      63 -68.2309      64 -68.3443      65 -68.3097
      66 -68.1374      67 -68.6763      68 -68.6076      69 -68.1536      70 -68.2767
      71 -68.5950      72 -68.1108      73 -68.2261      74 -68.3142      75 -69.0694
      76 -68.5021      77 -67.9492      78 -68.7245      79 -68.6515      80 -67.9252
      81 -68.3795      82 -68.5944      83 -68.3510      84 -67.9306      85 -68.6237
      86 -80.7173      87 -81.0469      88 -80.6929      89 -80.7069      90 -43.0323
      91 -42.7761      92 -43.2394      93 -42.9970      94 -43.2003      95 -43.1763
      96 -42.8878      97 -43.2621      98 -43.1005      99 -43.0674     100 -43.1558
     101 -42.8748     102 -43.3145     103 -43.0348     104 -43.0906     105 -43.0603
     106 -42.9443     107 -43.1723     108 -42.8593     109 -43.2956
```

The point-charge model gives +0.132 eV for the images. Beyond 6.96 Å the 63 far atoms' potentials differ from the model's by −0.017 V, with a scatter of 0.057 V. So E_corr = 0.132 − (+1)(−0.017) = +0.149 eV.

E_defect − E_perfect = −1857.9450 − (−1846.2724) = −11.673 eV.

With the second sampling of k the same atoms gave this.

```
   1 F= -.18578273E+04 E0= -.18578273E+04  d E =-.249533E-27  mag=     1.0000
```

There the difference is −1857.8273 − (−1846.2641) = −11.563 eV. The error bar is √(0.109² + 0.057² + 0.006²), which is rounded to 0.13 eV.

Against the pure elements, with E_F = 0, E_f = −11.673 + (0.149) − (−8.558) + (+1)(0.730) = −2.24 ± 0.13 eV. It becomes −2.24 − (−2.99) = 0.75 eV when Br-rich and −2.24 − (−2.47) = 0.23 eV when Br-poor.

##### Its transition levels

Of these states, that at +1 is lowest for every Fermi level in the gap. This leaves out charge 0, for which no run reached a usable energy, and which could add a level.

#### The Zn-on-Ba antisite, on site Ba3

##### Charge +1

VASP printed this energy after each step of the relaxation, in eV, and then these last iterations.

```
   1 F= -.18208749E+04 E0= -.18208668E+04  d E =-.161948E-01  mag=     0.5090
   1 F= -.18217567E+04 E0= -.18217494E+04  d E =-.182176E+04  mag=     0.0135
   2 F= -.18224550E+04 E0= -.18224485E+04  d E =-.182245E+04  mag=     0.1293
   3 F= -.18230561E+04 E0= -.18230499E+04  d E =-.182306E+04  mag=     0.2371
   4 F= -.18233727E+04 E0= -.18233666E+04  d E =-.182337E+04  mag=     0.3358
   5 F= -.18235099E+04 E0= -.18235044E+04  d E =-.182351E+04  mag=     0.4344
   6 F= -.18236767E+04 E0= -.18236727E+04  d E =-.182368E+04  mag=     0.3973
   7 F= -.18238004E+04 E0= -.18237970E+04  d E =-.182380E+04  mag=     0.6265
   8 F= -.18239636E+04 E0= -.18239601E+04  d E =-.182396E+04  mag=     0.9221
   9 F= -.18239602E+04 E0= -.18239551E+04  d E =-.182396E+04  mag=     0.2199
  10 F= -.18242632E+04 E0= -.18242632E+04  d E =-.182426E+04  mag=     2.6226
   1 F= -.18238705E+04 E0= -.18238656E+04  d E =-.984375E-02  mag=    -0.4904
   1 F= -.18240474E+04 E0= -.18240435E+04  d E =-.798001E-02  mag=    -0.9972
   1 F= -.18240675E+04 E0= -.18240650E+04  d E =-.495775E-02  mag=    -0.7332
   1 F= -.18240781E+04 E0= -.18240756E+04  d E =-.491055E-02  mag=    -0.9920
   1 F= -.18241030E+04 E0= -.18241011E+04  d E =-.397940E-02  mag=    -1.0002
   1 F= -.18241032E+04 E0= -.18241019E+04  d E =-.259957E-02  mag=    -0.9946
   1 F= -.18241197E+04 E0= -.18241189E+04  d E =-.146243E-02  mag=    -1.0014
   1 F= -.18240350E+04 E0= -.18240317E+04  d E =-.655782E-02  mag=    -0.7105
   1 F= -.18240342E+04 E0= -.18240306E+04  d E =-.710218E-02  mag=    -0.7059
   1 F= -.18240782E+04 E0= -.18240750E+04  d E =-.182408E+04  mag=    -1.1407
   2 F= -.18240997E+04 E0= -.18240963E+04  d E =-.182410E+04  mag=    -1.2147
   3 F= -.18241112E+04 E0= -.18241102E+04  d E =-.182411E+04  mag=    -1.0037
   4 F= -.18241226E+04 E0= -.18241220E+04  d E =-.182412E+04  mag=    -1.0022
   5 F= -.18241301E+04 E0= -.18241296E+04  d E =-.182413E+04  mag=    -1.0026
   6 F= -.18241303E+04 E0= -.18241298E+04  d E =-.182413E+04  mag=    -0.9984
   7 F= -.18241328E+04 E0= -.18241323E+04  d E =-.182413E+04  mag=    -0.9988
   8 F= -.18241329E+04 E0= -.18241325E+04  d E =-.182413E+04  mag=    -0.9993
   9 F= -.18241266E+04 E0= -.18241263E+04  d E =-.182413E+04  mag=    -1.0001
  10 F= -.18241339E+04 E0= -.18241334E+04  d E =-.182413E+04  mag=    -0.9986
  11 F= -.18241338E+04 E0= -.18241334E+04  d E =-.182413E+04  mag=    -0.9993
  12 F= -.18241349E+04 E0= -.18241345E+04  d E =-.182413E+04  mag=    -1.0005
   1 F= -.18241358E+04 E0= -.18241353E+04  d E =-.914031E-03  mag=    -1.0003

       N       E                     dE             d eps       ncg     rms          rms(c)
...
DAV:   6    -0.182414020144E+04    0.39035E-02   -0.37591E-02  2264   0.323E-01    0.726E-01
DAV:   7    -0.182413786128E+04    0.23402E-02   -0.20179E-02  1896   0.374E-01    0.361E-01
DAV:   8    -0.182413714449E+04    0.71679E-03   -0.50409E-03  1904   0.145E-01    0.230E-01
DAV:   9    -0.182413610472E+04    0.10398E-02   -0.20279E-03  1584   0.107E-01    0.134E-01
DAV:  10    -0.182413577529E+04    0.32943E-03   -0.13394E-03  1560   0.796E-02    0.756E-02
DAV:  11    -0.182413576229E+04    0.12999E-04   -0.48048E-04   944   0.487E-02
   1 F= -.18241358E+04 E0= -.18241353E+04  d E =-.914031E-03  mag=    -1.0003

  free  energy   TOTEN  =     -1824.13576229 eV
  energy  without entropy=    -1824.13484826  energy(sigma->0) =    -1824.13530528
```

It started from the perfect crystal's positions, with the bonds round one or two ions bent to hold the extra charge, slightly shaken. In 33 steps F fell by 3.26 eV, E0 ended at −1824.1353 eV, and the largest force ended at 0.040 eV/Å. The cell's moment is −1.00 μB, against 0.00 without the defect.

Its atoms are Mg 1 to 4, Fe 5 to 8, Zn 9 to 13, Br 14 to 85, Ag 86 to 89 and Ba 90 to 108. These are the relaxed atoms nearest to the defect, and any others that moved far, with the moments that VASP found in their spheres.

| Atom | From the defect (Å) | Offset x, y, z (Å) | Moved (Å) | Moment (μB) |
|---|---|---|---|---|
| Zn10 (the defect's) | 0.00 | 0.00 0.00 0.00 | 0.99 | 0.00 |
| Br30 | 2.43 | −0.88 −0.04 2.26 | 0.84 | 0.00 |
| Br54 | 2.56 | 2.48 −0.48 −0.40 | 0.78 | −0.01 |
| Br28 | 2.58 | 0.07 2.46 −0.77 | 1.22 | −0.01 |
| Br37 | 2.64 | −0.34 −2.60 −0.25 | 0.21 | −0.01 |
| Br29 | 2.76 | −2.49 0.00 −1.19 | 0.23 | 0.00 |
| Br17 | 3.43 | 0.64 0.01 −3.37 | 0.41 | 0.01 |
| Mg2 | 3.67 | −1.62 −2.15 −2.50 | 0.29 | 0.00 |
| Zn9 | 4.01 | −0.14 2.31 −3.27 | 0.37 | 0.00 |
| Br59 | 4.22 | 2.36 −1.43 3.19 | 0.67 | −0.06 |
| Br15 | 4.47 | −2.38 3.33 1.81 | 0.22 | 0.01 |
| Ba92 | 4.49 | −4.12 0.57 1.67 | 0.22 | 0.00 |
| Ba94 | 4.77 | −0.77 −3.34 3.31 | 0.14 | 0.00 |
| Br57 | 4.82 | 3.81 2.92 −0.42 | 0.60 | −0.13 |
| Br27 | 5.41 | −2.35 2.81 −3.99 | 0.32 | 0.00 |
| Br45 | 6.17 | −3.63 0.73 4.93 | 0.39 | 0.01 |
| Br65 | 6.46 | 6.37 −0.03 −1.04 | 0.30 | 0.00 |
| Ag88 | 7.48 | 6.05 4.38 −0.33 | 0.34 | −0.26 |

VASP's levels round the last filled one were these, in eV.

```
 spin component 1
 k-point     1 :       0.2300   -0.2300    0.2080
  band No.  band energies     occupation
    413       0.0970      1.00000
    414       0.1588      1.00000
    415       0.2458      1.00000
    416       0.5844      1.00000
    417       0.6457      0.99998
    418       0.6719      0.98768
    419       0.7354      0.01244
    420       1.9112      0.00000
    421       1.9600      0.00000
    422       2.0571      0.00000
    423       2.1148      0.00000
    424       2.1490      0.00000
 spin component 2
 k-point     1 :       0.2300   -0.2300    0.2080
  band No.  band energies     occupation
    414       0.1422      1.00000
    415       0.2112      1.00000
    416       0.3078      1.00000
    417       0.5868      1.00000
    418       0.6077      1.00000
    419       0.6508      0.99991
    420       1.9625      0.00000
    421       1.9711      0.00000
    422       2.0331      0.00000
    423       2.0409      0.00000
    424       2.1167      0.00000
    425       2.1304      0.00000
```

The mean potential at the atoms differs from the perfect cell's so that +0.090 eV is added to each, and the perfect cell's highest filled level, 0.696 eV, is taken away. The shares are from VASP's projections on the atoms.

| Spin | Band | Level (eV) | Filling | Atoms spanned | Largest shares |
|---|---|---|---|---|---|
| up | 418 | 0.07 | 0.99 | 4.2 | Ag87 45%, Br33 11%, Br38 9% |
| up | 419 | 0.13 | 0.01 | 5.4 | Ag88 35%, Br57 15%, Br51 13% |
| down | 419 | 0.05 | 1.00 | 3.8 | Ag87 47%, Br33 12%, Br38 10% |
| down | 420 | 1.36 | 0.00 | 2.6 | Fe7 56%, Fe5 26%, Br58 7% |

The orbital that holds the hole, or part of it, spans 5.4 atoms and lies near the valence band's edge, so the hole has gone to the band. From this start the defect doesn't localise that carrier, so this isn't counted as a charge state of its own. The carrier is taken as free, which leaves out any weaker binding.

##### Charge 0, from Ba4

VASP printed this energy after each step of the relaxation, in eV, and then these last iterations.

```
   1 F= -.18231431E+04 E0= -.18231431E+04  d E =-.750863E-23  mag=     0.0000
   1 F= -.18233058E+04 E0= -.18233058E+04  d E =-.383743E-18  mag=    -0.0031
   1 F= -.18233714E+04 E0= -.18233714E+04  d E =-.235526E-17  mag=    -0.0000
   1 F= -.18233937E+04 E0= -.18233937E+04  d E =-.103290E-12  mag=    -0.0000
   1 F= -.18234082E+04 E0= -.18234082E+04  d E =-.433070E-16  mag=    -0.0000
   1 F= -.18234114E+04 E0= -.18234114E+04  d E =-.173702E-13  mag=    -0.0000
   1 F= -.18234139E+04 E0= -.18234139E+04  d E =-.845708E-16  mag=    -0.0000
   1 F= -.18233209E+04 E0= -.18233209E+04  d E =-.662828E-28  mag=    -0.0553
   1 F= -.18234131E+04 E0= -.18234131E+04  d E =-.192384E-20  mag=     0.0005

       N       E                     dE             d eps       ncg     rms          rms(c)
...
DAV:  14    -0.182341946684E+04    0.16766E-01   -0.27865E-02  2584   0.633E-01    0.366E-01
DAV:  15    -0.182341635281E+04    0.31140E-02   -0.37712E-02  2120   0.343E-01    0.322E-01
DAV:  16    -0.182341460966E+04    0.17431E-02   -0.72523E-03  2224   0.225E-01    0.269E-01
DAV:  17    -0.182341355656E+04    0.10531E-02   -0.25432E-03  1992   0.154E-01    0.189E-01
DAV:  18    -0.182341302082E+04    0.53574E-03   -0.22553E-03  1840   0.146E-01    0.997E-02
DAV:  19    -0.182341311319E+04   -0.92367E-04   -0.15798E-03  1592   0.683E-02
   1 F= -.18234131E+04 E0= -.18234131E+04  d E =-.192384E-20  mag=     0.0005

  free  energy   TOTEN  =     -1823.41311319 eV
  energy  without entropy=    -1823.41311319  energy(sigma->0) =    -1823.41311319
```

At this charge every ion could keep its nominal one. It started from PET-OMat's structure, slightly shaken. In 9 steps F fell by 0.27 eV, E0 ended at −1823.4131 eV, and the largest force ended at 0.050 eV/Å. The cell's moment is 0.00 μB, against 0.00 without the defect.

Its atoms are Mg 1 to 4, Fe 5 to 8, Zn 9 to 13, Br 14 to 85, Ag 86 to 89 and Ba 90 to 108. These are the relaxed atoms nearest to the defect, and any others that moved far, with the moments that VASP found in their spheres.

| Atom | From the defect (Å) | Offset x, y, z (Å) | Moved (Å) | Moment (μB) |
|---|---|---|---|---|
| Zn10 (the defect's) | 0.00 | 0.00 0.00 0.00 | 1.31 | 0.00 |
| Br23 | 2.41 | −2.19 −0.99 −0.13 | 1.25 | 0.01 |
| Br30 | 2.44 | 2.03 −1.33 −0.22 | 0.32 | 0.00 |
| Br45 | 2.48 | 0.02 0.15 2.48 | 0.38 | 0.00 |
| Br15 | 2.49 | 1.16 1.98 −0.96 | 0.42 | 0.01 |
| Br22 | 3.27 | −1.94 2.51 0.79 | 0.20 | 0.23 |
| Zn11 | 3.94 | 2.32 −0.23 3.18 | 0.26 | 0.00 |
| Br24 | 4.20 | −0.16 −3.71 1.97 | 0.04 | −0.07 |
| Br29 | 4.33 | 1.22 −0.83 −4.08 | 0.10 | 0.00 |
| Ag86 | 4.48 | 0.16 3.27 −3.06 | 0.29 | 0.00 |
| Br49 | 4.51 | −0.17 −4.27 −1.44 | 0.18 | −0.13 |
| Br21 | 4.57 | −2.25 1.93 −3.47 | 0.25 | 0.00 |
| Ba98 | 4.62 | −2.78 −1.62 3.32 | 0.10 | 0.00 |
| Br18 | 4.65 | −2.23 −1.77 −3.68 | 0.10 | 0.00 |
| Br50 | 6.05 | 4.58 3.78 −1.15 | 0.30 | 0.11 |

VASP's levels round the last filled one were these, in eV.

```
 spin component 1
 k-point     1 :       0.2300   -0.2300    0.2080
  band No.  band energies     occupation
    414       0.1109      1.00000
    415       0.2757      1.00000
    416       0.5249      1.00000
    417       0.5891      1.00000
    418       0.6549      1.00000
    419       0.6782      1.00000
    420       1.9008      0.00000
    421       1.9376      0.00000
    422       1.9944      0.00000
    423       2.0232      0.00000
    424       2.0603      0.00000
    425       2.1263      0.00000
 spin component 2
 k-point     1 :       0.2300   -0.2300    0.2080
  band No.  band energies     occupation
    414       0.1148      1.00000
    415       0.2728      1.00000
    416       0.5270      1.00000
    417       0.5840      1.00000
    418       0.6485      1.00000
    419       0.6926      1.00000
    420       1.9754      0.00000
    421       2.0067      0.00000
    422       2.0569      0.00000
    423       2.1134      0.00000
    424       2.1251      0.00000
    425       2.1753      0.00000
```

The mean potential at the atoms differs from the perfect cell's so that +0.063 eV is added to each, and the perfect cell's highest filled level, 0.696 eV, is taken away. The shares are from VASP's projections on the atoms.

| Spin | Band | Level (eV) | Filling | Atoms spanned | Largest shares |
|---|---|---|---|---|---|
| up | 419 | 0.05 | 1.00 | 3.8 | Ag87 48%, Br33 11%, Br38 11% |
| up | 420 | 1.27 | 0.00 | 1.6 | Fe8 79%, Br76 11% |
| down | 419 | 0.06 | 1.00 | 3.6 | Ag87 49%, Br33 12%, Br38 12% |
| down | 420 | 1.34 | 0.00 | 1.4 | Fe7 84%, Br58 8% |

E_defect − E_perfect = −1823.4131 − (−1846.2724) = 22.859 eV.

With the second sampling of k the same atoms gave this.

```
   1 F= -.18234066E+04 E0= -.18234066E+04  d E =-.273517E-25  mag=    -0.0001
```

There the difference is −1823.4066 − (−1846.2641) = 22.857 eV. The error bar is √(0.002² + 0.005²), which is rounded to 0.01 eV.

Against the pure elements, with E_F = 0, E_f = 22.859 + (−26.194) − (−8.558) = 5.22 ± 0.01 eV. It becomes 5.22 + (−7.55) − (−2.99) = 0.66 eV when Br-rich and 5.22 + (−7.03) − (−2.47) = 0.66 eV when Br-poor.

##### Charge 0, another start

VASP printed this energy after each step of the relaxation, in eV, and then these last iterations.

```
   1 F= -.18227670E+04 E0= -.18227670E+04  d E =-.236086E-33  mag=    -0.0000
   1 F= -.18230277E+04 E0= -.18230277E+04  d E =-.287398E-19  mag=     0.0002
   1 F= -.18231435E+04 E0= -.18231435E+04  d E =-.183084E-14  mag=    -0.0000
   1 F= -.18232060E+04 E0= -.18232060E+04  d E =-.289944E-35  mag=    -0.0002
   1 F= -.18232446E+04 E0= -.18232446E+04  d E =-.186617E-26  mag=     0.0007
   1 F= -.18232617E+04 E0= -.18232617E+04  d E =-.588500E-29  mag=     0.0005
   1 F= -.18232691E+04 E0= -.18232691E+04  d E =-.160188E-28  mag=    -0.0000
   1 F= -.18232810E+04 E0= -.18232810E+04  d E =-.133827E-24  mag=    -0.0000
   1 F= -.18232840E+04 E0= -.18232840E+04  d E =-.612407E-26  mag=    -0.0000
   1 F= -.18232874E+04 E0= -.18232874E+04  d E =-.104154E-25  mag=    -0.0000

       N       E                     dE             d eps       ncg     rms          rms(c)
...
DAV:   8    -0.182328958191E+04    0.10306E-01   -0.21336E-02  2096   0.422E-01    0.159E-01
DAV:   9    -0.182328806200E+04    0.15199E-02   -0.19330E-02  2040   0.268E-01    0.314E-01
DAV:  10    -0.182328869694E+04   -0.63494E-03   -0.74971E-03  1672   0.125E-01    0.242E-01
DAV:  11    -0.182328782419E+04    0.87275E-03   -0.10437E-03  1416   0.123E-01    0.187E-01
DAV:  12    -0.182328720230E+04    0.62188E-03   -0.47237E-03  2072   0.175E-01    0.108E-01
DAV:  13    -0.182328738248E+04   -0.18018E-03   -0.19749E-03  1576   0.666E-02
   1 F= -.18232874E+04 E0= -.18232874E+04  d E =-.104154E-25  mag=    -0.0000

  free  energy   TOTEN  =     -1823.28738248 eV
  energy  without entropy=    -1823.28738248  energy(sigma->0) =    -1823.28738248
```

At this charge every ion could keep its nominal one. It started from PET-MAD's structure, slightly shaken. In 10 steps F fell by 0.52 eV, E0 ended at −1823.2874 eV, and the largest force ended at 0.030 eV/Å. The cell's moment is 0.00 μB, against 0.00 without the defect.

Its atoms are Mg 1 to 4, Fe 5 to 8, Zn 9 to 13, Br 14 to 85, Ag 86 to 89 and Ba 90 to 108. These are the relaxed atoms nearest to the defect, and any others that moved far, with the moments that VASP found in their spheres.

| Atom | From the defect (Å) | Offset x, y, z (Å) | Moved (Å) | Moment (μB) |
|---|---|---|---|---|
| Zn10 (the defect's) | 0.00 | 0.00 0.00 0.00 | 0.94 | 0.00 |
| Br30 | 2.43 | −1.10 0.00 2.17 | 0.81 | 0.00 |
| Br54 | 2.51 | 2.39 −0.55 −0.51 | 0.61 | 0.00 |
| Br28 | 2.51 | −0.25 2.36 −0.81 | 1.34 | 0.00 |
| Br37 | 2.56 | −0.58 −2.47 −0.37 | 0.21 | 0.00 |
| Br29 | 3.21 | −2.91 0.02 −1.36 | 0.33 | 0.00 |
| Br17 | 3.49 | 0.40 0.02 −3.46 | 0.46 | 0.01 |
| Mg2 | 3.80 | −1.87 −2.02 −2.62 | 0.29 | 0.00 |
| Br59 | 3.99 | 2.19 −1.30 3.07 | 0.63 | −0.06 |
| Zn9 | 4.05 | −0.40 2.29 −3.31 | 0.48 | 0.00 |
| Br57 | 4.53 | 3.45 2.90 −0.51 | 0.43 | 0.00 |
| Br15 | 4.65 | −2.63 3.40 1.76 | 0.22 | 0.01 |
| Ba92 | 4.66 | −4.36 0.64 1.53 | 0.23 | 0.00 |
| Ba94 | 4.71 | −0.99 −3.29 3.22 | 0.13 | 0.00 |
| Br27 | 5.60 | −2.58 2.86 −4.06 | 0.35 | 0.00 |
| Br52 | 5.60 | 1.53 3.59 −4.02 | 0.31 | 0.00 |
| Br45 | 6.21 | −3.84 0.81 4.81 | 0.40 | 0.01 |

VASP's levels round the last filled one were these, in eV.

```
 spin component 1
 k-point     1 :       0.2300   -0.2300    0.2080
  band No.  band energies     occupation
    414       0.2089      1.00000
    415       0.2683      1.00000
    416       0.5624      1.00000
    417       0.6072      1.00000
    418       0.6232      1.00000
    419       0.9900      1.00000
    420       1.8312      0.00000
    421       1.8843      0.00000
    422       1.9814      0.00000
    423       2.0845      0.00000
    424       2.1202      0.00000
    425       2.1361      0.00000
 spin component 2
 k-point     1 :       0.2300   -0.2300    0.2080
  band No.  band energies     occupation
    414       0.1896      1.00000
    415       0.2721      1.00000
    416       0.5657      1.00000
    417       0.5949      1.00000
    418       0.6133      1.00000
    419       0.9871      1.00000
    420       1.9397      0.00000
    421       1.9706      0.00000
    422       2.0133      0.00000
    423       2.0509      0.00000
    424       2.1057      0.00000
    425       2.1291      0.00000
```

The mean potential at the atoms differs from the perfect cell's so that +0.068 eV is added to each, and the perfect cell's highest filled level, 0.696 eV, is taken away. The shares are from VASP's projections on the atoms.

| Spin | Band | Level (eV) | Filling | Atoms spanned | Largest shares |
|---|---|---|---|---|---|
| up | 419 | 0.36 | 1.00 | 3.6 | Ag88 48%, Br57 13%, Br56 12% |
| up | 420 | 1.20 | 0.00 | 1.4 | Fe6 86%, Br40 7%, Br49 3% |
| down | 419 | 0.36 | 1.00 | 3.6 | Ag88 48%, Br57 14%, Br51 12% |
| down | 420 | 1.31 | 0.00 | 1.4 | Fe5 83%, Br22 8%, Br31 3% |

E_defect − E_perfect = −1823.2874 − (−1846.2724) = 22.985 eV.

With the second sampling of k the same atoms gave this.

```
   1 F= -.18232812E+04 E0= -.18232812E+04  d E =-.375656E-32  mag=    -0.0001
```

There the difference is −1823.2812 − (−1846.2641) = 22.983 eV. The error bar is √(0.002² + 0.003²), which is rounded to 0.01 eV.

Against the pure elements, with E_F = 0, E_f = 22.985 + (−26.194) − (−8.558) = 5.35 ± 0.01 eV. It becomes 5.35 + (−7.55) − (−2.99) = 0.79 eV when Br-rich and 5.35 + (−7.03) − (−2.47) = 0.79 eV when Br-poor. The first start shown for this charge has a formation energy lower by 0.126 eV, and that one counts.

#### The Zn-on-Mg antisite, on site Mg1

##### Charge +1

VASP printed this energy after each step of the relaxation, in eV, and then these last iterations.

```
   1 F= -.18487137E+04 E0= -.18487070E+04  d E =-.134948E-01  mag=    -0.5775
   1 F= -.18492062E+04 E0= -.18491982E+04  d E =-.160262E-01  mag=     0.5529
   1 F= -.18492633E+04 E0= -.18492554E+04  d E =-.157651E-01  mag=    -0.0452
   1 F= -.18493062E+04 E0= -.18492982E+04  d E =-.160952E-01  mag=    -0.4905
   1 F= -.18493120E+04 E0= -.18493037E+04  d E =-.165152E-01  mag=    -0.2496
   1 F= -.18493219E+04 E0= -.18493140E+04  d E =-.157206E-01  mag=     0.5104
   1 F= -.18493149E+04 E0= -.18493077E+04  d E =-.144178E-01  mag=     0.5005

       N       E                     dE             d eps       ncg     rms          rms(c)
DAV:   1    -0.184931821084E+04   -0.18493E+04   -0.68751E-03   960   0.123E-01    0.145E+00
DAV:   2    -0.184931590698E+04    0.23039E-02   -0.17381E-03   980   0.977E-02    0.132E+00
DAV:   3    -0.184931489103E+04    0.10160E-02   -0.67170E-04   968   0.495E-02
   1 F= -.18493149E+04 E0= -.18493077E+04  d E =-.144178E-01  mag=     0.5005

  free  energy   TOTEN  =     -1849.31489103 eV
  energy  without entropy=    -1849.30047326  energy(sigma->0) =    -1849.30768214
```

It started from the perfect crystal's positions, with the bonds round one or two ions bent to hold the extra charge, slightly shaken. In 7 steps F fell by 0.60 eV, E0 ended at −1849.3077 eV, and the largest force ended at 0.095 eV/Å. The cell's moment is 0.87 μB, against 0.00 without the defect.

Its atoms are Mg 1 to 3, Fe 4 to 7, Zn 8 to 12, Br 13 to 84, Ag 85 to 88 and Ba 89 to 108. These are the relaxed atoms nearest to the defect, and any others that moved far, with the moments that VASP found in their spheres.

| Atom | From the defect (Å) | Offset x, y, z (Å) | Moved (Å) | Moment (μB) |
|---|---|---|---|---|
| Zn8 (the defect's) | 0.00 | 0.00 0.00 0.00 | 0.12 | 0.00 |
| Br19 | 2.45 | −1.66 −1.79 0.08 | 0.02 | 0.04 |
| Br25 | 2.46 | 1.70 −1.16 −1.35 | 0.12 | −0.01 |
| Br46 | 2.55 | −0.87 2.15 1.06 | 0.15 | 0.00 |
| Br18 | 2.57 | 1.34 −0.46 2.14 | 0.08 | 0.01 |
| Br23 | 2.77 | −0.84 1.19 −2.36 | 0.03 | −0.09 |
| Br34 | 3.54 | 2.36 2.47 −0.91 | 0.10 | 0.00 |
| Ag85 | 3.83 | −0.74 −3.12 2.10 | 0.06 | 0.13 |
| Ba96 | 4.37 | 2.10 2.83 2.58 | 0.07 | 0.00 |
| Br30 | 4.52 | −2.35 −1.09 3.71 | 0.04 | 0.12 |
| Fe5 | 4.60 | −2.35 −0.08 −3.95 | 0.02 | −4.01 |
| Br39 | 4.61 | −1.63 −2.27 −3.67 | 0.03 | −0.20 |
| Br24 | 4.64 | −4.12 0.15 −2.13 | 0.02 | −0.09 |
| Br27 | 4.65 | 1.95 −4.10 1.00 | 0.04 | 0.02 |

VASP's levels round the last filled one were these, in eV.

```
 spin component 1
 k-point     1 :       0.2300   -0.2300    0.2080
  band No.  band energies     occupation
    418       0.1373      1.00000
    419       0.1546      1.00000
    420       0.4773      1.00000
    421       0.5088      1.00000
    422       0.5232      1.00000
    423       0.6204      0.93281
    424       1.9987      0.00000
    425       2.0294      0.00000
    426       2.0380      0.00000
    427       2.0696      0.00000
    428       2.1364      0.00000
    429       2.1655      0.00000
 spin component 2
 k-point     1 :       0.2300   -0.2300    0.2080
  band No.  band energies     occupation
    417       0.0879      1.00000
    418       0.1289      1.00000
    419       0.1552      1.00000
    420       0.4894      1.00000
    421       0.6184      0.94968
    422       0.6382      0.59581
    423       0.6408      0.52170
    424       1.9884      0.00000
    425       2.0040      0.00000
    426       2.0149      0.00000
    427       2.0331      0.00000
    428       2.1220      0.00000
```

The mean potential at the atoms differs from the perfect cell's so that +0.035 eV is added to each, and the perfect cell's highest filled level, 0.696 eV, is taken away. The shares are from VASP's projections on the atoms.

| Spin | Band | Level (eV) | Filling | Atoms spanned | Largest shares |
|---|---|---|---|---|---|
| up | 423 | −0.04 | 0.93 | 4 | Ag87 46%, Br50 13%, Br55 12% |
| up | 424 | 1.34 | 0.00 | 1.5 | Fe7 80%, Br75 10% |
| down | 422 | −0.02 | 0.60 | 9.7 | Ag85 25%, Ag88 12%, Ag86 9% |
| down | 423 | −0.02 | 0.52 | 10 | Ag88 25%, Ag85 11%, Ag86 10% |

The orbital that holds the hole, or part of it, spans 9.7 atoms and lies near the valence band's edge, so the hole has gone to the band. From this start the defect doesn't localise that carrier, so this isn't counted as a charge state of its own. The carrier is taken as free, which leaves out any weaker binding.

##### Charge 0

VASP printed this energy after each step of the relaxation, in eV, and then these last iterations.

```
   1 F= -.18486273E+04 E0= -.18486273E+04  d E =-.478052E-17  mag=     0.0000
   1 F= -.18486464E+04 E0= -.18486464E+04  d E =-.184865E+04  mag=     0.0000
   2 F= -.18486484E+04 E0= -.18486484E+04  d E =-.184865E+04  mag=     0.0000
   3 F= -.18486540E+04 E0= -.18486540E+04  d E =-.184865E+04  mag=     0.0000
   4 F= -.18486560E+04 E0= -.18486560E+04  d E =-.184866E+04  mag=     0.0000
   1 F= -.18486565E+04 E0= -.18486565E+04  d E =-.429813E-37  mag=     0.0000

       N       E                     dE             d eps       ncg     rms          rms(c)
...
DAV:   5    -0.184866004118E+04   -0.34126E-02   -0.48880E-02  2032   0.314E-01    0.404E-01
DAV:   6    -0.184865894179E+04    0.10994E-02   -0.30821E-03  1736   0.120E-01    0.210E-01
DAV:   7    -0.184865721978E+04    0.17220E-02   -0.27135E-03  1768   0.127E-01    0.903E-02
DAV:   8    -0.184865646730E+04    0.75248E-03   -0.25079E-03  1952   0.131E-01    0.108E-01
DAV:   9    -0.184865652287E+04   -0.55572E-04   -0.23921E-03  1584   0.710E-02    0.102E-01
DAV:  10    -0.184865652232E+04    0.55570E-06   -0.21258E-04   896   0.293E-02
   1 F= -.18486565E+04 E0= -.18486565E+04  d E =-.429813E-37  mag=     0.0000

  free  energy   TOTEN  =     -1848.65652232 eV
  energy  without entropy=    -1848.65652232  energy(sigma->0) =    -1848.65652232
```

At this charge every ion could keep its nominal one. It started from PET-MAD's structure, slightly shaken. In 6 steps F fell by 0.03 eV, E0 ended at −1848.6565 eV, and the largest force ended at 0.031 eV/Å. The cell's moment is 0.00 μB, against 0.00 without the defect.

Its atoms are Mg 1 to 3, Fe 4 to 7, Zn 8 to 12, Br 13 to 84, Ag 85 to 88 and Ba 89 to 108. These are the relaxed atoms nearest to the defect, and any others that moved far, with the moments that VASP found in their spheres.

| Atom | From the defect (Å) | Offset x, y, z (Å) | Moved (Å) | Moment (μB) |
|---|---|---|---|---|
| Zn8 (the defect's) | 0.00 | 0.00 0.00 0.00 | 0.13 | 0.00 |
| Br19 | 2.45 | −1.67 −1.79 0.08 | 0.01 | 0.00 |
| Br25 | 2.48 | 1.70 −1.17 −1.37 | 0.10 | −0.01 |
| Br18 | 2.55 | 1.35 −0.43 2.12 | 0.06 | 0.01 |
| Br46 | 2.58 | −0.87 2.18 1.08 | 0.13 | 0.00 |
| Br23 | 2.74 | −0.83 1.20 −2.32 | 0.04 | −0.09 |
| Br34 | 3.53 | 2.36 2.46 −0.92 | 0.08 | 0.00 |
| Ag85 | 3.89 | −0.78 −3.15 2.14 | 0.03 | 0.01 |
| Ba96 | 4.38 | 2.11 2.83 2.60 | 0.07 | 0.00 |
| Br30 | 4.54 | −2.35 −1.06 3.74 | 0.00 | 0.11 |
| Fe5 | 4.58 | −2.33 −0.06 −3.93 | 0.02 | −4.01 |
| Br39 | 4.59 | −1.61 −2.26 −3.66 | 0.01 | −0.20 |
| Br24 | 4.64 | −4.12 0.16 −2.13 | 0.01 | −0.09 |
| Ba94 | 4.65 | 2.27 0.63 −4.01 | 0.03 | 0.00 |

VASP's levels round the last filled one were these, in eV.

```
 spin component 1
 k-point     1 :       0.2300   -0.2300    0.2080
  band No.  band energies     occupation
    418       0.1253      1.00000
    419       0.1419      1.00000
    420       0.6462      1.00000
    421       0.6711      1.00000
    422       0.6794      1.00000
    423       0.6862      1.00000
    424       1.9983      0.00000
    425       2.0256      0.00000
    426       2.0300      0.00000
    427       2.0617      0.00000
    428       2.1454      0.00000
    429       2.1653      0.00000
 spin component 2
 k-point     1 :       0.2300   -0.2300    0.2080
  band No.  band energies     occupation
    418       0.1205      1.00000
    419       0.1466      1.00000
    420       0.6429      1.00000
    421       0.6664      1.00000
    422       0.6816      1.00000
    423       0.6939      1.00000
    424       1.9801      0.00000
    425       1.9858      0.00000
    426       2.0107      0.00000
    427       2.0185      0.00000
    428       2.1296      0.00000
    429       2.1330      0.00000
```

The mean potential at the atoms differs from the perfect cell's so that +0.014 eV is added to each, and the perfect cell's highest filled level, 0.696 eV, is taken away. The shares are from VASP's projections on the atoms.

| Spin | Band | Level (eV) | Filling | Atoms spanned | Largest shares |
|---|---|---|---|---|---|
| up | 423 | 0.00 | 1.00 | 6.9 | Ag88 30%, Ag86 19%, Br68 7% |
| up | 424 | 1.32 | 0.00 | 1.5 | Fe7 81%, Br75 9% |
| down | 423 | 0.01 | 1.00 | 6.9 | Ag88 28%, Ag86 22%, Br68 7% |
| down | 424 | 1.30 | 0.00 | 2.8 | Fe4 50%, Fe6 33%, Br21 6% |

E_defect − E_perfect = −1848.6565 − (−1846.2724) = −2.384 eV.

With the second sampling of k the same atoms gave this.

```
   1 F= -.18486486E+04 E0= -.18486486E+04  d E =-.363306E-20  mag=    -0.0000
```

There the difference is −1848.6486 − (−1846.2641) = −2.385 eV. The error bar is √(0.000² + 0.003²), which is rounded to 0.01 eV.

Against the pure elements, with E_F = 0, E_f = −2.384 + (−4.028) − (−8.558) = 2.15 ± 0.01 eV. It becomes 2.15 + (−5.10) − (−2.99) = 0.03 eV when Br-rich and 2.15 + (−4.59) − (−2.47) = 0.03 eV when Br-poor.

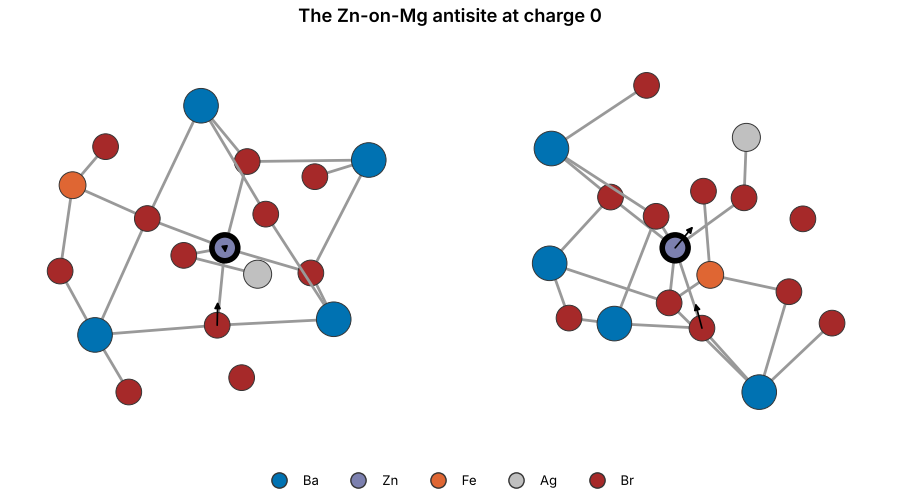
The relaxed atoms within 4.9 Å of the Zn-on-Mg antisite at charge 0, in two views. The defect's own atom has a thick black ring. An arrow starts at an atom's new place and shows the move that brought it there, 6 times enlarged, where that is over 0.1 Å.

#### The Zn-on-Fe antisite, on site Fe1

##### Charge 0

VASP printed this energy after each step of the relaxation, in eV, and then these last iterations.

```
   1 F= -.18405918E+04 E0= -.18405866E+04  d E =-.104300E-01  mag=    -5.7699
   1 F= -.18412855E+04 E0= -.18412817E+04  d E =-.184129E+04  mag=    -5.1578
   1 F= -.18413163E+04 E0= -.18413102E+04  d E =-.121994E-01  mag=    -5.7904
   1 F= -.18414371E+04 E0= -.18414306E+04  d E =-.184144E+04  mag=    -3.8989
   2 F= -.18416828E+04 E0= -.18416828E+04  d E =-.184168E+04  mag=    -5.3700
   3 F= -.18414721E+04 E0= -.18414673E+04  d E =-.184147E+04  mag=    -4.7385
   4 F= -.18415169E+04 E0= -.18415118E+04  d E =-.184152E+04  mag=    -4.5615
   5 F= -.18415033E+04 E0= -.18414969E+04  d E =-.184150E+04  mag=    -4.2785
   6 F= -.18415265E+04 E0= -.18415195E+04  d E =-.184153E+04  mag=    -4.2943
   7 F= -.18415088E+04 E0= -.18415020E+04  d E =-.184151E+04  mag=    -4.3719
   8 F= -.18415304E+04 E0= -.18415234E+04  d E =-.184153E+04  mag=    -4.2950
   9 F= -.18415347E+04 E0= -.18415282E+04  d E =-.184153E+04  mag=    -4.2617
  10 F= -.18415378E+04 E0= -.18415318E+04  d E =-.184154E+04  mag=    -4.2450
  11 F= -.18415396E+04 E0= -.18415342E+04  d E =-.184154E+04  mag=    -4.1546
  12 F= -.18415431E+04 E0= -.18415377E+04  d E =-.184154E+04  mag=    -4.1685
   1 F= -.18415452E+04 E0= -.18415403E+04  d E =-.971643E-02  mag=    -4.1581
   1 F= -.18414979E+04 E0= -.18414914E+04  d E =-.130537E-01  mag=    -4.3409

       N       E                     dE             d eps       ncg     rms          rms(c)
DAV:   1    -0.184149913776E+04   -0.18415E+04   -0.14293E-02  1065   0.989E-02    0.900E-01
DAV:   2    -0.184149831444E+04    0.82332E-03   -0.12086E-03   975   0.895E-02    0.798E-01
DAV:   3    -0.184149794830E+04    0.36615E-03   -0.60390E-04   990   0.338E-02
   1 F= -.18414979E+04 E0= -.18414914E+04  d E =-.130537E-01  mag=    -4.3409

  free  energy   TOTEN  =     -1841.49794830 eV
  energy  without entropy=    -1841.48489463  energy(sigma->0) =    -1841.49142147
```

It started from PET-MAD's structure, with the bonds round one or two ions bent to hold the extra charge, slightly shaken. In 17 steps F fell by 0.91 eV, E0 ended at −1841.4914 eV, and the largest force ended at 0.169 eV/Å. The relaxation hadn't ended, with about 0.19 eV still to gain, so the energy is an upper bound. The cell's moment is −4.25 μB, against 0.00 without the defect.

Its atoms are Mg 1 to 4, Fe 5 to 7, Zn 8 to 12, Br 13 to 84, Ag 85 to 88 and Ba 89 to 108. These are the relaxed atoms nearest to the defect, and any others that moved far, with the moments that VASP found in their spheres.

| Atom | From the defect (Å) | Offset x, y, z (Å) | Moved (Å) | Moment (μB) |
|---|---|---|---|---|
| Zn8 (the defect's) | 0.00 | 0.00 0.00 0.00 | 0.24 | 0.00 |
| Br21 | 2.37 | 0.37 −2.33 0.23 | 0.45 | 0.01 |
| Br13 | 2.47 | −1.91 −0.20 −1.57 | 0.10 | 0.00 |
| Br77 | 2.58 | 1.43 1.41 1.63 | 0.10 | 0.01 |
| Br30 | 2.60 | 1.54 0.98 −1.85 | 0.26 | 0.06 |
| Br42 | 2.71 | −1.90 0.43 1.89 | 0.04 | 0.00 |
| Br76 | 4.03 | −1.60 3.69 −0.27 | 0.16 | 0.00 |
| Br73 | 4.35 | 0.59 −1.53 4.03 | 0.05 | 0.01 |
| Br20 | 4.47 | 0.49 −2.50 −3.67 | 0.14 | 0.02 |
| Ba89 | 4.54 | 4.45 0.90 0.00 | 0.07 | 0.00 |
| Mg4 | 4.54 | 2.30 0.39 3.90 | 0.04 | 0.00 |
| Ag85 | 4.62 | 2.99 −0.92 −3.40 | 0.08 | 0.17 |
| Ba99 | 4.64 | −4.55 0.91 −0.01 | 0.11 | 0.00 |
| Br14 | 4.71 | 3.98 −2.12 −1.34 | 0.04 | 0.07 |

VASP's levels round the last filled one were these, in eV.

```
 spin component 1
 k-point     1 :       0.2300   -0.2300    0.2080
  band No.  band energies     occupation
    413       0.1943      1.00000
    414       0.3878      1.00000
    415       0.4366      1.00000
    416       0.5335      1.00000
    417       0.5858      1.00000
    418       0.6386      0.87723
    419       1.9565      0.00000
    420       1.9836      0.00000
    421       2.0064      0.00000
    422       2.0304      0.00000
    423       2.0972      0.00000
    424       2.1387      0.00000
 spin component 2
 k-point     1 :       0.2300   -0.2300    0.2080
  band No.  band energies     occupation
    417       0.1338      1.00000
    418       0.2009      1.00000
    419       0.4482      1.00000
    420       0.5443      1.00000
    421       0.6247      0.98402
    422       0.6445      0.77096
    423       0.6598      0.36779
    424       1.9994      0.00000
    425       2.0248      0.00000
    426       2.1305      0.00000
    427       2.2189      0.00000
    428       2.3068      0.00000
```

The mean potential at the atoms differs from the perfect cell's so that +0.027 eV is added to each, and the perfect cell's highest filled level, 0.696 eV, is taken away. The shares are from VASP's projections on the atoms.

| Spin | Band | Level (eV) | Filling | Atoms spanned | Largest shares |
|---|---|---|---|---|---|
| up | 418 | −0.03 | 0.88 | 3.9 | Ag87 46%, Br50 12%, Br55 11% |
| up | 419 | 1.29 | 0.00 | 1.5 | Fe5 82%, Br39 9% |
| down | 422 | −0.02 | 0.77 | 7.7 | Ag86 29%, Ag88 16%, Br32 7% |
| down | 423 | −0.01 | 0.37 | 5.9 | Ag85 35%, Br19 11%, Br14 11% |

The orbital that holds the hole, or part of it, spans 7.7 atoms and lies near the valence band's edge, so the hole has gone to the band. From this start the defect doesn't localise that carrier, so this isn't counted as a charge state of its own. The carrier is taken as free, which leaves out any weaker binding.

##### Charge −1

VASP printed this energy after each step of the relaxation, in eV, and then these last iterations.

```
   1 F= -.18404700E+04 E0= -.18404700E+04  d E =-.811979E-33  mag=    -4.9999
   1 F= -.18406942E+04 E0= -.18406942E+04  d E =-.184069E+04  mag=    -5.0000
   2 F= -.18408073E+04 E0= -.18408073E+04  d E =-.184081E+04  mag=    -5.0000
   3 F= -.18408219E+04 E0= -.18408219E+04  d E =-.184082E+04  mag=    -5.0000
   4 F= -.18408298E+04 E0= -.18408298E+04  d E =-.184083E+04  mag=    -5.0000
   5 F= -.18408330E+04 E0= -.18408330E+04  d E =-.184083E+04  mag=    -5.0000
   6 F= -.18408338E+04 E0= -.18408338E+04  d E =-.184083E+04  mag=    -5.0000
   7 F= -.18408356E+04 E0= -.18408356E+04  d E =-.184084E+04  mag=    -5.0000
   8 F= -.18408353E+04 E0= -.18408353E+04  d E =-.184084E+04  mag=    -5.0000
   9 F= -.18408375E+04 E0= -.18408375E+04  d E =-.184084E+04  mag=    -5.0000
  10 F= -.18408356E+04 E0= -.18408356E+04  d E =-.184084E+04  mag=    -5.0000
  11 F= -.18408375E+04 E0= -.18408375E+04  d E =-.184084E+04  mag=    -5.0000
  12 F= -.18408379E+04 E0= -.18408379E+04  d E =-.184084E+04  mag=    -5.0000
   1 F= -.18408387E+04 E0= -.18408387E+04  d E =-.835177E-16  mag=    -5.0000

       N       E                     dE             d eps       ncg     rms          rms(c)
...
DAV:   4    -0.184083825038E+04    0.30703E-01   -0.17701E-01  1788   0.623E-01    0.265E-01
DAV:   5    -0.184084166838E+04   -0.34180E-02   -0.42663E-02  1992   0.291E-01    0.408E-01
DAV:   6    -0.184084082203E+04    0.84635E-03   -0.24895E-03  1640   0.104E-01    0.212E-01
DAV:   7    -0.184083900644E+04    0.18156E-02   -0.35122E-03  1856   0.162E-01    0.748E-02
DAV:   8    -0.184083869122E+04    0.31522E-03   -0.29859E-03  1984   0.106E-01    0.118E-01
DAV:   9    -0.184083870403E+04   -0.12800E-04   -0.14260E-03  1592   0.529E-02
   1 F= -.18408387E+04 E0= -.18408387E+04  d E =-.835177E-16  mag=    -5.0000

  free  energy   TOTEN  =     -1840.83870403 eV
  energy  without entropy=    -1840.83870403  energy(sigma->0) =    -1840.83870403
```

At this charge every ion could keep its nominal one. It started from the perfect crystal's positions, slightly shaken. In 14 steps F fell by 0.37 eV, E0 ended at −1840.8387 eV, and the largest force ended at 0.026 eV/Å. The cell's moment is −5.00 μB, against 0.00 without the defect.

Its atoms are Mg 1 to 4, Fe 5 to 7, Zn 8 to 12, Br 13 to 84, Ag 85 to 88 and Ba 89 to 108. These are the relaxed atoms nearest to the defect, and any others that moved far, with the moments that VASP found in their spheres.

| Atom | From the defect (Å) | Offset x, y, z (Å) | Moved (Å) | Moment (μB) |
|---|---|---|---|---|
| Zn8 (the defect's) | 0.00 | 0.00 0.00 0.00 | 0.16 | 0.00 |
| Br21 | 2.37 | 0.62 −2.28 0.27 | 0.26 | 0.00 |
| Br13 | 2.49 | −1.88 −0.38 −1.58 | 0.06 | 0.00 |
| Br30 | 2.56 | 1.48 1.12 −1.76 | 0.07 | 0.00 |
| Br77 | 2.65 | 1.51 1.39 1.68 | 0.07 | 0.00 |
| Br42 | 2.65 | −1.82 0.37 1.89 | 0.04 | 0.00 |
| Br76 | 3.88 | −1.56 3.54 −0.28 | 0.08 | 0.00 |
| Br73 | 4.42 | 0.66 −1.58 4.07 | 0.03 | −0.01 |
| Ag85 | 4.46 | 2.88 −0.99 −3.26 | 0.17 | 0.00 |
| Br20 | 4.50 | 0.44 −2.59 −3.65 | 0.05 | 0.00 |
| Ba89 | 4.53 | 4.46 0.79 −0.03 | 0.13 | 0.00 |
| Ba99 | 4.57 | −4.49 0.83 −0.03 | 0.10 | 0.00 |
| Mg4 | 4.59 | 2.37 0.33 3.92 | 0.02 | 0.00 |
| Ba103 | 4.68 | −1.14 3.41 3.00 | 0.09 | 0.00 |

VASP's levels round the last filled one were these, in eV.

```
 spin component 1
 k-point     1 :       0.2300   -0.2300    0.2080
  band No.  band energies     occupation
    413       0.2330      1.00000
    414       0.4442      1.00000
    415       0.6099      1.00000
    416       0.6563      1.00000
    417       0.6708      1.00000
    418       0.7001      1.00000
    419       1.9437      0.00000
    420       1.9555      0.00000
    421       1.9811      0.00000
    422       1.9883      0.00000
    423       2.0971      0.00000
    424       2.1008      0.00000
 spin component 2
 k-point     1 :       0.2300   -0.2300    0.2080
  band No.  band energies     occupation
    418       0.2322      1.00000
    419       0.4464      1.00000
    420       0.6134      1.00000
    421       0.6551      1.00000
    422       0.6747      1.00000
    423       0.7043      1.00000
    424       1.9719      0.00000
    425       2.0006      0.00000
    426       2.1119      0.00000
    427       2.2003      0.00000
    428       2.2953      0.00000
    429       4.6358      0.00000
```

The mean potential at the atoms differs from the perfect cell's so that +0.007 eV is added to each, and the perfect cell's highest filled level, 0.696 eV, is taken away. The shares are from VASP's projections on the atoms.

| Spin | Band | Level (eV) | Filling | Atoms spanned | Largest shares |
|---|---|---|---|---|---|
| up | 418 | 0.01 | 1.00 | 4.1 | Ag85 46%, Br19 12%, Br14 10% |
| up | 419 | 1.26 | 0.00 | 1.7 | Fe5 77%, Br39 9%, Fe7 6% |
| down | 423 | 0.02 | 1.00 | 4 | Ag85 46%, Br19 12%, Br14 10% |
| down | 424 | 1.28 | 0.00 | 1.4 | Fe6 83%, Br57 9% |

VASP's potentials at the atoms were these, in eV.

```
       1 -43.4850       2 -43.4814       3 -43.4909       4 -43.3942       5 -55.9370
       6 -55.9131       7 -55.9239       8 -42.6575       9 -42.8602      10 -42.8812
      11 -42.8556      12 -42.8982      13 -68.0891      14 -68.2286      15 -68.3500
      16 -68.6909      17 -68.0775      18 -68.3256      19 -68.3612      20 -68.3182
      21 -67.6972      22 -68.0550      23 -68.8727      24 -68.7280      25 -68.0262
      26 -68.3433      27 -68.3721      28 -68.4017      29 -67.9992      30 -68.3128
      31 -68.7092      32 -68.3177      33 -68.3724      34 -68.7261      35 -68.1145
      36 -68.3566      37 -68.4628      38 -68.2745      39 -68.6249      40 -68.0451
      41 -68.8430      42 -68.2039      43 -67.9621      44 -68.2901      45 -68.4362
      46 -68.4398      47 -67.9895      48 -68.7182      49 -68.6655      50 -68.2385
      51 -68.3641      52 -68.6526      53 -68.0988      54 -68.3093      55 -68.4501
      56 -68.2818      57 -68.6278      58 -68.0826      59 -68.8953      60 -68.7561
      61 -67.9968      62 -68.3270      63 -68.3941      64 -68.3668      65 -68.0229
      66 -68.6963      67 -68.6963      68 -68.2683      69 -68.4060      70 -68.7404
      71 -68.1524      72 -68.3098      73 -68.3900      74 -68.3325      75 -68.6220
      76 -67.9517      77 -68.4400      78 -68.6965      79 -67.9677      80 -68.4011
      81 -68.4524      82 -68.4498      83 -68.0052      84 -68.7340      85 -80.7705
      86 -80.8940      87 -80.8397      88 -80.8619      89 -43.1584      90 -42.9235
      91 -43.3226      92 -42.9333      93 -43.2462      94 -43.2536      95 -43.0170
      96 -43.3334      97 -43.0313      98 -43.3069      99 -43.0985     100 -43.0095
     101 -43.3696     102 -43.0321     103 -43.2135     104 -43.2489     105 -42.9825
     106 -43.3125     107 -43.0183     108 -43.2899
```

The point-charge model gives +0.132 eV for the images. Beyond 6.96 Å the 65 far atoms' potentials differ from the model's by +0.002 V, with a scatter of 0.019 V. So E_corr = 0.132 − (−1)(0.002) = +0.134 eV.

E_defect − E_perfect = −1840.8387 − (−1846.2724) = 5.434 eV.

With the second sampling of k the same atoms gave this.

```
   1 F= -.18408314E+04 E0= -.18408314E+04  d E =-.213681E-27  mag=    -5.0000
```

There the difference is −1840.8314 − (−1846.2641) = 5.433 eV. The error bar is √(0.001² + 0.019² + 0.002²), which is rounded to 0.02 eV.

Against the pure elements, with E_F = 0, E_f = 5.434 + (0.134) − (−8.558) + (−12.443) + (−1)(0.730) = 0.95 ± 0.02 eV. It becomes 0.95 − (−2.99) + (−3.41) = 0.53 eV when Br-rich and 0.95 − (−2.47) + (−2.64) = 0.79 eV when Br-poor.

##### Its transition levels

Only charge −1 counts as a state of its own, so no level is found.

#### The Zn-on-Ag antisite, on site Ag1

##### Charge +1

VASP printed this energy after each step of the relaxation, in eV, and then these last iterations.

```
   1 F= -.18354478E+04 E0= -.18354478E+04  d E =-.151603E-16  mag=     0.0000
   1 F= -.18361281E+04 E0= -.18361281E+04  d E =-.183613E+04  mag=     0.0009
   2 F= -.18362059E+04 E0= -.18362059E+04  d E =-.183621E+04  mag=     0.0013
   3 F= -.18362968E+04 E0= -.18362968E+04  d E =-.183630E+04  mag=     0.0025
   4 F= -.18363664E+04 E0= -.18363664E+04  d E =-.183637E+04  mag=     0.0004
   5 F= -.18364099E+04 E0= -.18364099E+04  d E =-.183641E+04  mag=    -0.0020
   6 F= -.18364478E+04 E0= -.18364478E+04  d E =-.183645E+04  mag=    -0.0009
   7 F= -.18364604E+04 E0= -.18364604E+04  d E =-.183646E+04  mag=     0.0001
   8 F= -.18364735E+04 E0= -.18364735E+04  d E =-.183647E+04  mag=     0.0004
   9 F= -.18364711E+04 E0= -.18364711E+04  d E =-.183647E+04  mag=    -0.0000
  10 F= -.18364766E+04 E0= -.18364766E+04  d E =-.183648E+04  mag=     0.0007
  11 F= -.18364773E+04 E0= -.18364773E+04  d E =-.183648E+04  mag=    -0.0000
  12 F= -.18364788E+04 E0= -.18364788E+04  d E =-.183648E+04  mag=     0.0001
  13 F= -.18364807E+04 E0= -.18364807E+04  d E =-.183648E+04  mag=     0.0027
  14 F= -.18364818E+04 E0= -.18364818E+04  d E =-.183648E+04  mag=     0.0006
  15 F= -.18364824E+04 E0= -.18364824E+04  d E =-.183648E+04  mag=    -0.0005
  16 F= -.18364836E+04 E0= -.18364836E+04  d E =-.183648E+04  mag=     0.0001
  17 F= -.18364844E+04 E0= -.18364844E+04  d E =-.183648E+04  mag=    -0.0000
  18 F= -.18364831E+04 E0= -.18364831E+04  d E =-.183648E+04  mag=     0.0012
   1 F= -.18364844E+04 E0= -.18364844E+04  d E =-.185581E-30  mag=    -0.0000

       N       E                     dE             d eps       ncg     rms          rms(c)
...
DAV:   3    -0.183651218464E+04    0.78912E-01   -0.11106E-01  1760   0.559E-01    0.111E+00
DAV:   4    -0.183648536436E+04    0.26820E-01   -0.12447E-01  1768   0.496E-01    0.438E-01
DAV:   5    -0.183648579713E+04   -0.43278E-03   -0.32346E-02  2208   0.266E-01    0.424E-01
DAV:   6    -0.183648535855E+04    0.43858E-03   -0.22895E-03  1960   0.101E-01    0.203E-01
DAV:   7    -0.183648448505E+04    0.87351E-03   -0.16111E-03  1600   0.982E-02    0.730E-02
DAV:   8    -0.183648435040E+04    0.13464E-03   -0.14923E-03  1592   0.677E-02
   1 F= -.18364844E+04 E0= -.18364844E+04  d E =-.185581E-30  mag=    -0.0000

  free  energy   TOTEN  =     -1836.48435040 eV
  energy  without entropy=    -1836.48435040  energy(sigma->0) =    -1836.48435040
```

At this charge every ion could keep its nominal one. It started from the perfect crystal's positions, slightly shaken. In 20 steps F fell by 1.04 eV, E0 ended at −1836.4843 eV, and the largest force ended at 0.051 eV/Å. The cell's moment is 0.00 μB, against 0.00 without the defect.

Its atoms are Mg 1 to 4, Fe 5 to 8, Zn 9 to 13, Br 14 to 85, Ag 86 to 88 and Ba 89 to 108. These are the relaxed atoms nearest to the defect, and any others that moved far, with the moments that VASP found in their spheres.

| Atom | From the defect (Å) | Offset x, y, z (Å) | Moved (Å) | Moment (μB) |
|---|---|---|---|---|
| Zn10 (the defect's) | 0.00 | 0.00 0.00 0.00 | 0.75 | 0.00 |
| Br15 | 2.37 | 1.48 −1.09 1.50 | 0.50 | 0.01 |
| Br20 | 2.41 | −0.08 1.08 −2.16 | 0.20 | 0.00 |
| Br21 | 2.49 | −1.78 −1.68 −0.47 | 0.16 | 0.00 |
| Br31 | 2.49 | −0.87 1.89 1.37 | 0.03 | 0.07 |
| Br19 | 3.87 | 2.87 2.58 −0.19 | 0.07 | 0.00 |
| Br28 | 3.92 | 3.47 −1.18 −1.38 | 0.03 | 0.00 |
| Br22 | 4.05 | −1.68 −1.27 3.46 | 0.08 | 0.21 |
| Ba90 | 4.12 | −3.52 1.26 −1.72 | 0.17 | 0.00 |
| Fe5 | 4.14 | −2.42 0.92 3.23 | 0.10 | 4.01 |
| Mg1 | 4.25 | 1.62 3.13 −2.38 | 0.15 | 0.00 |
| Ba89 | 4.33 | 2.41 1.76 3.13 | 0.21 | 0.00 |
| Ba92 | 4.41 | −0.25 −4.07 1.68 | 0.09 | 0.00 |
| Br14 | 4.44 | −4.13 0.51 1.54 | 0.08 | 0.12 |

VASP's levels round the last filled one were these, in eV.

```
 spin component 1
 k-point     1 :       0.2300   -0.2300    0.2080
  band No.  band energies     occupation
    413       0.0964      1.00000
    414       0.0993      1.00000
    415       0.1628      1.00000
    416       0.6786      1.00000
    417       0.6904      1.00000
    418       0.7380      1.00000
    419       1.9730      0.00000
    420       1.9965      0.00000
    421       2.0362      0.00000
    422       2.0743      0.00000
    423       2.1134      0.00000
    424       2.1818      0.00000
 spin component 2
 k-point     1 :       0.2300   -0.2300    0.2080
  band No.  band energies     occupation
    413       0.0815      1.00000
    414       0.1328      1.00000
    415       0.1627      1.00000
    416       0.6751      1.00000
    417       0.6972      1.00000
    418       0.7396      1.00000
    419       1.8079      0.00000
    420       1.8695      0.00000
    421       1.9624      0.00000
    422       1.9904      0.00000
    423       2.0468      0.00000
    424       2.0627      0.00000
```

The mean potential at the atoms differs from the perfect cell's so that +0.032 eV is added to each, and the perfect cell's highest filled level, 0.696 eV, is taken away. The shares are from VASP's projections on the atoms.

| Spin | Band | Level (eV) | Filling | Atoms spanned | Largest shares |
|---|---|---|---|---|---|
| up | 418 | 0.07 | 1.00 | 3.6 | Ag86 49%, Br33 12%, Br38 9% |
| up | 419 | 1.31 | 0.00 | 1.5 | Fe6 82%, Br40 10% |
| down | 418 | 0.08 | 1.00 | 3.6 | Ag86 49%, Br33 12%, Br38 10% |
| down | 419 | 1.14 | 0.00 | 1.4 | Fe5 83%, Br22 9% |

VASP's potentials at the atoms were these, in eV.

```
       1 -43.6073       2 -43.4134       3 -43.4174       4 -43.4826       5 -56.0596
       6 -55.9231       7 -55.8809       8 -55.8555       9 -42.7507      10 -43.4579
      11 -42.8419      12 -42.8571      13 -42.8123      14 -68.7462      15 -68.8258
      16 -68.3834      17 -68.6304      18 -68.1939      19 -68.3129      20 -68.9950
      21 -69.0530      22 -68.7658      23 -68.0641      24 -68.8670      25 -68.7724
      26 -67.9385      27 -68.2970      28 -68.2233      29 -68.3763      30 -68.0271
      31 -69.2346      32 -68.6573      33 -68.1197      34 -68.3236      35 -68.7104
      36 -68.0997      37 -68.2999      38 -68.3749      39 -68.2831      40 -68.5996
      41 -68.1114      42 -68.8132      43 -68.8376      44 -67.9848      45 -68.3566
      46 -68.3875      47 -68.3939      48 -67.9084      49 -68.7104      50 -68.6449
      51 -68.2554      52 -68.2635      53 -68.6689      54 -68.0756      55 -68.3257
      56 -68.3634      57 -68.2365      58 -68.5708      59 -67.9900      60 -68.7699
      61 -68.6176      62 -68.0122      63 -68.3198      64 -68.4320      65 -68.3853
      66 -68.0125      67 -68.6682      68 -68.5889      69 -68.2321      70 -68.3181
      71 -68.6450      72 -68.0040      73 -68.3382      74 -68.3987      75 -68.2092
      76 -68.5417      77 -67.9928      78 -68.9110      79 -68.7239      80 -67.9287
      81 -68.2838      82 -68.3601      83 -68.3317      84 -68.0118      85 -68.6278
      86 -80.7392      87 -80.7919      88 -80.8012      89 -43.2043      90 -43.0848
      91 -43.1854      92 -43.1460      93 -43.3067      94 -43.2033      95 -43.0013
      96 -43.2701      97 -42.9929      98 -43.2431      99 -43.1793     100 -42.9183
     101 -43.3500     102 -42.9757     103 -43.1859     104 -43.1312     105 -42.9060
     106 -43.2428     107 -42.9860     108 -43.1699
```

The point-charge model gives +0.132 eV for the images. Beyond 6.96 Å the 64 far atoms' potentials differ from the model's by +0.033 V, with a scatter of 0.032 V. So E_corr = 0.132 − (+1)(0.033) = +0.099 eV.

E_defect − E_perfect = −1836.4843 − (−1846.2724) = 9.788 eV.

With the second sampling of k the same atoms gave this.

```
   1 F= -.18364762E+04 E0= -.18364762E+04  d E =-.275832E-17  mag=    -0.0001
```

There the difference is −1836.4762 − (−1846.2641) = 9.788 eV. The error bar is √(0.000² + 0.032² + 0.004²), which is rounded to 0.03 eV.

Against the pure elements, with E_F = 0, E_f = 9.788 + (0.099) − (−8.558) + (−21.045) + (+1)(0.730) = −1.87 ± 0.03 eV. It becomes −1.87 − (−2.99) + (−0.82) = 0.29 eV when Br-rich and −1.87 − (−2.47) + (−0.56) = 0.04 eV when Br-poor.

##### Charge 0

VASP printed this energy after each step of the relaxation, in eV, and then these last iterations.

```
   1 F= -.18349022E+04 E0= -.18349022E+04  d E =-.312258E-34  mag=    -1.0005
   1 F= -.18351311E+04 E0= -.18351311E+04  d E =-.183513E+04  mag=    -0.9947
   2 F= -.18352325E+04 E0= -.18352325E+04  d E =-.183523E+04  mag=    -0.9924
   3 F= -.18352522E+04 E0= -.18352522E+04  d E =-.183525E+04  mag=    -0.9995
   4 F= -.18352641E+04 E0= -.18352641E+04  d E =-.183526E+04  mag=    -1.0019
   5 F= -.18352697E+04 E0= -.18352697E+04  d E =-.183527E+04  mag=    -0.9995
   6 F= -.18352708E+04 E0= -.18352708E+04  d E =-.183527E+04  mag=    -0.9997
   7 F= -.18352722E+04 E0= -.18352722E+04  d E =-.183527E+04  mag=    -0.9994
   8 F= -.18352718E+04 E0= -.18352718E+04  d E =-.183527E+04  mag=    -1.0005
   9 F= -.18352788E+04 E0= -.18352788E+04  d E =-.183528E+04  mag=    -1.0001
  10 F= -.18352653E+04 E0= -.18352653E+04  d E =-.183527E+04  mag=    -0.9980
  11 F= -.18352762E+04 E0= -.18352762E+04  d E =-.183528E+04  mag=    -1.0003
  12 F= -.18352687E+04 E0= -.18352687E+04  d E =-.183527E+04  mag=    -1.0003
  13 F= -.18352817E+04 E0= -.18352817E+04  d E =-.183528E+04  mag=    -1.0000
  14 F= -.18352825E+04 E0= -.18352825E+04  d E =-.183528E+04  mag=    -1.0005
  15 F= -.18352832E+04 E0= -.18352832E+04  d E =-.183528E+04  mag=    -1.0006
  16 F= -.18352850E+04 E0= -.18352850E+04  d E =-.183529E+04  mag=    -1.0009
  17 F= -.18352858E+04 E0= -.18352858E+04  d E =-.183529E+04  mag=    -1.0003
  18 F= -.18352855E+04 E0= -.18352855E+04  d E =-.183529E+04  mag=    -0.9996
   1 F= -.18352870E+04 E0= -.18352870E+04  d E =-.105310E-37  mag=    -1.0000

       N       E                     dE             d eps       ncg     rms          rms(c)
...
DAV:   4    -0.183529038573E+04    0.26463E-01   -0.99467E-02  1760   0.457E-01    0.437E-01
DAV:   5    -0.183528882747E+04    0.15583E-02   -0.37111E-02  2168   0.293E-01    0.346E-01
DAV:   6    -0.183528819862E+04    0.62885E-03   -0.41462E-03  2344   0.129E-01    0.215E-01
DAV:   7    -0.183528752864E+04    0.66998E-03   -0.54470E-04  1024   0.807E-02    0.103E-01
DAV:   8    -0.183528703589E+04    0.49275E-03   -0.14195E-03  1584   0.884E-02    0.450E-02
DAV:   9    -0.183528698795E+04    0.47935E-04   -0.76909E-04  1224   0.518E-02
   1 F= -.18352870E+04 E0= -.18352870E+04  d E =-.105310E-37  mag=    -1.0000

  free  energy   TOTEN  =     -1835.28698795 eV
  energy  without entropy=    -1835.28698795  energy(sigma->0) =    -1835.28698795
```

It has 1 electron more than the nominal charges would give. It started from PET-MAD's structure, with the bonds round one or two ions bent to hold the extra charge, slightly shaken. In 20 steps F fell by 0.38 eV, E0 ended at −1835.2870 eV, and the largest force ended at 0.040 eV/Å. The cell's moment is −1.00 μB, against 0.00 without the defect.

Its atoms are Mg 1 to 4, Fe 5 to 8, Zn 9 to 13, Br 14 to 85, Ag 86 to 88 and Ba 89 to 108. These are the relaxed atoms nearest to the defect, and any others that moved far, with the moments that VASP found in their spheres.

| Atom | From the defect (Å) | Offset x, y, z (Å) | Moved (Å) | Moment (μB) |
|---|---|---|---|---|
| Zn10 (the defect's) | 0.00 | 0.00 0.00 0.00 | 0.81 | 0.00 |
| Br15 | 2.38 | 1.50 −1.14 1.46 | 0.51 | 0.00 |
| Br31 | 2.43 | −0.76 1.88 1.34 | 0.09 | 0.02 |
| Br20 | 2.44 | −0.03 1.04 −2.20 | 0.20 | 0.00 |
| Br21 | 2.48 | −1.74 −1.68 −0.58 | 0.18 | 0.00 |
| Br19 | 3.90 | 2.94 2.56 −0.22 | 0.08 | 0.00 |
| Br28 | 3.96 | 3.51 −1.20 −1.40 | 0.02 | 0.00 |
| Fe5 | 4.04 | −2.34 0.72 3.21 | 0.23 | 3.67 |
| Br22 | 4.08 | −1.89 −1.66 3.22 | 0.56 | 0.06 |
| Ba90 | 4.08 | −3.51 1.22 −1.71 | 0.15 | 0.00 |
| Mg1 | 4.23 | 1.65 3.07 −2.39 | 0.12 | 0.00 |
| Ba89 | 4.26 | 2.35 1.71 3.12 | 0.12 | 0.00 |
| Ba92 | 4.40 | −0.23 −4.06 1.69 | 0.09 | 0.00 |
| Br14 | 4.41 | −4.14 0.49 1.44 | 0.12 | 0.03 |

VASP's levels round the last filled one were these, in eV.

```
 spin component 1
 k-point     1 :       0.2300   -0.2300    0.2080
  band No.  band energies     occupation
    413       0.1357      1.00000
    414       0.2683      1.00000
    415       0.4384      1.00000
    416       0.6592      1.00000
    417       0.6742      1.00000
    418       0.6876      1.00000
    419       1.9308      0.00000
    420       1.9529      0.00000
    421       2.0059      0.00000
    422       2.0405      0.00000
    423       2.0687      0.00000
    424       2.1284      0.00000
 spin component 2
 k-point     1 :       0.2300   -0.2300    0.2080
  band No.  band energies     occupation
    414       0.1242      1.00000
    415       0.2674      1.00000
    416       0.6576      1.00000
    417       0.6699      1.00000
    418       0.6944      1.00000
    419       0.8489      1.00000
    420       1.9642      0.00000
    421       2.0302      0.00000
    422       2.1253      0.00000
    423       2.2001      0.00000
    424       2.3004      0.00000
    425       3.6571      0.00000
```

The mean potential at the atoms differs from the perfect cell's so that +0.002 eV is added to each, and the perfect cell's highest filled level, 0.696 eV, is taken away. The shares are from VASP's projections on the atoms.

| Spin | Band | Level (eV) | Filling | Atoms spanned | Largest shares |
|---|---|---|---|---|---|
| up | 418 | −0.01 | 1.00 | 4.5 | Ag88 44%, Br69 10%, Br74 10% |
| up | 419 | 1.24 | 0.00 | 1.4 | Fe6 83%, Br40 9% |
| down | 419 | 0.16 | 1.00 | 1.3 | Fe5 89%, Br14 3% |
| down | 420 | 1.27 | 0.00 | 1.5 | Fe7 81%, Br58 10% |

E_defect − E_perfect = −1835.2870 − (−1846.2724) = 10.985 eV.

With the second sampling of k the same atoms gave this.

```
   1 F= -.18352742E+04 E0= -.18352742E+04  d E =-.748187E-22  mag=    -0.9992
```

There the difference is −1835.2742 − (−1846.2641) = 10.990 eV. The error bar is √(0.004² + 0.003²), which is rounded to 0.01 eV.

Against the pure elements, with E_F = 0, E_f = 10.985 − (−8.558) + (−21.045) = −1.50 ± 0.01 eV. It becomes −1.50 − (−2.99) + (−0.82) = 0.66 eV when Br-rich and −1.50 − (−2.47) + (−0.56) = 0.40 eV when Br-poor.

##### Its transition levels

Its lowest states cross where E_F = (−1.50 − (−1.87))/1 = 0.37 eV, from +1 to 0. This leaves out charge −1, for which no run reached a usable energy, and which could add a level or replace one.

#### The Fe vacancy, on site Fe1

##### Charge 0

VASP printed this energy after each step of the relaxation, in eV, and then these last iterations.

```
   1 F= -.18290267E+04 E0= -.18290233E+04  d E =-.678405E-02  mag=    -4.0238
   1 F= -.18295141E+04 E0= -.18295105E+04  d E =-.182951E+04  mag=    -5.5052
   2 F= -.18296519E+04 E0= -.18296506E+04  d E =-.182965E+04  mag=    -5.6550
   3 F= -.18297553E+04 E0= -.18297553E+04  d E =-.182976E+04  mag=    -5.6838
   4 F= -.18297506E+04 E0= -.18297506E+04  d E =-.182975E+04  mag=    -5.6972
   5 F= -.18297633E+04 E0= -.18297633E+04  d E =-.182976E+04  mag=    -5.7552
   6 F= -.18297641E+04 E0= -.18297634E+04  d E =-.182976E+04  mag=    -6.0016
   7 F= -.18297732E+04 E0= -.18297730E+04  d E =-.182977E+04  mag=    -6.0064
   8 F= -.18297807E+04 E0= -.18297807E+04  d E =-.182978E+04  mag=    -5.9971
   9 F= -.18297839E+04 E0= -.18297838E+04  d E =-.182978E+04  mag=    -6.0748
  10 F= -.18296660E+04 E0= -.18296604E+04  d E =-.182967E+04  mag=    -5.1740
  11 F= -.18296833E+04 E0= -.18296833E+04  d E =-.182968E+04  mag=    -6.0352
  12 F= -.18293739E+04 E0= -.18293700E+04  d E =-.182937E+04  mag=    -5.1783
  13 F= -.18296800E+04 E0= -.18296800E+04  d E =-.182968E+04  mag=    -5.9182
  14 F= -.18297224E+04 E0= -.18297221E+04  d E =-.182972E+04  mag=    -5.9876
  15 F= -.18297588E+04 E0= -.18297577E+04  d E =-.182976E+04  mag=    -5.9781
   1 F= -.18297589E+04 E0= -.18297586E+04  d E =-.450568E-03  mag=    -5.9937
   1 F= -.18297887E+04 E0= -.18297887E+04  d E =-.535368E-06  mag=    -3.9989

       N       E                     dE             d eps       ncg     rms          rms(c)
...
DAV:  11    -0.182979332736E+04    0.26345E-01   -0.48918E-02  2224   0.726E-01    0.291E-01
DAV:  12    -0.182979308482E+04    0.24254E-03   -0.49675E-02  1768   0.338E-01    0.349E-01
DAV:  13    -0.182979076892E+04    0.23159E-02   -0.55759E-03  2264   0.190E-01    0.259E-01
DAV:  14    -0.182978902293E+04    0.17460E-02   -0.33001E-03  1976   0.173E-01    0.169E-01
DAV:  15    -0.182978861968E+04    0.40325E-03   -0.36074E-03  1928   0.125E-01    0.999E-02
DAV:  16    -0.182978870249E+04   -0.82808E-04   -0.12523E-03  1544   0.613E-02
   1 F= -.18297887E+04 E0= -.18297887E+04  d E =-.535368E-06  mag=    -3.9989

  free  energy   TOTEN  =     -1829.78870249 eV
  energy  without entropy=    -1829.78870195  energy(sigma->0) =    -1829.78870222
```

It started from PET-MAD's structure, slightly shaken. In 18 steps F fell by 0.76 eV, E0 ended at −1829.7887 eV, and the largest force ended at 0.041 eV/Å. The cell's moment is −4.00 μB, against 0.00 without the defect.

Its atoms are Mg 1 to 4, Fe 5 to 7, Zn 8 to 11, Br 12 to 83, Ag 84 to 87 and Ba 88 to 107. These are the relaxed atoms nearest to the defect, and any others that moved far, with the moments that VASP found in their spheres.

| Atom | From the defect (Å) | Offset x, y, z (Å) | Moved (Å) | Moment (μB) |
|---|---|---|---|---|
| Br20 | 2.37 | 0.19 −2.36 −0.06 | 0.68 | 0.00 |
| Br76 | 2.53 | 1.57 1.26 1.52 | 0.11 | 0.02 |
| Br41 | 2.69 | −1.86 0.22 1.93 | 0.15 | 0.00 |
| Br29 | 2.72 | 1.67 0.66 −2.04 | 0.42 | 0.21 |
| Br12 | 3.08 | −2.01 −2.14 −0.93 | 1.79 | 0.00 |
| Br75 | 3.72 | −1.54 3.37 −0.33 | 0.07 | 0.00 |
| Br72 | 4.36 | 0.65 −1.76 3.94 | 0.10 | 0.00 |
| Mg4 | 4.39 | 2.34 0.16 3.72 | 0.18 | 0.00 |
| Ba102 | 4.42 | −1.02 3.15 2.92 | 0.23 | 0.00 |
| Ba98 | 4.46 | −4.39 0.81 0.11 | 0.27 | 0.00 |
| Ba88 | 4.55 | 4.49 0.75 −0.05 | 0.15 | 0.00 |
| Br13 | 4.71 | 3.89 −2.28 −1.35 | 0.24 | 0.10 |
| Br19 | 4.72 | 0.59 −2.77 −3.77 | 0.16 | 0.00 |
| Ag84 | 4.80 | 3.22 −0.94 −3.44 | 0.28 | 0.26 |

These pairs are much closer than any of their kind in the perfect crystal: Br–Br at 2.38 Å.

VASP's levels round the last filled one were these, in eV.

```
 spin component 1
 k-point     1 :       0.2300   -0.2300    0.2080
  band No.  band energies     occupation
    407       0.1903      1.00000
    408       0.3201      1.00000
    409       0.4610      1.00000
    410       0.5431      1.00000
    411       0.6468      1.00000
    412       0.7350      1.00000
    413       1.9250      0.00000
    414       1.9512      0.00000
    415       1.9906      0.00000
    416       2.0088      0.00000
    417       2.0691      0.00000
    418       2.1260      0.00000
 spin component 2
 k-point     1 :       0.2300   -0.2300    0.2080
  band No.  band energies     occupation
    411       0.0954      1.00000
    412       0.2352      1.00000
    413       0.4653      1.00000
    414       0.5380      1.00000
    415       0.6498      1.00000
    416       0.7453      1.00000
    417       0.8716      0.00000
    418       1.9201      0.00000
    419       1.9515      0.00000
    420       2.0661      0.00000
    421       2.1597      0.00000
    422       2.1916      0.00000
```

The mean potential at the atoms differs from the perfect cell's so that +0.078 eV is added to each, and the perfect cell's highest filled level, 0.696 eV, is taken away. The shares are from VASP's projections on the atoms.

| Spin | Band | Level (eV) | Filling | Atoms spanned | Largest shares |
|---|---|---|---|---|---|
| up | 412 | 0.12 | 1.00 | 3.5 | Ag87 50%, Br72 12%, Br67 11% |
| up | 413 | 1.31 | 0.00 | 1.5 | Fe5 82%, Br38 9% |
| down | 416 | 0.13 | 1.00 | 3.5 | Ag87 50%, Br72 12%, Br67 11% |
| down | 417 | 0.25 | 0.00 | 4.5 | Ag84 36%, Br29 24%, Br18 14% |

The orbital that holds the hole, or part of it, spans 4.5 atoms and lies near the valence band's edge, so the hole has gone to the band. From this start the defect doesn't localise that carrier, so this isn't counted as a charge state of its own. The carrier is taken as free, which leaves out any weaker binding.

##### Charge −1

VASP printed this energy after each step of the relaxation, in eV, and then these last iterations.

```
   1 F= -.18272927E+04 E0= -.18272927E+04  d E =-.344742E-13  mag=    -3.0000
   1 F= -.18280116E+04 E0= -.18280116E+04  d E =-.182801E+04  mag=    -5.0274
   2 F= -.18282031E+04 E0= -.18282031E+04  d E =-.182820E+04  mag=    -5.0104
   3 F= -.18283398E+04 E0= -.18283398E+04  d E =-.182834E+04  mag=    -4.9995
   4 F= -.18283862E+04 E0= -.18283862E+04  d E =-.182839E+04  mag=    -4.9977
   5 F= -.18284306E+04 E0= -.18284306E+04  d E =-.182843E+04  mag=    -5.0018
   6 F= -.18284645E+04 E0= -.18284645E+04  d E =-.182846E+04  mag=    -4.9988
   7 F= -.18284788E+04 E0= -.18284788E+04  d E =-.182848E+04  mag=    -5.0014
   8 F= -.18284905E+04 E0= -.18284905E+04  d E =-.182849E+04  mag=    -5.0004
   9 F= -.18284978E+04 E0= -.18284978E+04  d E =-.182850E+04  mag=    -5.0000
  10 F= -.18284983E+04 E0= -.18284983E+04  d E =-.182850E+04  mag=    -4.9988
  11 F= -.18284993E+04 E0= -.18284993E+04  d E =-.182850E+04  mag=    -5.0001
  12 F= -.18285017E+04 E0= -.18285017E+04  d E =-.182850E+04  mag=    -4.9989
  13 F= -.18285029E+04 E0= -.18285029E+04  d E =-.182850E+04  mag=    -4.9983
  14 F= -.18285025E+04 E0= -.18285025E+04  d E =-.182850E+04  mag=    -5.0004
  15 F= -.18285040E+04 E0= -.18285040E+04  d E =-.182850E+04  mag=    -5.0006
  16 F= -.18285049E+04 E0= -.18285049E+04  d E =-.182850E+04  mag=    -5.0007
  17 F= -.18285048E+04 E0= -.18285048E+04  d E =-.182850E+04  mag=    -4.9994
  18 F= -.18285056E+04 E0= -.18285056E+04  d E =-.182851E+04  mag=    -5.0014
   1 F= -.18285051E+04 E0= -.18285051E+04  d E =-.604561E-08  mag=    -5.0000

       N       E                     dE             d eps       ncg     rms          rms(c)
...
DAV:   4    -0.182850961068E+04    0.52611E-01   -0.21517E-01  1760   0.670E-01    0.837E-01
DAV:   5    -0.182850849034E+04    0.11203E-02   -0.74615E-02  2136   0.416E-01    0.625E-01
DAV:   6    -0.182850758245E+04    0.90789E-03   -0.76556E-03  2384   0.190E-01    0.312E-01
DAV:   7    -0.182850592350E+04    0.16590E-02   -0.25023E-03  1752   0.111E-01    0.158E-01
DAV:   8    -0.182850521310E+04    0.71040E-03   -0.22752E-03  1760   0.102E-01    0.859E-02
DAV:   9    -0.182850514614E+04    0.66962E-04   -0.95238E-04  1400   0.507E-02
   1 F= -.18285051E+04 E0= -.18285051E+04  d E =-.604561E-08  mag=    -5.0000

  free  energy   TOTEN  =     -1828.50514614 eV
  energy  without entropy=    -1828.50514613  energy(sigma->0) =    -1828.50514613
```

It started from the perfect crystal's positions, with the bonds round one or two ions bent to hold the extra charge, slightly shaken. In 20 steps F fell by 1.21 eV, E0 ended at −1828.5051 eV, and the largest force ended at 0.059 eV/Å. The cell's moment is −5.00 μB, against 0.00 without the defect.

Its atoms are Mg 1 to 4, Fe 5 to 7, Zn 8 to 11, Br 12 to 83, Ag 84 to 87 and Ba 88 to 107. These are the relaxed atoms nearest to the defect, and any others that moved far, with the moments that VASP found in their spheres.

| Atom | From the defect (Å) | Offset x, y, z (Å) | Moved (Å) | Moment (μB) |
|---|---|---|---|---|
| Br76 | 2.59 | 1.59 1.27 1.60 | 0.09 | 0.03 |
| Br12 | 2.60 | −1.70 −1.21 −1.56 | 0.73 | −0.28 |
| Br20 | 2.62 | 0.31 −2.60 −0.06 | 0.70 | −0.40 |
| Br41 | 2.69 | −1.80 0.20 1.99 | 0.18 | 0.00 |
| Br29 | 2.74 | 1.77 0.69 −1.97 | 0.44 | 0.20 |
| Br75 | 3.67 | −1.52 3.33 −0.34 | 0.04 | 0.00 |
| Ba98 | 4.21 | −4.16 0.61 −0.04 | 0.41 | 0.00 |
| Br72 | 4.41 | 0.70 −1.70 4.01 | 0.03 | 0.00 |
| Ba102 | 4.42 | −1.03 3.14 2.94 | 0.24 | 0.00 |
| Mg4 | 4.51 | 2.40 0.24 3.82 | 0.10 | 0.00 |
| Ba88 | 4.53 | 4.48 0.72 0.03 | 0.18 | 0.00 |
| Ba89 | 4.70 | −0.96 0.09 −4.60 | 0.26 | 0.00 |
| Br19 | 4.76 | 0.77 −2.72 −3.83 | 0.35 | 0.00 |
| Ag84 | 4.82 | 3.25 −0.92 −3.43 | 0.31 | 0.26 |
| Br21 | 6.64 | −0.54 −6.62 −0.28 | 0.35 | −0.03 |

These pairs are much closer than any of their kind in the perfect crystal: Br–Br at 2.86 Å.

VASP's levels round the last filled one were these, in eV.

```
 spin component 1
 k-point     1 :       0.2300   -0.2300    0.2080
  band No.  band energies     occupation
    407       0.2349      1.00000
    408       0.3255      1.00000
    409       0.5000      1.00000
    410       0.5804      1.00000
    411       0.6171      1.00000
    412       0.6972      1.00000
    413       1.7035      0.00000
    414       1.9439      0.00000
    415       1.9486      0.00000
    416       1.9660      0.00000
    417       1.9761      0.00000
    418       2.0692      0.00000
 spin component 2
 k-point     1 :       0.2300   -0.2300    0.2080
  band No.  band energies     occupation
    412       0.2256      1.00000
    413       0.5034      1.00000
    414       0.5756      1.00000
    415       0.5944      1.00000
    416       0.6131      1.00000
    417       0.7086      1.00000
    418       0.8606      0.00000
    419       1.9312      0.00000
    420       1.9660      0.00000
    421       2.0714      0.00000
    422       2.1743      0.00000
    423       2.2559      0.00000
```

The mean potential at the atoms differs from the perfect cell's so that +0.066 eV is added to each, and the perfect cell's highest filled level, 0.696 eV, is taken away. The shares are from VASP's projections on the atoms.

| Spin | Band | Level (eV) | Filling | Atoms spanned | Largest shares |
|---|---|---|---|---|---|
| up | 412 | 0.07 | 1.00 | 3.6 | Ag87 50%, Br72 12%, Br67 10% |
| up | 413 | 1.07 | 0.00 | 2.5 | Br20 51%, Br12 36%, Br43 4% |
| down | 417 | 0.08 | 1.00 | 3.7 | Ag87 49%, Br72 12%, Br67 10% |
| down | 418 | 0.23 | 0.00 | 4.6 | Ag84 35%, Br29 23%, Br18 14% |

The orbital that holds the hole, or part of it, spans 4.6 atoms and lies near the valence band's edge, so the hole has gone to the band. From this start the defect doesn't localise that carrier, so this isn't counted as a charge state of its own. The carrier is taken as free, which leaves out any weaker binding.

#### The Fe interstitial, from void 1

##### Charge +3, from void 5

VASP printed this energy after each step of the relaxation, in eV, and then these last iterations.

```
   1 F= -.18625533E+04 E0= -.18625464E+04  d E =-.138475E-01  mag=     4.2100
   1 F= -.18630705E+04 E0= -.18630630E+04  d E =-.186307E+04  mag=     4.1511
   2 F= -.18628692E+04 E0= -.18628617E+04  d E =-.186287E+04  mag=     4.1620
   3 F= -.18631752E+04 E0= -.18631677E+04  d E =-.186318E+04  mag=     4.1462
   4 F= -.18629946E+04 E0= -.18629873E+04  d E =-.186299E+04  mag=     4.0618
   5 F= -.18615848E+04 E0= -.18615775E+04  d E =-.186158E+04  mag=     4.0540
   1 F= -.18630383E+04 E0= -.18630319E+04  d E =-.126162E-01  mag=     4.0888
   1 F= -.18631093E+04 E0= -.18631020E+04  d E =-.146581E-01  mag=     4.1025
   1 F= -.18634028E+04 E0= -.18633956E+04  d E =-.186340E+04  mag=     4.0951
   2 F= -.18629897E+04 E0= -.18629825E+04  d E =-.186299E+04  mag=     4.1053
   3 F= -.18601423E+04 E0= -.18601360E+04  d E =-.186014E+04  mag=     3.7824
   4 F= -.18625695E+04 E0= -.18625624E+04  d E =-.186257E+04  mag=     4.1331
   5 F= -.18632394E+04 E0= -.18632323E+04  d E =-.186324E+04  mag=     4.2426
   6 F= -.18630871E+04 E0= -.18630801E+04  d E =-.186309E+04  mag=     4.3453
   7 F= -.18633039E+04 E0= -.18632969E+04  d E =-.186330E+04  mag=     4.2762
   8 F= -.18632188E+04 E0= -.18632117E+04  d E =-.186322E+04  mag=     4.4782
   9 F= -.18633068E+04 E0= -.18633000E+04  d E =-.186331E+04  mag=     4.2795
  10 F= -.18633013E+04 E0= -.18632943E+04  d E =-.186330E+04  mag=     4.3920
  11 F= -.18633040E+04 E0= -.18632970E+04  d E =-.186330E+04  mag=     4.3590
  12 F= -.18610120E+04 E0= -.18610074E+04  d E =-.186101E+04  mag=     3.4045
   1 F= -.18633710E+04 E0= -.18633653E+04  d E =-.114212E-01  mag=     4.2171
   1 F= -.18634089E+04 E0= -.18634028E+04  d E =-.122037E-01  mag=     4.0912

       N       E                     dE             d eps       ncg     rms          rms(c)
DAV:   1    -0.186341284351E+04   -0.18634E+04   -0.11681E-02  1140   0.140E-01    0.166E+00
DAV:   2    -0.186340980425E+04    0.30393E-02   -0.19438E-03  1020   0.103E-01    0.145E+00
DAV:   3    -0.186340887108E+04    0.93317E-03   -0.40719E-04   960   0.566E-02
   1 F= -.18634089E+04 E0= -.18634028E+04  d E =-.122037E-01  mag=     4.0912

  free  energy   TOTEN  =     -1863.40887108 eV
  energy  without entropy=    -1863.39666741  energy(sigma->0) =    -1863.40276925
```

It started from PET-OMat's structure, slightly shaken. In 22 steps F fell by 0.86 eV, E0 ended at −1863.4028 eV, and the largest force ended at 0.271 eV/Å. The relaxation hadn't ended, with about 0.10 eV still to gain, so the energy is an upper bound. The cell's moment is 3.79 μB, against 0.00 without the defect.

Its atoms are Mg 1 to 4, Fe 5 to 9, Zn 10 to 13, Br 14 to 85, Ag 86 to 89 and Ba 90 to 109. These are the relaxed atoms nearest to the defect, and any others that moved far, with the moments that VASP found in their spheres.

| Atom | From the defect (Å) | Offset x, y, z (Å) | Moved (Å) | Moment (μB) |
|---|---|---|---|---|
| Fe9 (the defect's) | 0.00 | 0.00 0.00 0.00 |  | 3.63 |
| Br40 | 2.45 | −0.62 −0.53 2.31 | 0.42 | −0.08 |
| Br49 | 2.46 | 0.30 2.44 0.05 | 0.23 | −0.04 |
| Br75 | 2.48 | −0.83 −1.46 −1.83 | 0.05 | 0.02 |
| Br33 | 2.51 | 2.35 −0.86 0.29 | 0.52 | 0.04 |
| Br32 | 3.06 | −2.93 0.86 0.11 | 0.19 | −0.08 |
| Fe6 | 3.06 | −1.51 1.80 1.97 | 0.55 | −4.02 |
| Ag87 | 3.20 | 2.35 0.26 −2.16 | 0.81 | 0.01 |
| Br38 | 4.04 | 0.73 1.64 −3.61 | 0.17 | 0.00 |
| Ba98 | 4.14 | 0.90 −4.04 0.23 | 0.45 | 0.00 |
| Ba96 | 4.41 | −2.54 1.69 −3.18 | 0.29 | 0.00 |
| Br24 | 4.48 | 0.13 2.80 3.50 | 0.22 | −0.10 |
| Ba95 | 4.50 | 3.54 2.17 1.76 | 0.27 | 0.00 |
| Br27 | 4.93 | 1.15 −3.25 3.52 | 0.15 | −0.01 |
| Br23 | 5.25 | −2.64 4.26 1.56 | 0.42 | −0.07 |

These pairs are much closer than any of their kind in the perfect crystal: Fe–Fe at 3.06 Å and Ag–Fe at 3.20 Å.

VASP's levels round the last filled one were these, in eV.

```
 spin component 1
 k-point     1 :       0.2300   -0.2300    0.2080
  band No.  band energies     occupation
    417       0.1870      1.00000
    418       0.2137      1.00000
    419       0.2653      1.00000
    420       0.2821      1.00000
    421       0.6060      1.00000
    422       0.6321      1.00000
    423       0.7673      0.39240
    424       1.8521      0.00000
    425       1.8872      0.00000
    426       1.9129      0.00000
    427       1.9502      0.00000
    428       2.0653      0.00000
 spin component 2
 k-point     1 :       0.2300   -0.2300    0.2080
  band No.  band energies     occupation
    414       0.2443      1.00000
    415       0.2824      1.00000
    416       0.3715      1.00000
    417       0.5383      1.00000
    418       0.7410      0.94328
    419       0.7574      0.66432
    420       2.0535      0.00000
    421       2.0868      0.00000
    422       2.1219      0.00000
    423       2.1790      0.00000
    424       2.1989      0.00000
    425       2.2736      0.00000
```

The mean potential at the atoms differs from the perfect cell's so that −0.021 eV is added to each, and the perfect cell's highest filled level, 0.696 eV, is taken away. The shares are from VASP's projections on the atoms.

| Spin | Band | Level (eV) | Filling | Atoms spanned | Largest shares |
|---|---|---|---|---|---|
| up | 422 | −0.09 | 1.00 | 5.7 | Ag86 37%, Br15 12%, Br20 11% |
| up | 423 | 0.05 | 0.39 | 4 | Ag88 45%, Br51 15%, Br56 12% |
| up | 424 | 1.13 | 0.00 | 1.5 | Fe6 81%, Br40 6%, Br25 4% |
| up | 425 | 1.17 | 0.00 | 1.3 | Fe6 87%, Br40 4% |
| up | 426 | 1.20 | 0.00 | 1.3 | Fe6 89%, Br25 3% |
| down | 419 | 0.04 | 0.66 | 5.3 | Ag89 39%, Br69 12%, Br74 10% |
| down | 420 | 1.34 | 0.00 | 1.5 | Fe7 82%, Br58 10% |

The defect, or an ion beside it, has taken one or more electrons from the host, each of which leaves a hole. The orbital that holds the hole, or part of it, spans 5.3 atoms and lies near the valence band's edge, so the hole has gone to the band. From this start the defect doesn't localise that carrier, so this isn't counted as a charge state of its own. The carrier is taken as free, which leaves out any weaker binding.

##### Charge +2

VASP printed this energy after each step of the relaxation, in eV, and then these last iterations.

```
   1 F= -.18617237E+04 E0= -.18617237E+04  d E =-.108847E-10  mag=     4.0146
   1 F= -.18621002E+04 E0= -.18621002E+04  d E =-.186210E+04  mag=     4.0015
   2 F= -.18622227E+04 E0= -.18622227E+04  d E =-.186222E+04  mag=     4.0000
   3 F= -.18622835E+04 E0= -.18622835E+04  d E =-.186228E+04  mag=     4.0004
   4 F= -.18623149E+04 E0= -.18623149E+04  d E =-.186231E+04  mag=     3.9978
   5 F= -.18623396E+04 E0= -.18623396E+04  d E =-.186234E+04  mag=     3.9974
   6 F= -.18623577E+04 E0= -.18623577E+04  d E =-.186236E+04  mag=     3.9992
   7 F= -.18623732E+04 E0= -.18623732E+04  d E =-.186237E+04  mag=     3.9980
   8 F= -.18623831E+04 E0= -.18623831E+04  d E =-.186238E+04  mag=     3.9992
   9 F= -.18623894E+04 E0= -.18623894E+04  d E =-.186239E+04  mag=     3.9994
  10 F= -.18623907E+04 E0= -.18623907E+04  d E =-.186239E+04  mag=     4.0009
  11 F= -.18623929E+04 E0= -.18623929E+04  d E =-.186239E+04  mag=     3.9993
  12 F= -.18623840E+04 E0= -.18623840E+04  d E =-.186238E+04  mag=     3.9989
  13 F= -.18623965E+04 E0= -.18623965E+04  d E =-.186240E+04  mag=     3.9985
  14 F= -.18623934E+04 E0= -.18623934E+04  d E =-.186239E+04  mag=     3.9995
  15 F= -.18623974E+04 E0= -.18623974E+04  d E =-.186240E+04  mag=     3.9999
  16 F= -.18623991E+04 E0= -.18623991E+04  d E =-.186240E+04  mag=     4.0007
  17 F= -.18624007E+04 E0= -.18624007E+04  d E =-.186240E+04  mag=     4.0006
  18 F= -.18623998E+04 E0= -.18623998E+04  d E =-.186240E+04  mag=     4.0006
   1 F= -.18624016E+04 E0= -.18624016E+04  d E =-.260888E-17  mag=     4.0000

       N       E                     dE             d eps       ncg     rms          rms(c)
...
DAV:   5    -0.186240400256E+04    0.24482E-02   -0.45545E-02  2168   0.334E-01    0.386E-01
DAV:   6    -0.186240327641E+04    0.72615E-03   -0.63104E-03  2384   0.153E-01    0.261E-01
DAV:   7    -0.186240259187E+04    0.68453E-03   -0.11852E-03  1528   0.868E-02    0.133E-01
DAV:   8    -0.186240182445E+04    0.76742E-03   -0.17143E-03  1640   0.972E-02    0.569E-02
DAV:   9    -0.186240159989E+04    0.22456E-03   -0.94667E-04  1304   0.735E-02    0.800E-02
DAV:  10    -0.186240158382E+04    0.16080E-04   -0.51996E-04   952   0.413E-02
   1 F= -.18624016E+04 E0= -.18624016E+04  d E =-.260888E-17  mag=     4.0000

  free  energy   TOTEN  =     -1862.40158382 eV
  energy  without entropy=    -1862.40158382  energy(sigma->0) =    -1862.40158382
```

It has 1 electron more than the nominal charges would give. It started from PET-MAD's structure, with the bonds round one or two ions bent to hold the extra charge, slightly shaken. In 20 steps F fell by 0.68 eV, E0 ended at −1862.4016 eV, and the largest force ended at 0.036 eV/Å. The cell's moment is 4.00 μB, against 0.00 without the defect.

Its atoms are Mg 1 to 4, Fe 5 to 9, Zn 10 to 13, Br 14 to 85, Ag 86 to 89 and Ba 90 to 109. These are the relaxed atoms nearest to the defect, and any others that moved far, with the moments that VASP found in their spheres.

| Atom | From the defect (Å) | Offset x, y, z (Å) | Moved (Å) | Moment (μB) |
|---|---|---|---|---|
| Fe9 (the defect's) | 0.00 | 0.00 0.00 0.00 |  | 3.66 |
| Br16 | 2.51 | −0.14 −1.70 1.84 | 0.07 | 0.03 |
| Br69 | 2.55 | −2.24 −0.35 −1.17 | 0.70 | 0.03 |
| Br32 | 2.61 | 0.36 1.76 −1.89 | 0.29 | −0.05 |
| Br40 | 2.61 | 2.61 −0.02 −0.05 | 0.44 | −0.09 |
| Br25 | 2.64 | 0.34 2.09 1.57 | 0.20 | −0.04 |
| Fe6 | 3.34 | 2.21 2.49 −0.31 | 0.50 | −4.03 |
| Br62 | 3.81 | −2.83 0.91 2.38 | 0.12 | −0.01 |
| Ba105 | 3.85 | −2.53 2.90 −0.21 | 0.33 | 0.00 |
| Ba97 | 4.33 | −0.04 −2.92 −3.21 | 0.23 | 0.00 |
| Br84 | 4.39 | −1.93 −3.88 −0.73 | 0.06 | 0.00 |
| Zn12 | 4.44 | −2.32 −2.89 2.45 | 0.18 | 0.00 |
| Br41 | 4.53 | 1.67 −4.18 −0.52 | 0.11 | 0.00 |
| Ba91 | 4.69 | −0.30 0.33 4.67 | 0.23 | 0.00 |
| Br23 | 5.03 | 0.99 4.91 −0.41 | 0.48 | −0.07 |
| Ag89 | 5.27 | −3.59 0.82 −3.77 | 0.32 | 0.00 |
| Br39 | 7.12 | −6.03 −0.63 −3.73 | 0.45 | 0.00 |

These pairs are much closer than any of their kind in the perfect crystal: Fe–Fe at 3.34 Å and Ba–Fe at 3.85 Å.

VASP's levels round the last filled one were these, in eV.

```
 spin component 1
 k-point     1 :       0.2300   -0.2300    0.2080
  band No.  band energies     occupation
    418       0.2331      1.00000
    419       0.2818      1.00000
    420       0.4822      1.00000
    421       0.7250      1.00000
    422       0.7864      1.00000
    423       0.8597      1.00000
    424       1.7862      0.00000
    425       1.8269      0.00000
    426       1.8864      0.00000
    427       1.8968      0.00000
    428       2.0185      0.00000
    429       2.0501      0.00000
 spin component 2
 k-point     1 :       0.2300   -0.2300    0.2080
  band No.  band energies     occupation
    414       0.2076      1.00000
    415       0.2339      1.00000
    416       0.4686      1.00000
    417       0.7339      1.00000
    418       0.7860      1.00000
    419       0.8490      1.00000
    420       2.0830      0.00000
    421       2.1312      0.00000
    422       2.1372      0.00000
    423       2.1657      0.00000
    424       2.2449      0.00000
    425       2.2841      0.00000
```

The mean potential at the atoms differs from the perfect cell's so that −0.044 eV is added to each, and the perfect cell's highest filled level, 0.696 eV, is taken away. The shares are from VASP's projections on the atoms.

| Spin | Band | Level (eV) | Filling | Atoms spanned | Largest shares |
|---|---|---|---|---|---|
| up | 423 | 0.12 | 1.00 | 3.5 | Ag88 50%, Br51 11%, Br56 11% |
| up | 424 | 1.05 | 0.00 | 1.3 | Fe6 86%, Br49 4%, Br23 3% |
| up | 425 | 1.09 | 0.00 | 1.3 | Fe6 89%, Br40 3%, Br24 3% |
| up | 426 | 1.15 | 0.00 | 1.4 | Fe6 83%, Br40 5%, Br23 4% |
| up | 427 | 1.16 | 0.00 | 1.3 | Fe6 89%, Br24 3%, Br49 3% |
| down | 419 | 0.11 | 1.00 | 3.5 | Ag88 50%, Br51 11%, Br56 11% |
| down | 420 | 1.34 | 0.00 | 1.5 | Fe5 81%, Br22 10% |

VASP's potentials at the atoms were these, in eV.

```
       1 -43.3458       2 -43.3291       3 -43.3298       4 -43.2425       5 -55.7998
       6 -56.1973       7 -55.7448       8 -55.8302       9 -54.0701      10 -42.6636
      11 -42.8169      12 -43.0551      13 -42.7144      14 -68.5516      15 -68.1320
      16 -69.2195      17 -68.4780      18 -68.0444      19 -68.2935      20 -68.3611
      21 -68.1820      22 -68.4812      23 -68.6889      24 -68.9658      25 -69.0917
      26 -67.8364      27 -68.1520      28 -68.1848      29 -68.2977      30 -67.8155
      31 -68.5826      32 -69.2422      33 -68.1392      34 -68.2625      35 -68.5927
      36 -68.1162      37 -68.1819      38 -68.3519      39 -68.2866      40 -68.7944
      41 -67.8894      42 -68.7028      43 -68.5437      44 -67.8931      45 -68.3055
      46 -68.5901      47 -68.3683      48 -67.9029      49 -68.7990      50 -68.4713
      51 -68.0337      52 -68.1618      53 -68.7616      54 -67.9061      55 -68.1947
      56 -68.2494      57 -68.1074      58 -68.4503      59 -67.8912      60 -68.7746
      61 -68.5492      62 -67.8870      63 -68.4281      64 -68.4415      65 -68.2991
      66 -67.9776      67 -68.5380      68 -68.5785      69 -68.7504      70 -68.2963
      71 -68.5074      72 -67.9652      73 -68.2022      74 -68.1074      75 -68.0784
      76 -68.4961      77 -67.9270      78 -68.6947      79 -68.6128      80 -67.8186
      81 -68.1739      82 -68.3282      83 -68.2873      84 -67.8951      85 -68.6278
      86 -80.6812      87 -80.7455      88 -80.6281      89 -80.8437      90 -43.0255
      91 -42.9700      92 -43.1059      93 -42.9853      94 -43.1603      95 -43.0018
      96 -42.9300      97 -43.0755      98 -42.8158      99 -43.2218     100 -42.9631
     101 -42.7452     102 -43.2217     103 -42.9103     104 -43.0330     105 -43.1730
     106 -42.7817     107 -43.2456     108 -43.0124     109 -43.1169
```

The point-charge model gives +0.530 eV for the images. Beyond 6.96 Å the 62 far atoms' potentials differ from the model's by −0.025 V, with a scatter of 0.053 V. So E_corr = 0.530 − (+2)(−0.025) = +0.579 eV.

E_defect − E_perfect = −1862.4016 − (−1846.2724) = −16.129 eV.

With the second sampling of k the same atoms gave this.

```
   1 F= -.18623910E+04 E0= -.18623910E+04  d E =-.438905E-24  mag=     4.0000
```

There the difference is −1862.3910 − (−1846.2641) = −16.127 eV. The error bar is √(0.002² + 0.107² + 0.003²), which is rounded to 0.11 eV.

Against the pure elements, with E_F = 0, E_f = −16.129 + (0.579) − (−12.443) + (+2)(0.730) = −1.65 ± 0.11 eV. It becomes −1.65 − (−3.41) = 1.76 eV when Br-rich and −1.65 − (−2.64) = 0.99 eV when Br-poor.

##### Charge +2, another start, from the atoms of charge +1

VASP printed this energy after each step of the relaxation, in eV, and then these last iterations.

```
   1 F= -.18621689E+04 E0= -.18621633E+04  d E =-.110832E-01  mag=     4.0795
   1 F= -.18622906E+04 E0= -.18622837E+04  d E =-.186229E+04  mag=     4.3079
   2 F= -.18623220E+04 E0= -.18623170E+04  d E =-.186232E+04  mag=     4.2563
   3 F= -.18623391E+04 E0= -.18623383E+04  d E =-.186234E+04  mag=     4.2255
   4 F= -.18623600E+04 E0= -.18623596E+04  d E =-.186236E+04  mag=     4.1680
   5 F= -.18623714E+04 E0= -.18623696E+04  d E =-.186237E+04  mag=     3.9998
   6 F= -.18623881E+04 E0= -.18623881E+04  d E =-.186239E+04  mag=     4.0063
   7 F= -.18623793E+04 E0= -.18623791E+04  d E =-.186238E+04  mag=     4.0017
   8 F= -.18623802E+04 E0= -.18623802E+04  d E =-.186238E+04  mag=     4.0002
   9 F= -.18623786E+04 E0= -.18623773E+04  d E =-.186238E+04  mag=     4.0056
  10 F= -.18623805E+04 E0= -.18623791E+04  d E =-.186238E+04  mag=     4.0029
   1 F= -.18623817E+04 E0= -.18623799E+04  d E =-.350356E-02  mag=     4.0000

       N       E                     dE             d eps       ncg     rms          rms(c)
...
DAV:   9    -0.186238337100E+04    0.77708E-03   -0.64494E-03  1720   0.212E-01    0.106E+00
DAV:  10    -0.186238179599E+04    0.15750E-02   -0.16033E-03  1568   0.101E-01    0.952E-01
DAV:  11    -0.186238116916E+04    0.62683E-03   -0.91022E-04  1104   0.116E-01    0.823E-01
DAV:  12    -0.186238065145E+04    0.51770E-03   -0.62218E-03  2040   0.291E-01    0.364E-01
DAV:  13    -0.186238184145E+04   -0.11900E-02   -0.26960E-03  1776   0.118E-01    0.403E-01
DAV:  14    -0.186238167775E+04    0.16370E-03   -0.55474E-04  1016   0.100E-01
   1 F= -.18623817E+04 E0= -.18623799E+04  d E =-.350356E-02  mag=     4.0000

  free  energy   TOTEN  =     -1862.38167775 eV
  energy  without entropy=    -1862.37817419  energy(sigma->0) =    -1862.37992597
```

It started from an earlier relaxed structure of charge +1, whose atoms had ended in other places. In 12 steps F fell by 0.21 eV, E0 ended at −1862.3799 eV, and the largest force ended at 0.043 eV/Å. The cell's moment is 4.00 μB, against 0.00 without the defect.

Its atoms are Mg 1 to 4, Fe 5 to 9, Zn 10 to 13, Br 14 to 85, Ag 86 to 89 and Ba 90 to 109. These are the relaxed atoms nearest to the defect, and any others that moved far, with the moments that VASP found in their spheres.

| Atom | From the defect (Å) | Offset x, y, z (Å) | Moved (Å) | Moment (μB) |
|---|---|---|---|---|
| Fe9 (the defect's) | 0.00 | 0.00 0.00 0.00 |  | 3.65 |
| Br69 | 2.47 | −2.13 −0.44 −1.17 | 0.94 | 0.03 |
| Br40 | 2.50 | 2.48 −0.27 −0.14 | 0.44 | −0.01 |
| Br16 | 2.58 | −0.25 −1.75 1.88 | 0.14 | 0.02 |
| Br25 | 2.59 | 0.24 2.10 1.49 | 0.21 | −0.01 |
| Br32 | 2.74 | 0.36 1.89 −1.94 | 0.37 | −0.03 |
| Fe6 | 3.23 | 2.26 2.27 −0.41 | 0.30 | −3.83 |
| Br62 | 3.85 | −2.94 0.93 2.30 | 0.07 | −0.01 |
| Ba105 | 3.90 | −2.66 2.82 −0.40 | 0.25 | 0.00 |
| Ba97 | 4.32 | −0.19 −2.91 −3.18 | 0.24 | 0.00 |
| Zn12 | 4.48 | −2.44 −2.87 2.44 | 0.18 | 0.00 |
| Br84 | 4.51 | −2.09 −3.92 −0.76 | 0.14 | 0.00 |
| Br41 | 4.55 | 1.53 −4.25 −0.55 | 0.04 | 0.01 |
| Br20 | 4.57 | 2.75 0.29 3.65 | 0.12 | 0.00 |
| Br76 | 5.88 | −5.88 0.04 −0.08 | 0.47 | −0.20 |
| Ag89 | 6.23 | −3.73 0.44 −4.98 | 1.42 | 0.00 |
| Br39 | 7.30 | −6.10 −0.57 −3.97 | 0.49 | 0.00 |
| Br74 | 8.03 | −5.01 2.62 −5.71 | 0.36 | 0.00 |

These pairs are much closer than any of their kind in the perfect crystal: Fe–Fe at 3.23 Å and Ba–Fe at 3.90 Å.

VASP's levels round the last filled one were these, in eV.

```
 spin component 1
 k-point     1 :       0.2300   -0.2300    0.2080
  band No.  band energies     occupation
    418       0.2206      1.00000
    419       0.2621      1.00000
    420       0.4431      1.00000
    421       0.4513      1.00000
    422       0.7666      1.00000
    423       0.8097      0.93693
    424       0.8529      0.06308
    425       1.9965      0.00000
    426       2.1421      0.00000
    427       2.1782      0.00000
    428       2.2521      0.00000
    429       2.3526      0.00000
 spin component 2
 k-point     1 :       0.2300   -0.2300    0.2080
  band No.  band energies     occupation
    414       0.2271      1.00000
    415       0.2765      1.00000
    416       0.4298      1.00000
    417       0.4533      1.00000
    418       0.7330      1.00000
    419       0.7525      1.00000
    420       2.0903      0.00000
    421       2.1111      0.00000
    422       2.1295      0.00000
    423       2.1597      0.00000
    424       2.2426      0.00000
    425       2.2580      0.00000
```

The mean potential at the atoms differs from the perfect cell's so that −0.046 eV is added to each, and the perfect cell's highest filled level, 0.696 eV, is taken away. The shares are from VASP's projections on the atoms.

| Spin | Band | Level (eV) | Filling | Atoms spanned | Largest shares |
|---|---|---|---|---|---|
| up | 423 | 0.07 | 0.94 | 4.6 | Ag88 43%, Br51 11%, Br56 9% |
| up | 424 | 0.11 | 0.06 | 5.1 | Fe6 34%, Ag87 23%, Br49 12% |
| down | 419 | 0.01 | 1.00 | 6.2 | Ag86 34%, Ag88 15%, Br15 9% |
| down | 420 | 1.35 | 0.00 | 1.5 | Fe7 81%, Br58 10% |

The defect, or an ion beside it, has taken one or more electrons from the host, each of which leaves a hole. The orbital that holds the hole, or part of it, spans 5.1 atoms and lies near the valence band's edge, so the hole has gone to the band. Another start for this charge left no carrier in a band, and that one counts as the defect's own state. Its cell's energy is 0.02 eV lower than this.

##### Charge +1, from the atoms of charge +2

VASP printed this energy after each step of the relaxation, in eV, and then these last iterations.

```
   1 F= -.18610095E+04 E0= -.18610095E+04  d E =-.172402E-29  mag=     4.9950
   1 F= -.18612647E+04 E0= -.18612647E+04  d E =-.186126E+04  mag=     4.9993
   2 F= -.18613923E+04 E0= -.18613923E+04  d E =-.186139E+04  mag=     5.0016
   3 F= -.18614087E+04 E0= -.18614087E+04  d E =-.186141E+04  mag=     5.0020
   4 F= -.18614178E+04 E0= -.18614178E+04  d E =-.186142E+04  mag=     5.0006
   5 F= -.18614225E+04 E0= -.18614225E+04  d E =-.186142E+04  mag=     4.9994
   6 F= -.18614245E+04 E0= -.18614245E+04  d E =-.186142E+04  mag=     5.0001
   7 F= -.18614260E+04 E0= -.18614260E+04  d E =-.186143E+04  mag=     5.0004
   8 F= -.18614292E+04 E0= -.18614292E+04  d E =-.186143E+04  mag=     5.0001
   9 F= -.18614261E+04 E0= -.18614261E+04  d E =-.186143E+04  mag=     5.0001
  10 F= -.18614370E+04 E0= -.18614370E+04  d E =-.186144E+04  mag=     5.0001
  11 F= -.18614230E+04 E0= -.18614230E+04  d E =-.186142E+04  mag=     5.0004
  12 F= -.18614410E+04 E0= -.18614410E+04  d E =-.186144E+04  mag=     5.0001
  13 F= -.18614442E+04 E0= -.18614442E+04  d E =-.186144E+04  mag=     5.0000
  14 F= -.18614504E+04 E0= -.18614504E+04  d E =-.186145E+04  mag=     4.9998
  15 F= -.18614559E+04 E0= -.18614559E+04  d E =-.186146E+04  mag=     5.0002
  16 F= -.18614730E+04 E0= -.18614730E+04  d E =-.186147E+04  mag=     5.0001
  17 F= -.18614849E+04 E0= -.18614849E+04  d E =-.186148E+04  mag=     5.0003
  18 F= -.18614943E+04 E0= -.18614943E+04  d E =-.186149E+04  mag=     5.0000
  19 F= -.18615010E+04 E0= -.18615010E+04  d E =-.186150E+04  mag=     5.0001
  20 F= -.18615035E+04 E0= -.18615035E+04  d E =-.186150E+04  mag=     4.9998
  21 F= -.18615040E+04 E0= -.18615040E+04  d E =-.186150E+04  mag=     5.0000
  22 F= -.18615055E+04 E0= -.18615055E+04  d E =-.186151E+04  mag=     5.0000
  23 F= -.18615038E+04 E0= -.18615038E+04  d E =-.186150E+04  mag=     5.0002
  24 F= -.18615072E+04 E0= -.18615072E+04  d E =-.186151E+04  mag=     5.0000
  25 F= -.18615063E+04 E0= -.18615063E+04  d E =-.186151E+04  mag=     4.9998
  26 F= -.18615082E+04 E0= -.18615082E+04  d E =-.186151E+04  mag=     4.9999
  27 F= -.18615075E+04 E0= -.18615075E+04  d E =-.186151E+04  mag=     5.0000
   1 F= -.18615091E+04 E0= -.18615091E+04  d E =-.596925E-36  mag=     5.0000

       N       E                     dE             d eps       ncg     rms          rms(c)
...
DAV:   4    -0.186150813886E+04    0.37529E-01   -0.18875E-01  1776   0.632E-01    0.352E-01
DAV:   5    -0.186151129231E+04   -0.31534E-02   -0.48010E-02  2224   0.320E-01    0.451E-01
DAV:   6    -0.186151068086E+04    0.61145E-03   -0.22235E-03  1960   0.997E-02    0.247E-01
DAV:   7    -0.186150957040E+04    0.11105E-02   -0.15753E-03  1568   0.991E-02    0.113E-01
DAV:   8    -0.186150909679E+04    0.47361E-03   -0.18305E-03  1752   0.996E-02    0.980E-02
DAV:   9    -0.186150912100E+04   -0.24210E-04   -0.12718E-03  1512   0.524E-02
   1 F= -.18615091E+04 E0= -.18615091E+04  d E =-.596925E-36  mag=     5.0000

  free  energy   TOTEN  =     -1861.50912100 eV
  energy  without entropy=    -1861.50912100  energy(sigma->0) =    -1861.50912100
```

It has 2 electrons more than the nominal charges would give. It started from an earlier relaxed structure of charge +2, whose atoms had ended in other places. In 29 steps F fell by 0.50 eV, E0 ended at −1861.5091 eV, and the largest force ended at 0.024 eV/Å. The cell's moment is 5.00 μB, against 0.00 without the defect.

Its atoms are Mg 1 to 4, Fe 5 to 9, Zn 10 to 13, Br 14 to 85, Ag 86 to 89 and Ba 90 to 109. These are the relaxed atoms nearest to the defect, and any others that moved far, with the moments that VASP found in their spheres.

| Atom | From the defect (Å) | Offset x, y, z (Å) | Moved (Å) | Moment (μB) |
|---|---|---|---|---|
| Fe9 (the defect's) | 0.00 | 0.00 0.00 0.00 |  | 3.65 |
| Br40 | 2.46 | 2.45 −0.15 −0.10 | 0.38 | 0.02 |
| Br69 | 2.51 | −2.22 −0.48 −1.06 | 0.97 | 0.03 |
| Br16 | 2.61 | −0.31 −1.73 1.94 | 0.13 | 0.02 |
| Br25 | 2.62 | 0.13 2.11 1.56 | 0.24 | 0.00 |
| Br32 | 2.66 | 0.19 1.83 −1.91 | 0.31 | 0.01 |
| Fe6 | 3.26 | 2.02 2.54 −0.32 | 0.50 | −3.67 |
| Ba105 | 3.93 | −2.74 2.80 −0.34 | 0.24 | 0.00 |
| Br62 | 3.97 | −3.05 0.93 2.37 | 0.07 | 0.00 |
| Ba97 | 4.26 | −0.26 −2.89 −3.11 | 0.23 | 0.00 |
| Br41 | 4.48 | 1.46 −4.20 −0.49 | 0.05 | 0.01 |
| Zn12 | 4.53 | −2.50 −2.84 2.49 | 0.16 | 0.00 |
| Br84 | 4.55 | −2.17 −3.94 −0.69 | 0.18 | 0.00 |
| Br20 | 4.59 | 2.67 0.30 3.73 | 0.10 | 0.00 |
| Br76 | 6.02 | −6.02 0.06 0.00 | 0.41 | −0.19 |
| Ag89 | 6.28 | −3.82 0.46 −4.96 | 1.45 | 0.00 |
| Br39 | 7.30 | −6.15 −0.53 −3.90 | 0.52 | 0.00 |
| Br74 | 8.06 | −5.08 2.67 −5.66 | 0.40 | 0.00 |

These pairs are much closer than any of their kind in the perfect crystal: Fe–Fe at 3.26 Å.

VASP's levels round the last filled one were these, in eV.

```
 spin component 1
 k-point     1 :       0.2300   -0.2300    0.2080
  band No.  band energies     occupation
    419       0.2512      1.00000
    420       0.4174      1.00000
    421       0.6425      1.00000
    422       0.7686      1.00000
    423       0.7865      1.00000
    424       0.8062      1.00000
    425       1.9735      0.00000
    426       2.1050      0.00000
    427       2.1458      0.00000
    428       2.2323      0.00000
    429       2.3273      0.00000
    430       3.5985      0.00000
 spin component 2
 k-point     1 :       0.2300   -0.2300    0.2080
  band No.  band energies     occupation
    414       0.3275      1.00000
    415       0.3589      1.00000
    416       0.4182      1.00000
    417       0.7589      1.00000
    418       0.7828      1.00000
    419       0.7932      1.00000
    420       2.0660      0.00000
    421       2.0801      0.00000
    422       2.1088      0.00000
    423       2.1214      0.00000
    424       2.2159      0.00000
    425       2.2350      0.00000
```

The mean potential at the atoms differs from the perfect cell's so that −0.072 eV is added to each, and the perfect cell's highest filled level, 0.696 eV, is taken away. The shares are from VASP's projections on the atoms.

| Spin | Band | Level (eV) | Filling | Atoms spanned | Largest shares |
|---|---|---|---|---|---|
| up | 424 | 0.04 | 1.00 | 6.9 | Ag88 34%, Br51 8%, Ag87 8% |
| up | 425 | 1.21 | 0.00 | 1.6 | Fe8 79%, Br76 11%, Br85 3% |
| down | 419 | 0.02 | 1.00 | 4.4 | Ag88 45%, Br51 10%, Br56 9% |
| down | 420 | 1.30 | 0.00 | 1.6 | Fe5 78%, Br22 10%, Fe7 4% |

VASP's potentials at the atoms were these, in eV.

```
       1 -43.3072       2 -43.3758       3 -43.3588       4 -43.2398       5 -55.8194
       6 -53.4154       7 -55.7966       8 -55.8962       9 -53.6724      10 -42.6961
      11 -42.9276      12 -43.0259      13 -42.7133      14 -68.5761      15 -68.2087
      16 -68.9966      17 -68.4801      18 -68.0188      19 -68.3031      20 -68.3459
      21 -68.1643      22 -68.5043      23 -68.2100      24 -68.5425      25 -68.9181
      26 -67.8469      27 -68.1812      28 -68.2454      29 -68.3435      30 -67.9668
      31 -68.5923      32 -68.6116      33 -68.1628      34 -68.2391      35 -68.6489
      36 -68.1364      37 -68.2295      38 -68.3034      39 -68.3407      40 -68.4811
      41 -67.9393      42 -68.7421      43 -68.5685      44 -67.9414      45 -68.5706
      46 -68.6964      47 -68.3489      48 -67.9409      49 -68.3384      50 -68.5407
      51 -68.1022      52 -68.2209      53 -68.7907      54 -67.9158      55 -68.2376
      56 -68.2866      57 -68.1423      58 -68.5027      59 -67.9551      60 -68.7798
      61 -68.5942      62 -67.8490      63 -68.4202      64 -68.4139      65 -68.2461
      66 -67.9399      67 -68.5894      68 -68.6164      69 -68.5689      70 -68.3479
      71 -68.5352      72 -68.0097      73 -68.0745      74 -68.1212      75 -68.1605
      76 -68.5822      77 -67.9149      78 -68.7069      79 -68.6568      80 -67.8785
      81 -68.1731      82 -68.2588      83 -68.3232      84 -67.8889      85 -68.5933
      86 -80.7138      87 -80.6778      88 -80.6774      89 -80.8731      90 -43.0539
      91 -42.9862      92 -43.1880      93 -42.9593      94 -43.1908      95 -43.0581
      96 -42.9005      97 -43.1277      98 -42.8524      99 -43.1722     100 -43.0239
     101 -42.8034     102 -43.2360     103 -42.8970     104 -43.0631     105 -43.2748
     106 -42.8384     107 -43.2618     108 -43.0955     109 -43.1434
```

The point-charge model gives +0.132 eV for the images. Beyond 6.96 Å the 62 far atoms' potentials differ from the model's by −0.032 V, with a scatter of 0.071 V. So E_corr = 0.132 − (+1)(−0.032) = +0.165 eV.

E_defect − E_perfect = −1861.5091 − (−1846.2724) = −15.237 eV.

With the second sampling of k the same atoms gave this.

```
   1 F= -.18615039E+04 E0= -.18615039E+04  d E =-.238332E-18  mag=     5.0000
```

There the difference is −1861.5039 − (−1846.2641) = −15.240 eV. The error bar is √(0.003² + 0.071² + 0.003²), which is rounded to 0.07 eV.

Against the pure elements, with E_F = 0, E_f = −15.237 + (0.165) − (−12.443) + (+1)(0.730) = −1.90 ± 0.07 eV. It becomes −1.90 − (−3.41) = 1.51 eV when Br-rich and −1.90 − (−2.64) = 0.74 eV when Br-poor.

Another start ended at nearly the same energy.

```
1 F= -.18615110E+04 E0= -.18615110E+04  d E =-.608159E-15  mag=     5.0000
```

##### Charge 0

VASP printed this energy after each step of the relaxation, in eV, and then these last iterations.

```
   1 F= -.18592714E+04 E0= -.18592714E+04  d E =-.630023E-39  mag=     6.0000
   1 F= -.18597417E+04 E0= -.18597417E+04  d E =-.185974E+04  mag=     6.0000
   2 F= -.18598855E+04 E0= -.18598855E+04  d E =-.185989E+04  mag=     6.0000
   3 F= -.18599263E+04 E0= -.18599263E+04  d E =-.185993E+04  mag=     6.0000
   4 F= -.18599386E+04 E0= -.18599386E+04  d E =-.185994E+04  mag=     6.0000
   5 F= -.18599558E+04 E0= -.18599558E+04  d E =-.185996E+04  mag=     6.0000
   6 F= -.18599569E+04 E0= -.18599569E+04  d E =-.185996E+04  mag=     6.0000
   7 F= -.18599682E+04 E0= -.18599682E+04  d E =-.185997E+04  mag=     6.0000
   8 F= -.18599507E+04 E0= -.18599507E+04  d E =-.185995E+04  mag=     6.0000
   9 F= -.18599850E+04 E0= -.18599850E+04  d E =-.185999E+04  mag=     6.0000
  10 F= -.18599682E+04 E0= -.18599682E+04  d E =-.185997E+04  mag=     6.0000
  11 F= -.18599929E+04 E0= -.18599929E+04  d E =-.185999E+04  mag=     6.0000
  12 F= -.18599384E+04 E0= -.18599384E+04  d E =-.185994E+04  mag=     6.0000
  13 F= -.18599973E+04 E0= -.18599973E+04  d E =-.186000E+04  mag=     6.0000
  14 F= -.18599999E+04 E0= -.18599999E+04  d E =-.186000E+04  mag=     6.0000
  15 F= -.18598825E+04 E0= -.18598825E+04  d E =-.185988E+04  mag=     6.0000
  16 F= -.18600003E+04 E0= -.18600003E+04  d E =-.186000E+04  mag=     6.0000
  17 F= -.18600046E+04 E0= -.18600046E+04  d E =-.186000E+04  mag=     6.0000
  18 F= -.18599909E+04 E0= -.18599909E+04  d E =-.185999E+04  mag=     6.0000
  19 F= -.18600042E+04 E0= -.18600042E+04  d E =-.186000E+04  mag=     6.0000
  20 F= -.18599787E+04 E0= -.18599787E+04  d E =-.185998E+04  mag=     6.0000
  21 F= -.18600113E+04 E0= -.18600113E+04  d E =-.186001E+04  mag=     6.0000
  22 F= -.18600096E+04 E0= -.18600096E+04  d E =-.186001E+04  mag=     6.0000
  23 F= -.18600089E+04 E0= -.18600089E+04  d E =-.186001E+04  mag=     6.0000
  24 F= -.18600112E+04 E0= -.18600112E+04  d E =-.186001E+04  mag=     6.0000
  25 F= -.18600044E+04 E0= -.18600044E+04  d E =-.186000E+04  mag=     6.0000
  26 F= -.18600144E+04 E0= -.18600144E+04  d E =-.186001E+04  mag=     6.0000
  27 F= -.18600052E+04 E0= -.18600052E+04  d E =-.186001E+04  mag=     6.0000
  28 F= -.18600159E+04 E0= -.18600159E+04  d E =-.186002E+04  mag=     6.0000
   1 F= -.18600214E+04 E0= -.18600214E+04  d E =-.182230E-27  mag=     6.0000
   1 F= -.18599414E+04 E0= -.18599414E+04  d E =-.934081E-22  mag=     6.0000
   1 F= -.18599937E+04 E0= -.18599937E+04  d E =-.229011E-24  mag=     6.0000
   1 F= -.18599901E+04 E0= -.18599901E+04  d E =-.849512E-25  mag=     6.0000
   1 F= -.18600031E+04 E0= -.18600031E+04  d E =-.502817E-23  mag=     6.0000
   1 F= -.18599997E+04 E0= -.18599997E+04  d E =-.822520E-24  mag=     6.0000
   1 F= -.18600170E+04 E0= -.18600170E+04  d E =-.398931E-26  mag=     6.0000

       N       E                     dE             d eps       ncg     rms          rms(c)
DAV:   1    -0.186001695057E+04   -0.18600E+04   -0.25367E-04   920   0.363E-02    0.440E-02
DAV:   2    -0.186001695360E+04   -0.30265E-05   -0.59540E-05   896   0.219E-02    0.311E-02
DAV:   3    -0.186001695574E+04   -0.21440E-05   -0.22076E-05   896   0.113E-02
   1 F= -.18600170E+04 E0= -.18600170E+04  d E =-.398931E-26  mag=     6.0000

  free  energy   TOTEN  =     -1860.01695574 eV
  energy  without entropy=    -1860.01695574  energy(sigma->0) =    -1860.01695574
```

It has 3 electrons more than the nominal charges would give. It started from PET-MAD's structure, with the bonds round one or two ions bent to hold the extra charge, slightly shaken. In 36 steps F fell by 0.75 eV, E0 ended at −1860.0170 eV, and the largest force ended at 0.082 eV/Å. The cell's moment is 6.00 μB, against 0.00 without the defect.

Its atoms are Mg 1 to 4, Fe 5 to 9, Zn 10 to 13, Br 14 to 85, Ag 86 to 89 and Ba 90 to 109. These are the relaxed atoms nearest to the defect, and any others that moved far, with the moments that VASP found in their spheres.

| Atom | From the defect (Å) | Offset x, y, z (Å) | Moved (Å) | Moment (μB) |
|---|---|---|---|---|
| Fe9 (the defect's) | 0.00 | 0.00 0.00 0.00 |  | 3.65 |
| Br40 | 2.47 | 2.46 −0.24 −0.09 | 0.42 | 0.02 |
| Br69 | 2.53 | −2.26 −0.42 −1.06 | 0.89 | 0.03 |
| Br16 | 2.60 | −0.26 −1.73 1.93 | 0.14 | 0.02 |
| Br25 | 2.61 | 0.19 2.07 1.58 | 0.22 | 0.00 |
| Br32 | 2.64 | 0.24 1.83 −1.89 | 0.34 | 0.00 |
| Fe6 | 3.22 | 2.12 2.40 −0.31 | 0.41 | −3.66 |
| Ba105 | 3.91 | −2.68 2.84 −0.20 | 0.29 | 0.00 |
| Br62 | 3.94 | −2.98 0.88 2.42 | 0.14 | 0.00 |
| Ba97 | 4.27 | −0.24 −2.86 −3.16 | 0.16 | 0.00 |
| Br41 | 4.51 | 1.47 −4.23 −0.50 | 0.10 | 0.01 |
| Zn12 | 4.53 | −2.39 −2.91 2.52 | 0.17 | 0.00 |
| Br84 | 4.53 | −2.12 −3.94 −0.73 | 0.13 | 0.00 |
| Br20 | 4.63 | 2.70 0.28 3.75 | 0.09 | 0.00 |
| Br39 | 7.32 | −6.20 −0.59 −3.85 | 0.41 | 0.00 |

These pairs are much closer than any of their kind in the perfect crystal: Fe–Fe at 3.22 Å and Ba–Fe at 3.91 Å.

VASP's levels round the last filled one were these, in eV.

```
 spin component 1
 k-point     1 :       0.2300   -0.2300    0.2080
  band No.  band energies     occupation
    420       0.4955      1.00000
    421       0.5675      1.00000
    422       0.7063      1.00000
    423       0.7832      1.00000
    424       0.8055      1.00000
    425       1.0822      1.00000
    426       3.4473      0.00000
    427       3.6375      0.00000
    428       3.8995      0.00000
    429       4.0408      0.00000
    430       4.0759      0.00000
    431       4.2391      0.00000
 spin component 2
 k-point     1 :       0.2300   -0.2300    0.2080
  band No.  band energies     occupation
    414       0.4107      1.00000
    415       0.5074      1.00000
    416       0.6298      1.00000
    417       0.7019      1.00000
    418       0.7689      1.00000
    419       0.7892      1.00000
    420       2.0366      0.00000
    421       2.0432      0.00000
    422       2.0674      0.00000
    423       2.0930      0.00000
    424       2.1936      0.00000
    425       2.2026      0.00000
```

The mean potential at the atoms differs from the perfect cell's so that −0.104 eV is added to each, and the perfect cell's highest filled level, 0.696 eV, is taken away. The shares are from VASP's projections on the atoms.

| Spin | Band | Level (eV) | Filling | Atoms spanned | Largest shares |
|---|---|---|---|---|---|
| up | 425 | 0.28 | 1.00 | 1.3 | Fe8 89%, Br68 3% |
| up | 426 | 2.65 | 0.00 | 1.1 | Fe6 94% |
| down | 419 | −0.01 | 1.00 | 4.9 | Ag88 42%, Br56 10%, Br51 9% |
| down | 420 | 1.24 | 0.00 | 2.4 | Fe7 60%, Fe5 22%, Br58 7% |

E_defect − E_perfect = −1860.0170 − (−1846.2724) = −13.745 eV.

With the second sampling of k the same atoms gave this.

```
   1 F= -.18599218E+04 E0= -.18599218E+04  d E =-.915620E-20  mag=     6.0000
```

There the difference is −1859.9218 − (−1846.2641) = −13.658 eV. The error bar is √(0.087² + 0.010²), which is rounded to 0.09 eV.

Against the pure elements, with E_F = 0, E_f = −13.745 − (−12.443) = −1.30 ± 0.09 eV. It becomes −1.30 − (−3.41) = 2.11 eV when Br-rich and −1.30 − (−2.64) = 1.33 eV when Br-poor.

##### Charge −1

VASP printed this energy after each step of the relaxation, in eV, and then these last iterations.

```
   1 F= -.18576925E+04 E0= -.18576925E+04  d E =-.413862E-33  mag=     5.0000
   1 F= -.18582543E+04 E0= -.18582543E+04  d E =-.185825E+04  mag=     5.0000
   2 F= -.18584436E+04 E0= -.18584436E+04  d E =-.185844E+04  mag=     5.0000
   3 F= -.18585011E+04 E0= -.18585011E+04  d E =-.185850E+04  mag=     5.0000
   4 F= -.18585199E+04 E0= -.18585199E+04  d E =-.185852E+04  mag=     5.0000
   5 F= -.18585421E+04 E0= -.18585421E+04  d E =-.185854E+04  mag=     5.0000
   6 F= -.18585627E+04 E0= -.18585627E+04  d E =-.185856E+04  mag=     5.0000
   7 F= -.18585634E+04 E0= -.18585634E+04  d E =-.185856E+04  mag=     5.0000
   8 F= -.18585681E+04 E0= -.18585681E+04  d E =-.185857E+04  mag=     5.0000
   9 F= -.18585832E+04 E0= -.18585832E+04  d E =-.185858E+04  mag=     5.0000
  10 F= -.18585583E+04 E0= -.18585583E+04  d E =-.185856E+04  mag=     5.0000
  11 F= -.18585973E+04 E0= -.18585973E+04  d E =-.185860E+04  mag=     5.0000
  12 F= -.18585974E+04 E0= -.18585974E+04  d E =-.185860E+04  mag=     5.0000
  13 F= -.18585981E+04 E0= -.18585981E+04  d E =-.185860E+04  mag=     5.0000
  14 F= -.18585916E+04 E0= -.18585916E+04  d E =-.185859E+04  mag=     5.0000
  15 F= -.18586030E+04 E0= -.18586030E+04  d E =-.185860E+04  mag=     5.0000
  16 F= -.18585832E+04 E0= -.18585832E+04  d E =-.185858E+04  mag=     5.0000
  17 F= -.18586189E+04 E0= -.18586189E+04  d E =-.185862E+04  mag=     5.0000
  18 F= -.18586111E+04 E0= -.18586111E+04  d E =-.185861E+04  mag=     5.0000
  19 F= -.18586169E+04 E0= -.18586169E+04  d E =-.185862E+04  mag=     5.0000
  20 F= -.18585906E+04 E0= -.18585906E+04  d E =-.185859E+04  mag=     5.0000
  21 F= -.18586228E+04 E0= -.18586228E+04  d E =-.185862E+04  mag=     5.0000
  22 F= -.18586257E+04 E0= -.18586257E+04  d E =-.185863E+04  mag=     5.0000
  23 F= -.18586038E+04 E0= -.18586038E+04  d E =-.185860E+04  mag=     5.0000
  24 F= -.18586278E+04 E0= -.18586278E+04  d E =-.185863E+04  mag=     5.0000
  25 F= -.18586230E+04 E0= -.18586230E+04  d E =-.185862E+04  mag=     5.0000
  26 F= -.18586276E+04 E0= -.18586276E+04  d E =-.185863E+04  mag=     5.0000
  27 F= -.18585746E+04 E0= -.18585746E+04  d E =-.185857E+04  mag=     5.0000
  28 F= -.18586285E+04 E0= -.18586285E+04  d E =-.185863E+04  mag=     5.0000
   1 F= -.18586333E+04 E0= -.18586333E+04  d E =-.408989E-24  mag=     5.0000
   1 F= -.18585583E+04 E0= -.18585583E+04  d E =-.585859E-25  mag=     5.0000
   1 F= -.18586428E+04 E0= -.18586428E+04  d E =-.768615E-22  mag=     5.0000
   1 F= -.18586463E+04 E0= -.18586463E+04  d E =-.444606E-22  mag=     5.0000
   1 F= -.18586511E+04 E0= -.18586511E+04  d E =-.135055E-22  mag=     5.0000

       N       E                     dE             d eps       ncg     rms          rms(c)
DAV:   1    -0.185865114610E+04   -0.18587E+04   -0.56963E-04   960   0.766E-02    0.110E-01
DAV:   2    -0.185865113927E+04    0.68334E-05   -0.16056E-04   896   0.361E-02    0.769E-02
DAV:   3    -0.185865114298E+04   -0.37159E-05   -0.54057E-05   896   0.173E-02
   1 F= -.18586511E+04 E0= -.18586511E+04  d E =-.135055E-22  mag=     5.0000

  free  energy   TOTEN  =     -1858.65114298 eV
  energy  without entropy=    -1858.65114298  energy(sigma->0) =    -1858.65114298
```

It has 4 electrons more than the nominal charges would give. It started from PET-MAD's structure, with the bonds round one or two ions bent to hold the extra charge, slightly shaken. In 34 steps F fell by 0.96 eV, E0 ended at −1858.6511 eV, and the largest force ended at 0.046 eV/Å. The cell's moment is 5.00 μB, against 0.00 without the defect.

Its atoms are Mg 1 to 4, Fe 5 to 9, Zn 10 to 13, Br 14 to 85, Ag 86 to 89 and Ba 90 to 109. These are the relaxed atoms nearest to the defect, and any others that moved far, with the moments that VASP found in their spheres.

| Atom | From the defect (Å) | Offset x, y, z (Å) | Moved (Å) | Moment (μB) |
|---|---|---|---|---|
| Fe9 (the defect's) | 0.00 | 0.00 0.00 0.00 |  | 3.65 |
| Br40 | 2.47 | 2.45 −0.25 −0.16 | 0.40 | 0.02 |
| Br69 | 2.50 | −2.20 −0.45 −1.10 | 0.97 | 0.03 |
| Br25 | 2.59 | 0.17 2.08 1.53 | 0.20 | 0.00 |
| Br16 | 2.61 | −0.27 −1.76 1.90 | 0.18 | 0.02 |
| Br32 | 2.70 | 0.26 1.86 −1.94 | 0.37 | 0.00 |
| Fe6 | 3.22 | 2.15 2.37 −0.37 | 0.39 | −3.66 |
| Br62 | 3.92 | −3.00 0.88 2.37 | 0.14 | 0.00 |
| Ba105 | 3.93 | −2.73 2.81 −0.27 | 0.30 | 0.00 |
| Ba97 | 4.30 | −0.27 −2.86 −3.20 | 0.15 | 0.00 |
| Br41 | 4.47 | 1.42 −4.20 −0.55 | 0.14 | 0.00 |
| Zn12 | 4.54 | −2.43 −2.91 2.50 | 0.20 | 0.00 |
| Br20 | 4.56 | 2.69 0.30 3.67 | 0.08 | 0.01 |
| Br84 | 4.60 | −2.17 −3.97 −0.80 | 0.16 | 0.00 |
| Br49 | 5.33 | 3.81 3.06 −2.12 | 0.30 | −0.04 |
| Br76 | 5.98 | −5.97 −0.13 −0.14 | 0.41 | −0.06 |
| Br39 | 7.36 | −6.19 −0.58 −3.94 | 0.45 | 0.00 |
| Br68 | 9.18 | −8.91 1.19 −1.87 | 0.33 | −0.02 |
| Br58 | 10.54 | 3.83 1.27 −9.73 | 0.70 | 0.05 |

These pairs are much closer than any of their kind in the perfect crystal: Fe–Fe at 3.22 Å.

VASP's levels round the last filled one were these, in eV.

```
 spin component 1
 k-point     1 :       0.2300   -0.2300    0.2080
  band No.  band energies     occupation
    420       0.4859      1.00000
    421       0.5680      1.00000
    422       0.6962      1.00000
    423       0.8177      1.00000
    424       0.8888      1.00000
    425       1.0132      1.00000
    426       3.4122      0.00000
    427       3.5879      0.00000
    428       3.8568      0.00000
    429       3.8856      0.00000
    430       3.9912      0.00000
    431       4.1881      0.00000
 spin component 2
 k-point     1 :       0.2300   -0.2300    0.2080
  band No.  band energies     occupation
    415       0.4463      1.00000
    416       0.5730      1.00000
    417       0.6924      1.00000
    418       0.7716      1.00000
    419       0.8751      1.00000
    420       0.9955      1.00000
    421       2.0283      0.00000
    422       2.0716      0.00000
    423       2.1803      0.00000
    424       2.2642      0.00000
    425       2.3657      0.00000
    426       3.0689      0.00000
```

The mean potential at the atoms differs from the perfect cell's so that −0.133 eV is added to each, and the perfect cell's highest filled level, 0.696 eV, is taken away. The shares are from VASP's projections on the atoms.

| Spin | Band | Level (eV) | Filling | Atoms spanned | Largest shares |
|---|---|---|---|---|---|
| up | 425 | 0.18 | 1.00 | 1.4 | Fe8 85%, Br68 3% |
| up | 426 | 2.58 | 0.00 | 1.2 | Fe6 93% |
| down | 420 | 0.17 | 1.00 | 1.3 | Fe7 88%, Br50 3%, Br67 3% |
| down | 421 | 1.20 | 0.00 | 1.5 | Fe5 81%, Br22 10% |

VASP's potentials at the atoms were these, in eV.

```
       1 -43.3927       2 -43.3468       3 -43.3453       4 -43.3432       5 -55.8492
       6 -53.5333       7 -53.0766       8 -53.0541       9 -53.8220      10 -42.7650
      11 -42.9529      12 -43.0912      13 -42.7540      14 -68.6391      15 -68.2489
      16 -69.0698      17 -68.4984      18 -68.1435      19 -68.3140      20 -68.4169
      21 -68.2167      22 -68.5477      23 -68.1322      24 -68.8160      25 -68.9389
      26 -67.8617      27 -68.2719      28 -68.2796      29 -68.3393      30 -67.8743
      31 -68.6401      32 -68.8173      33 -68.1968      34 -68.2867      35 -68.7036
      36 -68.1374      37 -68.2030      38 -68.3496      39 -68.3512      40 -68.7000
      41 -67.9760      42 -68.4539      43 -68.5842      44 -67.9496      45 -68.4269
      46 -68.6950      47 -68.3843      48 -68.0375      49 -68.2619      50 -67.9135
      51 -68.0818      52 -68.2296      53 -68.8623      54 -67.9822      55 -68.2103
      56 -68.2102      57 -68.1287      58 -67.7883      59 -67.9748      60 -68.4671
      61 -68.1880      62 -67.9160      63 -68.4100      64 -68.4906      65 -68.3361
      66 -68.0485      67 -68.1304      68 -68.0874      69 -68.7936      70 -68.3970
      71 -68.5724      72 -68.0538      73 -68.3287      74 -68.1168      75 -68.1793
      76 -67.7466      77 -68.0114      78 -68.7594      79 -68.2281      80 -67.8599
      81 -68.1442      82 -68.2958      83 -68.3465      84 -67.9531      85 -68.2420
      86 -80.7860      87 -80.7262      88 -80.6148      89 -80.9199      90 -43.0618
      91 -43.0740      92 -43.3234      93 -42.9573      94 -43.2270      95 -43.0074
      96 -42.9921      97 -43.2280      98 -42.9152      99 -43.2229     100 -43.0261
     101 -42.7358     102 -43.3563     103 -42.8624     104 -43.1044     105 -43.2803
     106 -42.8518     107 -43.3932     108 -43.0581     109 -43.2412
```

Fe8, 7.4 Å away, lies 2.7 V from the far atoms' median, and its moment has gone from −4.01 to −3.66 μB, so it holds a carrier. So the alignment leaves out Br61, Fe8 and Br68. Fe7, 8.4 Å away, lies 2.7 V from the far atoms' median, and its moment has gone from 4.01 to 3.67 μB, so it holds a carrier. So the alignment leaves out Br42, Fe7, Br50, Br58, Br67 and Br79.

The point-charge model gives +0.132 eV for the images. Beyond 6.96 Å the 53 remaining far atoms' potentials differ from the model's by −0.105 V, with a scatter of 0.098 V. So E_corr = 0.132 − (−1)(−0.105) = +0.028 eV.

E_defect − E_perfect = −1858.6511 − (−1846.2724) = −12.379 eV.

With the second sampling of k the same atoms gave this.

```
   1 F= -.18586456E+04 E0= -.18586456E+04  d E =-.111547E-12  mag=     5.0000
```

There the difference is −1858.6456 − (−1846.2641) = −12.381 eV. The error bar is √(0.003² + 0.098² + 0.006²), which is rounded to 0.10 eV.

Against the pure elements, with E_F = 0, E_f = −12.379 + (0.028) − (−12.443) + (−1)(0.730) = −0.64 ± 0.10 eV. It becomes −0.64 − (−3.41) = 2.77 eV when Br-rich and −0.64 − (−2.64) = 2.00 eV when Br-poor.

##### Its transition levels

Its lowest states cross where E_F = (−1.30 − (−1.90))/1 = 0.60 eV, from +1 to 0 and E_F = (−0.64 − (−1.30))/1 = 0.66 eV, from 0 to −1.

#### The Fe-on-Ba antisite, on site Ba3

##### Charge +1

VASP printed this energy after each step of the relaxation, in eV, and then these last iterations.

```
   1 F= -.18254614E+04 E0= -.18254537E+04  d E =-.154796E-01  mag=     4.9994
   1 F= -.18263113E+04 E0= -.18263111E+04  d E =-.182631E+04  mag=     4.3886
   1 F= -.18268939E+04 E0= -.18268874E+04  d E =-.129499E-01  mag=     3.5361
   1 F= -.18273744E+04 E0= -.18273687E+04  d E =-.113889E-01  mag=     5.0000
   1 F= -.18273755E+04 E0= -.18273691E+04  d E =-.127760E-01  mag=     5.0000
   1 F= -.18276968E+04 E0= -.18276918E+04  d E =-.182770E+04  mag=     5.0000
   2 F= -.18276522E+04 E0= -.18276482E+04  d E =-.182765E+04  mag=     4.9998
   3 F= -.18277681E+04 E0= -.18277637E+04  d E =-.182777E+04  mag=     5.0000
   4 F= -.18273889E+04 E0= -.18273857E+04  d E =-.182739E+04  mag=     4.9999
   5 F= -.18277716E+04 E0= -.18277674E+04  d E =-.182777E+04  mag=     5.0000
   6 F= -.18276004E+04 E0= -.18275987E+04  d E =-.182760E+04  mag=     4.9999
   7 F= -.18279059E+04 E0= -.18279034E+04  d E =-.182791E+04  mag=     4.9994
   8 F= -.18278800E+04 E0= -.18278782E+04  d E =-.182788E+04  mag=     5.0000
   9 F= -.18280427E+04 E0= -.18280409E+04  d E =-.182804E+04  mag=     4.9996
  10 F= -.18280521E+04 E0= -.18280511E+04  d E =-.182805E+04  mag=     4.9999
  11 F= -.18281250E+04 E0= -.18281247E+04  d E =-.182813E+04  mag=     4.9986
  12 F= -.18281866E+04 E0= -.18281864E+04  d E =-.182819E+04  mag=     4.9980
  13 F= -.18282058E+04 E0= -.18282056E+04  d E =-.182821E+04  mag=     4.9988
  14 F= -.18282095E+04 E0= -.18282091E+04  d E =-.182821E+04  mag=     4.9984
  15 F= -.18282290E+04 E0= -.18282286E+04  d E =-.182823E+04  mag=     4.9985
  16 F= -.18282176E+04 E0= -.18282173E+04  d E =-.182822E+04  mag=     4.9979
  17 F= -.18282260E+04 E0= -.18282258E+04  d E =-.182823E+04  mag=     4.9983
  18 F= -.18281910E+04 E0= -.18281907E+04  d E =-.182819E+04  mag=     4.9967
  19 F= -.18282424E+04 E0= -.18282420E+04  d E =-.182824E+04  mag=     4.9962
  20 F= -.18282358E+04 E0= -.18282353E+04  d E =-.182824E+04  mag=     4.9962
  21 F= -.18282376E+04 E0= -.18282374E+04  d E =-.182824E+04  mag=     4.9955
  22 F= -.18282250E+04 E0= -.18282248E+04  d E =-.182823E+04  mag=     4.9886
  23 F= -.18282484E+04 E0= -.18282481E+04  d E =-.182825E+04  mag=     4.9861
  24 F= -.18281577E+04 E0= -.18281567E+04  d E =-.182816E+04  mag=     4.9974
  25 F= -.18282604E+04 E0= -.18282599E+04  d E =-.182826E+04  mag=     4.9841
  26 F= -.18282429E+04 E0= -.18282420E+04  d E =-.182824E+04  mag=     4.9909
  27 F= -.18280881E+04 E0= -.18280873E+04  d E =-.182809E+04  mag=     4.9974
  28 F= -.18282458E+04 E0= -.18282453E+04  d E =-.182825E+04  mag=     4.9911
  29 F= -.18282527E+04 E0= -.18282524E+04  d E =-.182825E+04  mag=     4.9904
  30 F= -.18282319E+04 E0= -.18282318E+04  d E =-.182823E+04  mag=     4.9951
  31 F= -.18282664E+04 E0= -.18282662E+04  d E =-.182827E+04  mag=     4.9898
  32 F= -.18282690E+04 E0= -.18282685E+04  d E =-.182827E+04  mag=     4.9832
  33 F= -.18282690E+04 E0= -.18282680E+04  d E =-.182827E+04  mag=     4.9623
  34 F= -.18282722E+04 E0= -.18282714E+04  d E =-.182827E+04  mag=     4.9679
  35 F= -.18282587E+04 E0= -.18282584E+04  d E =-.182826E+04  mag=     4.9883
  36 F= -.18282746E+04 E0= -.18282741E+04  d E =-.182827E+04  mag=     4.9784
  37 F= -.18282757E+04 E0= -.18282753E+04  d E =-.182828E+04  mag=     4.9848
  38 F= -.18282698E+04 E0= -.18282690E+04  d E =-.182827E+04  mag=     4.9494
  39 F= -.18282716E+04 E0= -.18282709E+04  d E =-.182827E+04  mag=     4.9644
  40 F= -.18282737E+04 E0= -.18282732E+04  d E =-.182827E+04  mag=     4.9808
  41 F= -.18282730E+04 E0= -.18282725E+04  d E =-.182827E+04  mag=     4.9798
   1 F= -.18282757E+04 E0= -.18282754E+04  d E =-.501331E-03  mag=     4.9875

       N       E                     dE             d eps       ncg     rms          rms(c)
DAV:   1    -0.182827569547E+04   -0.18283E+04   -0.97422E-04   990   0.459E-02    0.105E-01
DAV:   2    -0.182827569880E+04   -0.33225E-05   -0.14715E-04   960   0.291E-02    0.820E-02
DAV:   3    -0.182827570032E+04   -0.15244E-05   -0.50619E-05   960   0.125E-02
   1 F= -.18282757E+04 E0= -.18282754E+04  d E =-.501331E-03  mag=     4.9875

  free  energy   TOTEN  =     -1828.27570032 eV
  energy  without entropy=    -1828.27519899  energy(sigma->0) =    -1828.27544965
```

It started from the perfect crystal's positions, slightly shaken. In 47 steps F fell by 2.81 eV, E0 ended at −1828.2755 eV, and the largest force ended at 0.089 eV/Å. The cell's moment is 5.00 μB, against 0.00 without the defect.

Its atoms are Mg 1 to 4, Fe 5 to 9, Zn 10 to 13, Br 14 to 85, Ag 86 to 89 and Ba 90 to 108. These are the relaxed atoms nearest to the defect, and any others that moved far, with the moments that VASP found in their spheres.

| Atom | From the defect (Å) | Offset x, y, z (Å) | Moved (Å) | Moment (μB) |
|---|---|---|---|---|
| Fe6 (the defect's) | 0.00 | 0.00 0.00 0.00 | 1.11 | 3.70 |
| Br30 | 2.54 | −0.88 −0.07 2.38 | 0.88 | 0.04 |
| Br54 | 2.61 | 2.56 −0.50 −0.23 | 0.70 | 0.04 |
| Br28 | 2.65 | 0.08 2.58 −0.61 | 1.12 | 0.04 |
| Br37 | 2.67 | −0.32 −2.65 −0.06 | 0.25 | 0.02 |
| Br29 | 2.69 | −2.49 0.00 −1.00 | 0.24 | 0.03 |
| Br17 | 3.17 | 0.62 0.05 −3.11 | 0.35 | 0.02 |
| Mg2 | 3.57 | −1.64 −2.21 −2.28 | 0.32 | 0.00 |
| Zn10 | 3.92 | −0.12 2.39 −3.11 | 0.29 | 0.00 |
| Br59 | 4.38 | 2.38 −1.43 3.38 | 0.67 | −0.06 |
| Ba92 | 4.57 | −4.12 0.58 1.88 | 0.22 | 0.00 |
| Br15 | 4.59 | −2.39 3.35 2.03 | 0.24 | 0.01 |
| Br57 | 4.84 | 3.83 2.95 −0.21 | 0.62 | 0.14 |
| Ba105 | 4.86 | 2.67 −3.88 −1.20 | 0.08 | 0.00 |
| Ag86 | 5.80 | −3.61 4.54 0.16 | 0.31 | 0.01 |
| Br45 | 6.35 | −3.65 0.74 5.14 | 0.37 | 0.01 |
| Ag88 | 7.51 | 6.09 4.40 −0.14 | 0.37 | 0.27 |

VASP's levels round the last filled one were these, in eV.

```
 spin component 1
 k-point     1 :       0.2300   -0.2300    0.2080
  band No.  band energies     occupation
    414       0.1741      1.00000
    415       0.2408      1.00000
    416       0.3226      1.00000
    417       0.5948      1.00000
    418       0.6597      0.99989
    419       0.6702      0.99835
    420       1.9426      0.00000
    421       1.9840      0.00000
    422       2.0834      0.00000
    423       2.1248      0.00000
    424       2.1657      0.00000
    425       2.1809      0.00000
 spin component 2
 k-point     1 :       0.2300   -0.2300    0.2080
  band No.  band energies     occupation
    409       0.1694      1.00000
    410       0.2466      1.00000
    411       0.3860      1.00000
    412       0.5989      1.00000
    413       0.6398      1.00000
    414       0.6746      0.99573
    415       0.7472      0.00604
    416       1.9609      0.00000
    417       1.9841      0.00000
    418       2.0391      0.00000
    419       2.0603      0.00000
    420       2.1325      0.00000
```

The mean potential at the atoms differs from the perfect cell's so that +0.079 eV is added to each, and the perfect cell's highest filled level, 0.696 eV, is taken away. The shares are from VASP's projections on the atoms.

| Spin | Band | Level (eV) | Filling | Atoms spanned | Largest shares |
|---|---|---|---|---|---|
| up | 419 | 0.05 | 1.00 | 6.9 | Ag87 29%, Ag86 20%, Br33 7% |
| up | 420 | 1.33 | 0.00 | 1.3 | Fe7 86%, Br40 7%, Br49 3% |
| down | 414 | 0.06 | 1.00 | 4 | Ag87 47%, Br33 12%, Br38 10% |
| down | 415 | 0.13 | 0.01 | 5.2 | Ag88 36%, Br57 16%, Br51 13% |

The defect, or an ion beside it, has taken one or more electrons from the host, each of which leaves a hole. The orbital that holds the hole, or part of it, spans 5.2 atoms and lies near the valence band's edge, so the hole has gone to the band. From this start the defect doesn't localise that carrier, so this isn't counted as a charge state of its own. The carrier is taken as free, which leaves out any weaker binding.

##### Charge +1, another start, from Ba4

VASP printed this energy after each step of the relaxation, in eV, and then these last iterations.

```
   1 F= -.18258852E+04 E0= -.18258771E+04  d E =-.162198E-01  mag=     4.2926
   1 F= -.18266133E+04 E0= -.18266054E+04  d E =-.182661E+04  mag=     3.5448
   2 F= -.18270633E+04 E0= -.18270555E+04  d E =-.182706E+04  mag=     3.5412
   3 F= -.18273276E+04 E0= -.18273199E+04  d E =-.182733E+04  mag=     3.5604
   4 F= -.18275046E+04 E0= -.18274972E+04  d E =-.182750E+04  mag=     3.6248
   5 F= -.18276242E+04 E0= -.18276173E+04  d E =-.182762E+04  mag=     4.0310
   1 F= -.18276197E+04 E0= -.18276133E+04  d E =-.128894E-01  mag=     4.9096
   1 F= -.18276300E+04 E0= -.18276248E+04  d E =-.104182E-01  mag=     5.0000
   1 F= -.18277219E+04 E0= -.18277159E+04  d E =-.182772E+04  mag=     5.0000
   2 F= -.18273133E+04 E0= -.18273075E+04  d E =-.182731E+04  mag=     5.0000
   3 F= -.18276627E+04 E0= -.18276567E+04  d E =-.182766E+04  mag=     5.0000
   4 F= -.18277267E+04 E0= -.18277208E+04  d E =-.182773E+04  mag=     5.0000
   5 F= -.18275973E+04 E0= -.18275916E+04  d E =-.182760E+04  mag=     5.0000
   6 F= -.18277121E+04 E0= -.18277064E+04  d E =-.182771E+04  mag=     5.0000
   7 F= -.18276444E+04 E0= -.18276391E+04  d E =-.182764E+04  mag=     5.0000
   8 F= -.18277463E+04 E0= -.18277408E+04  d E =-.182775E+04  mag=     5.0000
   9 F= -.18277308E+04 E0= -.18277252E+04  d E =-.182773E+04  mag=     5.0000
  10 F= -.18277562E+04 E0= -.18277504E+04  d E =-.182776E+04  mag=     4.9998
  11 F= -.18261289E+04 E0= -.18261235E+04  d E =-.182613E+04  mag=     5.0000
  12 F= -.18277378E+04 E0= -.18277322E+04  d E =-.182774E+04  mag=     5.0000
  13 F= -.18276317E+04 E0= -.18276262E+04  d E =-.182763E+04  mag=     5.0000
  14 F= -.18274660E+04 E0= -.18274611E+04  d E =-.182747E+04  mag=     5.0000
  15 F= -.18274951E+04 E0= -.18274899E+04  d E =-.182750E+04  mag=     5.0000
  16 F= -.18269997E+04 E0= -.18269948E+04  d E =-.182700E+04  mag=     4.9913
  17 F= -.18275461E+04 E0= -.18275411E+04  d E =-.182755E+04  mag=     5.0000
   1 F= -.18276915E+04 E0= -.18276868E+04  d E =-.929047E-02  mag=     5.0000
   1 F= -.18277724E+04 E0= -.18277675E+04  d E =-.975631E-02  mag=     5.0000

       N       E                     dE             d eps       ncg     rms          rms(c)
DAV:   1    -0.182777636567E+04   -0.18278E+04   -0.43879E-02  1725   0.159E-01    0.166E+00
DAV:   2    -0.182777326753E+04    0.30981E-02   -0.21995E-03  1035   0.958E-02    0.142E+00
DAV:   3    -0.182777241786E+04    0.84967E-03   -0.15192E-03   960   0.551E-02
   1 F= -.18277724E+04 E0= -.18277675E+04  d E =-.975631E-02  mag=     5.0000

  free  energy   TOTEN  =     -1827.77241786 eV
  energy  without entropy=    -1827.76266155  energy(sigma->0) =    -1827.76753970
```

It started from the perfect crystal's positions, slightly shaken. In 27 steps F fell by 1.89 eV, E0 ended at −1827.7675 eV, and the largest force ended at 0.260 eV/Å. The relaxation hadn't ended, with about 0.06 eV still to gain, so the energy is an upper bound. The cell's moment is 5.00 μB, against 0.00 without the defect.

Its atoms are Mg 1 to 4, Fe 5 to 9, Zn 10 to 13, Br 14 to 85, Ag 86 to 89 and Ba 90 to 108. These are the relaxed atoms nearest to the defect, and any others that moved far, with the moments that VASP found in their spheres.

| Atom | From the defect (Å) | Offset x, y, z (Å) | Moved (Å) | Moment (μB) |
|---|---|---|---|---|
| Fe6 (the defect's) | 0.00 | 0.00 0.00 0.00 | 0.74 | 3.71 |
| Br23 | 2.52 | −1.99 −0.33 1.50 | 1.25 | 0.04 |
| Br30 | 2.60 | 2.07 −0.69 1.41 | 0.57 | 0.04 |
| Br29 | 2.64 | 1.42 −0.04 −2.22 | 0.10 | 0.03 |
| Br15 | 2.83 | 1.30 2.46 0.54 | 0.65 | 0.10 |
| Br18 | 2.85 | −1.83 −1.13 −1.87 | 0.20 | 0.03 |
| Br21 | 3.55 | −1.88 2.53 −1.64 | 0.16 | 0.06 |
| Br49 | 3.75 | 0.12 −3.74 0.29 | 0.29 | −0.09 |
| Br45 | 4.24 | 0.18 0.67 4.18 | 0.23 | 0.01 |
| Ag86 | 4.25 | 0.60 3.96 −1.43 | 0.20 | 0.18 |
| Br22 | 4.37 | −1.55 3.18 2.57 | 0.23 | 0.27 |
| Ba92 | 4.46 | 4.39 0.53 −0.62 | 0.15 | 0.00 |
| Ba101 | 4.58 | −4.49 0.54 −0.71 | 0.22 | 0.00 |
| Ba93 | 4.67 | −1.16 0.87 −4.43 | 0.12 | 0.00 |

VASP's levels round the last filled one were these, in eV.

```
 spin component 1
 k-point     1 :       0.2300   -0.2300    0.2080
  band No.  band energies     occupation
    414       0.2455      1.00000
    415       0.3956      1.00000
    416       0.4206      1.00000
    417       0.4630      1.00000
    418       0.5344      1.00000
    419       0.5684      1.00000
    420       1.9343      0.00000
    421       1.9639      0.00000
    422       1.9757      0.00000
    423       1.9974      0.00000
    424       2.0873      0.00000
    425       2.0998      0.00000
 spin component 2
 k-point     1 :       0.2300   -0.2300    0.2080
  band No.  band energies     occupation
    409       0.1820      1.00000
    410       0.3298      1.00000
    411       0.4904      1.00000
    412       0.5916      0.99998
    413       0.6079      0.99835
    414       0.6416      0.71096
    415       0.6573      0.29071
    416       1.9597      0.00000
    417       1.9841      0.00000
    418       2.1017      0.00000
    419       2.1589      0.00000
    420       2.2405      0.00000
```

The mean potential at the atoms differs from the perfect cell's so that +0.067 eV is added to each, and the perfect cell's highest filled level, 0.696 eV, is taken away. The shares are from VASP's projections on the atoms.

| Spin | Band | Level (eV) | Filling | Atoms spanned | Largest shares |
|---|---|---|---|---|---|
| up | 419 | −0.06 | 1.00 | 4.2 | Ag89 45%, Br69 11%, Br74 11% |
| up | 420 | 1.31 | 0.00 | 1.5 | Fe9 80%, Br76 11%, Br68 3% |
| down | 414 | 0.01 | 0.71 | 7.5 | Ag87 31%, Br33 11%, Br38 8% |
| down | 415 | 0.03 | 0.29 | 7.4 | Ag86 31%, Br15 12%, Br21 8% |

The defect, or an ion beside it, has taken one or more electrons from the host, each of which leaves a hole. The orbital that holds the hole, or part of it, spans 7.5 atoms and lies near the valence band's edge, so the hole has gone to the band. From this start the defect doesn't localise that carrier, so this isn't counted as a charge state of its own. The carrier is taken as free, which leaves out any weaker binding.

##### Charge 0

VASP printed this energy after each step of the relaxation, in eV, and then these last iterations.

```
   1 F= -.18267531E+04 E0= -.18267531E+04  d E =-.163616E-35  mag=     4.0000
   1 F= -.18271256E+04 E0= -.18271256E+04  d E =-.170840E-13  mag=     4.0000
   1 F= -.18272853E+04 E0= -.18272853E+04  d E =-.908512E-29  mag=     4.0000
   1 F= -.18273560E+04 E0= -.18273560E+04  d E =-.243040E-16  mag=     4.0011
   1 F= -.18273543E+04 E0= -.18273543E+04  d E =-.223722E-32  mag=     4.0169
   1 F= -.18273739E+04 E0= -.18273739E+04  d E =-.182737E+04  mag=     4.0000
   2 F= -.18273982E+04 E0= -.18273982E+04  d E =-.182740E+04  mag=     4.0000
   3 F= -.18274215E+04 E0= -.18274215E+04  d E =-.182742E+04  mag=     4.0000
   4 F= -.18274343E+04 E0= -.18274343E+04  d E =-.182743E+04  mag=     4.0000
   5 F= -.18274395E+04 E0= -.18274395E+04  d E =-.182744E+04  mag=     4.0000
   6 F= -.18274405E+04 E0= -.18274405E+04  d E =-.182744E+04  mag=     4.0000
   7 F= -.18274411E+04 E0= -.18274411E+04  d E =-.182744E+04  mag=     4.0000
   8 F= -.18274417E+04 E0= -.18274417E+04  d E =-.182744E+04  mag=     4.0000
   9 F= -.18274429E+04 E0= -.18274429E+04  d E =-.182744E+04  mag=     4.0000
  10 F= -.18274421E+04 E0= -.18274421E+04  d E =-.182744E+04  mag=     4.0000
  11 F= -.18274418E+04 E0= -.18274418E+04  d E =-.182744E+04  mag=     4.0000
  12 F= -.18274427E+04 E0= -.18274427E+04  d E =-.182744E+04  mag=     4.0000
   1 F= -.18274441E+04 E0= -.18274441E+04  d E =-.146725E-17  mag=     4.0000

       N       E                     dE             d eps       ncg     rms          rms(c)
...
DAV:   5    -0.182745928104E+04    0.42759E-02   -0.13635E-01  2190   0.567E-01    0.591E-01
DAV:   6    -0.182745535495E+04    0.39261E-02   -0.13940E-02  2385   0.247E-01    0.388E-01
DAV:   7    -0.182745037832E+04    0.49766E-02   -0.20733E-03  2010   0.193E-01    0.220E-01
DAV:   8    -0.182744447556E+04    0.59028E-02   -0.80230E-03  2295   0.332E-01    0.164E-01
DAV:   9    -0.182744414311E+04    0.33245E-03   -0.96143E-03  1980   0.156E-01    0.175E-01
DAV:  10    -0.182744409727E+04    0.45846E-04   -0.21422E-03  1755   0.677E-02
   1 F= -.18274441E+04 E0= -.18274441E+04  d E =-.146725E-17  mag=     4.0000

  free  energy   TOTEN  =     -1827.44409727 eV
  energy  without entropy=    -1827.44409727  energy(sigma->0) =    -1827.44409727
```

It has 1 electron more than the nominal charges would give. It started from PET-MAD's structure, with the bonds round one or two ions bent to hold the extra charge, slightly shaken. In 18 steps F fell by 0.69 eV, E0 ended at −1827.4441 eV, and the largest force ended at 0.074 eV/Å. The cell's moment is 4.00 μB, against 0.00 without the defect.

Its atoms are Mg 1 to 4, Fe 5 to 9, Zn 10 to 13, Br 14 to 85, Ag 86 to 89 and Ba 90 to 108. These are the relaxed atoms nearest to the defect, and any others that moved far, with the moments that VASP found in their spheres.

| Atom | From the defect (Å) | Offset x, y, z (Å) | Moved (Å) | Moment (μB) |
|---|---|---|---|---|
| Fe6 (the defect's) | 0.00 | 0.00 0.00 0.00 | 1.18 | 3.69 |
| Br30 | 2.58 | −0.87 −0.05 2.43 | 0.95 | 0.03 |
| Br54 | 2.60 | 2.53 −0.60 −0.12 | 0.68 | 0.03 |
| Br28 | 2.67 | −0.12 2.62 −0.52 | 0.98 | 0.02 |
| Br29 | 2.69 | −2.54 −0.04 −0.90 | 0.27 | 0.03 |
| Br37 | 2.70 | −0.38 −2.67 0.06 | 0.28 | 0.02 |
| Br17 | 2.99 | 0.57 0.06 −2.94 | 0.32 | 0.02 |
| Mg2 | 3.53 | −1.67 −2.23 −2.17 | 0.34 | 0.00 |
| Zn10 | 3.83 | −0.18 2.40 −2.98 | 0.28 | 0.00 |
| Br59 | 4.47 | 2.41 −1.38 3.50 | 0.63 | −0.06 |
| Ba92 | 4.60 | −4.10 0.58 2.00 | 0.23 | 0.00 |
| Br57 | 4.61 | 3.63 2.84 −0.09 | 0.39 | 0.00 |
| Br15 | 4.69 | −2.41 3.35 2.22 | 0.23 | 0.01 |
| Ba105 | 4.81 | 2.63 −3.87 −1.12 | 0.04 | 0.00 |
| Br45 | 6.44 | −3.65 0.75 5.26 | 0.36 | 0.01 |

These pairs are much closer than any of their kind in the perfect crystal: Fe–Mg at 3.53 Å.

VASP's levels round the last filled one were these, in eV.

```
 spin component 1
 k-point     1 :       0.2300   -0.2300    0.2080
  band No.  band energies     occupation
    414       0.2130      1.00000
    415       0.2864      1.00000
    416       0.5505      1.00000
    417       0.6365      1.00000
    418       0.6564      1.00000
    419       1.0192      1.00000
    420       1.8654      0.00000
    421       1.9069      0.00000
    422       2.0103      0.00000
    423       2.1057      0.00000
    424       2.1397      0.00000
    425       2.1617      0.00000
 spin component 2
 k-point     1 :       0.2300   -0.2300    0.2080
  band No.  band energies     occupation
    410       0.2700      1.00000
    411       0.4142      1.00000
    412       0.5545      1.00000
    413       0.6236      1.00000
    414       0.6433      1.00000
    415       1.0165      1.00000
    416       1.9394      0.00000
    417       2.0059      0.00000
    418       2.0258      0.00000
    419       2.0873      0.00000
    420       2.1180      0.00000
    421       2.1672      0.00000
```

The mean potential at the atoms differs from the perfect cell's so that +0.057 eV is added to each, and the perfect cell's highest filled level, 0.696 eV, is taken away. The shares are from VASP's projections on the atoms.

| Spin | Band | Level (eV) | Filling | Atoms spanned | Largest shares |
|---|---|---|---|---|---|
| up | 419 | 0.38 | 1.00 | 3.5 | Ag88 49%, Br57 14%, Br51 12% |
| up | 420 | 1.23 | 0.00 | 1.4 | Fe7 86%, Br40 7% |
| down | 415 | 0.38 | 1.00 | 3.5 | Ag88 49%, Br57 14%, Br51 12% |
| down | 416 | 1.30 | 0.00 | 1.4 | Fe5 84%, Br22 8%, Br31 3% |

E_defect − E_perfect = −1827.4441 − (−1846.2724) = 18.828 eV.

With the second sampling of k the same atoms gave this.

```
   1 F= -.18274358E+04 E0= -.18274358E+04  d E =-.640137E-24  mag=     3.9999
```

There the difference is −1827.4358 − (−1846.2641) = 18.828 eV. The error bar is √(0.000² + 0.004²), which is rounded to 0.01 eV.

Against the pure elements, with E_F = 0, E_f = 18.828 + (−26.194) − (−12.443) = 5.08 ± 0.01 eV. It becomes 5.08 + (−7.55) − (−3.41) = 0.94 eV when Br-rich and 5.08 + (−7.03) − (−2.64) = 0.68 eV when Br-poor.

##### Charge 0, another start, from Ba4

VASP printed this energy after each step of the relaxation, in eV, and then these last iterations.

```
   1 F= -.18270004E+04 E0= -.18270004E+04  d E =-.711803E-16  mag=     3.9998
   1 F= -.18269963E+04 E0= -.18269963E+04  d E =-.431111E-16  mag=     4.0000
   1 F= -.18272382E+04 E0= -.18272382E+04  d E =-.730347E-34  mag=     4.0000
   1 F= -.18272997E+04 E0= -.18272997E+04  d E =-.335785E-20  mag=     4.0000
   1 F= -.18273904E+04 E0= -.18273904E+04  d E =-.632598E-25  mag=     4.0000
   1 F= -.18274035E+04 E0= -.18274035E+04  d E =-.376650E-28  mag=     4.0000
   1 F= -.18274098E+04 E0= -.18274098E+04  d E =-.273993E-32  mag=     4.0000
   1 F= -.18274177E+04 E0= -.18274177E+04  d E =-.288232E-26  mag=     4.0000
   1 F= -.18254643E+04 E0= -.18254643E+04  d E =-.681627E-11  mag=     8.0043
   1 F= -.18257659E+04 E0= -.18257659E+04  d E =-.219287E-25  mag=     7.9989
   1 F= -.18271047E+04 E0= -.18271047E+04  d E =-.192014E-23  mag=     3.9982
   1 F= -.18274097E+04 E0= -.18274097E+04  d E =-.139289E-32  mag=     3.9974
   1 F= -.18274209E+04 E0= -.18274209E+04  d E =-.290254E-36  mag=     3.9999

       N       E                     dE             d eps       ncg     rms          rms(c)
...
DAV:  11    -0.182742653619E+04    0.19275E-01   -0.66383E-02  2320   0.724E-01    0.505E-01
DAV:  12    -0.182742302142E+04    0.35148E-02   -0.48143E-02  2288   0.530E-01    0.583E-01
DAV:  13    -0.182742291107E+04    0.11035E-03   -0.13099E-02  2136   0.236E-01    0.321E-01
DAV:  14    -0.182742093398E+04    0.19771E-02   -0.66069E-03  2144   0.282E-01    0.358E-01
DAV:  15    -0.182742085564E+04    0.78340E-04   -0.63016E-03  2208   0.187E-01    0.169E-01
DAV:  16    -0.182742090288E+04   -0.47246E-04   -0.11906E-03  1432   0.812E-02
   1 F= -.18274209E+04 E0= -.18274209E+04  d E =-.290254E-36  mag=     3.9999

  free  energy   TOTEN  =     -1827.42090288 eV
  energy  without entropy=    -1827.42090288  energy(sigma->0) =    -1827.42090288
```

It has 1 electron more than the nominal charges would give. It started from PET-OMat's structure, with the bonds round one or two ions bent to hold the extra charge, slightly shaken. In 13 steps F fell by 0.42 eV, E0 ended at −1827.4209 eV, and the largest force ended at 0.054 eV/Å. The cell's moment is 4.00 μB, against 0.00 without the defect.

Its atoms are Mg 1 to 4, Fe 5 to 9, Zn 10 to 13, Br 14 to 85, Ag 86 to 89 and Ba 90 to 108. These are the relaxed atoms nearest to the defect, and any others that moved far, with the moments that VASP found in their spheres.

| Atom | From the defect (Å) | Offset x, y, z (Å) | Moved (Å) | Moment (μB) |
|---|---|---|---|---|
| Fe6 (the defect's) | 0.00 | 0.00 0.00 0.00 | 1.27 | 3.69 |
| Br23 | 2.48 | −2.13 −1.28 −0.04 | 1.10 | 0.04 |
| Br45 | 2.54 | 0.15 −0.09 2.53 | 0.34 | 0.03 |
| Br15 | 2.54 | 1.43 1.89 −0.91 | 0.28 | 0.03 |
| Br30 | 2.55 | 2.09 −1.46 −0.18 | 0.45 | 0.03 |
| Br22 | 2.95 | −1.75 2.23 0.78 | 0.10 | 0.21 |
| Zn11 | 4.06 | 2.43 −0.45 3.22 | 0.20 | 0.00 |
| Br21 | 4.30 | −2.03 1.73 −3.37 | 0.19 | 0.00 |
| Ag86 | 4.35 | 0.40 3.09 −3.04 | 0.23 | 0.01 |
| Br29 | 4.39 | 1.40 −1.01 −4.03 | 0.09 | 0.00 |
| Br24 | 4.40 | 0.01 −3.91 2.02 | 0.04 | −0.07 |
| Br18 | 4.60 | −2.05 −1.98 −3.61 | 0.09 | 0.00 |
| Ba98 | 4.66 | −2.61 −1.85 3.39 | 0.06 | 0.00 |
| Br49 | 4.68 | 0.00 −4.47 −1.38 | 0.17 | −0.14 |

On the way, 2 of the magnetic ions' moments turned over, so this energy also has that change of spin order in it.

VASP's levels round the last filled one were these, in eV.

```
 spin component 1
 k-point     1 :       0.2300   -0.2300    0.2080
  band No.  band energies     occupation
    414       0.1195      1.00000
    415       0.2665      1.00000
    416       0.5595      1.00000
    417       0.6079      1.00000
    418       0.6550      1.00000
    419       0.7116      1.00000
    420       1.9858      0.00000
    421       2.0157      0.00000
    422       2.0369      0.00000
    423       2.0570      0.00000
    424       2.1253      0.00000
    425       2.1642      0.00000
 spin component 2
 k-point     1 :       0.2300   -0.2300    0.2080
  band No.  band energies     occupation
    410       0.2611      1.00000
    411       0.4148      1.00000
    412       0.5508      1.00000
    413       0.5972      1.00000
    414       0.6607      1.00000
    415       0.7341      1.00000
    416       1.8990      0.00000
    417       1.9265      0.00000
    418       1.9422      0.00000
    419       1.9694      0.00000
    420       2.0442      0.00000
    421       2.0586      0.00000
```

The mean potential at the atoms differs from the perfect cell's so that +0.051 eV is added to each, and the perfect cell's highest filled level, 0.696 eV, is taken away. The shares are from VASP's projections on the atoms.

| Spin | Band | Level (eV) | Filling | Atoms spanned | Largest shares |
|---|---|---|---|---|---|
| up | 419 | 0.07 | 1.00 | 3.6 | Ag87 49%, Br33 12%, Br38 11% |
| up | 420 | 1.34 | 0.00 | 1.5 | Fe8 80%, Br58 8%, Fe7 4% |
| down | 415 | 0.09 | 1.00 | 3.6 | Ag87 49%, Br33 12%, Br38 11% |
| down | 416 | 1.25 | 0.00 | 1.7 | Fe9 76%, Br76 10%, Fe5 5% |

E_defect − E_perfect = −1827.4209 − (−1846.2724) = 18.852 eV.

With the second sampling of k the same atoms gave this.

```
   1 F= -.18274133E+04 E0= -.18274133E+04  d E =-.122017E-26  mag=     4.0000
```

There the difference is −1827.4133 − (−1846.2641) = 18.851 eV. The error bar is √(0.001² + 0.004²), which is rounded to 0.01 eV.

Against the pure elements, with E_F = 0, E_f = 18.852 + (−26.194) − (−12.443) = 5.10 ± 0.01 eV. It becomes 5.10 + (−7.55) − (−3.41) = 0.96 eV when Br-rich and 5.10 + (−7.03) − (−2.64) = 0.71 eV when Br-poor. The first start shown for this charge has a formation energy lower by 0.023 eV, and that one counts.

#### The Fe-on-Mg antisite, on site Mg1

##### Charge +1

VASP printed this energy after each step of the relaxation, in eV, and then these last iterations.

```
   1 F= -.18534186E+04 E0= -.18534119E+04  d E =-.133565E-01  mag=    -5.0000
   1 F= -.18534143E+04 E0= -.18534081E+04  d E =-.123858E-01  mag=    -4.6057
   1 F= -.18532341E+04 E0= -.18532264E+04  d E =-.185323E+04  mag=    -4.6912
   2 F= -.18520386E+04 E0= -.18520343E+04  d E =-.185204E+04  mag=    -4.6240
   3 F= -.18532082E+04 E0= -.18532029E+04  d E =-.185321E+04  mag=    -4.7841
   4 F= -.18518751E+04 E0= -.18518751E+04  d E =-.185188E+04  mag=    -5.0000
   5 F= -.18532256E+04 E0= -.18532256E+04  d E =-.185323E+04  mag=    -5.0000
   6 F= -.18533752E+04 E0= -.18533752E+04  d E =-.185338E+04  mag=    -5.0000
   7 F= -.18535264E+04 E0= -.18535264E+04  d E =-.185353E+04  mag=    -5.0000
   8 F= -.18535894E+04 E0= -.18535894E+04  d E =-.185359E+04  mag=    -5.0000
   9 F= -.18536255E+04 E0= -.18536255E+04  d E =-.185363E+04  mag=    -5.0000
  10 F= -.18536441E+04 E0= -.18536441E+04  d E =-.185364E+04  mag=    -5.0000
  11 F= -.18536559E+04 E0= -.18536559E+04  d E =-.185366E+04  mag=    -5.0000
  12 F= -.18536680E+04 E0= -.18536680E+04  d E =-.185367E+04  mag=    -5.0000
  13 F= -.18536741E+04 E0= -.18536741E+04  d E =-.185367E+04  mag=    -5.0000
  14 F= -.18536726E+04 E0= -.18536726E+04  d E =-.185367E+04  mag=    -5.0000
  15 F= -.18536889E+04 E0= -.18536889E+04  d E =-.185369E+04  mag=    -5.0000
  16 F= -.18536799E+04 E0= -.18536799E+04  d E =-.185368E+04  mag=    -5.0000
  17 F= -.18536942E+04 E0= -.18536942E+04  d E =-.185369E+04  mag=    -5.0000
  18 F= -.18536589E+04 E0= -.18536589E+04  d E =-.185366E+04  mag=    -5.0000
  19 F= -.18537025E+04 E0= -.18537025E+04  d E =-.185370E+04  mag=    -5.0000
  20 F= -.18537011E+04 E0= -.18537011E+04  d E =-.185370E+04  mag=    -5.0000
  21 F= -.18537004E+04 E0= -.18537004E+04  d E =-.185370E+04  mag=    -5.0000
  22 F= -.18536951E+04 E0= -.18536951E+04  d E =-.185370E+04  mag=    -5.0000
  23 F= -.18536979E+04 E0= -.18536979E+04  d E =-.185370E+04  mag=    -5.0000
  24 F= -.18536207E+04 E0= -.18536207E+04  d E =-.185362E+04  mag=    -5.0000
  25 F= -.18536999E+04 E0= -.18536999E+04  d E =-.185370E+04  mag=    -5.0000
  26 F= -.18537030E+04 E0= -.18537030E+04  d E =-.185370E+04  mag=    -5.0000
   1 F= -.18537034E+04 E0= -.18537034E+04  d E =-.115536E-26  mag=    -5.0000

       N       E                     dE             d eps       ncg     rms          rms(c)
DAV:   1    -0.185370340565E+04   -0.18537E+04   -0.18820E-05   960   0.138E-02    0.199E-02
DAV:   2    -0.185370340555E+04    0.10047E-06   -0.62968E-06   960   0.667E-03    0.128E-02
DAV:   3    -0.185370340566E+04   -0.11353E-06   -0.18572E-06   915   0.265E-03
   1 F= -.18537034E+04 E0= -.18537034E+04  d E =-.115536E-26  mag=    -5.0000

  free  energy   TOTEN  =     -1853.70340566 eV
  energy  without entropy=    -1853.70340566  energy(sigma->0) =    -1853.70340566
```

At this charge every ion could keep its nominal one. It started from the perfect crystal's positions, slightly shaken. In 29 steps F fell by 0.28 eV, E0 ended at −1853.7034 eV, and the largest force ended at 0.042 eV/Å. The cell's moment is −5.00 μB, against 0.00 without the defect.

Its atoms are Mg 1 to 3, Fe 4 to 8, Zn 9 to 12, Br 13 to 84, Ag 85 to 88 and Ba 89 to 108. These are the relaxed atoms nearest to the defect, and any others that moved far, with the moments that VASP found in their spheres.

| Atom | From the defect (Å) | Offset x, y, z (Å) | Moved (Å) | Moment (μB) |
|---|---|---|---|---|
| Fe4 (the defect's) | 0.00 | 0.00 0.00 0.00 | 0.14 | −4.03 |
| Br19 | 2.43 | −1.68 −1.74 0.22 | 0.27 | −0.14 |
| Br25 | 2.46 | 1.56 −1.38 −1.30 | 0.06 | −0.13 |
| Br18 | 2.48 | 1.26 −0.49 2.08 | 0.16 | −0.11 |
| Br46 | 2.55 | −1.00 2.03 1.17 | 0.11 | −0.09 |
| Br23 | 2.58 | −0.91 1.02 −2.20 | 0.09 | −0.14 |
| Br34 | 3.15 | 2.13 2.19 −0.75 | 0.05 | −0.03 |
| Ag85 | 4.16 | −0.91 −3.43 2.17 | 0.12 | −0.01 |
| Ba96 | 4.46 | 2.01 2.80 2.83 | 0.15 | 0.00 |
| Ba94 | 4.58 | 2.22 0.47 −3.98 | 0.11 | 0.00 |
| Fe6 | 4.62 | −2.52 −0.29 −3.86 | 0.05 | −4.01 |
| Br39 | 4.64 | −1.76 −2.46 −3.51 | 0.05 | −0.21 |
| Br24 | 4.69 | −4.23 0.01 −2.03 | 0.04 | −0.09 |
| Br30 | 4.72 | −2.46 −1.28 3.82 | 0.05 | 0.10 |

VASP's levels round the last filled one were these, in eV.

```
 spin component 1
 k-point     1 :       0.2300   -0.2300    0.2080
  band No.  band energies     occupation
    413       0.1341      1.00000
    414       0.1568      1.00000
    415       0.5194      1.00000
    416       0.7116      1.00000
    417       0.7253      1.00000
    418       0.7307      1.00000
    419       1.5877      0.00000
    420       1.6920      0.00000
    421       1.7002      0.00000
    422       1.8548      0.00000
    423       1.8979      0.00000
    424       1.9944      0.00000
 spin component 2
 k-point     1 :       0.2300   -0.2300    0.2080
  band No.  band energies     occupation
    418       0.1186      1.00000
    419       0.1647      1.00000
    420       0.5205      1.00000
    421       0.7099      1.00000
    422       0.7257      1.00000
    423       0.7377      1.00000
    424       1.9951      0.00000
    425       2.0186      0.00000
    426       2.0382      0.00000
    427       2.0552      0.00000
    428       2.1445      0.00000
    429       2.1630      0.00000
```

The mean potential at the atoms differs from the perfect cell's so that +0.007 eV is added to each, and the perfect cell's highest filled level, 0.696 eV, is taken away. The shares are from VASP's projections on the atoms.

| Spin | Band | Level (eV) | Filling | Atoms spanned | Largest shares |
|---|---|---|---|---|---|
| up | 418 | 0.04 | 1.00 | 7.5 | Ag86 28%, Ag88 18%, Br32 7% |
| up | 419 | 0.90 | 0.00 | 1.5 | Fe4 81%, Fe6 6%, Br19 4% |
| up | 420 | 1.00 | 0.00 | 1.4 | Fe4 84%, Br19 5%, Br25 3% |
| up | 421 | 1.01 | 0.00 | 1.4 | Fe4 84%, Br19 6% |
| up | 422 | 1.17 | 0.00 | 3 | Fe4 48%, Fe6 31%, Br25 4% |
| down | 423 | 0.05 | 1.00 | 6.5 | Ag86 31%, Ag88 20%, Br32 7% |
| down | 424 | 1.31 | 0.00 | 1.5 | Fe5 80%, Br21 11% |

VASP's potentials at the atoms were these, in eV.

```
       1 -43.3979       2 -43.4036       3 -43.4129       4 -56.2960       5 -55.8992
       6 -55.9191       7 -55.8734       8 -55.8561       9 -42.8120      10 -42.8317
      11 -42.7860      12 -42.7791      13 -68.6223      14 -68.1875      15 -68.3127
      16 -68.6419      17 -68.0417      18 -68.8296      19 -69.1191      20 -68.4111
      21 -68.5667      22 -67.9873      23 -69.0575      24 -68.7692      25 -68.6824
      26 -68.3140      27 -68.4145      28 -68.3543      29 -67.9514      30 -68.6670
      31 -68.7085      32 -68.1693      33 -68.2988      34 -68.7634      35 -68.0682
      36 -68.2867      37 -68.3414      38 -68.2208      39 -68.6235      40 -67.9524
      41 -68.7842      42 -68.6450      43 -67.9507      44 -68.3108      45 -68.3518
      46 -68.7948      47 -67.9023      48 -68.7087      49 -68.6535      50 -68.1790
      51 -68.3362      52 -68.6057      53 -67.9947      54 -68.2724      55 -68.3848
      56 -68.2464      57 -68.5492      58 -67.9840      59 -68.7838      60 -68.6739
      61 -67.9462      62 -68.2779      63 -68.3803      64 -68.3489      65 -67.9286
      66 -68.6499      67 -68.6071      68 -68.2130      69 -68.3053      70 -68.6008
      71 -68.0279      72 -68.2821      73 -68.3447      74 -68.2126      75 -68.5480
      76 -67.9757      77 -68.8047      78 -68.6405      79 -67.8999      80 -68.2797
      81 -68.3254      82 -68.3255      83 -67.9497      84 -68.6493      85 -80.9688
      86 -80.7474      87 -80.7745      88 -80.7659      89 -43.1270      90 -43.0238
      91 -43.2693      92 -42.9620      93 -43.1311      94 -43.1793      95 -42.9528
      96 -43.3109      97 -42.9317      98 -43.2123      99 -43.1269     100 -42.9895
     101 -43.2898     102 -42.9476     103 -43.2039     104 -43.1488     105 -42.8846
     106 -43.2131     107 -43.0016     108 -43.1718
```

The point-charge model gives +0.132 eV for the images. Beyond 6.96 Å the 64 far atoms' potentials differ from the model's by +0.012 V, with a scatter of 0.026 V. So E_corr = 0.132 − (+1)(0.012) = +0.121 eV.

E_defect − E_perfect = −1853.7034 − (−1846.2724) = −7.431 eV.

With the second sampling of k the same atoms gave this.

```
   1 F= -.18536957E+04 E0= -.18536957E+04  d E =-.198950E-32  mag=    -5.0000
```

There the difference is −1853.6957 − (−1846.2641) = −7.432 eV. The error bar is √(0.001² + 0.026² + 0.006²), which is rounded to 0.03 eV.

Against the pure elements, with E_F = 0, E_f = −7.431 + (0.121) + (−4.028) − (−12.443) + (+1)(0.730) = 1.83 ± 0.03 eV. It becomes 1.83 + (−5.10) − (−3.41) = 0.14 eV when Br-rich and 1.83 + (−4.59) − (−2.64) = −0.12 eV when Br-poor.

##### Charge 0

VASP printed this energy after each step of the relaxation, in eV, and then these last iterations.

```
   1 F= -.18526518E+04 E0= -.18526518E+04  d E =-.461350E-27  mag=    -4.0000
   1 F= -.18527296E+04 E0= -.18527296E+04  d E =-.185273E+04  mag=    -3.9994
   2 F= -.18527691E+04 E0= -.18527691E+04  d E =-.185277E+04  mag=    -3.9999
   3 F= -.18527765E+04 E0= -.18527765E+04  d E =-.185278E+04  mag=    -3.9999
   4 F= -.18527825E+04 E0= -.18527825E+04  d E =-.185278E+04  mag=    -3.9999
   5 F= -.18527857E+04 E0= -.18527857E+04  d E =-.185279E+04  mag=    -3.9998
   6 F= -.18527879E+04 E0= -.18527879E+04  d E =-.185279E+04  mag=    -4.0000
   7 F= -.18527877E+04 E0= -.18527877E+04  d E =-.185279E+04  mag=    -3.9996
   8 F= -.18527892E+04 E0= -.18527892E+04  d E =-.185279E+04  mag=    -3.9999
   9 F= -.18527892E+04 E0= -.18527892E+04  d E =-.185279E+04  mag=    -4.0001
  10 F= -.18527895E+04 E0= -.18527895E+04  d E =-.185279E+04  mag=    -4.0000
  11 F= -.18527894E+04 E0= -.18527894E+04  d E =-.185279E+04  mag=    -4.0001
  12 F= -.18527894E+04 E0= -.18527894E+04  d E =-.185279E+04  mag=    -4.0002
   1 F= -.18527896E+04 E0= -.18527896E+04  d E =-.941145E-18  mag=    -4.0000

       N       E                     dE             d eps       ncg     rms          rms(c)
...
DAV:   4    -0.185279500304E+04    0.27147E-01   -0.96875E-02  1776   0.433E-01    0.641E-01
DAV:   5    -0.185279093375E+04    0.40693E-02   -0.41720E-02  2296   0.325E-01    0.373E-01
DAV:   6    -0.185279062381E+04    0.30993E-03   -0.74880E-03  2288   0.157E-01    0.293E-01
DAV:   7    -0.185279035477E+04    0.26904E-03   -0.11859E-03  1560   0.724E-02    0.139E-01
DAV:   8    -0.185278981778E+04    0.53699E-03   -0.13030E-03  1504   0.669E-02    0.101E-01
DAV:   9    -0.185278964371E+04    0.17407E-03   -0.52751E-04  1008   0.596E-02
   1 F= -.18527896E+04 E0= -.18527896E+04  d E =-.941145E-18  mag=    -4.0000

  free  energy   TOTEN  =     -1852.78964371 eV
  energy  without entropy=    -1852.78964371  energy(sigma->0) =    -1852.78964371
```

It has 1 electron more than the nominal charges would give. It started from PET-MAD's structure, with the bonds round one or two ions bent to hold the extra charge, slightly shaken. In 14 steps F fell by 0.14 eV, E0 ended at −1852.7896 eV, and the largest force ended at 0.051 eV/Å. The cell's moment is −4.00 μB, against 0.00 without the defect.

Its atoms are Mg 1 to 3, Fe 4 to 8, Zn 9 to 12, Br 13 to 84, Ag 85 to 88 and Ba 89 to 108. These are the relaxed atoms nearest to the defect, and any others that moved far, with the moments that VASP found in their spheres.

| Atom | From the defect (Å) | Offset x, y, z (Å) | Moved (Å) | Moment (μB) |
|---|---|---|---|---|
| Fe4 (the defect's) | 0.00 | 0.00 0.00 0.00 | 0.07 | −3.68 |
| Br25 | 2.51 | 1.62 −1.38 −1.33 | 0.05 | −0.05 |
| Br19 | 2.55 | −1.71 −1.87 0.18 | 0.09 | −0.03 |
| Br18 | 2.60 | 1.28 −0.56 2.19 | 0.02 | −0.02 |
| Br46 | 2.60 | −0.99 2.09 1.19 | 0.04 | −0.03 |
| Br23 | 2.67 | −0.91 1.07 −2.28 | 0.02 | −0.10 |
| Br34 | 3.25 | 2.21 2.24 −0.80 | 0.01 | −0.01 |
| Ag85 | 4.00 | −0.79 −3.27 2.17 | 0.09 | 0.01 |
| Ba96 | 4.33 | 2.01 2.69 2.73 | 0.02 | 0.00 |
| Ba94 | 4.54 | 2.18 0.46 −3.96 | 0.02 | 0.00 |
| Fe6 | 4.58 | −2.44 −0.23 −3.86 | 0.01 | −4.00 |
| Br39 | 4.62 | −1.68 −2.41 −3.57 | 0.02 | −0.20 |
| Br24 | 4.67 | −4.20 0.00 −2.05 | 0.01 | −0.09 |
| Br30 | 4.69 | −2.45 −1.21 3.82 | 0.02 | 0.11 |

VASP's levels round the last filled one were these, in eV.

```
 spin component 1
 k-point     1 :       0.2300   -0.2300    0.2080
  band No.  band energies     occupation
    414       0.1510      1.00000
    415       0.5202      1.00000
    416       0.6750      1.00000
    417       0.6920      1.00000
    418       0.6969      1.00000
    419       0.8213      1.00000
    420       1.9962      0.00000
    421       2.0309      0.00000
    422       2.0444      0.00000
    423       2.0810      0.00000
    424       2.1449      0.00000
    425       2.1816      0.00000
 spin component 2
 k-point     1 :       0.2300   -0.2300    0.2080
  band No.  band energies     occupation
    418       0.1509      1.00000
    419       0.1918      1.00000
    420       0.6763      1.00000
    421       0.6934      1.00000
    422       0.7065      1.00000
    423       0.7279      1.00000
    424       1.9985      0.00000
    425       2.0047      0.00000
    426       2.0335      0.00000
    427       2.0429      0.00000
    428       2.1466      0.00000
    429       2.1539      0.00000
```

The mean potential at the atoms differs from the perfect cell's so that +0.002 eV is added to each, and the perfect cell's highest filled level, 0.696 eV, is taken away. The shares are from VASP's projections on the atoms.

| Spin | Band | Level (eV) | Filling | Atoms spanned | Largest shares |
|---|---|---|---|---|---|
| up | 419 | 0.13 | 1.00 | 4.4 | Ag85 33%, Fe4 30%, Br19 12% |
| up | 420 | 1.30 | 0.00 | 1.4 | Fe8 83%, Br75 9% |
| down | 423 | 0.03 | 1.00 | 3.9 | Ag85 47%, Br14 11%, Br19 11% |
| down | 424 | 1.30 | 0.00 | 2.4 | Fe7 59%, Fe5 24%, Br57 7% |

E_defect − E_perfect = −1852.7896 − (−1846.2724) = −6.517 eV.

With the second sampling of k the same atoms gave this.

```
   1 F= -.18527807E+04 E0= -.18527807E+04  d E =-.180361E-34  mag=    -4.0000
```

There the difference is −1852.7807 − (−1846.2641) = −6.517 eV. The error bar is √(0.001² + 0.002²), which is rounded to 0.01 eV.

Against the pure elements, with E_F = 0, E_f = −6.517 + (−4.028) − (−12.443) = 1.90 ± 0.01 eV. It becomes 1.90 + (−5.10) − (−3.41) = 0.21 eV when Br-rich and 1.90 + (−4.59) − (−2.64) = −0.05 eV when Br-poor.

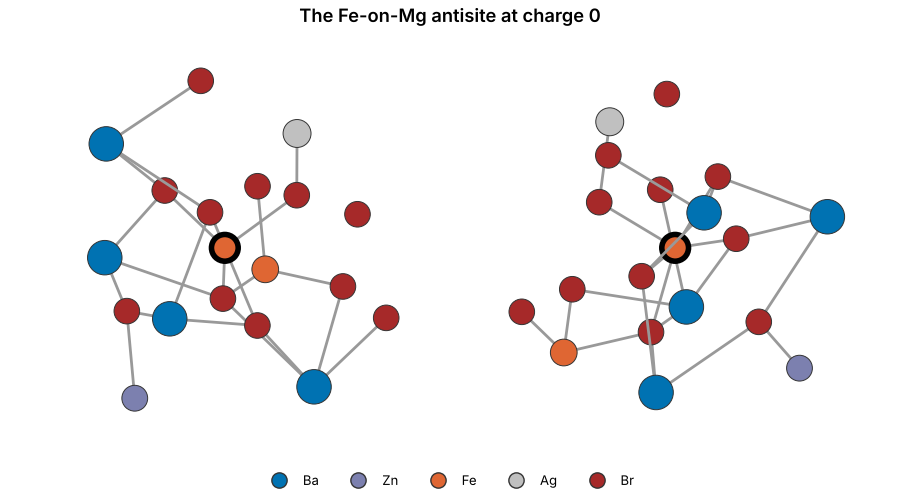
The relaxed atoms within 4.9 Å of the Fe-on-Mg antisite at charge 0, in two views. The defect's own atom has a thick black ring. No atom here has moved over 0.1 Å.

##### Charge −1

VASP printed this energy after each step of the relaxation, in eV, and then these last iterations.

```
   1 F= -.18508325E+04 E0= -.18508325E+04  d E =-.334875E-36  mag=    -3.0053
   1 F= -.18512247E+04 E0= -.18512247E+04  d E =-.185122E+04  mag=    -3.0004
   2 F= -.18513511E+04 E0= -.18513511E+04  d E =-.185135E+04  mag=    -3.0003
   3 F= -.18513663E+04 E0= -.18513663E+04  d E =-.185137E+04  mag=    -2.9994
   4 F= -.18513778E+04 E0= -.18513778E+04  d E =-.185138E+04  mag=    -2.9998
   5 F= -.18513804E+04 E0= -.18513804E+04  d E =-.185138E+04  mag=    -2.9984
   6 F= -.18513820E+04 E0= -.18513820E+04  d E =-.185138E+04  mag=    -3.0005
   1 F= -.18513833E+04 E0= -.18513833E+04  d E =-.166950E-31  mag=    -3.0000
   1 F= -.18513525E+04 E0= -.18513525E+04  d E =-.104046E-26  mag=    -3.0004
   1 F= -.18513848E+04 E0= -.18513848E+04  d E =-.566453E-38  mag=    -3.0000

       N       E                     dE             d eps       ncg     rms          rms(c)
...
DAV:  13    -0.185138705877E+04   -0.19154E-02   -0.32416E-02  1808   0.268E-01    0.370E-01
DAV:  14    -0.185138701863E+04    0.40140E-04   -0.27540E-03  2008   0.127E-01    0.358E-01
DAV:  15    -0.185138571119E+04    0.13074E-02   -0.17698E-03  1656   0.127E-01    0.292E-01
DAV:  16    -0.185138513671E+04    0.57448E-03   -0.17460E-03  1576   0.905E-02    0.266E-01
DAV:  17    -0.185138490650E+04    0.23021E-03   -0.44437E-04   960   0.473E-02    0.207E-01
DAV:  18    -0.185138484123E+04    0.65273E-04   -0.19892E-04   928   0.333E-02
   1 F= -.18513848E+04 E0= -.18513848E+04  d E =-.566453E-38  mag=    -3.0000

  free  energy   TOTEN  =     -1851.38484123 eV
  energy  without entropy=    -1851.38484123  energy(sigma->0) =    -1851.38484123
```

It has 2 electrons more than the nominal charges would give. It started from the perfect crystal's positions, with the bonds round one or two ions bent to hold the extra charge, slightly shaken. In 10 steps F fell by 0.55 eV, E0 ended at −1851.3848 eV, and the largest force ended at 0.046 eV/Å. The cell's moment is −3.00 μB, against 0.00 without the defect.

Its atoms are Mg 1 to 3, Fe 4 to 8, Zn 9 to 12, Br 13 to 84, Ag 85 to 88 and Ba 89 to 108. These are the relaxed atoms nearest to the defect, and any others that moved far, with the moments that VASP found in their spheres.

| Atom | From the defect (Å) | Offset x, y, z (Å) | Moved (Å) | Moment (μB) |
|---|---|---|---|---|
| Fe4 (the defect's) | 0.00 | 0.00 0.00 0.00 | 0.07 | −3.68 |
| Br25 | 2.53 | 1.65 −1.41 −1.31 | 0.06 | −0.04 |
| Br19 | 2.56 | −1.71 −1.90 0.17 | 0.07 | −0.02 |
| Br18 | 2.61 | 1.30 −0.53 2.20 | 0.03 | −0.02 |
| Br46 | 2.62 | −0.98 2.10 1.22 | 0.04 | −0.03 |
| Br23 | 2.63 | −0.87 1.02 −2.25 | 0.07 | −0.04 |
| Br34 | 3.27 | 2.23 2.26 −0.78 | 0.04 | −0.01 |
| Ag85 | 4.02 | −0.82 −3.29 2.16 | 0.05 | 0.01 |
| Ba96 | 4.41 | 2.02 2.77 2.77 | 0.09 | 0.00 |
| Ba94 | 4.49 | 2.06 0.43 −3.97 | 0.13 | 0.00 |
| Fe6 | 4.57 | −2.40 −0.35 −3.87 | 0.13 | −3.66 |
| Br30 | 4.67 | −2.42 −1.20 3.81 | 0.03 | 0.11 |
| Br24 | 4.68 | −4.23 −0.01 −2.00 | 0.08 | −0.02 |
| Ba100 | 4.69 | 4.18 −1.95 0.83 | 0.04 | 0.00 |
| Br39 | 4.93 | −1.84 −2.69 −3.69 | 0.33 | −0.06 |

VASP's levels round the last filled one were these, in eV.

```
 spin component 1
 k-point     1 :       0.2300   -0.2300    0.2080
  band No.  band energies     occupation
    415       0.5582      1.00000
    416       0.6243      1.00000
    417       0.6741      1.00000
    418       0.7138      1.00000
    419       0.8485      1.00000
    420       1.0321      1.00000
    421       1.9719      0.00000
    422       2.0035      0.00000
    423       2.1156      0.00000
    424       2.2031      0.00000
    425       2.2986      0.00000
    426       3.7036      0.00000
 spin component 2
 k-point     1 :       0.2300   -0.2300    0.2080
  band No.  band energies     occupation
    418       0.4145      1.00000
    419       0.5556      1.00000
    420       0.6192      1.00000
    421       0.6808      1.00000
    422       0.7312      1.00000
    423       0.7613      1.00000
    424       1.9628      0.00000
    425       1.9853      0.00000
    426       1.9988      0.00000
    427       2.0137      0.00000
    428       2.1112      0.00000
    429       2.1319      0.00000
```

The mean potential at the atoms differs from the perfect cell's so that −0.029 eV is added to each, and the perfect cell's highest filled level, 0.696 eV, is taken away. The shares are from VASP's projections on the atoms.

| Spin | Band | Level (eV) | Filling | Atoms spanned | Largest shares |
|---|---|---|---|---|---|
| up | 419 | 0.12 | 1.00 | 4.1 | Fe4 38%, Ag85 28%, Br19 12% |
| up | 420 | 0.31 | 1.00 | 1.2 | Fe6 90%, Br31 3% |
| up | 421 | 1.25 | 0.00 | 1.4 | Fe8 83%, Br75 9% |
| down | 423 | 0.04 | 1.00 | 5.6 | Ag86 38%, Br37 11%, Br48 11% |
| down | 424 | 1.24 | 0.00 | 1.5 | Fe7 81%, Br57 9% |

VASP's potentials at the atoms were these, in eV.

```
       1 -43.4637       2 -43.4787       3 -43.4683       4 -53.3757       5 -55.8898
       6 -53.0131       7 -55.9213       8 -55.9097       9 -42.8620      10 -42.8374
      11 -42.8797      12 -42.8703      13 -68.6682      14 -68.2070      15 -68.3737
      16 -68.7082      17 -68.1119      18 -68.2868      19 -68.3595      20 -68.2248
      21 -68.6005      22 -67.9806      23 -68.4613      24 -68.2199      25 -68.1613
      26 -68.2863      27 -68.4223      28 -68.4172      29 -67.9916      30 -68.7044
      31 -67.9859      32 -68.2168      33 -68.3644      34 -68.6254      35 -68.0861
      36 -68.3046      37 -68.3353      38 -68.2735      39 -67.7692      40 -68.0633
      41 -68.8575      42 -68.7264      43 -67.9707      44 -68.3096      45 -68.3725
      46 -68.5105      47 -68.0051      48 -68.2046      49 -68.7038      50 -68.3059
      51 -68.4033      52 -68.7348      53 -68.1341      54 -68.3398      55 -68.4509
      56 -68.3291      57 -68.6147      58 -68.0339      59 -68.8412      60 -68.6805
      61 -67.9490      62 -68.3978      63 -68.4421      64 -68.4356      65 -67.9775
      66 -68.7189      67 -68.6498      68 -68.2303      69 -68.3201      70 -68.6840
      71 -68.0859      72 -68.3000      73 -68.4281      74 -68.2910      75 -68.6116
      76 -68.0695      77 -68.8698      78 -68.7139      79 -68.0046      80 -68.3359
      81 -68.3703      82 -68.3953      83 -68.0206      84 -68.6856      85 -80.7843
      86 -80.7463      87 -80.8808      88 -80.8329      89 -43.2069      90 -42.9599
      91 -43.3107      92 -43.0012      93 -43.2788      94 -43.1551      95 -42.8988
      96 -43.3710      97 -42.9335      98 -43.2235      99 -43.2405     100 -43.0188
     101 -43.3219     102 -43.0273     103 -43.2840     104 -43.0947     105 -43.0079
     106 -43.3267     107 -43.0349     108 -43.2385
```

Fe6, 4.6 Å away, lies 2.8 V from the far atoms' median, and its moment has gone from −4.01 to −3.66 μB, so it holds a carrier. So the alignment leaves out Br31.

The point-charge model gives +0.132 eV for the images. Beyond 6.96 Å the 63 remaining far atoms' potentials differ from the model's by −0.019 V, with a scatter of 0.033 V. So E_corr = 0.132 − (−1)(−0.019) = +0.114 eV.

E_defect − E_perfect = −1851.3848 − (−1846.2724) = −5.112 eV.

With the second sampling of k the same atoms gave this.

```
   1 F= -.18513699E+04 E0= -.18513699E+04  d E =-.103797E-37  mag=    -3.0018
```

There the difference is −1851.3699 − (−1846.2641) = −5.106 eV. The error bar is √(0.007² + 0.033² + 0.002²), which is rounded to 0.04 eV.

Against the pure elements, with E_F = 0, E_f = −5.112 + (0.114) + (−4.028) − (−12.443) + (−1)(0.730) = 2.69 ± 0.04 eV. It becomes 2.69 + (−5.10) − (−3.41) = 0.99 eV when Br-rich and 2.69 + (−4.59) − (−2.64) = 0.74 eV when Br-poor.

##### Its transition levels

Its lowest states cross where E_F = (1.90 − (1.83))/1 = 0.06 eV, from +1 to 0 and E_F = (2.69 − (1.90))/1 = 0.79 eV, from 0 to −1.

#### The Fe-on-Zn antisite, on site Zn1

##### Charge +1

VASP printed this energy after each step of the relaxation, in eV, and then these last iterations.

```
   1 F= -.18509665E+04 E0= -.18509665E+04  d E =-.464917E-11  mag=    -5.0008
   1 F= -.18510965E+04 E0= -.18510965E+04  d E =-.185110E+04  mag=    -5.0015
   2 F= -.18512190E+04 E0= -.18512190E+04  d E =-.185122E+04  mag=    -5.0339
   3 F= -.18512384E+04 E0= -.18512384E+04  d E =-.185124E+04  mag=    -5.0045
   4 F= -.18512667E+04 E0= -.18512667E+04  d E =-.185127E+04  mag=    -4.9795
   5 F= -.18512056E+04 E0= -.18512056E+04  d E =-.185121E+04  mag=    -5.0017
   6 F= -.18512853E+04 E0= -.18512853E+04  d E =-.185129E+04  mag=    -4.9996
   7 F= -.18512928E+04 E0= -.18512928E+04  d E =-.185129E+04  mag=    -5.0009
   8 F= -.18512967E+04 E0= -.18512967E+04  d E =-.185130E+04  mag=    -4.9993
   9 F= -.18512971E+04 E0= -.18512971E+04  d E =-.185130E+04  mag=    -4.9995
  10 F= -.18512988E+04 E0= -.18512988E+04  d E =-.185130E+04  mag=    -4.9993
  11 F= -.18512976E+04 E0= -.18512976E+04  d E =-.185130E+04  mag=    -4.9978
  12 F= -.18512981E+04 E0= -.18512981E+04  d E =-.185130E+04  mag=    -5.0010
  13 F= -.18512966E+04 E0= -.18512966E+04  d E =-.185130E+04  mag=    -5.0002
  14 F= -.18512991E+04 E0= -.18512991E+04  d E =-.185130E+04  mag=    -4.9997
  15 F= -.18512995E+04 E0= -.18512995E+04  d E =-.185130E+04  mag=    -5.0002
   1 F= -.18513019E+04 E0= -.18513019E+04  d E =-.328286E-19  mag=    -5.0000

       N       E                     dE             d eps       ncg     rms          rms(c)
...
DAV:   5    -0.185130857291E+04    0.13122E-02   -0.11713E-01  2200   0.532E-01    0.726E-01
DAV:   6    -0.185130702592E+04    0.15470E-02   -0.10911E-02  2416   0.225E-01    0.425E-01
DAV:   7    -0.185130431678E+04    0.27091E-02   -0.21229E-03  1824   0.137E-01    0.227E-01
DAV:   8    -0.185130232778E+04    0.19890E-02   -0.38776E-03  1912   0.153E-01    0.103E-01
DAV:   9    -0.185130200403E+04    0.32375E-03   -0.28752E-03  1912   0.918E-02    0.119E-01
DAV:  10    -0.185130192669E+04    0.77341E-04   -0.50553E-04  1096   0.376E-02
   1 F= -.18513019E+04 E0= -.18513019E+04  d E =-.328286E-19  mag=    -5.0000

  free  energy   TOTEN  =     -1851.30192669 eV
  energy  without entropy=    -1851.30192669  energy(sigma->0) =    -1851.30192669
```

At this charge every ion could keep its nominal one. It started from the perfect crystal's positions, slightly shaken. In 17 steps F fell by 0.34 eV, E0 ended at −1851.3019 eV, and the largest force ended at 0.030 eV/Å. The cell's moment is −5.00 μB, against 0.00 without the defect.

Its atoms are Mg 1 to 4, Fe 5 to 9, Zn 10 to 12, Br 13 to 84, Ag 85 to 88 and Ba 89 to 108. These are the relaxed atoms nearest to the defect, and any others that moved far, with the moments that VASP found in their spheres.

| Atom | From the defect (Å) | Offset x, y, z (Å) | Moved (Å) | Moment (μB) |
|---|---|---|---|---|
| Fe6 (the defect's) | 0.00 | 0.00 0.00 0.00 | 0.33 | −4.03 |
| Br51 | 2.41 | 2.05 1.22 −0.36 | 0.12 | −0.13 |
| Br26 | 2.42 | −2.36 0.27 −0.42 | 0.06 | −0.12 |
| Br16 | 2.42 | 0.82 −2.17 0.71 | 0.12 | −0.13 |
| Br27 | 2.50 | −0.39 0.76 2.35 | 0.30 | −0.13 |
| Br47 | 2.71 | 0.13 −0.87 −2.56 | 0.26 | −0.07 |
| Br25 | 3.77 | −0.71 3.70 0.19 | 0.03 | −0.01 |
| Br41 | 4.22 | −2.39 −3.42 −0.66 | 0.03 | 0.08 |
| Br28 | 4.38 | −2.44 −2.35 2.77 | 0.03 | 0.00 |
| Ba100 | 4.39 | 1.83 3.18 2.39 | 0.07 | 0.00 |
| Br32 | 4.50 | −0.67 2.51 −3.67 | 0.05 | −0.01 |
| Ba103 | 4.55 | 4.27 −1.43 0.68 | 0.12 | 0.00 |
| Ba91 | 4.73 | 0.53 −1.75 4.36 | 0.07 | 0.00 |
| Ba97 | 4.74 | −2.77 −0.02 −3.85 | 0.07 | 0.00 |

VASP's levels round the last filled one were these, in eV.

```
 spin component 1
 k-point     1 :       0.2300   -0.2300    0.2080
  band No.  band energies     occupation
    408       0.1685      1.00000
    409       0.1948      1.00000
    410       0.5887      1.00000
    411       0.7047      1.00000
    412       0.7267      1.00000
    413       0.7722      1.00000
    414       1.5955      0.00000
    415       1.6988      0.00000
    416       1.8143      0.00000
    417       1.8756      0.00000
    418       1.8837      0.00000
    419       2.0424      0.00000
 spin component 2
 k-point     1 :       0.2300   -0.2300    0.2080
  band No.  band energies     occupation
    413       0.1540      1.00000
    414       0.1999      1.00000
    415       0.5888      1.00000
    416       0.7085      1.00000
    417       0.7237      1.00000
    418       0.7766      1.00000
    419       2.0122      0.00000
    420       2.0264      0.00000
    421       2.0481      0.00000
    422       2.0825      0.00000
    423       2.1632      0.00000
    424       2.1838      0.00000
```

The mean potential at the atoms differs from the perfect cell's so that −0.012 eV is added to each, and the perfect cell's highest filled level, 0.696 eV, is taken away. The shares are from VASP's projections on the atoms.

| Spin | Band | Level (eV) | Filling | Atoms spanned | Largest shares |
|---|---|---|---|---|---|
| up | 413 | 0.06 | 1.00 | 3.5 | Ag88 50%, Br68 12%, Br73 11% |
| up | 414 | 0.89 | 0.00 | 1.6 | Fe6 77%, Br16 10%, Br27 3% |
| up | 415 | 0.99 | 0.00 | 1.4 | Fe6 83%, Br51 6%, Br16 3% |
| up | 416 | 1.11 | 0.00 | 1.2 | Fe6 93% |
| up | 417 | 1.17 | 0.00 | 2.1 | Fe6 68%, Fe7 11%, Br27 5% |
| up | 418 | 1.18 | 0.00 | 1.3 | Fe6 88%, Br27 3% |
| down | 418 | 0.07 | 1.00 | 3.5 | Ag88 50%, Br68 12%, Br73 11% |
| down | 419 | 1.30 | 0.00 | 1.5 | Fe8 80%, Br57 10% |

VASP's potentials at the atoms were these, in eV.

```
       1 -43.4158       2 -43.3971       3 -43.4151       4 -43.3684       5 -55.8516
       6 -56.2685       7 -55.8722       8 -55.8813       9 -55.8214      10 -42.7471
      11 -42.7708      12 -42.7227      13 -68.6088      14 -68.3581      15 -68.2914
      16 -69.2145      17 -68.0339      18 -68.2808      19 -68.4109      20 -68.2307
      21 -68.5620      22 -67.9215      23 -68.7505      24 -68.5983      25 -67.9752
      26 -68.8317      27 -68.8254      28 -68.3943      29 -67.9228      30 -68.6707
      31 -68.5614      32 -68.2396      33 -68.2373      34 -68.5919      35 -67.9729
      36 -68.2387      37 -68.3952      38 -68.1755      39 -68.5376      40 -68.0024
      41 -68.7949      42 -68.6429      43 -67.9104      44 -68.2254      45 -68.3015
      46 -68.3009      47 -68.7550      48 -68.6155      49 -68.6493      50 -68.1890
      51 -68.9305      52 -68.6162      53 -68.0487      54 -68.2951      55 -68.3578
      56 -68.2252      57 -68.5415      58 -67.9606      59 -68.7212      60 -68.6274
      61 -67.9020      62 -68.2762      63 -68.3127      64 -68.3557      65 -67.8671
      66 -68.6774      67 -68.5648      68 -68.1347      69 -68.2600      70 -68.5653
      71 -68.0687      72 -68.2195      73 -68.3082      74 -68.2340      75 -68.5110
      76 -67.9841      77 -68.7941      78 -68.6748      79 -67.9856      80 -68.2302
      81 -68.2825      82 -68.3774      83 -67.8859      84 -68.6041      85 -80.8919
      86 -80.7753      87 -80.7587      88 -80.7003      89 -43.1673      90 -42.9077
      91 -43.3284      92 -42.9438      93 -43.2295      94 -43.0879      95 -42.8636
      96 -43.2177      97 -43.0920      98 -43.1229      99 -43.2540     100 -43.0222
     101 -43.1906     102 -42.9278     103 -43.2261     104 -43.0829     105 -42.8561
     106 -43.3469     107 -42.9040     108 -43.1719
```

The point-charge model gives +0.132 eV for the images. Beyond 6.96 Å the 64 far atoms' potentials differ from the model's by −0.017 V, with a scatter of 0.024 V. So E_corr = 0.132 − (+1)(−0.017) = +0.149 eV.

E_defect − E_perfect = −1851.3019 − (−1846.2724) = −5.030 eV.

With the second sampling of k the same atoms gave this.

```
   1 F= -.18512939E+04 E0= -.18512939E+04  d E =-.286728E-36  mag=    -5.0000
```

There the difference is −1851.2939 − (−1846.2641) = −5.030 eV. The error bar is √(0.000² + 0.024² + 0.002²), which is rounded to 0.03 eV.

Against the pure elements, with E_F = 0, E_f = −5.030 + (0.149) + (−8.558) − (−12.443) + (+1)(0.730) = −0.27 ± 0.03 eV. It becomes −0.27 + (−2.99) − (−3.41) = 0.16 eV when Br-rich and −0.27 + (−2.47) − (−2.64) = −0.10 eV when Br-poor.

##### Charge 0

VASP printed this energy after each step of the relaxation, in eV, and then these last iterations.

```
   1 F= -.18501210E+04 E0= -.18501210E+04  d E =-.360767E-38  mag=    -4.0022
   1 F= -.18502182E+04 E0= -.18502182E+04  d E =-.185022E+04  mag=    -4.0050
   2 F= -.18502563E+04 E0= -.18502563E+04  d E =-.185026E+04  mag=    -4.0000
   3 F= -.18502659E+04 E0= -.18502659E+04  d E =-.185027E+04  mag=    -4.0014
   4 F= -.18502695E+04 E0= -.18502695E+04  d E =-.185027E+04  mag=    -4.0012
   5 F= -.18502715E+04 E0= -.18502715E+04  d E =-.185027E+04  mag=    -3.9999
   6 F= -.18502716E+04 E0= -.18502716E+04  d E =-.185027E+04  mag=    -3.9989
   7 F= -.18502797E+04 E0= -.18502797E+04  d E =-.185028E+04  mag=    -4.0001
   8 F= -.18502218E+04 E0= -.18502218E+04  d E =-.185022E+04  mag=    -3.9999
   9 F= -.18502854E+04 E0= -.18502854E+04  d E =-.185029E+04  mag=    -3.9995
  10 F= -.18502872E+04 E0= -.18502872E+04  d E =-.185029E+04  mag=    -4.0002
  11 F= -.18502877E+04 E0= -.18502877E+04  d E =-.185029E+04  mag=    -4.0004
  12 F= -.18502860E+04 E0= -.18502860E+04  d E =-.185029E+04  mag=    -4.0003
  13 F= -.18502893E+04 E0= -.18502893E+04  d E =-.185029E+04  mag=    -3.9997
  14 F= -.18502872E+04 E0= -.18502872E+04  d E =-.185029E+04  mag=    -4.0001
  15 F= -.18502907E+04 E0= -.18502907E+04  d E =-.185029E+04  mag=    -4.0001
  16 F= -.18502889E+04 E0= -.18502889E+04  d E =-.185029E+04  mag=    -4.0002
   1 F= -.18502916E+04 E0= -.18502916E+04  d E =-.293804E-17  mag=    -4.0000

       N       E                     dE             d eps       ncg     rms          rms(c)
...
DAV:   5    -0.185029795740E+04    0.80740E-02   -0.93511E-02  2192   0.515E-01    0.579E-01
DAV:   6    -0.185029600482E+04    0.19526E-02   -0.17818E-02  2264   0.245E-01    0.413E-01
DAV:   7    -0.185029409132E+04    0.19135E-02   -0.29081E-03  1776   0.142E-01    0.196E-01
DAV:   8    -0.185029212332E+04    0.19680E-02   -0.41838E-03  1672   0.141E-01    0.866E-02
DAV:   9    -0.185029156848E+04    0.55484E-03   -0.26565E-03  1840   0.112E-01    0.127E-01
DAV:  10    -0.185029158391E+04   -0.15426E-04   -0.13382E-03  1536   0.532E-02
   1 F= -.18502916E+04 E0= -.18502916E+04  d E =-.293804E-17  mag=    -4.0000

  free  energy   TOTEN  =     -1850.29158391 eV
  energy  without entropy=    -1850.29158391  energy(sigma->0) =    -1850.29158391
```

It has 1 electron more than the nominal charges would give. It started from PET-MAD's structure, with the bonds round one or two ions bent to hold the extra charge, slightly shaken. In 18 steps F fell by 0.17 eV, E0 ended at −1850.2916 eV, and the largest force ended at 0.039 eV/Å. The cell's moment is −4.00 μB, against 0.00 without the defect.

Its atoms are Mg 1 to 4, Fe 5 to 9, Zn 10 to 12, Br 13 to 84, Ag 85 to 88 and Ba 89 to 108. These are the relaxed atoms nearest to the defect, and any others that moved far, with the moments that VASP found in their spheres.

| Atom | From the defect (Å) | Offset x, y, z (Å) | Moved (Å) | Moment (μB) |
|---|---|---|---|---|
| Fe6 (the defect's) | 0.00 | 0.00 0.00 0.00 | 0.35 | −3.67 |
| Br26 | 2.48 | −2.44 0.19 −0.41 | 0.17 | −0.04 |
| Br51 | 2.49 | 2.21 1.11 −0.27 | 0.16 | −0.04 |
| Br16 | 2.56 | 0.84 −2.29 0.77 | 0.04 | −0.02 |
| Br27 | 2.61 | −0.39 0.76 2.47 | 0.19 | −0.03 |
| Br47 | 2.78 | 0.17 −0.91 −2.62 | 0.18 | −0.02 |
| Br25 | 3.70 | −0.67 3.64 0.18 | 0.06 | −0.01 |
| Br41 | 4.24 | −2.34 −3.47 −0.66 | 0.01 | 0.08 |
| Ba100 | 4.31 | 1.86 3.08 2.37 | 0.03 | 0.00 |
| Br28 | 4.42 | −2.41 −2.42 2.79 | 0.02 | 0.00 |
| Br32 | 4.48 | −0.66 2.49 −3.66 | 0.01 | −0.01 |
| Ba103 | 4.52 | 4.21 −1.49 0.70 | 0.03 | 0.00 |
| Ba97 | 4.66 | −2.72 −0.08 −3.78 | 0.06 | 0.00 |
| Ba91 | 4.67 | 0.59 −1.79 4.27 | 0.07 | 0.00 |
| Ag85 | 4.92 | −2.96 1.70 3.54 | 0.34 | 0.00 |

VASP's levels round the last filled one were these, in eV.

```
 spin component 1
 k-point     1 :       0.2300   -0.2300    0.2080
  band No.  band energies     occupation
    409       0.1682      1.00000
    410       0.6630      1.00000
    411       0.6804      1.00000
    412       0.6939      1.00000
    413       0.7287      1.00000
    414       0.7727      1.00000
    415       2.0138      0.00000
    416       2.0326      0.00000
    417       2.0562      0.00000
    418       2.0683      0.00000
    419       2.1662      0.00000
    420       2.1832      0.00000
 spin component 2
 k-point     1 :       0.2300   -0.2300    0.2080
  band No.  band energies     occupation
    413       0.1658      1.00000
    414       0.2640      1.00000
    415       0.6726      1.00000
    416       0.6953      1.00000
    417       0.7249      1.00000
    418       0.7526      1.00000
    419       2.0041      0.00000
    420       2.0152      0.00000
    421       2.0408      0.00000
    422       2.0845      0.00000
    423       2.1561      0.00000
    424       2.1684      0.00000
```

The mean potential at the atoms differs from the perfect cell's so that −0.014 eV is added to each, and the perfect cell's highest filled level, 0.696 eV, is taken away. The shares are from VASP's projections on the atoms.

| Spin | Band | Level (eV) | Filling | Atoms spanned | Largest shares |
|---|---|---|---|---|---|
| up | 414 | 0.06 | 1.00 | 2.6 | Fe6 60%, Ag85 16%, Br27 6% |
| up | 415 | 1.30 | 0.00 | 1.6 | Fe7 80%, Br39 9%, Fe9 3% |
| down | 418 | 0.04 | 1.00 | 4.2 | Ag85 45%, Br14 13%, Br27 12% |
| down | 419 | 1.29 | 0.00 | 1.6 | Fe8 78%, Br57 9%, Fe5 5% |

E_defect − E_perfect = −1850.2916 − (−1846.2724) = −4.019 eV.

With the second sampling of k the same atoms gave this.

```
   1 F= -.18502823E+04 E0= -.18502823E+04  d E =-.773060E-19  mag=    -4.0001
```

There the difference is −1850.2823 − (−1846.2641) = −4.018 eV. The error bar is √(0.001² + 0.003²), which is rounded to 0.01 eV.

Against the pure elements, with E_F = 0, E_f = −4.019 + (−8.558) − (−12.443) = −0.13 ± 0.01 eV. It becomes −0.13 + (−2.99) − (−3.41) = 0.29 eV when Br-rich and −0.13 + (−2.47) − (−2.64) = 0.03 eV when Br-poor.

##### Charge −1

VASP printed this energy after each step of the relaxation, in eV, and then these last iterations.

```
   1 F= -.18483580E+04 E0= -.18483580E+04  d E =-.613916E-17  mag=    -4.9940
   1 F= -.18486473E+04 E0= -.18486473E+04  d E =-.184865E+04  mag=    -4.9985
   2 F= -.18487682E+04 E0= -.18487682E+04  d E =-.184877E+04  mag=    -4.9945
   3 F= -.18488003E+04 E0= -.18488003E+04  d E =-.184880E+04  mag=    -5.0006
   4 F= -.18488229E+04 E0= -.18488229E+04  d E =-.184882E+04  mag=    -4.9998
   5 F= -.18488344E+04 E0= -.18488344E+04  d E =-.184883E+04  mag=    -4.9991
   6 F= -.18488434E+04 E0= -.18488434E+04  d E =-.184884E+04  mag=    -4.9995
   7 F= -.18488477E+04 E0= -.18488477E+04  d E =-.184885E+04  mag=    -5.0009
   8 F= -.18488508E+04 E0= -.18488508E+04  d E =-.184885E+04  mag=    -5.0004
   9 F= -.18488538E+04 E0= -.18488538E+04  d E =-.184885E+04  mag=    -4.9997
  10 F= -.18488567E+04 E0= -.18488567E+04  d E =-.184886E+04  mag=    -5.0002
  11 F= -.18488581E+04 E0= -.18488581E+04  d E =-.184886E+04  mag=    -4.9995
  12 F= -.18488582E+04 E0= -.18488582E+04  d E =-.184886E+04  mag=    -4.9991
  13 F= -.18488598E+04 E0= -.18488598E+04  d E =-.184886E+04  mag=    -5.0011
  14 F= -.18488587E+04 E0= -.18488587E+04  d E =-.184886E+04  mag=    -5.0015
  15 F= -.18488611E+04 E0= -.18488611E+04  d E =-.184886E+04  mag=    -5.0006
  16 F= -.18488592E+04 E0= -.18488592E+04  d E =-.184886E+04  mag=    -5.0003
  17 F= -.18488624E+04 E0= -.18488624E+04  d E =-.184886E+04  mag=    -5.0002
   1 F= -.18488633E+04 E0= -.18488633E+04  d E =-.136633E-25  mag=    -5.0000

       N       E                     dE             d eps       ncg     rms          rms(c)
...
DAV:   9    -0.184886442674E+04    0.14620E-02   -0.26821E-02  1984   0.273E-01    0.285E-01
DAV:  10    -0.184886469844E+04   -0.27170E-03   -0.70958E-03  1888   0.128E-01    0.234E-01
DAV:  11    -0.184886352125E+04    0.11772E-02   -0.14630E-03  1656   0.152E-01    0.207E-01
DAV:  12    -0.184886297755E+04    0.54370E-03   -0.39217E-03  2208   0.179E-01    0.145E-01
DAV:  13    -0.184886321677E+04   -0.23922E-03   -0.24986E-03  1736   0.824E-02    0.929E-02
DAV:  14    -0.184886331674E+04   -0.99972E-04   -0.20234E-04   928   0.398E-02
   1 F= -.18488633E+04 E0= -.18488633E+04  d E =-.136633E-25  mag=    -5.0000

  free  energy   TOTEN  =     -1848.86331674 eV
  energy  without entropy=    -1848.86331674  energy(sigma->0) =    -1848.86331674
```

It has 2 electrons more than the nominal charges would give. It started from the perfect crystal's positions, with the bonds round one or two ions bent to hold the extra charge, slightly shaken. In 19 steps F fell by 0.51 eV, E0 ended at −1848.8633 eV, and the largest force ended at 0.038 eV/Å. The cell's moment is −5.00 μB, against 0.00 without the defect.

Its atoms are Mg 1 to 4, Fe 5 to 9, Zn 10 to 12, Br 13 to 84, Ag 85 to 88 and Ba 89 to 108. These are the relaxed atoms nearest to the defect, and any others that moved far, with the moments that VASP found in their spheres.

| Atom | From the defect (Å) | Offset x, y, z (Å) | Moved (Å) | Moment (μB) |
|---|---|---|---|---|
| Fe6 (the defect's) | 0.00 | 0.00 0.00 0.00 | 0.38 | −3.67 |
| Br26 | 2.49 | −2.45 0.19 −0.42 | 0.18 | −0.04 |
| Br51 | 2.50 | 2.21 1.15 −0.25 | 0.15 | −0.04 |
| Br16 | 2.55 | 0.87 −2.26 0.83 | 0.06 | −0.02 |
| Br27 | 2.61 | −0.43 0.79 2.45 | 0.23 | −0.03 |
| Br47 | 2.76 | 0.20 −0.91 −2.60 | 0.17 | −0.02 |
| Br25 | 3.73 | −0.67 3.67 0.18 | 0.09 | −0.01 |
| Br41 | 4.23 | −2.28 −3.51 −0.57 | 0.10 | 0.02 |
| Ba100 | 4.34 | 1.86 3.08 2.43 | 0.02 | 0.00 |
| Br28 | 4.44 | −2.40 −2.39 2.87 | 0.03 | 0.00 |
| Br32 | 4.46 | −0.68 2.50 −3.63 | 0.04 | −0.01 |
| Ba103 | 4.52 | 4.22 −1.46 0.72 | 0.03 | 0.00 |
| Ba97 | 4.64 | −2.71 −0.14 −3.77 | 0.07 | 0.00 |
| Ba91 | 4.72 | 0.60 −1.62 4.39 | 0.20 | 0.00 |
| Ag85 | 4.93 | −2.98 1.71 3.53 | 0.36 | 0.00 |
| Fe8 | 6.56 | −3.86 −4.78 −2.31 | 0.07 | 3.67 |
| Br57 | 8.14 | −3.25 −7.17 −2.09 | 0.31 | 0.03 |

VASP's levels round the last filled one were these, in eV.

```
 spin component 1
 k-point     1 :       0.2300   -0.2300    0.2080
  band No.  band energies     occupation
    409       0.6250      1.00000
    410       0.6357      1.00000
    411       0.6668      1.00000
    412       0.7228      1.00000
    413       0.7564      1.00000
    414       0.7794      1.00000
    415       1.9757      0.00000
    416       1.9849      0.00000
    417       2.0159      0.00000
    418       2.0248      0.00000
    419       2.1291      0.00000
    420       2.1381      0.00000
 spin component 2
 k-point     1 :       0.2300   -0.2300    0.2080
  band No.  band energies     occupation
    414       0.4393      1.00000
    415       0.6299      1.00000
    416       0.6799      1.00000
    417       0.7282      1.00000
    418       0.7386      1.00000
    419       1.2054      1.00000
    420       1.9900      0.00000
    421       2.0573      0.00000
    422       2.1387      0.00000
    423       2.2319      0.00000
    424       2.3280      0.00000
    425       3.9558      0.00000
```

The mean potential at the atoms differs from the perfect cell's so that −0.045 eV is added to each, and the perfect cell's highest filled level, 0.696 eV, is taken away. The shares are from VASP's projections on the atoms.

| Spin | Band | Level (eV) | Filling | Atoms spanned | Largest shares |
|---|---|---|---|---|---|
| up | 414 | 0.04 | 1.00 | 9.4 | Ag87 23%, Br57 17%, Br49 8% |
| up | 415 | 1.24 | 0.00 | 2 | Fe7 70%, Fe9 13%, Br39 8% |
| down | 419 | 0.46 | 1.00 | 1.7 | Fe8 76%, Br57 16% |
| down | 420 | 1.25 | 0.00 | 1.5 | Fe5 81%, Br21 10% |

VASP's potentials at the atoms were these, in eV.

```
       1 -43.4951       2 -43.3329       3 -43.4684       4 -43.4686       5 -55.8828
       6 -53.2589       7 -55.8974       8 -53.0500       9 -55.9063      10 -42.8886
      11 -42.8578      12 -42.8344      13 -68.6398      14 -68.2267      15 -68.3622
      16 -68.4055      17 -68.0903      18 -68.3213      19 -68.4354      20 -68.1916
      21 -68.5972      22 -68.0606      23 -68.8819      24 -68.7220      25 -67.9904
      26 -68.2825      27 -68.2351      28 -68.2987      29 -67.9766      30 -68.5939
      31 -68.6737      32 -68.2676      33 -68.3707      34 -68.7559      35 -68.1253
      36 -68.2598      37 -68.3599      38 -68.3174      39 -68.5987      40 -67.9915
      41 -68.3672      42 -68.6661      43 -67.9476      44 -68.3868      45 -68.4405
      46 -68.4244      47 -68.4186      48 -68.6938      49 -67.9776      50 -68.1882
      51 -68.2614      52 -68.6781      53 -68.0094      54 -68.3125      55 -68.2971
      56 -68.2462      57 -67.4368      58 -68.0158      59 -68.8367      60 -68.6832
      61 -68.0094      62 -68.3381      63 -68.3723      64 -68.3522      65 -67.9649
      66 -68.3264      67 -68.6912      68 -68.2933      69 -68.3524      70 -68.7118
      71 -68.0906      72 -68.3229      73 -68.4276      74 -68.2758      75 -68.5735
      76 -68.0561      77 -68.8267      78 -68.3225      79 -67.9181      80 -68.2244
      81 -68.4030      82 -68.4371      83 -67.9779      84 -68.7061      85 -80.7779
      86 -80.8421      87 -80.7243      88 -80.8695      89 -43.1162      90 -43.0168
      91 -43.3656      92 -42.9854      93 -43.1495      94 -43.2155      95 -42.9717
      96 -43.3199      97 -43.0812      98 -43.2748      99 -43.1855     100 -42.8624
     101 -43.3144     102 -42.8676     103 -43.1567     104 -43.2659     105 -42.9890
     106 -43.4139     107 -43.0474     108 -43.2647
```

Fe8, 6.6 Å away, lies 2.8 V from the far atoms' median, and its moment has gone from 4.01 to 3.67 μB, so it holds a carrier. So the alignment leaves out Br57 and Br78.

The point-charge model gives +0.132 eV for the images. Beyond 6.96 Å the 62 remaining far atoms' potentials differ from the model's by −0.027 V, with a scatter of 0.040 V. So E_corr = 0.132 − (−1)(−0.027) = +0.106 eV.

E_defect − E_perfect = −1848.8633 − (−1846.2724) = −2.591 eV.

With the second sampling of k the same atoms gave this.

```
   1 F= -.18488636E+04 E0= -.18488636E+04  d E =-.135357E-34  mag=    -4.9983
```

There the difference is −1848.8636 − (−1846.2641) = −2.599 eV. The error bar is √(0.009² + 0.040² + 0.002²), which is rounded to 0.04 eV.

Against the pure elements, with E_F = 0, E_f = −2.591 + (0.106) + (−8.558) − (−12.443) + (−1)(0.730) = 0.67 ± 0.04 eV. It becomes 0.67 + (−2.99) − (−3.41) = 1.09 eV when Br-rich and 0.67 + (−2.47) − (−2.64) = 0.84 eV when Br-poor.

##### Its transition levels

Its lowest states cross where E_F = (−0.13 − (−0.27))/1 = 0.13 eV, from +1 to 0 and E_F = (0.67 − (−0.13))/1 = 0.80 eV, from 0 to −1.

#### The Fe-on-Ag antisite, on site Ag1

##### Charge +1

VASP printed this energy after each step of the relaxation, in eV, and then these last iterations.

```
   1 F= -.18390237E+04 E0= -.18390237E+04  d E =-.260340E-17  mag=     4.0002
   1 F= -.18401063E+04 E0= -.18401063E+04  d E =-.184011E+04  mag=     4.0000
   2 F= -.18401504E+04 E0= -.18401504E+04  d E =-.184015E+04  mag=     3.9998
   3 F= -.18403519E+04 E0= -.18403519E+04  d E =-.184035E+04  mag=     4.0000
   4 F= -.18403735E+04 E0= -.18403735E+04  d E =-.184037E+04  mag=     3.9999
   5 F= -.18403901E+04 E0= -.18403901E+04  d E =-.184039E+04  mag=     3.9999
   6 F= -.18404018E+04 E0= -.18404018E+04  d E =-.184040E+04  mag=     3.9999
   7 F= -.18404086E+04 E0= -.18404086E+04  d E =-.184041E+04  mag=     3.9997
   8 F= -.18404111E+04 E0= -.18404111E+04  d E =-.184041E+04  mag=     4.0000
   9 F= -.18404132E+04 E0= -.18404132E+04  d E =-.184041E+04  mag=     3.9999
  10 F= -.18404190E+04 E0= -.18404190E+04  d E =-.184042E+04  mag=     4.0000
  11 F= -.18404236E+04 E0= -.18404236E+04  d E =-.184042E+04  mag=     4.0000
  12 F= -.18404230E+04 E0= -.18404230E+04  d E =-.184042E+04  mag=     4.0000
  13 F= -.18404250E+04 E0= -.18404250E+04  d E =-.184043E+04  mag=     3.9999
   1 F= -.18404264E+04 E0= -.18404264E+04  d E =-.195690E-34  mag=     4.0000

       N       E                     dE             d eps       ncg     rms          rms(c)
...
DAV:   4    -0.184042959148E+04    0.47810E-01   -0.19221E-01  1768   0.627E-01    0.602E-01
DAV:   5    -0.184042937869E+04    0.21279E-03   -0.60690E-02  2152   0.368E-01    0.518E-01
DAV:   6    -0.184042867212E+04    0.70657E-03   -0.54296E-03  2344   0.143E-01    0.322E-01
DAV:   7    -0.184042712373E+04    0.15484E-02   -0.10891E-03  1440   0.136E-01    0.111E-01
DAV:   8    -0.184042653250E+04    0.59124E-03   -0.34729E-03  1968   0.110E-01    0.756E-02
DAV:   9    -0.184042644099E+04    0.91507E-04   -0.10383E-03  1504   0.576E-02
   1 F= -.18404264E+04 E0= -.18404264E+04  d E =-.195690E-34  mag=     4.0000

  free  energy   TOTEN  =     -1840.42644099 eV
  energy  without entropy=    -1840.42644099  energy(sigma->0) =    -1840.42644099
```

It has 1 electron more than the nominal charges would give. It started from the perfect crystal's positions, with the bonds round one or two ions bent to hold the extra charge, slightly shaken. In 15 steps F fell by 1.40 eV, E0 ended at −1840.4264 eV, and the largest force ended at 0.032 eV/Å. The cell's moment is 4.00 μB, against 0.00 without the defect.

Its atoms are Mg 1 to 4, Fe 5 to 9, Zn 10 to 13, Br 14 to 85, Ag 86 to 88 and Ba 89 to 108. These are the relaxed atoms nearest to the defect, and any others that moved far, with the moments that VASP found in their spheres.

| Atom | From the defect (Å) | Offset x, y, z (Å) | Moved (Å) | Moment (μB) |
|---|---|---|---|---|
| Fe6 (the defect's) | 0.00 | 0.00 0.00 0.00 | 0.39 | 3.69 |
| Br15 | 2.47 | 0.96 −1.28 1.89 | 0.34 | 0.04 |
| Br20 | 2.50 | −0.75 1.09 −2.11 | 0.16 | 0.03 |
| Br31 | 2.67 | −1.42 1.66 1.53 | 0.13 | 0.11 |
| Br21 | 2.69 | −2.03 −1.73 −0.36 | 0.56 | 0.03 |
| Br19 | 2.99 | 2.03 2.20 0.00 | 0.24 | 0.02 |
| Br28 | 3.19 | 2.65 −1.33 −1.17 | 0.16 | 0.01 |
| Mg1 | 3.94 | 0.99 3.06 −2.28 | 0.24 | 0.00 |
| Ba89 | 4.16 | 1.78 1.59 3.40 | 0.25 | 0.00 |
| Ba90 | 4.46 | −4.07 1.05 −1.50 | 0.11 | 0.00 |
| Fe5 | 4.56 | −2.99 0.73 3.36 | 0.04 | 4.01 |
| Br22 | 4.58 | −2.33 −1.48 3.65 | 0.10 | 0.21 |
| Ba92 | 4.64 | −0.89 −4.15 1.86 | 0.01 | 0.00 |
| Br26 | 4.70 | 2.59 1.58 −3.59 | 0.07 | −0.01 |

VASP's levels round the last filled one were these, in eV.

```
 spin component 1
 k-point     1 :       0.2300   -0.2300    0.2080
  band No.  band energies     occupation
    413       0.1043      1.00000
    414       0.1282      1.00000
    415       0.1609      1.00000
    416       0.6202      1.00000
    417       0.7166      1.00000
    418       0.7527      1.00000
    419       2.0116      0.00000
    420       2.0406      0.00000
    421       2.0459      0.00000
    422       2.0774      0.00000
    423       2.1563      0.00000
    424       2.1890      0.00000
 spin component 2
 k-point     1 :       0.2300   -0.2300    0.2080
  band No.  band energies     occupation
    409       0.1372      1.00000
    410       0.1699      1.00000
    411       0.2098      1.00000
    412       0.6161      1.00000
    413       0.7222      1.00000
    414       0.7554      1.00000
    415       1.8693      0.00000
    416       1.9154      0.00000
    417       1.9873      0.00000
    418       2.0203      0.00000
    419       2.0532      0.00000
    420       2.1144      0.00000
```

The mean potential at the atoms differs from the perfect cell's so that +0.019 eV is added to each, and the perfect cell's highest filled level, 0.696 eV, is taken away. The shares are from VASP's projections on the atoms.

| Spin | Band | Level (eV) | Filling | Atoms spanned | Largest shares |
|---|---|---|---|---|---|
| up | 418 | 0.08 | 1.00 | 3.6 | Ag86 49%, Br33 12%, Br38 10% |
| up | 419 | 1.33 | 0.00 | 1.5 | Fe7 82%, Br40 9% |
| down | 414 | 0.08 | 1.00 | 3.8 | Ag86 48%, Br33 12%, Br38 10% |
| down | 415 | 1.19 | 0.00 | 1.6 | Fe5 79%, Br22 11% |

VASP's potentials at the atoms were these, in eV.

```
       1 -43.5873       2 -43.3918       3 -43.4322       4 -43.4561       5 -56.0024
       6 -53.7956       7 -55.8818       8 -55.8824       9 -55.8485      10 -42.8698
      11 -42.8167      12 -42.8490      13 -42.7817      14 -68.7337      15 -68.5910
      16 -68.3606      17 -68.6734      18 -68.1634      19 -68.5650      20 -68.7992
      21 -68.5452      22 -68.6911      23 -68.0102      24 -68.8327      25 -68.7070
      26 -67.9768      27 -68.3859      28 -68.4917      29 -68.3534      30 -67.9918
      31 -68.9403      32 -68.6491      33 -68.1202      34 -68.3005      35 -68.7517
      36 -68.0712      37 -68.2912      38 -68.3616      39 -68.2434      40 -68.5693
      41 -68.0975      42 -68.8092      43 -68.7309      44 -67.9525      45 -68.3101
      46 -68.3672      47 -68.4257      48 -67.9156      49 -68.6704      50 -68.6540
      51 -68.3064      52 -68.3372      53 -68.6629      54 -68.0650      55 -68.3117
      56 -68.4092      57 -68.2605      58 -68.5780      59 -67.9760      60 -68.7686
      61 -68.6199      62 -67.9776      63 -68.3015      64 -68.4321      65 -68.3883
      66 -68.0098      67 -68.6855      68 -68.5726      69 -68.2231      70 -68.3018
      71 -68.6104      72 -68.0744      73 -68.2966      74 -68.3663      75 -68.2189
      76 -68.5402      77 -68.0081      78 -68.8690      79 -68.7057      80 -67.9358
      81 -68.2601      82 -68.3371      83 -68.3489      84 -68.0041      85 -68.6223
      86 -80.7328      87 -80.8544      88 -80.7679      89 -43.1041      90 -43.0323
      91 -43.2353      92 -43.0568      93 -43.2044      94 -43.1949      95 -43.0008
      96 -43.3635      97 -43.0077      98 -43.2121      99 -43.1982     100 -43.0035
     101 -43.3314     102 -42.9997     103 -43.2267     104 -43.1173     105 -42.8953
     106 -43.2470     107 -42.9786     108 -43.1871
```

The point-charge model gives +0.132 eV for the images. Beyond 6.96 Å the 62 far atoms' potentials differ from the model's by +0.029 V, with a scatter of 0.032 V. So E_corr = 0.132 − (+1)(0.029) = +0.103 eV.

E_defect − E_perfect = −1840.4264 − (−1846.2724) = 5.846 eV.

With the second sampling of k the same atoms gave this.

```
   1 F= -.18402658E+04 E0= -.18402658E+04  d E =-.547809E-16  mag=     4.0000
```

There the difference is −1840.2659 − (−1846.2641) = 5.998 eV. The error bar is √(0.152² + 0.032² + 0.002²), which is rounded to 0.16 eV.

Against the pure elements, with E_F = 0, E_f = 5.846 + (0.103) − (−12.443) + (−21.045) + (+1)(0.730) = −1.92 ± 0.16 eV. It becomes −1.92 − (−3.41) + (−0.82) = 0.67 eV when Br-rich and −1.92 − (−2.64) + (−0.56) = 0.15 eV when Br-poor.

##### Charge 0

VASP printed this energy after each step of the relaxation, in eV, and then these last iterations.

```
   1 F= -.18385485E+04 E0= -.18385485E+04  d E =-.866053E-23  mag=     3.0004
   1 F= -.18389007E+04 E0= -.18389007E+04  d E =-.183890E+04  mag=     3.0018
   2 F= -.18390739E+04 E0= -.18390739E+04  d E =-.183907E+04  mag=     3.0034
   3 F= -.18391114E+04 E0= -.18391114E+04  d E =-.183911E+04  mag=     3.0012
   4 F= -.18391397E+04 E0= -.18391397E+04  d E =-.183914E+04  mag=     3.0001
   5 F= -.18391561E+04 E0= -.18391561E+04  d E =-.183916E+04  mag=     3.0001
   6 F= -.18391627E+04 E0= -.18391627E+04  d E =-.183916E+04  mag=     3.0011
   7 F= -.18391666E+04 E0= -.18391666E+04  d E =-.183917E+04  mag=     3.0005
   8 F= -.18391703E+04 E0= -.18391703E+04  d E =-.183917E+04  mag=     3.0004
   9 F= -.18391742E+04 E0= -.18391742E+04  d E =-.183917E+04  mag=     2.9997
  10 F= -.18391767E+04 E0= -.18391767E+04  d E =-.183918E+04  mag=     2.9988
  11 F= -.18391702E+04 E0= -.18391702E+04  d E =-.183917E+04  mag=     3.0003
  12 F= -.18391790E+04 E0= -.18391790E+04  d E =-.183918E+04  mag=     2.9999
  13 F= -.18391449E+04 E0= -.18391449E+04  d E =-.183914E+04  mag=     2.9986
  14 F= -.18391840E+04 E0= -.18391840E+04  d E =-.183918E+04  mag=     2.9997
  15 F= -.18391860E+04 E0= -.18391860E+04  d E =-.183919E+04  mag=     3.0002
  16 F= -.18391881E+04 E0= -.18391881E+04  d E =-.183919E+04  mag=     2.9999
  17 F= -.18391824E+04 E0= -.18391824E+04  d E =-.183918E+04  mag=     2.9997
  18 F= -.18391914E+04 E0= -.18391914E+04  d E =-.183919E+04  mag=     3.0005
  19 F= -.18391929E+04 E0= -.18391929E+04  d E =-.183919E+04  mag=     3.0000
   1 F= -.18391941E+04 E0= -.18391941E+04  d E =-.277939E-15  mag=     3.0000
   1 F= -.18391896E+04 E0= -.18391896E+04  d E =-.464335E-21  mag=     3.0000
   1 F= -.18391974E+04 E0= -.18391974E+04  d E =-.533848E-17  mag=     3.0000

       N       E                     dE             d eps       ncg     rms          rms(c)
...
DAV:   9    -0.183919747563E+04    0.19642E-02   -0.95658E-02  2016   0.457E-01    0.527E-01
DAV:  10    -0.183919953781E+04   -0.20622E-02   -0.17591E-02  1768   0.215E-01    0.384E-01
DAV:  11    -0.183919874362E+04    0.79419E-03   -0.45697E-03  1800   0.165E-01    0.286E-01
DAV:  12    -0.183919690721E+04    0.18364E-02   -0.85686E-03  2216   0.248E-01    0.192E-01
DAV:  13    -0.183919742190E+04   -0.51470E-03   -0.71238E-03  1784   0.116E-01    0.153E-01
DAV:  14    -0.183919740259E+04    0.19312E-04   -0.28801E-04   912   0.395E-02
   1 F= -.18391974E+04 E0= -.18391974E+04  d E =-.533848E-17  mag=     3.0000

  free  energy   TOTEN  =     -1839.19740259 eV
  energy  without entropy=    -1839.19740259  energy(sigma->0) =    -1839.19740259
```

It has 2 electrons more than the nominal charges would give. It started from PET-MAD's structure, with the bonds round one or two ions bent to hold the extra charge, slightly shaken. In 23 steps F fell by 0.65 eV, E0 ended at −1839.1974 eV, and the largest force ended at 0.038 eV/Å. The cell's moment is 3.00 μB, against 0.00 without the defect.

Its atoms are Mg 1 to 4, Fe 5 to 9, Zn 10 to 13, Br 14 to 85, Ag 86 to 88 and Ba 89 to 108. These are the relaxed atoms nearest to the defect, and any others that moved far, with the moments that VASP found in their spheres.

| Atom | From the defect (Å) | Offset x, y, z (Å) | Moved (Å) | Moment (μB) |
|---|---|---|---|---|
| Fe6 (the defect's) | 0.00 | 0.00 0.00 0.00 | 0.48 | 3.68 |
| Br15 | 2.47 | 1.08 −1.30 1.80 | 0.39 | 0.04 |
| Br20 | 2.49 | −0.58 1.07 −2.17 | 0.16 | 0.03 |
| Br31 | 2.55 | −1.24 1.68 1.47 | 0.14 | 0.05 |
| Br21 | 2.64 | −1.93 −1.75 −0.45 | 0.51 | 0.03 |
| Br19 | 3.17 | 2.25 2.23 −0.06 | 0.16 | 0.02 |
| Br28 | 3.43 | 2.89 −1.38 −1.23 | 0.08 | 0.01 |
| Mg1 | 3.98 | 1.17 3.01 −2.33 | 0.23 | 0.00 |
| Ba89 | 4.14 | 1.85 1.54 3.36 | 0.21 | 0.00 |
| Ba90 | 4.33 | −3.94 1.00 −1.50 | 0.07 | 0.00 |
| Fe5 | 4.39 | −2.82 0.52 3.32 | 0.22 | 3.67 |
| Br22 | 4.58 | −2.45 −1.88 3.38 | 0.61 | 0.05 |
| Ba92 | 4.63 | −0.73 −4.18 1.84 | 0.05 | 0.00 |
| Br50 | 4.83 | 4.49 0.16 1.77 | 0.09 | 0.11 |
| Ba101 | 6.48 | −5.22 −3.78 0.70 | 0.32 | 0.00 |

VASP's levels round the last filled one were these, in eV.

```
 spin component 1
 k-point     1 :       0.2300   -0.2300    0.2080
  band No.  band energies     occupation
    413       0.1486      1.00000
    414       0.2863      1.00000
    415       0.4628      1.00000
    416       0.6382      1.00000
    417       0.6796      1.00000
    418       0.7101      1.00000
    419       1.9687      0.00000
    420       1.9969      0.00000
    421       2.0149      0.00000
    422       2.0462      0.00000
    423       2.1123      0.00000
    424       2.1586      0.00000
 spin component 2
 k-point     1 :       0.2300   -0.2300    0.2080
  band No.  band energies     occupation
    410       0.2906      1.00000
    411       0.3349      1.00000
    412       0.6340      1.00000
    413       0.6794      1.00000
    414       0.7151      1.00000
    415       0.8552      1.00000
    416       1.9730      0.00000
    417       2.0423      0.00000
    418       2.1335      0.00000
    419       2.2122      0.00000
    420       2.3131      0.00000
    421       3.3356      0.00000
```

The mean potential at the atoms differs from the perfect cell's so that −0.011 eV is added to each, and the perfect cell's highest filled level, 0.696 eV, is taken away. The shares are from VASP's projections on the atoms.

| Spin | Band | Level (eV) | Filling | Atoms spanned | Largest shares |
|---|---|---|---|---|---|
| up | 418 | 0.00 | 1.00 | 4 | Ag88 47%, Br69 11%, Br74 10% |
| up | 419 | 1.26 | 0.00 | 1.4 | Fe7 83%, Br40 9% |
| down | 415 | 0.15 | 1.00 | 1.3 | Fe5 88%, Br14 3% |
| down | 416 | 1.27 | 0.00 | 1.5 | Fe8 81%, Br58 10% |

E_defect − E_perfect = −1839.1974 − (−1846.2724) = 7.075 eV.

With the second sampling of k the same atoms gave this.

```
   1 F= -.18391819E+04 E0= -.18391819E+04  d E =-.364285E-12  mag=     2.9999
```

There the difference is −1839.1819 − (−1846.2641) = 7.082 eV. The error bar is √(0.007² + 0.003²), which is rounded to 0.01 eV.

Against the pure elements, with E_F = 0, E_f = 7.075 − (−12.443) + (−21.045) = −1.53 ± 0.01 eV. It becomes −1.53 − (−3.41) + (−0.82) = 1.06 eV when Br-rich and −1.53 − (−2.64) + (−0.56) = 0.55 eV when Br-poor.

##### Charge −1

VASP printed this energy after each step of the relaxation, in eV, and then these last iterations.

```
   1 F= -.18362216E+04 E0= -.18362216E+04  d E =-.352977E-14  mag=     3.9991
   1 F= -.18374329E+04 E0= -.18374329E+04  d E =-.183743E+04  mag=     4.1380
   2 F= -.18376357E+04 E0= -.18376357E+04  d E =-.183764E+04  mag=     4.0985
   3 F= -.18377587E+04 E0= -.18377587E+04  d E =-.183776E+04  mag=     4.0587
   4 F= -.18378090E+04 E0= -.18378090E+04  d E =-.183781E+04  mag=     3.9995
   5 F= -.18378386E+04 E0= -.18378386E+04  d E =-.183784E+04  mag=     3.9999
   6 F= -.18378555E+04 E0= -.18378555E+04  d E =-.183786E+04  mag=     3.9997
   7 F= -.18378672E+04 E0= -.18378672E+04  d E =-.183787E+04  mag=     3.9999
   8 F= -.18378765E+04 E0= -.18378765E+04  d E =-.183788E+04  mag=     3.9996
   9 F= -.18378827E+04 E0= -.18378827E+04  d E =-.183788E+04  mag=     4.0001
  10 F= -.18378898E+04 E0= -.18378898E+04  d E =-.183789E+04  mag=     3.9999
  11 F= -.18378938E+04 E0= -.18378938E+04  d E =-.183789E+04  mag=     3.9999
   1 F= -.18378960E+04 E0= -.18378960E+04  d E =-.165730E-13  mag=     4.0000
   1 F= -.18378804E+04 E0= -.18378804E+04  d E =-.263623E-19  mag=     4.0002
   1 F= -.18378966E+04 E0= -.18378966E+04  d E =-.841758E-11  mag=     4.0000
   1 F= -.18377661E+04 E0= -.18377661E+04  d E =-.333918E-21  mag=    14.0036
   1 F= -.18378979E+04 E0= -.18378979E+04  d E =-.304306E-28  mag=    13.9969

       N       E                     dE             d eps       ncg     rms          rms(c)
...
DAV:  18    -0.183791494763E+04    0.60938E-02   -0.20547E-02  2288   0.389E-01    0.113E+00
DAV:  19    -0.183790549587E+04    0.94518E-02   -0.11160E-02  2480   0.461E-01    0.894E-01
DAV:  20    -0.183789690267E+04    0.85932E-02   -0.28971E-02  2336   0.580E-01    0.638E-01
DAV:  21    -0.183789774466E+04   -0.84199E-03   -0.27494E-02  2240   0.311E-01    0.534E-01
DAV:  22    -0.183789773051E+04    0.14149E-04   -0.32901E-03  2016   0.146E-01    0.489E-01
DAV:  23    -0.183789788175E+04   -0.15124E-03   -0.59851E-04  1104   0.103E-01
   1 F= -.18378979E+04 E0= -.18378979E+04  d E =-.304306E-28  mag=    13.9969

  free  energy   TOTEN  =     -1837.89788175 eV
  energy  without entropy=    -1837.89788175  energy(sigma->0) =    -1837.89788175
```

It has 3 electrons more than the nominal charges would give. It started from the perfect crystal's positions, with the bonds round one or two ions bent to hold the extra charge, slightly shaken. In 17 steps F fell by 1.68 eV, E0 ended at −1837.8979 eV, and the largest force ended at 0.046 eV/Å. The cell's moment is 14.00 μB, against 0.00 without the defect.

Its atoms are Mg 1 to 4, Fe 5 to 9, Zn 10 to 13, Br 14 to 85, Ag 86 to 88 and Ba 89 to 108. These are the relaxed atoms nearest to the defect, and any others that moved far, with the moments that VASP found in their spheres.

| Atom | From the defect (Å) | Offset x, y, z (Å) | Moved (Å) | Moment (μB) |
|---|---|---|---|---|
| Fe6 (the defect's) | 0.00 | 0.00 0.00 0.00 | 0.53 | 3.67 |
| Br15 | 2.46 | 1.22 −1.23 1.74 | 0.40 | 0.04 |
| Br20 | 2.47 | −0.35 1.14 −2.16 | 0.16 | 0.03 |
| Br31 | 2.52 | −0.99 1.80 1.45 | 0.17 | 0.05 |
| Br21 | 2.57 | −1.87 −1.68 −0.53 | 0.37 | 0.03 |
| Br19 | 3.59 | 2.57 2.50 −0.08 | 0.07 | 0.01 |
| Br28 | 3.63 | 3.18 −1.27 −1.21 | 0.06 | 0.01 |
| Mg1 | 4.15 | 1.41 3.13 −2.32 | 0.25 | 0.00 |
| Ba89 | 4.22 | 2.08 1.67 3.27 | 0.19 | 0.00 |
| Fe5 | 4.22 | −2.60 0.61 3.27 | 0.25 | 3.67 |
| Ba90 | 4.28 | −3.78 1.17 −1.65 | 0.18 | 0.00 |
| Br22 | 4.38 | −2.34 −1.82 3.23 | 0.74 | 0.05 |
| Ba92 | 4.60 | −0.51 −4.20 1.79 | 0.14 | 0.00 |
| Br14 | 4.69 | −4.41 0.51 1.52 | 0.22 | 0.03 |
| Ba101 | 6.21 | −4.97 −3.66 0.68 | 0.34 | 0.00 |

On the way, 1 of the magnetic ions' moments turned over, so this energy also has that change of spin order in it.

VASP's levels round the last filled one were these, in eV.

```
 spin component 1
 k-point     1 :       0.2300   -0.2300    0.2080
  band No.  band energies     occupation
    419       0.3246      1.00000
    420       0.3572      1.00000
    421       0.5881      1.00000
    422       0.6951      1.00000
    423       0.7112      1.00000
    424       0.9455      1.00000
    425       3.7695      0.00000
    426       4.0313      0.00000
    427       4.0976      0.00000
    428       4.7159      0.00000
    429       4.9664      0.00000
    430       4.9808      0.00000
 spin component 2
 k-point     1 :       0.2300   -0.2300    0.2080
  band No.  band energies     occupation
    405       0.3201      1.00000
    406       0.5097      1.00000
    407       0.5826      1.00000
    408       0.6861      1.00000
    409       0.7249      1.00000
    410       0.7476      1.00000
    411       1.9906      0.00000
    412       2.0136      0.00000
    413       2.0331      0.00000
    414       2.0684      0.00000
    415       2.1419      0.00000
    416       2.1581      0.00000
```

The mean potential at the atoms differs from the perfect cell's so that −0.042 eV is added to each, and the perfect cell's highest filled level, 0.696 eV, is taken away. The shares are from VASP's projections on the atoms.

| Spin | Band | Level (eV) | Filling | Atoms spanned | Largest shares |
|---|---|---|---|---|---|
| up | 424 | 0.21 | 1.00 | 1.2 | Fe7 90%, Br32 3% |
| up | 425 | 3.03 | 0.00 | 1.2 | Fe7 91%, Br40 4% |
| down | 410 | 0.01 | 1.00 | 1.9 | Fe5 73%, Ag86 5% |
| down | 411 | 1.25 | 0.00 | 2.9 | Fe9 43%, Fe8 40%, Br76 5% |

VASP's potentials at the atoms were these, in eV.

```
       1 -43.5523       2 -43.4520       3 -43.4573       4 -43.4392       5 -53.4129
       6 -53.7363       7 -53.1137       8 -55.8290       9 -55.8835      10 -42.8726
      11 -42.8700      12 -42.8842      13 -42.8675      14 -68.1285      15 -68.6867
      16 -68.3736      17 -68.7333      18 -68.2065      19 -68.3494      20 -68.8077
      21 -68.7736      22 -68.0581      23 -68.0551      24 -68.5420      25 -68.2904
      26 -67.9755      27 -68.3200      28 -68.4112      29 -68.4173      30 -68.0873
      31 -68.7423      32 -68.0715      33 -68.2049      34 -68.3719      35 -68.7758
      36 -68.1151      37 -68.3551      38 -68.3392      39 -68.2763      40 -67.8146
      41 -68.1584      42 -68.8269      43 -68.3297      44 -67.9588      45 -68.3125
      46 -68.4140      47 -68.4192      48 -67.9731      49 -68.3033      50 -68.6806
      51 -68.3891      52 -68.3477      53 -68.6568      54 -68.1623      55 -68.3485
      56 -68.4261      57 -68.2934      58 -68.6058      59 -68.0545      60 -68.8304
      61 -68.6550      62 -67.9782      63 -68.3927      64 -68.4621      65 -68.3572
      66 -68.0688      67 -68.6812      68 -68.6341      69 -68.2637      70 -68.3268
      71 -68.7314      72 -68.0722      73 -68.2434      74 -68.3932      75 -68.3046
      76 -68.5877      77 -67.9929      78 -68.6099      79 -68.7205      80 -67.9504
      81 -68.3801      82 -68.4107      83 -68.3745      84 -68.1051      85 -68.6419
      86 -80.7665      87 -80.9013      88 -80.8278      89 -43.2073      90 -42.9746
      91 -43.3137      92 -43.0633      93 -43.3168      94 -43.2747      95 -42.9933
      96 -43.4525      97 -42.9867      98 -43.2894      99 -43.1734     100 -43.0601
     101 -43.5425     102 -43.0403     103 -43.2196     104 -43.0796     105 -42.9686
     106 -43.3139     107 -43.0265     108 -43.2051
```

Fe7, 6.9 Å away, lies 2.8 V from the far atoms' median, and its moment has gone from −4.01 to −3.66 μB, so it holds a carrier. So the alignment leaves out Br32 and Br49.

The point-charge model gives +0.132 eV for the images. Beyond 6.96 Å the 65 remaining far atoms' potentials differ from the model's by −0.021 V, with a scatter of 0.055 V. So E_corr = 0.132 − (−1)(−0.021) = +0.111 eV.

E_defect − E_perfect = −1837.8979 − (−1846.2724) = 8.375 eV.

With the second sampling of k the same atoms gave this.

```
   1 F= -.18378843E+04 E0= -.18378843E+04  d E =-.428443E-11  mag=    13.9999
```

There the difference is −1837.8844 − (−1846.2641) = 8.380 eV. The error bar is √(0.005² + 0.055² + 0.004²), which is rounded to 0.06 eV.

Against the pure elements, with E_F = 0, E_f = 8.375 + (0.111) − (−12.443) + (−21.045) + (−1)(0.730) = −0.85 ± 0.06 eV. It becomes −0.85 − (−3.41) + (−0.82) = 1.74 eV when Br-rich and −0.85 − (−2.64) + (−0.56) = 1.23 eV when Br-poor.

##### Its transition levels

Its lowest states cross where E_F = (−1.53 − (−1.92))/1 = 0.40 eV, from +1 to 0 and E_F = (−0.85 − (−1.53))/1 = 0.68 eV, from 0 to −1. This leaves out charge +2, for which no run reached a usable energy, and which could add a level or replace one.

#### The Ag vacancy, on site Ag1

##### Charge −1

VASP printed this energy after each step of the relaxation, in eV, and then these last iterations.

```
   1 F= -.18229804E+04 E0= -.18229804E+04  d E =-.149839E-22  mag=     0.0000
   1 F= -.18231099E+04 E0= -.18231099E+04  d E =-.182311E+04  mag=    -0.0115
   2 F= -.18232403E+04 E0= -.18232403E+04  d E =-.182324E+04  mag=    -0.0026
   3 F= -.18232519E+04 E0= -.18232519E+04  d E =-.182325E+04  mag=    -0.0059
   4 F= -.18232714E+04 E0= -.18232714E+04  d E =-.182327E+04  mag=     0.0024
   5 F= -.18232670E+04 E0= -.18232670E+04  d E =-.182327E+04  mag=    -0.0013
   6 F= -.18232702E+04 E0= -.18232702E+04  d E =-.182327E+04  mag=     0.0034
   7 F= -.18232717E+04 E0= -.18232717E+04  d E =-.182327E+04  mag=     0.0004
   8 F= -.18232769E+04 E0= -.18232769E+04  d E =-.182328E+04  mag=     0.0008
   9 F= -.18232657E+04 E0= -.18232657E+04  d E =-.182327E+04  mag=     0.0037
  10 F= -.18232766E+04 E0= -.18232766E+04  d E =-.182328E+04  mag=    -0.0016
  11 F= -.18232731E+04 E0= -.18232731E+04  d E =-.182327E+04  mag=    -0.0010
  12 F= -.18232811E+04 E0= -.18232811E+04  d E =-.182328E+04  mag=    -0.0011
  13 F= -.18232803E+04 E0= -.18232803E+04  d E =-.182328E+04  mag=    -0.0005
  14 F= -.18232823E+04 E0= -.18232823E+04  d E =-.182328E+04  mag=     0.0006
  15 F= -.18232807E+04 E0= -.18232807E+04  d E =-.182328E+04  mag=     0.0007
   1 F= -.18232833E+04 E0= -.18232833E+04  d E =-.161282E-34  mag=     0.0000
   1 F= -.18232765E+04 E0= -.18232765E+04  d E =-.189030E-32  mag=     0.0000
   1 F= -.18232845E+04 E0= -.18232845E+04  d E =-.112517E-35  mag=     0.0000

       N       E                     dE             d eps       ncg     rms          rms(c)
...
DAV:   8    -0.182328853179E+04    0.20448E-01   -0.35726E-02  2072   0.459E-01    0.221E-01
DAV:   9    -0.182328692612E+04    0.16057E-02   -0.26840E-02  1952   0.262E-01    0.350E-01
DAV:  10    -0.182328701000E+04   -0.83877E-04   -0.62666E-03  1752   0.109E-01    0.255E-01
DAV:  11    -0.182328479041E+04    0.22196E-02   -0.44905E-03  2104   0.209E-01    0.176E-01
DAV:  12    -0.182328441241E+04    0.37800E-03   -0.50802E-03  1840   0.133E-01    0.131E-01
DAV:  13    -0.182328454989E+04   -0.13747E-03   -0.17050E-03  1560   0.677E-02
   1 F= -.18232845E+04 E0= -.18232845E+04  d E =-.112517E-35  mag=     0.0000

  free  energy   TOTEN  =     -1823.28454989 eV
  energy  without entropy=    -1823.28454989  energy(sigma->0) =    -1823.28454989
```

At this charge every ion could keep its nominal one. It started from the perfect crystal's positions, slightly shaken. In 19 steps F fell by 0.30 eV, E0 ended at −1823.2846 eV, and the largest force ended at 0.021 eV/Å. The cell's moment is 0.00 μB, against 0.00 without the defect.

Its atoms are Mg 1 to 4, Fe 5 to 8, Zn 9 to 12, Br 13 to 84, Ag 85 to 87 and Ba 88 to 107. These are the relaxed atoms nearest to the defect, and any others that moved far, with the moments that VASP found in their spheres.

| Atom | From the defect (Å) | Offset x, y, z (Å) | Moved (Å) | Moment (μB) |
|---|---|---|---|---|
| Br19 | 2.51 | −0.94 1.25 −1.97 | 0.15 | 0.00 |
| Br14 | 2.74 | 1.28 −1.33 2.03 | 0.25 | 0.01 |
| Br30 | 3.10 | −1.64 2.10 1.59 | 0.07 | 0.12 |
| Br27 | 3.15 | 2.78 −0.95 −1.15 | 0.03 | 0.00 |
| Br20 | 3.17 | −2.70 −1.64 −0.22 | 0.15 | 0.00 |
| Br18 | 3.53 | 2.19 2.77 −0.03 | 0.04 | 0.01 |
| Mg1 | 3.82 | 0.71 3.09 −2.13 | 0.21 | 0.00 |
| Ba88 | 3.85 | 1.46 1.65 3.16 | 0.27 | 0.00 |
| Ba91 | 4.20 | −0.93 −3.64 1.87 | 0.13 | 0.00 |
| Br28 | 4.35 | 0.81 −4.16 −0.97 | 0.01 | 0.00 |
| Br21 | 4.43 | −2.22 −0.97 3.71 | 0.09 | 0.20 |
| Ba89 | 4.48 | −4.07 1.31 −1.33 | 0.09 | 0.00 |
| Br26 | 4.63 | 0.95 −1.60 −4.24 | 0.05 | −0.01 |
| Ba92 | 4.70 | −1.78 −3.12 −3.04 | 0.07 | 0.00 |

VASP's levels round the last filled one were these, in eV.

```
 spin component 1
 k-point     1 :       0.2300   -0.2300    0.2080
  band No.  band energies     occupation
    408       0.0804      1.00000
    409       0.2301      1.00000
    410       0.2720      1.00000
    411       0.5487      1.00000
    412       0.5639      1.00000
    413       0.6168      1.00000
    414       1.8570      0.00000
    415       1.8981      0.00000
    416       1.9428      0.00000
    417       1.9815      0.00000
    418       2.0070      0.00000
    419       2.0793      0.00000
 spin component 2
 k-point     1 :       0.2300   -0.2300    0.2080
  band No.  band energies     occupation
    408       0.0954      1.00000
    409       0.2239      1.00000
    410       0.2748      1.00000
    411       0.5513      1.00000
    412       0.5716      1.00000
    413       0.6125      1.00000
    414       1.8973      0.00000
    415       1.9268      0.00000
    416       1.9387      0.00000
    417       2.0034      0.00000
    418       2.0581      0.00000
    419       2.0607      0.00000
```

The mean potential at the atoms differs from the perfect cell's so that +0.064 eV is added to each, and the perfect cell's highest filled level, 0.696 eV, is taken away. The shares are from VASP's projections on the atoms.

| Spin | Band | Level (eV) | Filling | Atoms spanned | Largest shares |
|---|---|---|---|---|---|
| up | 413 | −0.01 | 1.00 | 3.6 | Ag86 49%, Br50 12%, Br55 11% |
| up | 414 | 1.23 | 0.00 | 1.5 | Fe8 82%, Br75 10% |
| down | 413 | −0.02 | 1.00 | 3.6 | Ag86 49%, Br50 12%, Br55 10% |
| down | 414 | 1.27 | 0.00 | 1.5 | Fe5 80%, Br21 10% |

VASP's potentials at the atoms were these, in eV.

```
       1 -43.3197       2 -43.5310       3 -43.5726       4 -43.5560       5 -55.9687
       6 -55.9330       7 -55.9658       8 -56.0203       9 -42.8480      10 -42.9227
      11 -42.9215      12 -42.9778      13 -68.7217      14 -67.5234      15 -68.4091
      16 -68.7018      17 -68.0978      18 -68.2597      19 -67.6183      20 -68.0718
      21 -68.6872      22 -68.0550      23 -68.8639      24 -68.7560      25 -68.0166
      26 -68.3184      27 -68.2199      28 -68.4386      29 -67.9759      30 -68.6397
      31 -68.7237      32 -68.3724      33 -68.4615      34 -68.6689      35 -68.1698
      36 -68.3601      37 -68.5247      38 -68.3823      39 -68.6441      40 -68.0232
      41 -68.8944      42 -68.7868      43 -68.0633      44 -68.4035      45 -68.4995
      46 -68.4282      47 -68.0491      48 -68.7502      49 -68.7157      50 -68.2988
      51 -68.4333      52 -68.7110      53 -68.1217      54 -68.3896      55 -68.5156
      56 -68.3467      57 -68.6704      58 -68.1120      59 -68.9602      60 -68.8365
      61 -68.0574      62 -68.4508      63 -68.4509      64 -68.5014      65 -68.0653
      66 -68.7553      67 -68.7938      68 -68.3459      69 -68.4352      70 -68.7945
      71 -68.1731      72 -68.4306      73 -68.5198      74 -68.3763      75 -68.7266
      76 -68.1413      77 -68.9100      78 -68.7319      79 -68.0877      80 -68.4464
      81 -68.5185      82 -68.5251      83 -67.9939      84 -68.8127      85 -80.9527
      86 -80.9019      87 -80.9410      88 -43.1945      89 -42.9350      90 -43.3167
      91 -42.9622      92 -43.3377      93 -43.2127      94 -43.0673      95 -43.3493
      96 -43.0473      97 -43.3317      98 -43.2647      99 -43.0157     100 -43.2678
     101 -43.1039     102 -43.3449     103 -43.3145     104 -43.1060     105 -43.4114
     106 -43.1083     107 -43.3513
```

The point-charge model gives +0.132 eV for the images. Beyond 6.96 Å the 62 far atoms' potentials differ from the model's by +0.062 V, with a scatter of 0.025 V. So E_corr = 0.132 − (−1)(0.062) = +0.195 eV.

E_defect − E_perfect = −1823.2846 − (−1846.2724) = 22.988 eV.

With the second sampling of k the same atoms gave this.

```
   1 F= -.18232762E+04 E0= -.18232762E+04  d E =-.431533E-19  mag=    -0.0001
```

There the difference is −1823.2762 − (−1846.2641) = 22.988 eV. The error bar is √(0.000² + 0.025² + 0.003²), which is rounded to 0.03 eV.

Against the pure elements, with E_F = 0, E_f = 22.988 + (0.195) + (−21.045) + (−1)(0.730) = 1.41 ± 0.03 eV. It becomes 1.41 + (−0.82) = 0.59 eV when Br-rich and 1.41 + (−0.56) = 0.85 eV when Br-poor.

#### The Ag interstitial, from void 1

##### Charge +1, from void 8

VASP printed this energy after each step of the relaxation, in eV, and then these last iterations.

```
   1 F= -.18685338E+04 E0= -.18685338E+04  d E =-.158218E-22  mag=    -0.0000
   1 F= -.18686554E+04 E0= -.18686554E+04  d E =-.186866E+04  mag=    -0.0004
   2 F= -.18687025E+04 E0= -.18687025E+04  d E =-.186870E+04  mag=     0.0003
   3 F= -.18687239E+04 E0= -.18687239E+04  d E =-.186872E+04  mag=     0.0013
   4 F= -.18687365E+04 E0= -.18687365E+04  d E =-.186874E+04  mag=     0.0010
   5 F= -.18687456E+04 E0= -.18687456E+04  d E =-.186875E+04  mag=     0.0003
   6 F= -.18687520E+04 E0= -.18687520E+04  d E =-.186875E+04  mag=    -0.0007
   7 F= -.18687573E+04 E0= -.18687573E+04  d E =-.186876E+04  mag=     0.0012
   8 F= -.18687545E+04 E0= -.18687545E+04  d E =-.186875E+04  mag=    -0.0003
   9 F= -.18687606E+04 E0= -.18687606E+04  d E =-.186876E+04  mag=    -0.0002
  10 F= -.18687599E+04 E0= -.18687599E+04  d E =-.186876E+04  mag=    -0.0006
  11 F= -.18687619E+04 E0= -.18687619E+04  d E =-.186876E+04  mag=     0.0003
  12 F= -.18687631E+04 E0= -.18687631E+04  d E =-.186876E+04  mag=     0.0010
  13 F= -.18687652E+04 E0= -.18687652E+04  d E =-.186877E+04  mag=     0.0001
  14 F= -.18687634E+04 E0= -.18687634E+04  d E =-.186876E+04  mag=     0.0003
  15 F= -.18687654E+04 E0= -.18687654E+04  d E =-.186877E+04  mag=    -0.0002
  16 F= -.18687645E+04 E0= -.18687645E+04  d E =-.186876E+04  mag=     0.0006
   1 F= -.18687646E+04 E0= -.18687646E+04  d E =-.463166E-14  mag=    -0.0000

       N       E                     dE             d eps       ncg     rms          rms(c)
DAV:   1    -0.186876455819E+04   -0.18688E+04   -0.16938E-03  1664   0.165E-01    0.759E-02
DAV:   2    -0.186876462303E+04   -0.64844E-04   -0.12790E-03  1480   0.754E-02    0.707E-02
DAV:   3    -0.186876460067E+04    0.22356E-04   -0.83025E-05   896   0.257E-02    0.426E-02
DAV:   4    -0.186876457524E+04    0.25438E-04   -0.25291E-05   896   0.138E-02
   1 F= -.18687646E+04 E0= -.18687646E+04  d E =-.463166E-14  mag=    -0.0000

  free  energy   TOTEN  =     -1868.76457524 eV
  energy  without entropy=    -1868.76457524  energy(sigma->0) =    -1868.76457524
```

At this charge every ion could keep its nominal one. It started from PET-OMat's structure, slightly shaken. In 18 steps F fell by 0.23 eV, E0 ended at −1868.7646 eV, and the largest force ended at 0.055 eV/Å. The cell's moment is 0.00 μB, against 0.00 without the defect.

Its atoms are Mg 1 to 4, Fe 5 to 8, Zn 9 to 12, Br 13 to 84, Ag 85 to 89 and Ba 90 to 109. These are the relaxed atoms nearest to the defect, and any others that moved far, with the moments that VASP found in their spheres.

| Atom | From the defect (Å) | Offset x, y, z (Å) | Moved (Å) | Moment (μB) |
|---|---|---|---|---|
| Ag89 (the defect's) | 0.00 | 0.00 0.00 0.00 |  | 0.02 |
| Br44 | 2.59 | 0.61 −2.45 −0.55 | 0.29 | 0.01 |
| Br73 | 2.61 | −1.25 1.22 1.94 | 0.53 | 0.00 |
| Br21 | 2.66 | −1.41 0.26 −2.24 | 0.29 | 0.15 |
| Br43 | 2.68 | 2.25 1.44 0.22 | 0.17 | 0.01 |
| Mg4 | 3.50 | 0.67 3.04 1.59 | 0.45 | 0.00 |
| Br45 | 3.75 | 2.33 −1.49 2.52 | 0.12 | 0.00 |
| Zn10 | 3.79 | 2.93 −2.39 0.31 | 0.10 | 0.00 |
| Ag88 | 3.82 | −0.43 −0.56 3.75 | 0.08 | −0.01 |
| Br77 | 3.87 | −0.41 3.77 −0.77 | 0.04 | 0.08 |
| Fe5 | 4.05 | −2.00 2.58 −2.40 | 0.13 | 4.02 |
| Br14 | 4.19 | 2.10 0.18 −3.62 | 0.13 | 0.01 |
| Br33 | 4.46 | −4.27 −1.25 −0.29 | 0.03 | 0.00 |
| Ba99 | 4.50 | −2.21 −3.86 0.65 | 0.11 | 0.00 |

VASP's levels round the last filled one were these, in eV.

```
 spin component 1
 k-point     1 :       0.2300   -0.2300    0.2080
  band No.  band energies     occupation
    418       0.2406      1.00000
    419       0.4298      1.00000
    420       0.6400      1.00000
    421       0.7805      1.00000
    422       0.8015      1.00000
    423       0.8093      1.00000
    424       2.0668      0.00000
    425       2.1123      0.00000
    426       2.1195      0.00000
    427       2.1543      0.00000
    428       2.2254      0.00000
    429       2.2640      0.00000
 spin component 2
 k-point     1 :       0.2300   -0.2300    0.2080
  band No.  band energies     occupation
    418       0.2527      1.00000
    419       0.4162      1.00000
    420       0.6449      1.00000
    421       0.7776      1.00000
    422       0.8016      1.00000
    423       0.8080      1.00000
    424       1.8441      0.00000
    425       1.9194      0.00000
    426       2.0042      0.00000
    427       2.1066      0.00000
    428       2.1498      0.00000
    429       2.1654      0.00000
```

The mean potential at the atoms differs from the perfect cell's so that −0.062 eV is added to each, and the perfect cell's highest filled level, 0.696 eV, is taken away. The shares are from VASP's projections on the atoms.

| Spin | Band | Level (eV) | Filling | Atoms spanned | Largest shares |
|---|---|---|---|---|---|
| up | 423 | 0.05 | 1.00 | 6.6 | Ag87 32%, Ag86 16%, Br50 7% |
| up | 424 | 1.31 | 0.00 | 1.5 | Fe6 82%, Br39 10% |
| down | 423 | 0.05 | 1.00 | 4.6 | Ag86 43%, Br32 11%, Br37 8% |
| down | 424 | 1.09 | 0.00 | 1.4 | Fe5 83%, Br21 7% |
| down | 425 | 1.16 | 0.00 | 1.4 | Fe5 85%, Br21 6%, Br30 3% |

VASP's potentials at the atoms were these, in eV.

```
       1 -43.3186       2 -43.3324       3 -43.2718       4 -43.5748       5 -56.0035
       6 -55.8107       7 -55.7758       8 -55.7711       9 -42.7184      10 -42.9568
      11 -42.7742      12 -42.7413      13 -68.6455      14 -68.1278      15 -68.2737
      16 -68.5530      17 -67.9773      18 -68.2351      19 -68.2944      20 -68.1615
      21 -68.9609      22 -67.9202      23 -68.7305      24 -68.6379      25 -67.8300
      26 -68.2031      27 -68.2886      28 -68.3070      29 -67.8756      30 -68.6200
      31 -68.5668      32 -68.0826      33 -68.2604      34 -68.6578      35 -68.0232
      36 -68.2069      37 -68.3103      38 -68.2709      39 -68.4827      40 -67.9313
      41 -68.7148      42 -68.6599      43 -68.5489      44 -69.0181      45 -68.4704
      46 -68.2859      47 -67.8490      48 -68.5907      49 -68.5359      50 -68.1303
      51 -68.2114      52 -68.7348      53 -67.9575      54 -68.1559      55 -68.2503
      56 -68.1350      57 -68.4633      58 -67.8734      59 -68.6965      60 -68.5736
      61 -67.8336      62 -68.2295      63 -68.2966      64 -68.3284      65 -67.8777
      66 -68.5792      67 -68.5122      68 -68.1363      69 -68.3410      70 -68.5641
      71 -67.9241      72 -68.1863      73 -68.9287      74 -68.1475      75 -68.4707
      76 -67.9405      77 -68.7820      78 -68.5620      79 -67.8825      80 -68.2129
      81 -68.2888      82 -68.2290      83 -67.8839      84 -68.5852      85 -80.7071
      86 -80.6781      87 -80.6756      88 -80.8448      89 -81.0917      90 -43.1067
      91 -42.8259      92 -43.1293      93 -42.9279      94 -43.1298      95 -43.0572
      96 -42.9368      97 -43.2323      98 -42.8691      99 -43.1326     100 -43.0360
     101 -42.8091     102 -43.2162     103 -42.8536     104 -43.0958     105 -43.0388
     106 -42.8808     107 -43.1904     108 -42.8934     109 -43.0790
```

The point-charge model gives +0.132 eV for the images. Beyond 6.96 Å the 66 far atoms' potentials differ from the model's by −0.064 V, with a scatter of 0.022 V. So E_corr = 0.132 − (+1)(−0.064) = +0.197 eV.

E_defect − E_perfect = −1868.7646 − (−1846.2724) = −22.492 eV.

With the second sampling of k the same atoms gave this.

```
   1 F= -.18687560E+04 E0= -.18687560E+04  d E =-.281193E-33  mag=    -0.0002
```

There the difference is −1868.7560 − (−1846.2641) = −22.492 eV. The error bar is √(0.000² + 0.022² + 0.007²), which is rounded to 0.03 eV.

Against the pure elements, with E_F = 0, E_f = −22.492 + (0.197) − (−21.045) + (+1)(0.730) = −0.52 ± 0.03 eV. It becomes −0.52 − (−0.82) = 0.30 eV when Br-rich and −0.52 − (−0.56) = 0.04 eV when Br-poor.

##### Charge +1, another start

VASP printed this energy after each step of the relaxation, in eV, and then these last iterations.

```
   1 F= -.18683862E+04 E0= -.18683862E+04  d E =-.451314E-11  mag=    -0.0000
   1 F= -.18684783E+04 E0= -.18684783E+04  d E =-.186848E+04  mag=     0.0003
   2 F= -.18685144E+04 E0= -.18685144E+04  d E =-.186851E+04  mag=     0.0012
   3 F= -.18685384E+04 E0= -.18685384E+04  d E =-.186854E+04  mag=     0.0005
   4 F= -.18685590E+04 E0= -.18685590E+04  d E =-.186856E+04  mag=     0.0004
   5 F= -.18685776E+04 E0= -.18685776E+04  d E =-.186858E+04  mag=     0.0026
   6 F= -.18685848E+04 E0= -.18685848E+04  d E =-.186858E+04  mag=     0.0020
   7 F= -.18686049E+04 E0= -.18686049E+04  d E =-.186860E+04  mag=     0.0008
   8 F= -.18686136E+04 E0= -.18686136E+04  d E =-.186861E+04  mag=    -0.0005
   9 F= -.18686222E+04 E0= -.18686222E+04  d E =-.186862E+04  mag=    -0.0016
  10 F= -.18686272E+04 E0= -.18686272E+04  d E =-.186863E+04  mag=     0.0001
  11 F= -.18686323E+04 E0= -.18686323E+04  d E =-.186863E+04  mag=     0.0014
  12 F= -.18686338E+04 E0= -.18686338E+04  d E =-.186863E+04  mag=    -0.0007
  13 F= -.18686349E+04 E0= -.18686349E+04  d E =-.186863E+04  mag=    -0.0003
  14 F= -.18686364E+04 E0= -.18686364E+04  d E =-.186864E+04  mag=    -0.0008
  15 F= -.18686362E+04 E0= -.18686362E+04  d E =-.186864E+04  mag=     0.0001
  16 F= -.18686368E+04 E0= -.18686368E+04  d E =-.186864E+04  mag=    -0.0003
  17 F= -.18686384E+04 E0= -.18686384E+04  d E =-.186864E+04  mag=     0.0000
  18 F= -.18686403E+04 E0= -.18686403E+04  d E =-.186864E+04  mag=     0.0008
  19 F= -.18686417E+04 E0= -.18686417E+04  d E =-.186864E+04  mag=     0.0006
   1 F= -.18686427E+04 E0= -.18686427E+04  d E =-.349639E-34  mag=     0.0000

       N       E                     dE             d eps       ncg     rms          rms(c)
...
DAV:   5    -0.186865128511E+04   -0.28048E-03   -0.11545E-01  2112   0.499E-01    0.566E-01
DAV:   6    -0.186864858527E+04    0.26998E-02   -0.68212E-03  2544   0.186E-01    0.334E-01
DAV:   7    -0.186864494460E+04    0.36407E-02   -0.23183E-03  1880   0.176E-01    0.158E-01
DAV:   8    -0.186864258760E+04    0.23570E-02   -0.57438E-03  2160   0.220E-01    0.148E-01
DAV:   9    -0.186864267854E+04   -0.90943E-04   -0.51604E-03  1696   0.102E-01    0.158E-01
DAV:  10    -0.186864269812E+04   -0.19583E-04   -0.46134E-04  1008   0.408E-02
   1 F= -.18686427E+04 E0= -.18686427E+04  d E =-.349639E-34  mag=     0.0000

  free  energy   TOTEN  =     -1868.64269812 eV
  energy  without entropy=    -1868.64269812  energy(sigma->0) =    -1868.64269812
```

At this charge every ion could keep its nominal one. It started from PET-MAD's structure, slightly shaken. In 21 steps F fell by 0.26 eV, E0 ended at −1868.6427 eV, and the largest force ended at 0.051 eV/Å. The cell's moment is 0.00 μB, against 0.00 without the defect.

Its atoms are Mg 1 to 4, Fe 5 to 8, Zn 9 to 12, Br 13 to 84, Ag 85 to 89 and Ba 90 to 109. These are the relaxed atoms nearest to the defect, and any others that moved far, with the moments that VASP found in their spheres.

| Atom | From the defect (Å) | Offset x, y, z (Å) | Moved (Å) | Moment (μB) |
|---|---|---|---|---|
| Ag89 (the defect's) | 0.00 | 0.00 0.00 0.00 |  | −0.01 |
| Br15 | 2.59 | 0.30 −1.48 2.11 | 0.21 | 0.00 |
| Br68 | 2.74 | −2.37 0.10 −1.37 | 0.13 | −0.01 |
| Br31 | 2.74 | 0.83 1.97 −1.72 | 0.15 | −0.10 |
| Br24 | 3.18 | 0.88 2.55 1.69 | 0.03 | −0.09 |
| Br39 | 3.24 | 3.24 0.12 0.13 | 0.18 | −0.19 |
| Br61 | 3.59 | −2.35 1.20 2.43 | 0.06 | −0.01 |
| Fe6 | 3.61 | 2.70 2.40 −0.10 | 0.07 | −4.01 |
| Ba105 | 3.77 | −1.97 3.21 −0.14 | 0.20 | 0.00 |
| Br83 | 3.79 | −1.50 −3.42 −0.62 | 0.07 | 0.00 |
| Ba97 | 4.01 | 0.38 −2.53 −3.10 | 0.20 | 0.00 |
| Zn11 | 4.16 | −1.88 −2.58 2.67 | 0.22 | 0.00 |
| Br40 | 4.41 | 2.10 −3.86 −0.40 | 0.09 | 0.00 |
| Br45 | 4.66 | −0.71 0.21 −4.60 | 0.05 | 0.00 |

VASP's levels round the last filled one were these, in eV.

```
 spin component 1
 k-point     1 :       0.2300   -0.2300    0.2080
  band No.  band energies     occupation
    418       0.2395      1.00000
    419       0.2559      1.00000
    420       0.7189      1.00000
    421       0.7717      1.00000
    422       0.7839      1.00000
    423       0.8279      1.00000
    424       1.9193      0.00000
    425       1.9500      0.00000
    426       2.0518      0.00000
    427       2.0864      0.00000
    428       2.1332      0.00000
    429       2.1599      0.00000
 spin component 2
 k-point     1 :       0.2300   -0.2300    0.2080
  band No.  band energies     occupation
    418       0.2091      1.00000
    419       0.2415      1.00000
    420       0.7205      1.00000
    421       0.7709      1.00000
    422       0.7898      1.00000
    423       0.8205      1.00000
    424       2.0732      0.00000
    425       2.1057      0.00000
    426       2.1158      0.00000
    427       2.1335      0.00000
    428       2.2251      0.00000
    429       2.2555      0.00000
```

The mean potential at the atoms differs from the perfect cell's so that −0.064 eV is added to each, and the perfect cell's highest filled level, 0.696 eV, is taken away. The shares are from VASP's projections on the atoms.

| Spin | Band | Level (eV) | Filling | Atoms spanned | Largest shares |
|---|---|---|---|---|---|
| up | 423 | 0.07 | 1.00 | 3.7 | Ag87 49%, Br50 12%, Br55 10% |
| up | 424 | 1.16 | 0.00 | 1.5 | Fe6 81%, Br39 9%, Br31 3% |
| up | 425 | 1.19 | 0.00 | 1.3 | Fe6 87%, Br39 5%, Br48 3% |
| down | 423 | 0.06 | 1.00 | 3.8 | Ag87 48%, Br50 11%, Br55 10% |
| down | 424 | 1.31 | 0.00 | 1.5 | Fe5 81%, Br21 10% |

VASP's potentials at the atoms were these, in eV.

```
       1 -43.3583       2 -43.3339       3 -43.3771       4 -43.3280       5 -55.8136
       6 -55.9645       7 -55.7723       8 -55.8025       9 -42.7122      10 -42.7810
      11 -42.9564      12 -42.7332      13 -68.5826      14 -68.1141      15 -68.9886
      16 -68.5207      17 -67.9986      18 -68.2932      19 -68.3560      20 -68.1691
      21 -68.4863      22 -67.9716      23 -68.8676      24 -68.7537      25 -67.8569
      26 -68.2105      27 -68.2674      28 -68.3101      29 -67.8366      30 -68.5960
      31 -69.0105      32 -68.1010      33 -68.2283      34 -68.6021      35 -68.0261
      36 -68.1903      37 -68.3279      38 -68.1226      39 -68.6902      40 -67.9010
      41 -68.7318      42 -68.5875      43 -67.8852      44 -68.2516      45 -68.4177
      46 -68.3110      47 -67.8669      48 -68.6452      49 -68.5187      50 -68.0444
      51 -68.2259      52 -68.7285      53 -67.9441      54 -68.2111      55 -68.2823
      56 -68.1752      57 -68.4684      58 -67.9015      59 -68.7455      60 -68.5810
      61 -67.9474      62 -68.3724      63 -68.4220      64 -68.2664      65 -67.9421
      66 -68.5813      67 -68.5536      68 -68.5703      69 -68.2749      70 -68.5742
      71 -68.0111      72 -68.2506      73 -68.2412      74 -68.1186      75 -68.4766
      76 -67.9309      77 -68.7414      78 -68.6195      79 -67.8350      80 -68.1947
      81 -68.3077      82 -68.2532      83 -67.9439      84 -68.5784      85 -80.7088
      86 -80.6999      87 -80.6777      88 -80.7444      89 -81.3666      90 -43.1302
      91 -42.9416      92 -43.1478      93 -42.9028      94 -43.1563      95 -43.0139
      96 -42.8984      97 -43.0985      98 -42.8308      99 -43.1260     100 -43.0113
     101 -42.8181     102 -43.1819     103 -42.8824     104 -43.1026     105 -43.1384
     106 -42.8077     107 -43.2035     108 -42.9693     109 -43.1082
```

The point-charge model gives +0.132 eV for the images. Beyond 6.96 Å the 61 far atoms' potentials differ from the model's by −0.060 V, with a scatter of 0.026 V. So E_corr = 0.132 − (+1)(−0.060) = +0.192 eV.

E_defect − E_perfect = −1868.6427 − (−1846.2724) = −22.370 eV.

With the second sampling of k the same atoms gave this.

```
   1 F= -.18686349E+04 E0= -.18686349E+04  d E =-.758648E-24  mag=    -0.0001
```

There the difference is −1868.6349 − (−1846.2641) = −22.371 eV. The error bar is √(0.001² + 0.026² + 0.003²), which is rounded to 0.03 eV.

Against the pure elements, with E_F = 0, E_f = −22.370 + (0.192) − (−21.045) + (+1)(0.730) = −0.40 ± 0.03 eV. It becomes −0.40 − (−0.82) = 0.42 eV when Br-rich and −0.40 − (−0.56) = 0.16 eV when Br-poor. The first start shown for this charge has a formation energy lower by 0.117 eV, and that one counts.

##### Charge 0, from void 8

VASP printed this energy after each step of the relaxation, in eV, and then these last iterations.

```
   1 F= -.18670333E+04 E0= -.18670333E+04  d E =-.366475E-36  mag=    -0.9995
   1 F= -.18673592E+04 E0= -.18673592E+04  d E =-.186736E+04  mag=    -1.0003
   2 F= -.18674555E+04 E0= -.18674555E+04  d E =-.186746E+04  mag=    -1.0020
   3 F= -.18674849E+04 E0= -.18674849E+04  d E =-.186748E+04  mag=    -0.9954
   4 F= -.18675009E+04 E0= -.18675009E+04  d E =-.186750E+04  mag=    -0.9949
   5 F= -.18675159E+04 E0= -.18675159E+04  d E =-.186752E+04  mag=    -0.9961
   6 F= -.18675252E+04 E0= -.18675252E+04  d E =-.186753E+04  mag=    -0.9990
   7 F= -.18675306E+04 E0= -.18675306E+04  d E =-.186753E+04  mag=    -0.9997
   8 F= -.18675357E+04 E0= -.18675357E+04  d E =-.186754E+04  mag=    -0.9999
   9 F= -.18675395E+04 E0= -.18675395E+04  d E =-.186754E+04  mag=    -1.0008
  10 F= -.18675415E+04 E0= -.18675415E+04  d E =-.186754E+04  mag=    -1.0002
  11 F= -.18675443E+04 E0= -.18675443E+04  d E =-.186754E+04  mag=    -1.0008
  12 F= -.18675438E+04 E0= -.18675438E+04  d E =-.186754E+04  mag=    -1.0001
  13 F= -.18675418E+04 E0= -.18675418E+04  d E =-.186754E+04  mag=    -0.9996
  14 F= -.18675462E+04 E0= -.18675462E+04  d E =-.186755E+04  mag=    -0.9985
  15 F= -.18675442E+04 E0= -.18675442E+04  d E =-.186754E+04  mag=    -1.0000
  16 F= -.18675499E+04 E0= -.18675499E+04  d E =-.186755E+04  mag=    -1.0003
  17 F= -.18675503E+04 E0= -.18675503E+04  d E =-.186755E+04  mag=    -1.0004
  18 F= -.18675526E+04 E0= -.18675526E+04  d E =-.186755E+04  mag=    -0.9999
  19 F= -.18675529E+04 E0= -.18675529E+04  d E =-.186755E+04  mag=    -1.0003
  20 F= -.18675544E+04 E0= -.18675544E+04  d E =-.186755E+04  mag=    -1.0008
  21 F= -.18675523E+04 E0= -.18675523E+04  d E =-.186755E+04  mag=    -0.9998
  22 F= -.18675550E+04 E0= -.18675550E+04  d E =-.186755E+04  mag=    -1.0005
  23 F= -.18675551E+04 E0= -.18675551E+04  d E =-.186756E+04  mag=    -0.9994
   1 F= -.18675565E+04 E0= -.18675565E+04  d E =-.154674E-33  mag=    -1.0000

       N       E                     dE             d eps       ncg     rms          rms(c)
...
DAV:   4    -0.186756202591E+04    0.45110E-01   -0.16855E-01  1780   0.617E-01    0.527E-01
DAV:   5    -0.186756026045E+04    0.17655E-02   -0.68090E-02  2112   0.395E-01    0.409E-01
DAV:   6    -0.186755910637E+04    0.11541E-02   -0.87126E-03  2408   0.171E-01    0.297E-01
DAV:   7    -0.186755762296E+04    0.14834E-02   -0.20692E-03  1776   0.145E-01    0.130E-01
DAV:   8    -0.186755663405E+04    0.98891E-03   -0.32067E-03  1960   0.132E-01    0.659E-02
DAV:   9    -0.186755649186E+04    0.14219E-03   -0.17955E-03  1632   0.760E-02
   1 F= -.18675565E+04 E0= -.18675565E+04  d E =-.154674E-33  mag=    -1.0000

  free  energy   TOTEN  =     -1867.55649186 eV
  energy  without entropy=    -1867.55649186  energy(sigma->0) =    -1867.55649186
```

It has 1 electron more than the nominal charges would give. It started from PET-OMat's structure, with the bonds round one or two ions bent to hold the extra charge, slightly shaken. In 25 steps F fell by 0.52 eV, E0 ended at −1867.5565 eV, and the largest force ended at 0.021 eV/Å. The cell's moment is −1.00 μB, against 0.00 without the defect.

Its atoms are Mg 1 to 4, Fe 5 to 8, Zn 9 to 12, Br 13 to 84, Ag 85 to 89 and Ba 90 to 109. These are the relaxed atoms nearest to the defect, and any others that moved far, with the moments that VASP found in their spheres.

| Atom | From the defect (Å) | Offset x, y, z (Å) | Moved (Å) | Moment (μB) |
|---|---|---|---|---|
| Ag89 (the defect's) | 0.00 | 0.00 0.00 0.00 |  | 0.00 |
| Br21 | 2.58 | −1.67 −0.31 −1.94 | 0.65 | 0.03 |
| Br43 | 2.64 | 2.26 1.14 0.74 | 0.21 | 0.00 |
| Br44 | 2.71 | 0.57 −2.65 0.02 | 0.20 | 0.00 |
| Br73 | 2.74 | −1.22 0.76 2.33 | 0.35 | 0.00 |
| Br77 | 3.46 | −0.41 3.43 −0.24 | 0.09 | 0.03 |
| Mg4 | 3.47 | 0.60 2.70 2.11 | 0.40 | 0.00 |
| Fe5 | 3.58 | −2.02 2.23 −1.94 | 0.09 | 3.67 |
| Br14 | 3.73 | 2.06 −0.13 −3.11 | 0.14 | 0.00 |
| Zn10 | 4.01 | 2.88 −2.67 0.84 | 0.12 | 0.00 |
| Br45 | 4.24 | 2.33 −1.78 3.06 | 0.07 | 0.00 |
| Ag88 | 4.39 | −0.50 −0.90 4.26 | 0.10 | −0.01 |
| Ba93 | 4.40 | 0.11 −2.78 −3.42 | 0.06 | 0.00 |
| Ba90 | 4.43 | 2.63 2.94 −2.01 | 0.10 | 0.00 |

These pairs are much closer than any of their kind in the perfect crystal: Fe–Ag at 3.58 Å.

VASP's levels round the last filled one were these, in eV.

```
 spin component 1
 k-point     1 :       0.2300   -0.2300    0.2080
  band No.  band energies     occupation
    418       0.4409      1.00000
    419       0.6148      1.00000
    420       0.7309      1.00000
    421       0.7688      1.00000
    422       0.7915      1.00000
    423       0.8803      1.00000
    424       2.0267      0.00000
    425       2.0764      0.00000
    426       2.0845      0.00000
    427       2.1043      0.00000
    428       2.1909      0.00000
    429       2.2243      0.00000
 spin component 2
 k-point     1 :       0.2300   -0.2300    0.2080
  band No.  band energies     occupation
    419       0.6152      1.00000
    420       0.7309      1.00000
    421       0.7449      1.00000
    422       0.7771      1.00000
    423       0.8034      1.00000
    424       1.0081      1.00000
    425       2.0799      0.00000
    426       2.1232      0.00000
    427       2.2288      0.00000
    428       2.3130      0.00000
    429       2.4095      0.00000
    430       3.7065      0.00000
```

The mean potential at the atoms differs from the perfect cell's so that −0.092 eV is added to each, and the perfect cell's highest filled level, 0.696 eV, is taken away. The shares are from VASP's projections on the atoms.

| Spin | Band | Level (eV) | Filling | Atoms spanned | Largest shares |
|---|---|---|---|---|---|
| up | 423 | 0.09 | 1.00 | 3.7 | Ag85 48%, Br19 13%, Br14 10% |
| up | 424 | 1.24 | 0.00 | 1.5 | Fe6 82%, Br39 10% |
| down | 424 | 0.22 | 1.00 | 3.1 | Fe5 54%, Ag85 15%, Br30 7% |
| down | 425 | 1.29 | 0.00 | 1.5 | Fe7 82%, Br57 10% |

E_defect − E_perfect = −1867.5565 − (−1846.2724) = −21.284 eV.

With the second sampling of k the same atoms gave this.

```
   1 F= -.18675446E+04 E0= -.18675446E+04  d E =-.220598E-25  mag=    -1.0070
```

There the difference is −1867.5446 − (−1846.2641) = −21.281 eV. The error bar is √(0.004² + 0.002²), which is rounded to 0.01 eV.

Against the pure elements, with E_F = 0, E_f = −21.284 − (−21.045) = −0.24 ± 0.01 eV. It becomes −0.24 − (−0.82) = 0.58 eV when Br-rich and −0.24 − (−0.56) = 0.32 eV when Br-poor.

##### Charge 0, another start

VASP printed this energy after each step of the relaxation, in eV, and then these last iterations.

```
   1 F= -.18669753E+04 E0= -.18669753E+04  d E =-.221992E-11  mag=     1.0006
   1 F= -.18672039E+04 E0= -.18672039E+04  d E =-.186720E+04  mag=     0.9998
   2 F= -.18673007E+04 E0= -.18673007E+04  d E =-.186730E+04  mag=     1.0001
   3 F= -.18673190E+04 E0= -.18673190E+04  d E =-.186732E+04  mag=     1.0003
   4 F= -.18673295E+04 E0= -.18673295E+04  d E =-.186733E+04  mag=     1.0006
   5 F= -.18673357E+04 E0= -.18673357E+04  d E =-.186734E+04  mag=     0.9999
   6 F= -.18673440E+04 E0= -.18673440E+04  d E =-.186734E+04  mag=     1.0000
   7 F= -.18673488E+04 E0= -.18673488E+04  d E =-.186735E+04  mag=     1.0001
   8 F= -.18673644E+04 E0= -.18673644E+04  d E =-.186736E+04  mag=     1.0000
   9 F= -.18673495E+04 E0= -.18673495E+04  d E =-.186735E+04  mag=     0.9997
  10 F= -.18673673E+04 E0= -.18673673E+04  d E =-.186737E+04  mag=     1.0000
  11 F= -.18673628E+04 E0= -.18673628E+04  d E =-.186736E+04  mag=     1.0002
  12 F= -.18673749E+04 E0= -.18673749E+04  d E =-.186737E+04  mag=     0.9997
  13 F= -.18673746E+04 E0= -.18673746E+04  d E =-.186737E+04  mag=     1.0000
  14 F= -.18673781E+04 E0= -.18673781E+04  d E =-.186738E+04  mag=     1.0001
  15 F= -.18673801E+04 E0= -.18673801E+04  d E =-.186738E+04  mag=     1.0001
  16 F= -.18673822E+04 E0= -.18673822E+04  d E =-.186738E+04  mag=     1.0001
  17 F= -.18673831E+04 E0= -.18673831E+04  d E =-.186738E+04  mag=     1.0004
  18 F= -.18673842E+04 E0= -.18673842E+04  d E =-.186738E+04  mag=     1.0002
  19 F= -.18673848E+04 E0= -.18673848E+04  d E =-.186738E+04  mag=     1.0001
   1 F= -.18673865E+04 E0= -.18673865E+04  d E =-.366579E-33  mag=     1.0000

       N       E                     dE             d eps       ncg     rms          rms(c)
...
DAV:   5    -0.186739086748E+04   -0.34193E-02   -0.61315E-02  2104   0.358E-01    0.460E-01
DAV:   6    -0.186738989891E+04    0.96857E-03   -0.27745E-03  1976   0.116E-01    0.280E-01
DAV:   7    -0.186738764613E+04    0.22528E-02   -0.21800E-03  1936   0.143E-01    0.129E-01
DAV:   8    -0.186738639912E+04    0.12470E-02   -0.34325E-03  2120   0.162E-01    0.143E-01
DAV:   9    -0.186738647431E+04   -0.75192E-04   -0.32250E-03  1888   0.873E-02    0.119E-01
DAV:  10    -0.186738648795E+04   -0.13642E-04   -0.21870E-04   920   0.299E-02
   1 F= -.18673865E+04 E0= -.18673865E+04  d E =-.366579E-33  mag=     1.0000

  free  energy   TOTEN  =     -1867.38648795 eV
  energy  without entropy=    -1867.38648795  energy(sigma->0) =    -1867.38648795
```

It has 1 electron more than the nominal charges would give. It started from PET-MAD's structure, with the bonds round one or two ions bent to hold the extra charge, slightly shaken. In 21 steps F fell by 0.41 eV, E0 ended at −1867.3865 eV, and the largest force ended at 0.038 eV/Å. The cell's moment is 1.00 μB, against 0.00 without the defect.

Its atoms are Mg 1 to 4, Fe 5 to 8, Zn 9 to 12, Br 13 to 84, Ag 85 to 89 and Ba 90 to 109. These are the relaxed atoms nearest to the defect, and any others that moved far, with the moments that VASP found in their spheres.

| Atom | From the defect (Å) | Offset x, y, z (Å) | Moved (Å) | Moment (μB) |
|---|---|---|---|---|
| Ag89 (the defect's) | 0.00 | 0.00 0.00 0.00 |  | 0.00 |
| Br15 | 2.63 | 0.03 −1.49 2.17 | 0.18 | 0.00 |
| Br31 | 2.71 | 0.57 2.06 −1.66 | 0.26 | −0.02 |
| Br68 | 2.82 | −2.53 0.04 −1.24 | 0.16 | 0.00 |
| Br39 | 2.90 | 2.89 −0.06 0.12 | 0.39 | −0.05 |
| Br24 | 3.19 | 0.62 2.52 1.86 | 0.08 | −0.02 |
| Fe6 | 3.44 | 2.49 2.37 0.01 | 0.08 | −3.67 |
| Ba105 | 3.81 | −2.13 3.16 −0.03 | 0.15 | 0.00 |
| Br61 | 3.85 | −2.66 1.17 2.52 | 0.02 | 0.00 |
| Ba97 | 3.87 | 0.13 −2.50 −2.95 | 0.14 | 0.00 |
| Br83 | 3.91 | −1.76 −3.46 −0.49 | 0.03 | 0.00 |
| Zn11 | 4.31 | −2.12 −2.58 2.73 | 0.19 | 0.00 |
| Br40 | 4.38 | 1.85 −3.96 −0.29 | 0.04 | 0.01 |
| Br45 | 4.61 | −0.95 0.21 −4.50 | 0.04 | 0.00 |

These pairs are much closer than any of their kind in the perfect crystal: Fe–Ag at 3.44 Å.

VASP's levels round the last filled one were these, in eV.

```
 spin component 1
 k-point     1 :       0.2300   -0.2300    0.2080
  band No.  band energies     occupation
    419       0.5235      1.00000
    420       0.7229      1.00000
    421       0.7620      1.00000
    422       0.7910      1.00000
    423       0.8268      1.00000
    424       0.9047      1.00000
    425       2.0449      0.00000
    426       2.0892      0.00000
    427       2.1889      0.00000
    428       2.2731      0.00000
    429       2.3676      0.00000
    430       3.6918      0.00000
 spin component 2
 k-point     1 :       0.2300   -0.2300    0.2080
  band No.  band energies     occupation
    418       0.4639      1.00000
    419       0.5241      1.00000
    420       0.7298      1.00000
    421       0.7659      1.00000
    422       0.7963      1.00000
    423       0.8528      1.00000
    424       2.0560      0.00000
    425       2.0622      0.00000
    426       2.0906      0.00000
    427       2.0976      0.00000
    428       2.2116      0.00000
    429       2.2144      0.00000
```

The mean potential at the atoms differs from the perfect cell's so that −0.093 eV is added to each, and the perfect cell's highest filled level, 0.696 eV, is taken away. The shares are from VASP's projections on the atoms.

| Spin | Band | Level (eV) | Filling | Atoms spanned | Largest shares |
|---|---|---|---|---|---|
| up | 424 | 0.12 | 1.00 | 1.6 | Fe6 80%, Br48 3%, Ag89 3% |
| up | 425 | 1.26 | 0.00 | 1.5 | Fe8 81%, Br75 10% |
| down | 423 | 0.06 | 1.00 | 4.3 | Ag86 44%, Br37 12%, Br48 10% |
| down | 424 | 1.27 | 0.00 | 2.9 | Fe7 42%, Fe5 41%, Br21 5% |

E_defect − E_perfect = −1867.3865 − (−1846.2724) = −21.114 eV.

With the second sampling of k the same atoms gave this.

```
   1 F= -.18673821E+04 E0= -.18673821E+04  d E =-.114498E-27  mag=     1.0000
```

There the difference is −1867.3821 − (−1846.2641) = −21.118 eV. The error bar is √(0.004² + 0.003²), which is rounded to 0.01 eV.

Against the pure elements, with E_F = 0, E_f = −21.114 − (−21.045) = −0.07 ± 0.01 eV. It becomes −0.07 − (−0.82) = 0.75 eV when Br-rich and −0.07 − (−0.56) = 0.49 eV when Br-poor. The first start shown for this charge has a formation energy lower by 0.170 eV, and that one counts.

##### Its transition levels

Its lowest states cross where E_F = (−0.24 − (−0.52))/1 = 0.28 eV, from +1 to 0. This leaves out charge −1, for which no run reached a usable energy, and which could add a level or replace one.

#### The Ag-on-Ba antisite, on site Ba3

##### Charge 0

VASP printed this energy after each step of the relaxation, in eV, and then these last iterations.

```
   1 F= -.18330724E+04 E0= -.18330684E+04  d E =-.788740E-02  mag=     0.8702
   1 F= -.18337438E+04 E0= -.18337380E+04  d E =-.116409E-01  mag=    -0.2877
   1 F= -.18338803E+04 E0= -.18338764E+04  d E =-.781831E-02  mag=    -0.9800
   1 F= -.18339520E+04 E0= -.18339470E+04  d E =-.101759E-01  mag=     0.1509
   1 F= -.18340036E+04 E0= -.18339995E+04  d E =-.810211E-02  mag=    -1.0015
   1 F= -.18340260E+04 E0= -.18340223E+04  d E =-.742591E-02  mag=    -0.9980
   1 F= -.18340406E+04 E0= -.18340369E+04  d E =-.735140E-02  mag=    -1.0000
   1 F= -.18340422E+04 E0= -.18340367E+04  d E =-.109170E-01  mag=    -0.2433
   1 F= -.18340467E+04 E0= -.18340413E+04  d E =-.108039E-01  mag=    -0.2929
   1 F= -.18340446E+04 E0= -.18340391E+04  d E =-.109195E-01  mag=    -0.2533
   1 F= -.18340488E+04 E0= -.18340434E+04  d E =-.107127E-01  mag=    -0.2479
   1 F= -.18337777E+04 E0= -.18337726E+04  d E =-.102657E-01  mag=    -0.2590
   1 F= -.18340523E+04 E0= -.18340486E+04  d E =-.734014E-02  mag=    -0.9971

       N       E                     dE             d eps       ncg     rms          rms(c)
...
DAV:  22    -0.183405596549E+04    0.19316E-02   -0.64737E-03  2080   0.151E-01    0.774E-01
DAV:  23    -0.183405262417E+04    0.33413E-02   -0.14138E-02  2096   0.376E-01    0.653E-01
DAV:  24    -0.183405309272E+04   -0.46855E-03   -0.11027E-02  1720   0.161E-01    0.974E-01
DAV:  25    -0.183405160590E+04    0.14868E-02   -0.13799E-02  1856   0.195E-01    0.334E-01
DAV:  26    -0.183405225760E+04   -0.65169E-03   -0.24064E-03  1584   0.111E-01    0.164E-01
DAV:  27    -0.183405226309E+04   -0.54903E-05   -0.11205E-03  1376   0.821E-02
   1 F= -.18340523E+04 E0= -.18340486E+04  d E =-.734014E-02  mag=    -0.9971

  free  energy   TOTEN  =     -1834.05226309 eV
  energy  without entropy=    -1834.04492295  energy(sigma->0) =    -1834.04859302
```

It started from PET-MAD's structure, with the bonds round one or two ions bent to hold the extra charge, slightly shaken. In 13 steps F fell by 0.98 eV, E0 ended at −1834.0486 eV, and the largest force ended at 0.072 eV/Å. The cell's moment is −1.00 μB, against 0.00 without the defect.

Its atoms are Mg 1 to 4, Fe 5 to 8, Zn 9 to 12, Br 13 to 84, Ag 85 to 89 and Ba 90 to 108. These are the relaxed atoms nearest to the defect, and any others that moved far, with the moments that VASP found in their spheres.

| Atom | From the defect (Å) | Offset x, y, z (Å) | Moved (Å) | Moment (μB) |
|---|---|---|---|---|
| Ag86 (the defect's) | 0.00 | 0.00 0.00 0.00 | 0.69 | −0.03 |
| Br29 | 2.71 | −1.24 −0.43 2.38 | 0.50 | −0.01 |
| Br53 | 2.76 | 2.54 −0.88 −0.63 | 0.49 | −0.01 |
| Br27 | 2.87 | −0.34 2.65 −1.03 | 0.70 | −0.02 |
| Br36 | 3.02 | −0.58 −2.95 −0.24 | 0.28 | −0.05 |
| Br28 | 3.03 | −2.73 −0.15 −1.31 | 0.16 | 0.00 |
| Br16 | 3.46 | 0.47 −0.12 −3.43 | 0.30 | 0.01 |
| Mg2 | 3.77 | −1.73 −2.25 −2.48 | 0.13 | 0.00 |
| Zn9 | 4.09 | −0.28 2.20 −3.43 | 0.24 | 0.00 |
| Br58 | 4.10 | 2.23 −1.65 3.03 | 0.64 | −0.06 |
| Br14 | 4.38 | −2.53 3.07 1.82 | 0.17 | 0.01 |
| Br56 | 4.44 | 3.53 2.64 −0.52 | 0.46 | −0.08 |
| Ba92 | 4.59 | −4.29 0.32 1.60 | 0.18 | 0.00 |
| Ba94 | 4.86 | −0.90 −3.56 3.18 | 0.15 | 0.00 |

VASP's levels round the last filled one were these, in eV.

```
 spin component 1
 k-point     1 :       0.2300   -0.2300    0.2080
  band No.  band energies     occupation
    413       0.2672      1.00000
    414       0.3241      1.00000
    415       0.3998      1.00000
    416       0.6000      1.00000
    417       0.6189      1.00000
    418       0.7389      0.82313
    419       0.7651      0.17687
    420       1.9189      0.00000
    421       1.9470      0.00000
    422       2.0652      0.00000
    423       2.1364      0.00000
    424       2.1603      0.00000
 spin component 2
 k-point     1 :       0.2300   -0.2300    0.2080
  band No.  band energies     occupation
    414       0.3006      1.00000
    415       0.3436      1.00000
    416       0.4618      1.00000
    417       0.5703      1.00000
    418       0.6050      1.00000
    419       0.6285      1.00000
    420       1.9846      0.00000
    421       1.9915      0.00000
    422       2.0225      0.00000
    423       2.0536      0.00000
    424       2.1292      0.00000
    425       2.1391      0.00000
```

The mean potential at the atoms differs from the perfect cell's so that +0.057 eV is added to each, and the perfect cell's highest filled level, 0.696 eV, is taken away. The shares are from VASP's projections on the atoms.

| Spin | Band | Level (eV) | Filling | Atoms spanned | Largest shares |
|---|---|---|---|---|---|
| up | 418 | 0.10 | 0.82 | 9.4 | Ag87 25%, Ag88 12%, Br36 9% |
| up | 419 | 0.13 | 0.18 | 8.4 | Ag88 27%, Br56 11%, Ag87 10% |
| down | 419 | −0.01 | 1.00 | 10.1 | Ag85 24%, Ag87 12%, Ag86 8% |
| down | 420 | 1.35 | 0.00 | 2.8 | Fe7 47%, Fe5 37%, Br57 6% |

The orbital that holds the hole, or part of it, spans 9.4 atoms and lies near the valence band's edge, so the hole has gone to the band. From this start the defect doesn't localise that carrier, so this isn't counted as a charge state of its own. The carrier is taken as free, which leaves out any weaker binding.

##### Charge 0, another start, from Ba4

VASP printed this energy after each step of the relaxation, in eV, and then these last iterations.

```
   1 F= -.18332672E+04 E0= -.18332617E+04  d E =-.109461E-01  mag=     0.2368
   1 F= -.18337280E+04 E0= -.18337225E+04  d E =-.183373E+04  mag=     0.1849
   2 F= -.18337668E+04 E0= -.18337612E+04  d E =-.183377E+04  mag=     0.0732
   3 F= -.18337975E+04 E0= -.18337919E+04  d E =-.183380E+04  mag=     0.1062
   4 F= -.18338064E+04 E0= -.18338009E+04  d E =-.183381E+04  mag=     0.1428
   5 F= -.18338158E+04 E0= -.18338103E+04  d E =-.183382E+04  mag=     0.1832
   6 F= -.18338213E+04 E0= -.18338158E+04  d E =-.183382E+04  mag=     0.1891
   7 F= -.18338242E+04 E0= -.18338187E+04  d E =-.183382E+04  mag=     0.1918
   8 F= -.18338259E+04 E0= -.18338205E+04  d E =-.183383E+04  mag=     0.2074
   9 F= -.18338268E+04 E0= -.18338214E+04  d E =-.183383E+04  mag=     0.2307
  10 F= -.18338192E+04 E0= -.18338137E+04  d E =-.183382E+04  mag=     0.2458
  11 F= -.18338279E+04 E0= -.18338226E+04  d E =-.183383E+04  mag=     0.2276
  12 F= -.18338226E+04 E0= -.18338173E+04  d E =-.183382E+04  mag=     0.2512
  13 F= -.18338295E+04 E0= -.18338241E+04  d E =-.183383E+04  mag=     0.2477
  14 F= -.18338285E+04 E0= -.18338231E+04  d E =-.183383E+04  mag=     0.2363
   1 F= -.18338313E+04 E0= -.18338258E+04  d E =-.108767E-01  mag=     0.2299

       N       E                     dE             d eps       ncg     rms          rms(c)
...
DAV:   6    -0.183383548431E+04   -0.14519E-02   -0.14488E-01  1952   0.628E-01    0.118E+00
DAV:   7    -0.183383262596E+04    0.28584E-02   -0.33602E-02  1856   0.424E-01    0.432E-01
DAV:   8    -0.183383292186E+04   -0.29591E-03   -0.80521E-03  2240   0.169E-01    0.340E-01
DAV:   9    -0.183383181502E+04    0.11068E-02   -0.54733E-03  1560   0.250E-01    0.296E-01
DAV:  10    -0.183383134023E+04    0.47479E-03   -0.22364E-03  1640   0.120E-01    0.824E-02
DAV:  11    -0.183383127520E+04    0.65030E-04   -0.79474E-04  1144   0.596E-02
   1 F= -.18338313E+04 E0= -.18338258E+04  d E =-.108767E-01  mag=     0.2299

  free  energy   TOTEN  =     -1833.83127520 eV
  energy  without entropy=    -1833.82039851  energy(sigma->0) =    -1833.82583686
```

It started from PET-OMat's structure, with the bonds round one or two ions bent to hold the extra charge, slightly shaken. In 16 steps F fell by 0.56 eV, E0 ended at −1833.8258 eV, and the largest force ended at 0.023 eV/Å. The cell's moment is 0.21 μB, against 0.00 without the defect.

Its atoms are Mg 1 to 4, Fe 5 to 8, Zn 9 to 12, Br 13 to 84, Ag 85 to 89 and Ba 90 to 108. These are the relaxed atoms nearest to the defect, and any others that moved far, with the moments that VASP found in their spheres.

| Atom | From the defect (Å) | Offset x, y, z (Å) | Moved (Å) | Moment (μB) |
|---|---|---|---|---|
| Ag86 (the defect's) | 0.00 | 0.00 0.00 0.00 | 1.37 | 0.13 |
| Br29 | 2.57 | 2.56 0.17 0.09 | 0.22 | 0.04 |
| Br22 | 2.58 | −2.55 −0.20 0.34 | 0.22 | 0.04 |
| Br44 | 2.89 | 0.27 1.38 2.52 | 0.06 | 0.06 |
| Br48 | 2.97 | 0.25 −2.74 −1.11 | 0.07 | −0.05 |
| Br23 | 3.29 | 0.24 −2.35 2.28 | 0.04 | −0.08 |
| Br17 | 3.73 | −1.75 −0.34 −3.27 | 0.10 | 0.00 |
| Fe6 | 3.93 | −1.28 −3.66 0.67 | 0.05 | −4.00 |
| Br14 | 4.13 | 1.83 3.63 −0.77 | 0.11 | −0.04 |
| Br21 | 4.18 | −1.46 3.81 0.89 | 0.04 | 0.25 |
| Br28 | 4.18 | 1.67 0.62 −3.78 | 0.07 | 0.00 |
| Zn10 | 4.31 | 2.54 1.18 3.28 | 0.06 | 0.00 |
| Ba98 | 4.39 | −2.39 −0.27 3.67 | 0.04 | 0.00 |
| Ba94 | 4.52 | 3.44 −2.87 0.60 | 0.11 | 0.00 |

VASP's levels round the last filled one were these, in eV.

```
 spin component 1
 k-point     1 :       0.2300   -0.2300    0.2080
  band No.  band energies     occupation
    414       0.3120      1.00000
    415       0.3585      1.00000
    416       0.5527      1.00000
    417       0.6044      1.00000
    418       0.6664      1.00000
    419       0.7352      0.60684
    420       1.8912      0.00000
    421       1.9107      0.00000
    422       1.9189      0.00000
    423       1.9594      0.00000
    424       2.0412      0.00000
    425       2.0728      0.00000
 spin component 2
 k-point     1 :       0.2300   -0.2300    0.2080
  band No.  band energies     occupation
    413       0.1867      1.00000
    414       0.2673      1.00000
    415       0.4915      1.00000
    416       0.5401      1.00000
    417       0.6080      1.00000
    418       0.6515      1.00000
    419       0.7428      0.39316
    420       1.9992      0.00000
    421       2.0260      0.00000
    422       2.1346      0.00000
    423       2.1866      0.00000
    424       2.2101      0.00000
```

The mean potential at the atoms differs from the perfect cell's so that +0.045 eV is added to each, and the perfect cell's highest filled level, 0.696 eV, is taken away. The shares are from VASP's projections on the atoms.

| Spin | Band | Level (eV) | Filling | Atoms spanned | Largest shares |
|---|---|---|---|---|---|
| up | 419 | 0.08 | 0.61 | 4.5 | Ag85 42%, Br14 15%, Br20 9% |
| up | 420 | 1.24 | 0.00 | 1.6 | Fe6 79%, Br39 10%, Br31 3% |
| down | 418 | 0.00 | 1.00 | 3.9 | Ag88 47%, Br50 13%, Br55 10% |
| down | 419 | 0.09 | 0.39 | 6.9 | Ag86 29%, Ag87 16%, Br44 10% |

The orbital that holds the hole, or part of it, spans 4.5 atoms and lies near the valence band's edge, so the hole has gone to the band. From this start the defect doesn't localise that carrier, so this isn't counted as a charge state of its own. The carrier is taken as free, which leaves out any weaker binding.

##### Charge −1

VASP printed this energy after each step of the relaxation, in eV, and then these last iterations.

```
   1 F= -.18324134E+04 E0= -.18324134E+04  d E =-.473712E-41  mag=    -0.0000
   1 F= -.18327216E+04 E0= -.18327216E+04  d E =-.755698E-15  mag=    -0.0016
   1 F= -.18329586E+04 E0= -.18329586E+04  d E =-.157989E-37  mag=    -0.0000
   1 F= -.18330725E+04 E0= -.18330725E+04  d E =-.107424E-23  mag=    -0.0007
   1 F= -.18331438E+04 E0= -.18331438E+04  d E =-.241500E-22  mag=    -0.0001
   1 F= -.18331843E+04 E0= -.18331843E+04  d E =-.171329E-30  mag=    -0.0003
   1 F= -.18331954E+04 E0= -.18331954E+04  d E =-.143364E-25  mag=    -0.0091
   1 F= -.18332182E+04 E0= -.18332182E+04  d E =-.600509E-23  mag=     0.0000
   1 F= -.18332222E+04 E0= -.18332222E+04  d E =-.216861E-20  mag=     0.0006

       N       E                     dE             d eps       ncg     rms          rms(c)
...
DAV:  12    -0.183322785322E+04   -0.15841E-02   -0.41688E-02  2200   0.389E-01    0.439E-01
DAV:  13    -0.183322600837E+04    0.18449E-02   -0.44727E-03  2072   0.159E-01    0.378E-01
DAV:  14    -0.183322369333E+04    0.23150E-02   -0.91795E-03  2176   0.334E-01    0.375E-01
DAV:  15    -0.183322182836E+04    0.18650E-02   -0.12742E-02  2112   0.337E-01    0.206E-01
DAV:  16    -0.183322216042E+04   -0.33206E-03   -0.68938E-03  1832   0.137E-01    0.917E-02
DAV:  17    -0.183322218517E+04   -0.24758E-04   -0.29820E-04   928   0.429E-02
   1 F= -.18332222E+04 E0= -.18332222E+04  d E =-.216861E-20  mag=     0.0006

  free  energy   TOTEN  =     -1833.22218517 eV
  energy  without entropy=    -1833.22218517  energy(sigma->0) =    -1833.22218517
```

At this charge every ion could keep its nominal one. It started from the perfect crystal's positions, slightly shaken. In 9 steps F fell by 0.81 eV, E0 ended at −1833.2222 eV, and the largest force ended at 0.076 eV/Å. The cell's moment is 0.00 μB, against 0.00 without the defect.

Its atoms are Mg 1 to 4, Fe 5 to 8, Zn 9 to 12, Br 13 to 84, Ag 85 to 89 and Ba 90 to 108. These are the relaxed atoms nearest to the defect, and any others that moved far, with the moments that VASP found in their spheres.

| Atom | From the defect (Å) | Offset x, y, z (Å) | Moved (Å) | Moment (μB) |
|---|---|---|---|---|
| Ag86 (the defect's) | 0.00 | 0.00 0.00 0.00 | 0.59 | 0.00 |
| Br29 | 2.74 | −1.31 −0.49 2.36 | 0.52 | 0.00 |
| Br53 | 2.79 | 2.51 −1.02 −0.67 | 0.43 | 0.00 |
| Br27 | 2.89 | −0.55 2.61 −1.10 | 0.57 | 0.00 |
| Br36 | 3.09 | −0.61 −3.02 −0.25 | 0.23 | 0.00 |
| Br28 | 3.14 | −2.84 −0.25 −1.31 | 0.18 | 0.00 |
| Br16 | 3.46 | 0.39 −0.18 −3.43 | 0.28 | 0.01 |
| Mg2 | 3.86 | −1.82 −2.38 −2.44 | 0.08 | 0.00 |
| Zn9 | 4.10 | −0.40 2.13 −3.48 | 0.20 | 0.00 |
| Br58 | 4.10 | 2.17 −1.72 3.02 | 0.63 | −0.06 |
| Br56 | 4.14 | 3.27 2.49 −0.51 | 0.26 | 0.00 |
| Br14 | 4.39 | −2.63 2.98 1.85 | 0.20 | 0.01 |
| Ba92 | 4.64 | −4.36 0.21 1.58 | 0.20 | 0.00 |
| Ba102 | 4.80 | 4.50 0.24 1.67 | 0.16 | 0.00 |

VASP's levels round the last filled one were these, in eV.

```
 spin component 1
 k-point     1 :       0.2300   -0.2300    0.2080
  band No.  band energies     occupation
    414       0.3050      1.00000
    415       0.4319      1.00000
    416       0.5776      1.00000
    417       0.6311      1.00000
    418       0.7888      1.00000
    419       0.9077      1.00000
    420       1.8897      0.00000
    421       1.9204      0.00000
    422       2.0350      0.00000
    423       2.1145      0.00000
    424       2.1252      0.00000
    425       2.1498      0.00000
 spin component 2
 k-point     1 :       0.2300   -0.2300    0.2080
  band No.  band energies     occupation
    414       0.3070      1.00000
    415       0.4327      1.00000
    416       0.5807      1.00000
    417       0.6315      1.00000
    418       0.7856      1.00000
    419       0.9037      1.00000
    420       1.9762      0.00000
    421       1.9939      0.00000
    422       2.0030      0.00000
    423       2.0601      0.00000
    424       2.1120      0.00000
    425       2.1568      0.00000
```

The mean potential at the atoms differs from the perfect cell's so that +0.036 eV is added to each, and the perfect cell's highest filled level, 0.696 eV, is taken away. The shares are from VASP's projections on the atoms.

| Spin | Band | Level (eV) | Filling | Atoms spanned | Largest shares |
|---|---|---|---|---|---|
| up | 418 | 0.13 | 1.00 | 4.7 | Ag87 42%, Br36 11%, Br32 10% |
| up | 419 | 0.25 | 1.00 | 3.6 | Ag88 48%, Br56 13%, Br55 13% |
| up | 420 | 1.23 | 0.00 | 1.4 | Fe6 85%, Br39 8% |
| down | 418 | 0.13 | 1.00 | 4.6 | Ag87 42%, Br32 10%, Br36 10% |
| down | 419 | 0.24 | 1.00 | 3.6 | Ag88 48%, Br56 13%, Br55 12% |
| down | 420 | 1.32 | 0.00 | 1.5 | Fe5 82%, Br21 8%, Fe7 3% |

VASP's potentials at the atoms were these, in eV.

```
       1 -43.5405       2 -43.3844       3 -43.4320       4 -43.5381       5 -55.9059
       6 -55.9905       7 -55.8553       8 -55.8932       9 -42.7562      10 -42.9421
      11 -42.9411      12 -42.9054      13 -68.7017      14 -68.0731      15 -68.4189
      16 -68.4862      17 -68.0856      18 -68.3977      19 -68.5791      20 -68.2552
      21 -68.5945      22 -68.0434      23 -68.9319      24 -68.7903      25 -67.9537
      26 -68.3261      27 -68.3285      28 -68.2707      29 -67.8503      30 -68.6558
      31 -68.7424      32 -68.1631      33 -68.3767      34 -68.7893      35 -68.1291
      36 -68.1969      37 -68.3911      38 -68.3464      39 -68.6775      40 -68.1109
      41 -68.8442      42 -68.7460      43 -68.0629      44 -68.4508      45 -68.4983
      46 -68.4839      47 -67.9206      48 -68.7714      49 -68.6345      50 -68.1573
      51 -68.3204      52 -68.7245      53 -68.1597      54 -68.3697      55 -68.2365
      56 -68.0601      57 -68.6109      58 -68.3010      59 -68.7811      60 -68.5338
      61 -68.0453      62 -68.3980      63 -68.5152      64 -68.4411      65 -68.0234
      66 -68.6813      67 -68.5968      68 -68.3568      69 -68.4309      70 -68.7047
      71 -68.1265      72 -68.3884      73 -68.5125      74 -68.2760      75 -68.2891
      76 -68.0282      77 -68.8791      78 -68.6946      79 -67.9888      80 -68.3620
      81 -68.4141      82 -68.4496      83 -68.0820      84 -68.6455      85 -80.8564
      86 -80.5713      87 -80.7561      88 -80.6880      89 -80.9270      90 -43.1644
      91 -43.0859      92 -43.0317      93 -43.2366      94 -43.2671      95 -43.0321
      96 -43.3922      97 -43.0727      98 -43.4362      99 -43.1378     100 -42.9772
     101 -43.3824     102 -43.1388     103 -43.2090     104 -43.2997     105 -43.1193
     106 -43.3250     107 -43.1051     108 -43.2272
```

The point-charge model gives +0.132 eV for the images. Beyond 6.96 Å the 59 far atoms' potentials differ from the model's by +0.015 V, with a scatter of 0.073 V. So E_corr = 0.132 − (−1)(0.015) = +0.147 eV.

E_defect − E_perfect = −1833.2222 − (−1846.2724) = 13.050 eV.

With the second sampling of k the same atoms gave this.

```
   1 F= -.18332155E+04 E0= -.18332155E+04  d E =-.116860E-19  mag=    -0.0001
```

There the difference is −1833.2155 − (−1846.2641) = 13.049 eV. The error bar is √(0.002² + 0.073² + 0.006²), which is rounded to 0.08 eV.

Against the pure elements, with E_F = 0, E_f = 13.050 + (0.147) + (−26.194) − (−21.045) + (−1)(0.730) = 7.32 ± 0.08 eV. It becomes 7.32 + (−7.55) − (−0.82) = 0.59 eV when Br-rich and 7.32 + (−7.03) − (−0.56) = 0.85 eV when Br-poor.

##### Charge −1, another start, from Ba4

VASP printed this energy after each step of the relaxation, in eV, and then these last iterations.

```
   1 F= -.18325162E+04 E0= -.18325162E+04  d E =-.316189E-35  mag=     0.0000
   1 F= -.18327621E+04 E0= -.18327621E+04  d E =-.183276E+04  mag=    -0.1955
   2 F= -.18328897E+04 E0= -.18328897E+04  d E =-.183289E+04  mag=    -0.0033
   3 F= -.18329512E+04 E0= -.18329512E+04  d E =-.183295E+04  mag=     0.0041
   4 F= -.18329836E+04 E0= -.18329836E+04  d E =-.183298E+04  mag=    -0.0011
   5 F= -.18329972E+04 E0= -.18329972E+04  d E =-.183300E+04  mag=     0.0001
   6 F= -.18330057E+04 E0= -.18330057E+04  d E =-.183301E+04  mag=    -0.0010
   7 F= -.18330070E+04 E0= -.18330070E+04  d E =-.183301E+04  mag=    -0.0028
   8 F= -.18330246E+04 E0= -.18330246E+04  d E =-.183302E+04  mag=     0.0002
   9 F= -.18330288E+04 E0= -.18330288E+04  d E =-.183303E+04  mag=     0.0021
  10 F= -.18330384E+04 E0= -.18330384E+04  d E =-.183304E+04  mag=     0.0063
  11 F= -.18330418E+04 E0= -.18330418E+04  d E =-.183304E+04  mag=    -0.0044
  12 F= -.18330563E+04 E0= -.18330563E+04  d E =-.183306E+04  mag=     0.0013
  13 F= -.18330526E+04 E0= -.18330526E+04  d E =-.183305E+04  mag=    -0.0023
  14 F= -.18330691E+04 E0= -.18330691E+04  d E =-.183307E+04  mag=     0.0036
  15 F= -.18330732E+04 E0= -.18330732E+04  d E =-.183307E+04  mag=     0.0000
  16 F= -.18330820E+04 E0= -.18330820E+04  d E =-.183308E+04  mag=    -0.0023
  17 F= -.18330812E+04 E0= -.18330812E+04  d E =-.183308E+04  mag=    -0.0004
  18 F= -.18330923E+04 E0= -.18330923E+04  d E =-.183309E+04  mag=    -0.0004
  19 F= -.18330985E+04 E0= -.18330985E+04  d E =-.183310E+04  mag=     0.0015
  20 F= -.18331010E+04 E0= -.18331010E+04  d E =-.183310E+04  mag=     0.0010
  21 F= -.18331024E+04 E0= -.18331024E+04  d E =-.183310E+04  mag=     0.0001
  22 F= -.18331024E+04 E0= -.18331024E+04  d E =-.183310E+04  mag=    -0.0003
  23 F= -.18331055E+04 E0= -.18331055E+04  d E =-.183311E+04  mag=    -0.0003
  24 F= -.18331054E+04 E0= -.18331054E+04  d E =-.183311E+04  mag=     0.0006
  25 F= -.18331070E+04 E0= -.18331070E+04  d E =-.183311E+04  mag=    -0.0001
   1 F= -.18331078E+04 E0= -.18331078E+04  d E =-.624700E-14  mag=    -0.0000

       N       E                     dE             d eps       ncg     rms          rms(c)
...
DAV:   5    -0.183311295902E+04    0.63611E-02   -0.12166E-01  2032   0.531E-01    0.600E-01
DAV:   6    -0.183311157969E+04    0.13793E-02   -0.20668E-02  2376   0.274E-01    0.451E-01
DAV:   7    -0.183310988377E+04    0.16959E-02   -0.43234E-03  1840   0.154E-01    0.182E-01
DAV:   8    -0.183310844463E+04    0.14391E-02   -0.53771E-03  1704   0.124E-01    0.123E-01
DAV:   9    -0.183310793141E+04    0.51322E-03   -0.16703E-03  1632   0.943E-02    0.926E-02
DAV:  10    -0.183310780876E+04    0.12264E-03   -0.10694E-03  1376   0.520E-02
   1 F= -.18331078E+04 E0= -.18331078E+04  d E =-.624700E-14  mag=    -0.0000

  free  energy   TOTEN  =     -1833.10780876 eV
  energy  without entropy=    -1833.10780876  energy(sigma->0) =    -1833.10780876
```

At this charge every ion could keep its nominal one. It started from the perfect crystal's positions, slightly shaken. In 27 steps F fell by 0.59 eV, E0 ended at −1833.1078 eV, and the largest force ended at 0.042 eV/Å. The cell's moment is 0.00 μB, against 0.00 without the defect.

Its atoms are Mg 1 to 4, Fe 5 to 8, Zn 9 to 12, Br 13 to 84, Ag 85 to 89 and Ba 90 to 108. These are the relaxed atoms nearest to the defect, and any others that moved far, with the moments that VASP found in their spheres.

| Atom | From the defect (Å) | Offset x, y, z (Å) | Moved (Å) | Moment (μB) |
|---|---|---|---|---|
| Ag86 (the defect's) | 0.00 | 0.00 0.00 0.00 | 1.11 | −0.01 |
| Br29 | 2.67 | 2.44 0.15 1.06 | 0.44 | 0.00 |
| Br22 | 2.76 | −2.42 −0.17 1.32 | 0.25 | −0.01 |
| Br17 | 2.81 | −1.62 −0.30 −2.27 | 0.13 | 0.00 |
| Br48 | 2.94 | 0.33 −2.92 −0.15 | 0.29 | −0.12 |
| Br28 | 3.37 | 1.75 0.69 −2.79 | 0.08 | 0.00 |
| Br44 | 3.95 | 0.34 1.45 3.65 | 0.17 | 0.01 |
| Br23 | 4.00 | 0.34 −2.30 3.25 | 0.04 | −0.08 |
| Br14 | 4.16 | 2.03 3.63 0.24 | 0.08 | 0.01 |
| Fe6 | 4.17 | −1.18 −3.64 1.68 | 0.07 | −4.00 |
| Br20 | 4.34 | −1.70 3.37 −2.14 | 0.19 | 0.00 |
| Br21 | 4.49 | −1.27 3.87 1.90 | 0.10 | 0.25 |
| Ba101 | 4.58 | −4.23 1.38 −1.09 | 0.23 | 0.00 |
| Ba94 | 4.73 | 3.46 −2.82 1.57 | 0.07 | 0.00 |

VASP's levels round the last filled one were these, in eV.

```
 spin component 1
 k-point     1 :       0.2300   -0.2300    0.2080
  band No.  band energies     occupation
    414       0.4047      1.00000
    415       0.6027      1.00000
    416       0.6313      1.00000
    417       0.6717      1.00000
    418       0.7025      1.00000
    419       0.7882      1.00000
    420       1.8880      0.00000
    421       1.9394      0.00000
    422       1.9705      0.00000
    423       1.9957      0.00000
    424       2.0434      0.00000
    425       2.1073      0.00000
 spin component 2
 k-point     1 :       0.2300   -0.2300    0.2080
  band No.  band energies     occupation
    414       0.3933      1.00000
    415       0.6004      1.00000
    416       0.6331      1.00000
    417       0.6678      1.00000
    418       0.7079      1.00000
    419       0.7823      1.00000
    420       1.9634      0.00000
    421       1.9948      0.00000
    422       2.1008      0.00000
    423       2.1643      0.00000
    424       2.1804      0.00000
    425       2.2027      0.00000
```

The mean potential at the atoms differs from the perfect cell's so that +0.030 eV is added to each, and the perfect cell's highest filled level, 0.696 eV, is taken away. The shares are from VASP's projections on the atoms.

| Spin | Band | Level (eV) | Filling | Atoms spanned | Largest shares |
|---|---|---|---|---|---|
| up | 419 | 0.12 | 1.00 | 3.5 | Ag85 50%, Br14 14%, Br19 9% |
| up | 420 | 1.22 | 0.00 | 1.5 | Fe8 81%, Br75 11% |
| down | 419 | 0.12 | 1.00 | 3.5 | Ag85 49%, Br14 14%, Br20 9% |
| down | 420 | 1.30 | 0.00 | 1.4 | Fe7 84%, Br57 9% |

VASP's potentials at the atoms were these, in eV.

```
       1 -43.4633       2 -43.4061       3 -43.5404       4 -43.4726       5 -55.7167
       6 -55.8972       7 -55.9180       8 -55.9781       9 -42.8446      10 -42.7969
      11 -42.8665      12 -42.9845      13 -68.6053      14 -67.8002      15 -68.3396
      16 -68.6428      17 -68.1160      18 -68.3086      19 -68.3481      20 -68.0410
      21 -68.4086      22 -67.9474      23 -68.8515      24 -68.7302      25 -67.9993
      26 -68.3393      27 -68.3731      28 -68.1349      29 -67.9761      30 -68.6572
      31 -68.7016      32 -68.2403      33 -68.4414      34 -68.7291      35 -68.1306
      36 -68.3331      37 -68.4653      38 -68.2895      39 -68.6247      40 -68.0323
      41 -68.8380      42 -68.7075      43 -68.0043      44 -67.9698      45 -68.4750
      46 -68.4327      47 -68.0112      48 -68.8042      49 -68.6813      50 -68.2153
      51 -68.3754      52 -68.6708      53 -68.0666      54 -68.3661      55 -68.4537
      56 -68.2695      57 -68.6222      58 -68.1667      59 -68.9432      60 -68.8055
      61 -68.0515      62 -68.3887      63 -68.4391      64 -68.3671      65 -68.0538
      66 -68.6990      67 -68.7616      68 -68.2931      69 -68.3902      70 -68.7395
      71 -68.1688      72 -68.3453      73 -68.4314      74 -68.3290      75 -68.7010
      76 -68.0631      77 -68.8139      78 -68.7131      79 -68.0396      80 -68.4779
      81 -68.5556      82 -68.4909      83 -67.9674      84 -68.7834      85 -80.6444
      86 -80.5143      87 -80.8919      88 -80.8337      89 -80.8784      90 -43.1421
      91 -42.9539      92 -43.3119      93 -43.2135      94 -43.2159      95 -43.0450
      96 -43.3411      97 -43.0356      98 -43.1969      99 -43.2142     100 -43.0120
     101 -43.3239     102 -43.1584     103 -43.2731     104 -43.2969     105 -43.0801
     106 -43.3779     107 -43.0668     108 -43.3763
```

The point-charge model gives +0.132 eV for the images. Beyond 6.96 Å the 61 far atoms' potentials differ from the model's by +0.012 V, with a scatter of 0.050 V. So E_corr = 0.132 − (−1)(0.012) = +0.144 eV.

E_defect − E_perfect = −1833.1078 − (−1846.2724) = 13.165 eV.

With the second sampling of k the same atoms gave this.

```
   1 F= -.18331000E+04 E0= -.18331000E+04  d E =-.349038E-18  mag=    -0.0000
```

There the difference is −1833.1000 − (−1846.2641) = 13.164 eV. The error bar is √(0.001² + 0.050² + 0.001²), which is rounded to 0.05 eV.

Against the pure elements, with E_F = 0, E_f = 13.165 + (0.144) + (−26.194) − (−21.045) + (−1)(0.730) = 7.43 ± 0.05 eV. It becomes 7.43 + (−7.55) − (−0.82) = 0.70 eV when Br-rich and 7.43 + (−7.03) − (−0.56) = 0.96 eV when Br-poor. The first start shown for this charge has a formation energy lower by 0.111 eV, and that one counts.

##### Its transition levels

Only charge −1 counts as a state of its own, so no level is found.

#### The Ag-on-Mg antisite, on site Mg1

##### Charge +1

VASP printed this energy after each step of the relaxation, in eV, and then these last iterations.

```
   1 F= -.18584333E+04 E0= -.18584296E+04  d E =-.733917E-02  mag=     0.1383
   1 F= -.18595708E+04 E0= -.18595658E+04  d E =-.185957E+04  mag=     0.1261
   2 F= -.18596847E+04 E0= -.18596788E+04  d E =-.185968E+04  mag=     0.4330
   3 F= -.18597613E+04 E0= -.18597556E+04  d E =-.185976E+04  mag=     0.2946
   4 F= -.18597722E+04 E0= -.18597663E+04  d E =-.185977E+04  mag=     0.3004
   5 F= -.18597780E+04 E0= -.18597717E+04  d E =-.185978E+04  mag=     0.3206
   6 F= -.18597805E+04 E0= -.18597743E+04  d E =-.185978E+04  mag=     0.3271
   7 F= -.18597827E+04 E0= -.18597763E+04  d E =-.185978E+04  mag=     0.3288
   8 F= -.18597840E+04 E0= -.18597777E+04  d E =-.185978E+04  mag=     0.3199
   9 F= -.18597842E+04 E0= -.18597783E+04  d E =-.185978E+04  mag=     0.3190
  10 F= -.18597819E+04 E0= -.18597760E+04  d E =-.185978E+04  mag=     0.3155
  11 F= -.18597841E+04 E0= -.18597782E+04  d E =-.185978E+04  mag=     0.3094
  12 F= -.18597820E+04 E0= -.18597758E+04  d E =-.185978E+04  mag=     0.3196
  13 F= -.18597854E+04 E0= -.18597792E+04  d E =-.185979E+04  mag=     0.3199
   1 F= -.18597801E+04 E0= -.18597733E+04  d E =-.135425E-01  mag=     0.5827

       N       E                     dE             d eps       ncg     rms          rms(c)
...
DAV:  18    -0.185977639048E+04    0.50460E-02   -0.18107E-02  1472   0.176E-01    0.134E+00
DAV:  19    -0.185977801802E+04   -0.16275E-02   -0.14430E-02  2016   0.204E-01    0.390E-01
DAV:  20    -0.185978044835E+04   -0.24303E-02   -0.69890E-03  1608   0.146E-01    0.410E-01
DAV:  21    -0.185978077068E+04   -0.32233E-03   -0.68617E-03  1432   0.142E-01    0.627E-01
DAV:  22    -0.185978025103E+04    0.51965E-03   -0.16454E-03  1536   0.895E-02    0.309E-01
DAV:  23    -0.185978006637E+04    0.18466E-03   -0.13296E-03   944   0.623E-02
   1 F= -.18597801E+04 E0= -.18597733E+04  d E =-.135425E-01  mag=     0.5827

  free  energy   TOTEN  =     -1859.78006637 eV
  energy  without entropy=    -1859.76652388  energy(sigma->0) =    -1859.77329512
```

It started from the perfect crystal's positions, with the bonds round one or two ions bent to hold the extra charge, slightly shaken. In 15 steps F fell by 1.35 eV, E0 ended at −1859.7733 eV, and the largest force ended at 0.045 eV/Å. The cell's moment is 0.53 μB, against 0.00 without the defect.

Its atoms are Mg 1 to 3, Fe 4 to 7, Zn 8 to 11, Br 12 to 83, Ag 84 to 88 and Ba 89 to 108. These are the relaxed atoms nearest to the defect, and any others that moved far, with the moments that VASP found in their spheres.

| Atom | From the defect (Å) | Offset x, y, z (Å) | Moved (Å) | Moment (μB) |
|---|---|---|---|---|
| Ag84 (the defect's) | 0.00 | 0.00 0.00 0.00 | 0.18 | 0.26 |
| Br24 | 2.60 | 1.60 −1.53 −1.36 | 0.04 | 0.14 |
| Br17 | 2.61 | 1.24 −0.70 2.18 | 0.05 | 0.11 |
| Br45 | 2.65 | −1.04 2.10 1.23 | 0.09 | 0.08 |
| Br22 | 2.66 | −0.90 0.98 −2.30 | 0.07 | 0.01 |
| Br18 | 2.90 | −1.81 −2.26 0.09 | 0.22 | −0.08 |
| Br33 | 3.27 | 2.25 2.22 −0.84 | 0.10 | 0.00 |
| Ag85 | 4.12 | −0.88 −3.39 2.17 | 0.04 | −0.17 |
| Ba96 | 4.25 | 1.98 2.61 2.71 | 0.03 | 0.00 |
| Ba94 | 4.54 | 2.22 0.42 −3.94 | 0.11 | 0.00 |
| Fe5 | 4.58 | −2.44 −0.35 −3.85 | 0.04 | −4.00 |
| Br23 | 4.66 | −4.19 −0.10 −2.03 | 0.05 | −0.09 |
| Br29 | 4.70 | −2.41 −1.43 3.77 | 0.12 | 0.07 |
| Br38 | 4.70 | −1.75 −2.55 −3.55 | 0.05 | −0.22 |

VASP's levels round the last filled one were these, in eV.

```
 spin component 1
 k-point     1 :       0.2300   -0.2300    0.2080
  band No.  band energies     occupation
    417       0.1575      1.00000
    418       0.1919      1.00000
    419       0.4495      1.00000
    420       0.5795      1.00000
    421       0.6257      1.00000
    422       0.6705      0.89737
    423       0.6932      0.36954
    424       2.0336      0.00000
    425       2.0412      0.00000
    426       2.0785      0.00000
    427       2.0881      0.00000
    428       2.1806      0.00000
 spin component 2
 k-point     1 :       0.2300   -0.2300    0.2080
  band No.  band energies     occupation
    417       0.1831      1.00000
    418       0.2295      1.00000
    419       0.4341      1.00000
    420       0.5771      1.00000
    421       0.6659      0.94457
    422       0.6771      0.78853
    423       1.0188      0.00000
    424       2.0130      0.00000
    425       2.0265      0.00000
    426       2.0407      0.00000
    427       2.0661      0.00000
    428       2.1547      0.00000
```

The mean potential at the atoms differs from the perfect cell's so that +0.008 eV is added to each, and the perfect cell's highest filled level, 0.696 eV, is taken away. The shares are from VASP's projections on the atoms.

| Spin | Band | Level (eV) | Filling | Atoms spanned | Largest shares |
|---|---|---|---|---|---|
| up | 422 | −0.02 | 0.90 | 5.1 | Ag87 41%, Br49 11%, Br54 10% |
| up | 423 | 0.00 | 0.37 | 6.2 | Ag85 35%, Br18 13%, Br13 8% |
| down | 422 | −0.01 | 0.79 | 6.8 | Ag88 33%, Ag86 13%, Br67 9% |
| down | 423 | 0.33 | 0.00 | 5.2 | Ag84 36%, Br24 17%, Br17 12% |

The orbital that holds the hole, or part of it, spans 6.8 atoms and lies near the valence band's edge, so the hole has gone to the band. From this start the defect doesn't localise that carrier, so this isn't counted as a charge state of its own. The carrier is taken as free, which leaves out any weaker binding.

##### Charge 0

VASP printed this energy after each step of the relaxation, in eV, and then these last iterations.

```
   1 F= -.18582262E+04 E0= -.18582258E+04  d E =-.743773E-03  mag=     0.9991
   1 F= -.18588916E+04 E0= -.18588907E+04  d E =-.185889E+04  mag=     1.0032
   2 F= -.18589991E+04 E0= -.18589989E+04  d E =-.185900E+04  mag=     0.9945
   3 F= -.18590225E+04 E0= -.18590225E+04  d E =-.185902E+04  mag=     0.9980
   4 F= -.18590344E+04 E0= -.18590344E+04  d E =-.185903E+04  mag=     1.0013
   5 F= -.18590372E+04 E0= -.18590372E+04  d E =-.185904E+04  mag=     1.0020
   6 F= -.18590398E+04 E0= -.18590398E+04  d E =-.185904E+04  mag=     1.0018
   7 F= -.18590373E+04 E0= -.18590373E+04  d E =-.185904E+04  mag=     0.9997
   8 F= -.18590404E+04 E0= -.18590404E+04  d E =-.185904E+04  mag=     0.9998
   9 F= -.18590400E+04 E0= -.18590400E+04  d E =-.185904E+04  mag=     1.0012
  10 F= -.18590410E+04 E0= -.18590410E+04  d E =-.185904E+04  mag=     0.9997
  11 F= -.18590409E+04 E0= -.18590409E+04  d E =-.185904E+04  mag=     0.9997
  12 F= -.18590428E+04 E0= -.18590428E+04  d E =-.185904E+04  mag=     1.0000
   1 F= -.18590424E+04 E0= -.18590424E+04  d E =-.934097E-08  mag=     1.0000

       N       E                     dE             d eps       ncg     rms          rms(c)
...
DAV:   5    -0.185905048419E+04   -0.10334E-01   -0.16957E-01  2120   0.596E-01    0.853E-01
DAV:   6    -0.185904855737E+04    0.19268E-02   -0.81835E-03  2072   0.190E-01    0.500E-01
DAV:   7    -0.185904382946E+04    0.47279E-02   -0.79201E-03  1808   0.196E-01    0.234E-01
DAV:   8    -0.185904260377E+04    0.12257E-02   -0.69602E-03  2096   0.165E-01    0.172E-01
DAV:   9    -0.185904254811E+04    0.55665E-04   -0.26332E-03  1592   0.746E-02    0.139E-01
DAV:  10    -0.185904242374E+04    0.12437E-03   -0.25500E-04   896   0.380E-02
   1 F= -.18590424E+04 E0= -.18590424E+04  d E =-.934097E-08  mag=     1.0000

  free  energy   TOTEN  =     -1859.04242374 eV
  energy  without entropy=    -1859.04242374  energy(sigma->0) =    -1859.04242374
```

It has 1 hole more than the nominal charges would give. It started from PET-MAD's structure, with the bonds round one or two ions bent to hold the extra charge, slightly shaken. In 14 steps F fell by 0.82 eV, E0 ended at −1859.0424 eV, and the largest force ended at 0.052 eV/Å. The cell's moment is 1.00 μB, against 0.00 without the defect.

Its atoms are Mg 1 to 3, Fe 4 to 7, Zn 8 to 11, Br 12 to 83, Ag 84 to 88 and Ba 89 to 108. These are the relaxed atoms nearest to the defect, and any others that moved far, with the moments that VASP found in their spheres.

| Atom | From the defect (Å) | Offset x, y, z (Å) | Moved (Å) | Moment (μB) |
|---|---|---|---|---|
| Ag84 (the defect's) | 0.00 | 0.00 0.00 0.00 | 0.10 | 0.26 |
| Br17 | 2.62 | 1.32 −0.62 2.18 | 0.04 | 0.12 |
| Br24 | 2.63 | 1.67 −1.50 −1.38 | 0.06 | 0.14 |
| Br22 | 2.67 | −0.86 1.01 −2.31 | 0.06 | 0.01 |
| Br45 | 2.67 | −0.99 2.17 1.21 | 0.08 | 0.08 |
| Br18 | 2.85 | −1.78 −2.21 0.10 | 0.24 | 0.00 |
| Br33 | 3.34 | 2.30 2.26 −0.86 | 0.09 | 0.00 |
| Ag85 | 4.09 | −0.83 −3.35 2.18 | 0.02 | 0.01 |
| Ba96 | 4.29 | 2.04 2.65 2.68 | 0.04 | 0.00 |
| Ba94 | 4.56 | 2.24 0.44 −3.95 | 0.05 | 0.00 |
| Fe5 | 4.57 | −2.40 −0.31 −3.88 | 0.05 | −4.00 |
| Br23 | 4.63 | −4.15 −0.04 −2.06 | 0.03 | −0.09 |
| Br29 | 4.68 | −2.43 −1.26 3.80 | 0.01 | 0.11 |
| Br38 | 4.69 | −1.69 −2.50 −3.59 | 0.05 | −0.21 |

VASP's levels round the last filled one were these, in eV.

```
 spin component 1
 k-point     1 :       0.2300   -0.2300    0.2080
  band No.  band energies     occupation
    418       0.2768      1.00000
    419       0.4300      1.00000
    420       0.6484      1.00000
    421       0.6943      1.00000
    422       0.7166      1.00000
    423       0.8233      1.00000
    424       2.0025      0.00000
    425       2.0199      0.00000
    426       2.0404      0.00000
    427       2.0698      0.00000
    428       2.1530      0.00000
    429       2.1733      0.00000
 spin component 2
 k-point     1 :       0.2300   -0.2300    0.2080
  band No.  band energies     occupation
    417       0.2140      1.00000
    418       0.3496      1.00000
    419       0.6461      1.00000
    420       0.6986      1.00000
    421       0.7145      1.00000
    422       0.8212      1.00000
    423       0.9740      0.00000
    424       2.0118      0.00000
    425       2.0402      0.00000
    426       2.0450      0.00000
    427       2.0726      0.00000
    428       2.1599      0.00000
```

The mean potential at the atoms differs from the perfect cell's so that −0.012 eV is added to each, and the perfect cell's highest filled level, 0.696 eV, is taken away. The shares are from VASP's projections on the atoms.

| Spin | Band | Level (eV) | Filling | Atoms spanned | Largest shares |
|---|---|---|---|---|---|
| up | 423 | 0.12 | 1.00 | 3.4 | Ag85 51%, Br18 14%, Br13 9% |
| up | 424 | 1.29 | 0.00 | 1.6 | Fe7 79%, Br74 9%, Fe5 3% |
| down | 422 | 0.11 | 1.00 | 3.5 | Ag85 50%, Br18 14%, Br13 9% |
| down | 423 | 0.27 | 0.00 | 5.4 | Ag84 35%, Br24 16%, Br17 12% |

E_defect − E_perfect = −1859.0424 − (−1846.2724) = −12.770 eV.

With the second sampling of k the same atoms gave this.

```
   1 F= -.18590350E+04 E0= -.18590350E+04  d E =-.826907E-07  mag=     1.0000
```

There the difference is −1859.0350 − (−1846.2641) = −12.771 eV. The error bar is √(0.001² + 0.002²), which is rounded to 0.01 eV.

Against the pure elements, with E_F = 0, E_f = −12.770 + (−4.028) − (−21.045) = 4.25 ± 0.01 eV. It becomes 4.25 + (−5.10) − (−0.82) = −0.03 eV when Br-rich and 4.25 + (−4.59) − (−0.56) = 0.22 eV when Br-poor.

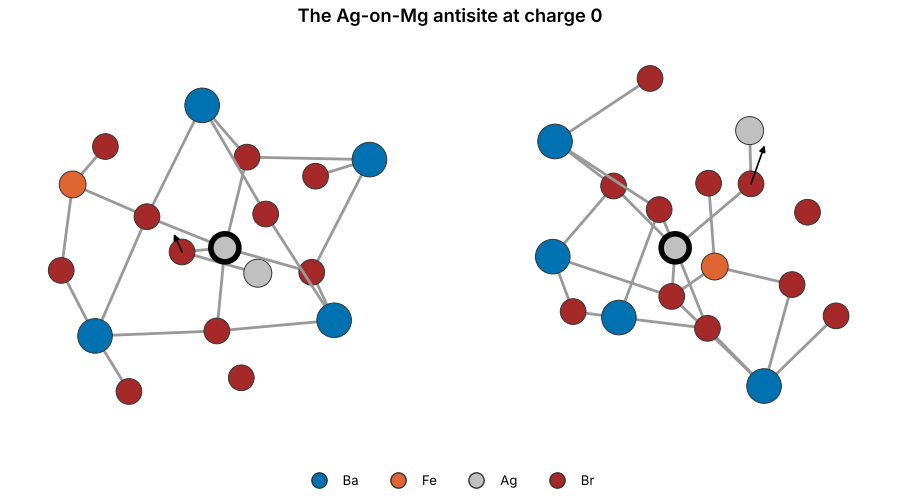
The relaxed atoms within 4.9 Å of the Ag-on-Mg antisite at charge 0, in two views. The defect's own atom has a thick black ring. An arrow starts at an atom's new place and shows the move that brought it there, 5 times enlarged, where that is over 0.1 Å.

##### Charge −1

VASP printed this energy after each step of the relaxation, in eV, and then these last iterations.

```
   1 F= -.18574840E+04 E0= -.18574840E+04  d E =-.120516E-21  mag=     0.0005
   1 F= -.18578911E+04 E0= -.18578911E+04  d E =-.185789E+04  mag=    -0.0120
   2 F= -.18579740E+04 E0= -.18579740E+04  d E =-.185797E+04  mag=     0.0025
   3 F= -.18579959E+04 E0= -.18579959E+04  d E =-.185800E+04  mag=     0.0050
   4 F= -.18580054E+04 E0= -.18580054E+04  d E =-.185801E+04  mag=    -0.0006
   5 F= -.18580106E+04 E0= -.18580106E+04  d E =-.185801E+04  mag=    -0.0013
   6 F= -.18580136E+04 E0= -.18580136E+04  d E =-.185801E+04  mag=    -0.0039
   7 F= -.18580082E+04 E0= -.18580082E+04  d E =-.185801E+04  mag=    -0.0009
   8 F= -.18580193E+04 E0= -.18580193E+04  d E =-.185802E+04  mag=     0.0008
   9 F= -.18580045E+04 E0= -.18580045E+04  d E =-.185800E+04  mag=     0.0002
  10 F= -.18580215E+04 E0= -.18580215E+04  d E =-.185802E+04  mag=    -0.0001
  11 F= -.18580175E+04 E0= -.18580175E+04  d E =-.185802E+04  mag=     0.0012
  12 F= -.18580232E+04 E0= -.18580232E+04  d E =-.185802E+04  mag=    -0.0003
  13 F= -.18580232E+04 E0= -.18580232E+04  d E =-.185802E+04  mag=    -0.0006
  14 F= -.18580245E+04 E0= -.18580245E+04  d E =-.185802E+04  mag=     0.0007
  15 F= -.18580233E+04 E0= -.18580233E+04  d E =-.185802E+04  mag=     0.0005
   1 F= -.18580254E+04 E0= -.18580254E+04  d E =-.188977E-40  mag=    -0.0000

       N       E                     dE             d eps       ncg     rms          rms(c)
...
DAV:   4    -0.185802982928E+04    0.42119E-01   -0.17426E-01  1768   0.616E-01    0.576E-01
DAV:   5    -0.185802937038E+04    0.45890E-03   -0.59334E-02  2232   0.367E-01    0.519E-01
DAV:   6    -0.185802796780E+04    0.14026E-02   -0.44342E-03  2400   0.147E-01    0.269E-01
DAV:   7    -0.185802619949E+04    0.17683E-02   -0.17296E-03  1696   0.122E-01    0.113E-01
DAV:   8    -0.185802553171E+04    0.66778E-03   -0.24379E-03  1816   0.100E-01    0.863E-02
DAV:   9    -0.185802536329E+04    0.16842E-03   -0.82757E-04  1208   0.545E-02
   1 F= -.18580254E+04 E0= -.18580254E+04  d E =-.188977E-40  mag=    -0.0000

  free  energy   TOTEN  =     -1858.02536329 eV
  energy  without entropy=    -1858.02536329  energy(sigma->0) =    -1858.02536329
```

At this charge every ion could keep its nominal one. It started from the perfect crystal's positions, slightly shaken. In 17 steps F fell by 0.54 eV, E0 ended at −1858.0254 eV, and the largest force ended at 0.056 eV/Å. The cell's moment is 0.00 μB, against 0.00 without the defect.

Its atoms are Mg 1 to 3, Fe 4 to 7, Zn 8 to 11, Br 12 to 83, Ag 84 to 88 and Ba 89 to 108. These are the relaxed atoms nearest to the defect, and any others that moved far, with the moments that VASP found in their spheres.

| Atom | From the defect (Å) | Offset x, y, z (Å) | Moved (Å) | Moment (μB) |
|---|---|---|---|---|
| Ag84 (the defect's) | 0.00 | 0.00 0.00 0.00 | 0.25 | −0.01 |
| Br18 | 2.72 | −1.57 −2.22 −0.01 | 0.42 | 0.00 |
| Br24 | 2.79 | 1.98 −1.34 −1.44 | 0.08 | −0.01 |
| Br17 | 2.79 | 1.56 −0.51 2.25 | 0.16 | 0.01 |
| Br45 | 2.81 | −0.78 2.42 1.20 | 0.19 | 0.00 |
| Br22 | 2.83 | −0.69 1.28 −2.43 | 0.13 | −0.10 |
| Br33 | 3.60 | 2.52 2.40 −0.91 | 0.05 | 0.00 |
| Ag85 | 3.81 | −0.46 −3.13 2.12 | 0.14 | 0.01 |
| Ba96 | 4.36 | 2.22 2.72 2.58 | 0.15 | 0.00 |
| Br29 | 4.44 | −2.16 −1.10 3.72 | 0.02 | 0.11 |
| Br23 | 4.44 | −3.91 0.11 −2.10 | 0.04 | −0.08 |
| Fe5 | 4.48 | −2.12 −0.06 −3.95 | 0.06 | −4.00 |
| Br38 | 4.52 | −1.35 −2.25 −3.67 | 0.07 | −0.20 |
| Ba98 | 4.66 | −3.25 3.20 −0.95 | 0.05 | 0.00 |

VASP's levels round the last filled one were these, in eV.

```
 spin component 1
 k-point     1 :       0.2300   -0.2300    0.2080
  band No.  band energies     occupation
    418       0.6491      1.00000
    419       0.6669      1.00000
    420       0.6783      1.00000
    421       0.6861      1.00000
    422       0.8278      1.00000
    423       1.0462      1.00000
    424       1.9966      0.00000
    425       2.0316      0.00000
    426       2.0849      0.00000
    427       2.1380      0.00000
    428       2.1561      0.00000
    429       2.2221      0.00000
 spin component 2
 k-point     1 :       0.2300   -0.2300    0.2080
  band No.  band energies     occupation
    418       0.6503      1.00000
    419       0.6707      1.00000
    420       0.6770      1.00000
    421       0.6868      1.00000
    422       0.8316      1.00000
    423       1.0479      1.00000
    424       2.0059      0.00000
    425       2.0195      0.00000
    426       2.0401      0.00000
    427       2.0548      0.00000
    428       2.1559      0.00000
    429       2.1697      0.00000
```

The mean potential at the atoms differs from the perfect cell's so that −0.019 eV is added to each, and the perfect cell's highest filled level, 0.696 eV, is taken away. The shares are from VASP's projections on the atoms.

| Spin | Band | Level (eV) | Filling | Atoms spanned | Largest shares |
|---|---|---|---|---|---|
| up | 422 | 0.11 | 1.00 | 4 | Ag85 46%, Br18 14%, Br13 9% |
| up | 423 | 0.33 | 1.00 | 4.2 | Ag84 43%, Br24 16%, Br17 12% |
| up | 424 | 1.28 | 0.00 | 1.5 | Fe7 82%, Br74 10% |
| down | 422 | 0.12 | 1.00 | 3.9 | Ag85 47%, Br18 14%, Br13 9% |
| down | 423 | 0.33 | 1.00 | 3.9 | Ag84 45%, Br24 17%, Br17 12% |
| down | 424 | 1.29 | 0.00 | 1.6 | Fe4 79%, Br20 8%, Fe6 4% |

VASP's potentials at the atoms were these, in eV.

```
       1 -43.4510       2 -43.4678       3 -43.4835       4 -55.8700       5 -55.7521
       6 -55.8538       7 -55.8875       8 -42.8539       9 -42.8054      10 -42.8624
      11 -42.8708      12 -68.6526      13 -68.1969      14 -68.3310      15 -68.6354
      16 -68.0521      17 -67.9961      18 -68.0660      19 -68.1233      20 -68.5699
      21 -68.0149      22 -68.6873      23 -68.5949      24 -67.5087      25 -68.3086
      26 -68.3983      27 -68.3881      28 -67.9333      29 -68.6603      30 -68.5667
      31 -68.2350      32 -68.3563      33 -68.5194      34 -68.0680      35 -68.2842
      36 -68.4147      37 -68.2636      38 -68.4986      39 -67.9882      40 -68.8078
      41 -68.6917      42 -67.9718      43 -68.3032      44 -68.3886      45 -68.1026
      46 -67.9867      47 -68.6193      48 -68.6221      49 -68.2415      50 -68.3600
      51 -68.6983      52 -68.1124      53 -68.3123      54 -68.4107      55 -68.2571
      56 -68.5987      57 -68.0296      58 -68.8255      59 -68.6745      60 -67.9710
      61 -68.3642      62 -68.3875      63 -68.4317      64 -67.9925      65 -68.6811
      66 -68.6433      67 -68.1978      68 -68.3230      69 -68.6905      70 -68.1004
      71 -68.3143      72 -68.4505      73 -68.2841      74 -68.5929      75 -68.0386
      76 -68.8358      77 -68.6863      78 -67.9899      79 -68.3438      80 -68.4173
      81 -68.4201      82 -67.9428      83 -68.6551      84 -80.3526      85 -80.6999
      86 -80.8299      87 -80.8225      88 -80.8242      89 -43.1061      90 -42.8939
      91 -43.2635      92 -42.9891      93 -43.3124      94 -43.0899      95 -42.9441
      96 -43.1889      97 -43.0165      98 -43.2060      99 -43.1835     100 -42.8962
     101 -43.2082     102 -43.0004     103 -43.2228     104 -43.1765     105 -42.9807
     106 -43.3031     107 -42.9566     108 -43.2398
```

The point-charge model gives +0.132 eV for the images. Beyond 6.96 Å the 62 far atoms' potentials differ from the model's by −0.035 V, with a scatter of 0.024 V. So E_corr = 0.132 − (−1)(−0.035) = +0.097 eV.

E_defect − E_perfect = −1858.0254 − (−1846.2724) = −11.753 eV.

With the second sampling of k the same atoms gave this.

```
   1 F= -.18580167E+04 E0= -.18580167E+04  d E =-.644948E-32  mag=    -0.0001
```

There the difference is −1858.0167 − (−1846.2641) = −11.753 eV. The error bar is √(0.000² + 0.024² + 0.004²), which is rounded to 0.03 eV.

Against the pure elements, with E_F = 0, E_f = −11.753 + (0.097) + (−4.028) − (−21.045) + (−1)(0.730) = 4.63 ± 0.03 eV. It becomes 4.63 + (−5.10) − (−0.82) = 0.35 eV when Br-rich and 4.63 + (−4.59) − (−0.56) = 0.61 eV when Br-poor.

##### Its transition levels

Its lowest states cross where E_F = (4.63 − (4.25))/1 = 0.38 eV, from 0 to −1.

#### The Ag-on-Zn antisite, on site Zn1

##### Charge +1

VASP printed this energy after each step of the relaxation, in eV, and then these last iterations.

```
   1 F= -.18544109E+04 E0= -.18544054E+04  d E =-.109659E-01  mag=     0.2678
   1 F= -.18565234E+04 E0= -.18565179E+04  d E =-.185652E+04  mag=     0.3033
   2 F= -.18566626E+04 E0= -.18566574E+04  d E =-.185666E+04  mag=     0.1927
   3 F= -.18562811E+04 E0= -.18562749E+04  d E =-.185628E+04  mag=     0.2038
   4 F= -.18556234E+04 E0= -.18556170E+04  d E =-.185562E+04  mag=     0.3669
   5 F= -.18564872E+04 E0= -.18564807E+04  d E =-.185649E+04  mag=     0.4302
   6 F= -.18563160E+04 E0= -.18563104E+04  d E =-.185632E+04  mag=     0.2453
   7 F= -.18565970E+04 E0= -.18565907E+04  d E =-.185660E+04  mag=     0.2641
   8 F= -.18568145E+04 E0= -.18568076E+04  d E =-.185681E+04  mag=     0.3114
   9 F= -.18568870E+04 E0= -.18568805E+04  d E =-.185689E+04  mag=     0.4197
  10 F= -.18568750E+04 E0= -.18568687E+04  d E =-.185688E+04  mag=     0.2429
  11 F= -.18567847E+04 E0= -.18567783E+04  d E =-.185678E+04  mag=     0.2695
  12 F= -.18570406E+04 E0= -.18570349E+04  d E =-.185704E+04  mag=     0.2266
  13 F= -.18568844E+04 E0= -.18568787E+04  d E =-.185688E+04  mag=     0.3913
  14 F= -.18571126E+04 E0= -.18571067E+04  d E =-.185711E+04  mag=     0.3489
  15 F= -.18570585E+04 E0= -.18570522E+04  d E =-.185706E+04  mag=     0.4899
   1 F= -.18571210E+04 E0= -.18571145E+04  d E =-.129739E-01  mag=     0.3241
   1 F= -.18571212E+04 E0= -.18571150E+04  d E =-.123342E-01  mag=     0.5900
   1 F= -.18571137E+04 E0= -.18571074E+04  d E =-.185711E+04  mag=     0.6479
   2 F= -.18558506E+04 E0= -.18558440E+04  d E =-.185585E+04  mag=     0.8230
   3 F= -.18570930E+04 E0= -.18570865E+04  d E =-.185709E+04  mag=     0.7952
   4 F= -.18571974E+04 E0= -.18571911E+04  d E =-.185720E+04  mag=     0.7381
   5 F= -.18570606E+04 E0= -.18570541E+04  d E =-.185706E+04  mag=     0.8359
   6 F= -.18571915E+04 E0= -.18571851E+04  d E =-.185719E+04  mag=     0.7638
   7 F= -.18570608E+04 E0= -.18570550E+04  d E =-.185706E+04  mag=     0.6709
   8 F= -.18572006E+04 E0= -.18571947E+04  d E =-.185720E+04  mag=     0.6574
   9 F= -.18572008E+04 E0= -.18571947E+04  d E =-.185720E+04  mag=     0.7479
  10 F= -.18569059E+04 E0= -.18569001E+04  d E =-.185691E+04  mag=     0.7608
  11 F= -.18571750E+04 E0= -.18571694E+04  d E =-.185717E+04  mag=     0.6357
  12 F= -.18572076E+04 E0= -.18572017E+04  d E =-.185721E+04  mag=     0.7050
  13 F= -.18571000E+04 E0= -.18570933E+04  d E =-.185710E+04  mag=     0.9093
   1 F= -.18572236E+04 E0= -.18572197E+04  d E =-.774898E-02  mag=     0.6949
   1 F= -.18572163E+04 E0= -.18572106E+04  d E =-.114344E-01  mag=     0.6059
   1 F= -.18570805E+04 E0= -.18570753E+04  d E =-.185708E+04  mag=     0.4965
   2 F= -.18572137E+04 E0= -.18572082E+04  d E =-.185721E+04  mag=     0.6458
   3 F= -.18571892E+04 E0= -.18571840E+04  d E =-.185719E+04  mag=     0.5781
   4 F= -.18572123E+04 E0= -.18572070E+04  d E =-.185721E+04  mag=     0.5736
   5 F= -.18570772E+04 E0= -.18570716E+04  d E =-.185708E+04  mag=     0.6607
   6 F= -.18565018E+04 E0= -.18564964E+04  d E =-.185650E+04  mag=     0.5168
   7 F= -.18570240E+04 E0= -.18570191E+04  d E =-.185702E+04  mag=     0.5219
   8 F= -.18568219E+04 E0= -.18568162E+04  d E =-.185682E+04  mag=     1.0062
   9 F= -.18571011E+04 E0= -.18570954E+04  d E =-.185710E+04  mag=     0.7976
  10 F= -.18570154E+04 E0= -.18570097E+04  d E =-.185702E+04  mag=     0.9846
  11 F= -.18571245E+04 E0= -.18571188E+04  d E =-.185712E+04  mag=     0.9246
  12 F= -.18571409E+04 E0= -.18571352E+04  d E =-.185714E+04  mag=     0.9314
   1 F= -.18571439E+04 E0= -.18571382E+04  d E =-.112924E-01  mag=     0.9402
   1 F= -.18572170E+04 E0= -.18572109E+04  d E =-.123717E-01  mag=     0.6070

       N       E                     dE             d eps       ncg     rms          rms(c)
DAV:   1    -0.185721882124E+04   -0.18572E+04   -0.35498E-02  1875   0.151E-01    0.108E+00
DAV:   2    -0.185721758985E+04    0.12314E-02   -0.11410E-03   990   0.659E-02    0.976E-01
DAV:   3    -0.185721704418E+04    0.54567E-03   -0.76514E-04   960   0.409E-02
   1 F= -.18572170E+04 E0= -.18572109E+04  d E =-.123717E-01  mag=     0.6070

  free  energy   TOTEN  =     -1857.21704418 eV
  energy  without entropy=    -1857.20467250  energy(sigma->0) =    -1857.21085834
```

It started from the perfect crystal's positions, with the bonds round one or two ions bent to hold the extra charge, slightly shaken. In 47 steps F fell by 2.81 eV, E0 ended at −1857.2109 eV, and the largest force ended at 0.143 eV/Å. The cell's moment is 0.60 μB, against 0.00 without the defect.

Its atoms are Mg 1 to 4, Fe 5 to 8, Zn 9 to 11, Br 12 to 83, Ag 84 to 88 and Ba 89 to 108. These are the relaxed atoms nearest to the defect, and any others that moved far, with the moments that VASP found in their spheres.

| Atom | From the defect (Å) | Offset x, y, z (Å) | Moved (Å) | Moment (μB) |
|---|---|---|---|---|
| Ag84 (the defect's) | 0.00 | 0.00 0.00 0.00 | 0.54 | 0.21 |
| Br25 | 2.54 | −2.52 0.04 −0.31 | 0.32 | 0.08 |
| Br50 | 2.56 | 2.39 0.90 −0.04 | 0.28 | 0.08 |
| Br26 | 2.61 | −0.49 0.63 2.48 | 0.33 | 0.11 |
| Br46 | 2.66 | 0.24 −1.03 −2.45 | 0.26 | 0.06 |
| Br15 | 2.92 | 0.89 −2.60 0.99 | 0.13 | 0.00 |
| Br24 | 3.52 | −0.59 3.45 0.30 | 0.09 | −0.01 |
| Ba100 | 4.27 | 1.90 2.89 2.51 | 0.04 | 0.00 |
| Br31 | 4.27 | −0.63 2.34 −3.52 | 0.06 | −0.03 |
| Br40 | 4.29 | −2.25 −3.61 −0.58 | 0.07 | 0.08 |
| Br27 | 4.51 | −2.36 −2.55 2.88 | 0.09 | 0.00 |
| Ba97 | 4.56 | −2.71 −0.27 −3.65 | 0.11 | 0.00 |
| Ba103 | 4.66 | 4.23 −1.74 0.88 | 0.11 | 0.00 |
| Ba91 | 4.76 | 0.65 −1.96 4.29 | 0.18 | 0.00 |

VASP's levels round the last filled one were these, in eV.

```
 spin component 1
 k-point     1 :       0.2300   -0.2300    0.2080
  band No.  band energies     occupation
    412       0.1823      1.00000
    413       0.2598      1.00000
    414       0.4205      1.00000
    415       0.5548      1.00000
    416       0.6756      0.99873
    417       0.6981      0.92339
    418       0.7228      0.37634
    419       2.0555      0.00000
    420       2.0722      0.00000
    421       2.0952      0.00000
    422       2.1871      0.00000
    423       2.2172      0.00000
 spin component 2
 k-point     1 :       0.2300   -0.2300    0.2080
  band No.  band energies     occupation
    412       0.2048      1.00000
    413       0.2817      1.00000
    414       0.5054      1.00000
    415       0.5791      1.00000
    416       0.6646      0.99993
    417       0.7108      0.70161
    418       1.0030      0.00000
    419       1.9969      0.00000
    420       2.0416      0.00000
    421       2.0812      0.00000
    422       2.0867      0.00000
    423       2.1630      0.00000
```

The mean potential at the atoms differs from the perfect cell's so that −0.011 eV is added to each, and the perfect cell's highest filled level, 0.696 eV, is taken away. The shares are from VASP's projections on the atoms.

| Spin | Band | Level (eV) | Filling | Atoms spanned | Largest shares |
|---|---|---|---|---|---|
| up | 417 | −0.01 | 0.92 | 6.7 | Ag86 34%, Ag87 11%, Br31 8% |
| up | 418 | 0.02 | 0.38 | 14.9 | Ag87 16%, Ag86 11%, Ag84 8% |
| down | 417 | 0.00 | 0.70 | 4.1 | Ag88 45%, Br67 13%, Br72 12% |
| down | 418 | 0.30 | 0.00 | 5.5 | Ag84 34%, Br26 16%, Br25 13% |

The orbital that holds the hole, or part of it, spans 4.1 atoms and lies near the valence band's edge, so the hole has gone to the band. From this start the defect doesn't localise that carrier, so this isn't counted as a charge state of its own. The carrier is taken as free, which leaves out any weaker binding.

##### Charge 0

VASP printed this energy after each step of the relaxation, in eV, and then these last iterations.

```
   1 F= -.18557185E+04 E0= -.18557185E+04  d E =-.306838E-07  mag=     1.0004
   1 F= -.18563253E+04 E0= -.18563197E+04  d E =-.185633E+04  mag=    -0.0619
   2 F= -.18564113E+04 E0= -.18564057E+04  d E =-.185641E+04  mag=    -0.0458
   3 F= -.18564399E+04 E0= -.18564342E+04  d E =-.185644E+04  mag=    -0.0492
   4 F= -.18564485E+04 E0= -.18564429E+04  d E =-.185645E+04  mag=    -0.0510
   5 F= -.18564509E+04 E0= -.18564453E+04  d E =-.185645E+04  mag=    -0.0486
   6 F= -.18564507E+04 E0= -.18564451E+04  d E =-.185645E+04  mag=    -0.0461
   7 F= -.18564513E+04 E0= -.18564457E+04  d E =-.185645E+04  mag=    -0.0475
   8 F= -.18564557E+04 E0= -.18564501E+04  d E =-.185646E+04  mag=    -0.0464
   9 F= -.18564454E+04 E0= -.18564398E+04  d E =-.185645E+04  mag=    -0.0448
  10 F= -.18564560E+04 E0= -.18564504E+04  d E =-.185646E+04  mag=    -0.0463
  11 F= -.18564443E+04 E0= -.18564386E+04  d E =-.185644E+04  mag=    -0.0458
  12 F= -.18564579E+04 E0= -.18564523E+04  d E =-.185646E+04  mag=    -0.0477
  13 F= -.18564568E+04 E0= -.18564512E+04  d E =-.185646E+04  mag=    -0.0462
  14 F= -.18564589E+04 E0= -.18564533E+04  d E =-.185646E+04  mag=    -0.0476
  15 F= -.18564573E+04 E0= -.18564517E+04  d E =-.185646E+04  mag=    -0.0464
   1 F= -.18565458E+04 E0= -.18565458E+04  d E =-.865987E-22  mag=    -1.0006
   1 F= -.18565443E+04 E0= -.18565443E+04  d E =-.172222E-26  mag=    -1.0000

       N       E                     dE             d eps       ncg     rms          rms(c)
...
DAV:   9    -0.185655200771E+04    0.13366E-01   -0.39299E-02  1960   0.455E-01    0.328E-01
DAV:  10    -0.185654745963E+04    0.45481E-02   -0.24059E-02  2176   0.351E-01    0.289E-01
DAV:  11    -0.185654583738E+04    0.16222E-02   -0.76807E-03  1952   0.190E-01    0.194E-01
DAV:  12    -0.185654414839E+04    0.16890E-02   -0.52373E-03  2096   0.212E-01    0.105E-01
DAV:  13    -0.185654427499E+04   -0.12660E-03   -0.44663E-03  1760   0.107E-01    0.885E-02
DAV:  14    -0.185654431397E+04   -0.38973E-04   -0.70773E-04  1152   0.497E-02
   1 F= -.18565443E+04 E0= -.18565443E+04  d E =-.172222E-26  mag=    -1.0000

  free  energy   TOTEN  =     -1856.54431397 eV
  energy  without entropy=    -1856.54431397  energy(sigma->0) =    -1856.54431397
```

It has 1 hole more than the nominal charges would give. It started from PET-MAD's structure, with the bonds round one or two ions bent to hold the extra charge, slightly shaken. In 18 steps F fell by 0.83 eV, E0 ended at −1856.5443 eV, and the largest force ended at 0.085 eV/Å. The cell's moment is −1.00 μB, against 0.00 without the defect.

Its atoms are Mg 1 to 4, Fe 5 to 8, Zn 9 to 11, Br 12 to 83, Ag 84 to 88 and Ba 89 to 108. These are the relaxed atoms nearest to the defect, and any others that moved far, with the moments that VASP found in their spheres.

| Atom | From the defect (Å) | Offset x, y, z (Å) | Moved (Å) | Moment (μB) |
|---|---|---|---|---|
| Ag84 (the defect's) | 0.00 | 0.00 0.00 0.00 | 0.48 | −0.26 |
| Br25 | 2.58 | −2.56 0.04 −0.34 | 0.34 | −0.10 |
| Br50 | 2.59 | 2.41 0.93 −0.07 | 0.31 | −0.10 |
| Br26 | 2.66 | −0.47 0.66 2.54 | 0.23 | −0.15 |
| Br46 | 2.73 | 0.21 −1.04 −2.51 | 0.20 | −0.07 |
| Br15 | 2.91 | 0.86 −2.61 0.96 | 0.18 | 0.01 |
| Br24 | 3.57 | −0.60 3.51 0.27 | 0.07 | −0.01 |
| Br40 | 4.29 | −2.28 −3.59 −0.60 | 0.04 | 0.08 |
| Ba100 | 4.29 | 1.92 2.93 2.49 | 0.02 | 0.00 |
| Br31 | 4.34 | −0.62 2.36 −3.59 | 0.05 | −0.01 |
| Br27 | 4.54 | −2.38 −2.56 2.90 | 0.03 | 0.00 |
| Ba97 | 4.57 | −2.70 −0.22 −3.68 | 0.10 | 0.00 |
| Ba103 | 4.64 | 4.24 −1.70 0.84 | 0.11 | 0.00 |
| Ba91 | 4.80 | 0.66 −1.97 4.32 | 0.10 | 0.00 |
| Ag85 | 4.95 | −2.95 1.55 3.66 | 0.30 | −0.06 |

VASP's levels round the last filled one were these, in eV.

```
 spin component 1
 k-point     1 :       0.2300   -0.2300    0.2080
  band No.  band energies     occupation
    412       0.1926      1.00000
    413       0.3527      1.00000
    414       0.6278      1.00000
    415       0.7130      1.00000
    416       0.7242      1.00000
    417       0.7505      1.00000
    418       1.1095      0.00000
    419       2.0448      0.00000
    420       2.0629      0.00000
    421       2.0794      0.00000
    422       2.1450      0.00000
    423       2.1961      0.00000
 spin component 2
 k-point     1 :       0.2300   -0.2300    0.2080
  band No.  band energies     occupation
    413       0.2882      1.00000
    414       0.5077      1.00000
    415       0.7006      1.00000
    416       0.7093      1.00000
    417       0.7294      1.00000
    418       0.7578      1.00000
    419       2.0145      0.00000
    420       2.0288      0.00000
    421       2.0711      0.00000
    422       2.0969      0.00000
    423       2.1753      0.00000
    424       2.1810      0.00000
```

The mean potential at the atoms differs from the perfect cell's so that −0.028 eV is added to each, and the perfect cell's highest filled level, 0.696 eV, is taken away. The shares are from VASP's projections on the atoms.

| Spin | Band | Level (eV) | Filling | Atoms spanned | Largest shares |
|---|---|---|---|---|---|
| up | 417 | 0.03 | 1.00 | 3.9 | Ag86 47%, Br31 11%, Br36 11% |
| up | 418 | 0.39 | 0.00 | 5.6 | Ag84 34%, Br26 17%, Br50 11% |
| down | 418 | 0.03 | 1.00 | 4.6 | Ag86 43%, Br36 10%, Br31 10% |
| down | 419 | 1.29 | 0.00 | 1.6 | Fe5 77%, Br20 10%, Fe7 3% |

E_defect − E_perfect = −1856.5443 − (−1846.2724) = −10.272 eV.

With the second sampling of k the same atoms gave this.

```
   1 F= -.18565356E+04 E0= -.18565356E+04  d E =-.173218E-28  mag=    -1.0003
```

There the difference is −1856.5356 − (−1846.2641) = −10.272 eV. The error bar is √(0.000² + 0.085²), which is rounded to 0.09 eV.

Against the pure elements, with E_F = 0, E_f = −10.272 + (−8.558) − (−21.045) = 2.21 ± 0.09 eV. It becomes 2.21 + (−2.99) − (−0.82) = 0.05 eV when Br-rich and 2.21 + (−2.47) − (−0.56) = 0.31 eV when Br-poor.

##### Charge −1

VASP printed this energy after each step of the relaxation, in eV, and then these last iterations.

```
   1 F= -.18541934E+04 E0= -.18541934E+04  d E =-.229934E-12  mag=     0.0003
   1 F= -.18551181E+04 E0= -.18551181E+04  d E =-.185512E+04  mag=    -0.0020
   2 F= -.18552280E+04 E0= -.18552280E+04  d E =-.185523E+04  mag=     0.0022
   3 F= -.18552751E+04 E0= -.18552751E+04  d E =-.185528E+04  mag=    -0.0016
   4 F= -.18552984E+04 E0= -.18552984E+04  d E =-.185530E+04  mag=     0.0005
   5 F= -.18553148E+04 E0= -.18553148E+04  d E =-.185531E+04  mag=     0.0001
   6 F= -.18553264E+04 E0= -.18553264E+04  d E =-.185533E+04  mag=    -0.0010
   7 F= -.18553309E+04 E0= -.18553309E+04  d E =-.185533E+04  mag=     0.0006
   8 F= -.18553290E+04 E0= -.18553290E+04  d E =-.185533E+04  mag=     0.0011
   9 F= -.18553366E+04 E0= -.18553366E+04  d E =-.185534E+04  mag=     0.0011
  10 F= -.18553333E+04 E0= -.18553333E+04  d E =-.185533E+04  mag=    -0.0013
  11 F= -.18553368E+04 E0= -.18553368E+04  d E =-.185534E+04  mag=    -0.0016
  12 F= -.18553392E+04 E0= -.18553392E+04  d E =-.185534E+04  mag=     0.0010
  13 F= -.18553365E+04 E0= -.18553365E+04  d E =-.185534E+04  mag=     0.0019
  14 F= -.18553393E+04 E0= -.18553393E+04  d E =-.185534E+04  mag=    -0.0001
  15 F= -.18553366E+04 E0= -.18553366E+04  d E =-.185534E+04  mag=     0.0009
  16 F= -.18553407E+04 E0= -.18553407E+04  d E =-.185534E+04  mag=     0.0004
   1 F= -.18553392E+04 E0= -.18553392E+04  d E =-.227374E-16  mag=    -0.0000

       N       E                     dE             d eps       ncg     rms          rms(c)
...
DAV:   5    -0.185534692107E+04    0.11093E-01   -0.31481E-01  2232   0.896E-01    0.104E+00
DAV:   6    -0.185534640987E+04    0.51120E-03   -0.44151E-02  2392   0.436E-01    0.739E-01
DAV:   7    -0.185534425029E+04    0.21596E-02   -0.60543E-03  1760   0.169E-01    0.360E-01
DAV:   8    -0.185533974793E+04    0.45024E-02   -0.11261E-02  1752   0.199E-01    0.184E-01
DAV:   9    -0.185533926325E+04    0.48468E-03   -0.47354E-03  2000   0.125E-01    0.139E-01
DAV:  10    -0.185533917391E+04    0.89342E-04   -0.12281E-03  1520   0.514E-02
   1 F= -.18553392E+04 E0= -.18553392E+04  d E =-.227374E-16  mag=    -0.0000

  free  energy   TOTEN  =     -1855.33917391 eV
  energy  without entropy=    -1855.33917391  energy(sigma->0) =    -1855.33917391
```

At this charge every ion could keep its nominal one. It started from the perfect crystal's positions, slightly shaken. In 18 steps F fell by 1.15 eV, E0 ended at −1855.3392 eV, and the largest force ended at 0.078 eV/Å. The cell's moment is 0.00 μB, against 0.00 without the defect.

Its atoms are Mg 1 to 4, Fe 5 to 8, Zn 9 to 11, Br 12 to 83, Ag 84 to 88 and Ba 89 to 108. These are the relaxed atoms nearest to the defect, and any others that moved far, with the moments that VASP found in their spheres.

| Atom | From the defect (Å) | Offset x, y, z (Å) | Moved (Å) | Moment (μB) |
|---|---|---|---|---|
| Ag84 (the defect's) | 0.00 | 0.00 0.00 0.00 | 0.44 | −0.01 |
| Br25 | 2.66 | −2.63 0.09 −0.38 | 0.37 | −0.03 |
| Br50 | 2.66 | 2.47 0.99 −0.15 | 0.40 | −0.01 |
| Br26 | 2.81 | −0.43 0.66 2.70 | 0.03 | 0.00 |
| Br15 | 2.88 | 0.77 −2.61 0.94 | 0.23 | 0.01 |
| Br46 | 2.90 | 0.16 −1.10 −2.68 | 0.06 | 0.00 |
| Br24 | 3.58 | −0.68 3.50 0.26 | 0.07 | −0.01 |
| Ba100 | 4.19 | 1.85 2.89 2.41 | 0.11 | 0.00 |
| Br40 | 4.30 | −2.33 −3.56 −0.63 | 0.05 | 0.08 |
| Br31 | 4.39 | −0.67 2.38 −3.63 | 0.05 | −0.01 |
| Ba103 | 4.52 | 4.14 −1.62 0.79 | 0.09 | 0.00 |
| Br27 | 4.54 | −2.43 −2.53 2.89 | 0.04 | 0.00 |
| Ba97 | 4.58 | −2.74 −0.23 −3.66 | 0.10 | 0.00 |
| Ba91 | 4.77 | 0.60 −1.93 4.32 | 0.08 | 0.00 |
| Ag85 | 4.87 | −2.92 1.51 3.60 | 0.39 | 0.00 |

VASP's levels round the last filled one were these, in eV.

```
 spin component 1
 k-point     1 :       0.2300   -0.2300    0.2080
  band No.  band energies     occupation
    413       0.6415      1.00000
    414       0.6588      1.00000
    415       0.6980      1.00000
    416       0.7135      1.00000
    417       0.8624      1.00000
    418       1.3297      1.00000
    419       1.9968      0.00000
    420       2.0150      0.00000
    421       2.0890      0.00000
    422       2.2080      0.00000
    423       2.2499      0.00000
    424       2.2644      0.00000
 spin component 2
 k-point     1 :       0.2300   -0.2300    0.2080
  band No.  band energies     occupation
    413       0.6372      1.00000
    414       0.6588      1.00000
    415       0.6987      1.00000
    416       0.7112      1.00000
    417       0.8783      1.00000
    418       1.3386      1.00000
    419       2.0202      0.00000
    420       2.0303      0.00000
    421       2.0734      0.00000
    422       2.0806      0.00000
    423       2.1633      0.00000
    424       2.1919      0.00000
```

The mean potential at the atoms differs from the perfect cell's so that −0.035 eV is added to each, and the perfect cell's highest filled level, 0.696 eV, is taken away. The shares are from VASP's projections on the atoms.

| Spin | Band | Level (eV) | Filling | Atoms spanned | Largest shares |
|---|---|---|---|---|---|
| up | 417 | 0.13 | 1.00 | 6.3 | Ag85 32%, Ag84 17%, Br26 9% |
| up | 418 | 0.60 | 1.00 | 4.1 | Ag84 45%, Br26 14%, Br50 10% |
| up | 419 | 1.27 | 0.00 | 3.1 | Fe6 42%, Fe8 38%, Br38 7% |
| down | 417 | 0.15 | 1.00 | 6.5 | Ag85 31%, Ag84 17%, Br26 9% |
| down | 418 | 0.61 | 1.00 | 3.9 | Ag84 46%, Br26 14%, Br50 11% |
| down | 419 | 1.29 | 0.00 | 1.6 | Fe5 78%, Br20 10%, Fe7 4% |

VASP's potentials at the atoms were these, in eV.

```
       1 -43.4495       2 -43.3940       3 -43.4416       4 -43.4506       5 -55.8622
       6 -55.6884       7 -55.8305       8 -55.8278       9 -42.8666      10 -42.8571
      11 -42.9020      12 -68.6513      13 -68.0281      14 -68.3501      15 -68.1315
      16 -68.0672      17 -68.2860      18 -68.3195      19 -68.1787      20 -68.5376
      21 -68.0379      22 -68.8071      23 -68.6506      24 -67.9513      25 -67.7452
      26 -67.8979      27 -68.2312      28 -67.9330      29 -68.5743      30 -68.6267
      31 -68.2180      32 -68.3954      33 -68.7059      34 -68.0945      35 -68.2904
      36 -68.2682      37 -68.2814      38 -68.5113      39 -67.9969      40 -68.7658
      41 -68.6738      42 -67.9503      43 -68.3294      44 -68.4042      45 -68.3908
      46 -68.1178      47 -68.6481      48 -68.5776      49 -68.2387      50 -67.7144
      51 -68.6485      52 -68.0353      53 -68.3169      54 -68.3193      55 -68.2312
      56 -68.5425      57 -68.0057      58 -68.8269      59 -68.6637      60 -67.9896
      61 -68.3269      62 -68.4035      63 -68.3659      64 -68.0230      65 -68.6468
      66 -68.6418      67 -68.2618      68 -68.3717      69 -68.7032      70 -68.0208
      71 -68.2847      72 -68.4246      73 -68.2608      74 -68.5286      75 -68.0270
      76 -68.7785      77 -68.6671      78 -67.8982      79 -68.3520      80 -68.4398
      81 -68.3864      82 -67.9891      83 -68.6933      84 -80.1998      85 -80.6185
      86 -80.7943      87 -80.8026      88 -80.8465      89 -43.1406      90 -42.9857
      91 -43.1687      92 -42.9545      93 -43.0105      94 -43.2089      95 -42.9872
      96 -43.2907      97 -43.0033      98 -43.2606      99 -43.1831     100 -42.8193
     101 -43.3326     102 -42.9969     103 -43.0670     104 -43.2211     105 -42.9852
     106 -43.3497     107 -43.0483     108 -43.2267
```

The point-charge model gives +0.132 eV for the images. Beyond 6.96 Å the 62 far atoms' potentials differ from the model's by −0.042 V, with a scatter of 0.043 V. So E_corr = 0.132 − (−1)(−0.042) = +0.091 eV.

E_defect − E_perfect = −1855.3392 − (−1846.2724) = −9.067 eV.

With the second sampling of k the same atoms gave this.

```
   1 F= -.18553300E+04 E0= -.18553300E+04  d E =-.135283E-25  mag=    -0.0000
```

There the difference is −1855.3300 − (−1846.2641) = −9.066 eV. The error bar is √(0.001² + 0.043² + 0.004²), which is rounded to 0.05 eV.

Against the pure elements, with E_F = 0, E_f = −9.067 + (0.091) + (−8.558) − (−21.045) + (−1)(0.730) = 2.78 ± 0.05 eV. It becomes 2.78 + (−2.99) − (−0.82) = 0.62 eV when Br-rich and 2.78 + (−2.47) − (−0.56) = 0.88 eV when Br-poor.

##### Its transition levels

Its lowest states cross where E_F = (2.78 − (2.21))/1 = 0.57 eV, from 0 to −1.

#### The Ag-on-Fe antisite, on site Fe1

##### Charge 0

VASP printed this energy after each step of the relaxation, in eV, and then these last iterations.

```
   1 F= -.18505569E+04 E0= -.18505518E+04  d E =-.102654E-01  mag=    -5.0648
   1 F= -.18514017E+04 E0= -.18513967E+04  d E =-.185140E+04  mag=    -5.0023
   2 F= -.18516690E+04 E0= -.18516671E+04  d E =-.185167E+04  mag=    -5.0028
   3 F= -.18518183E+04 E0= -.18518183E+04  d E =-.185182E+04  mag=    -4.9938
   4 F= -.18518877E+04 E0= -.18518866E+04  d E =-.185189E+04  mag=    -4.9676
   5 F= -.18519431E+04 E0= -.18519430E+04  d E =-.185194E+04  mag=    -4.9128
   6 F= -.18519867E+04 E0= -.18519863E+04  d E =-.185199E+04  mag=    -4.9009
   7 F= -.18520240E+04 E0= -.18520235E+04  d E =-.185202E+04  mag=    -5.0274
   8 F= -.18520482E+04 E0= -.18520482E+04  d E =-.185205E+04  mag=    -5.0043
   9 F= -.18520678E+04 E0= -.18520678E+04  d E =-.185207E+04  mag=    -5.0176
  10 F= -.18520746E+04 E0= -.18520746E+04  d E =-.185207E+04  mag=    -5.0143
  11 F= -.18520795E+04 E0= -.18520795E+04  d E =-.185208E+04  mag=    -4.9950
  12 F= -.18520821E+04 E0= -.18520821E+04  d E =-.185208E+04  mag=    -5.0044
  13 F= -.18520838E+04 E0= -.18520838E+04  d E =-.185208E+04  mag=    -5.0024
  14 F= -.18520847E+04 E0= -.18520847E+04  d E =-.185208E+04  mag=    -4.9981
  15 F= -.18520869E+04 E0= -.18520869E+04  d E =-.185209E+04  mag=    -4.9977
  16 F= -.18520825E+04 E0= -.18520825E+04  d E =-.185208E+04  mag=    -5.0001
  17 F= -.18520865E+04 E0= -.18520865E+04  d E =-.185209E+04  mag=    -5.0001
  18 F= -.18520866E+04 E0= -.18520866E+04  d E =-.185209E+04  mag=    -5.0005
  19 F= -.18520892E+04 E0= -.18520892E+04  d E =-.185209E+04  mag=    -4.9993
   1 F= -.18520896E+04 E0= -.18520896E+04  d E =-.718867E-11  mag=    -5.0000

       N       E                     dE             d eps       ncg     rms          rms(c)
...
DAV:   4    -0.185208713837E+04    0.59166E-01   -0.29259E-01  1760   0.774E-01    0.389E-01
DAV:   5    -0.185209237103E+04   -0.52327E-02   -0.67575E-02  2088   0.365E-01    0.576E-01
DAV:   6    -0.185209223680E+04    0.13423E-03   -0.29580E-03  1960   0.931E-02    0.399E-01
DAV:   7    -0.185209058351E+04    0.16533E-02   -0.19824E-03  1576   0.102E-01    0.221E-01
DAV:   8    -0.185208965575E+04    0.92776E-03   -0.34231E-03  2048   0.132E-01    0.140E-01
DAV:   9    -0.185208963135E+04    0.24405E-04   -0.16800E-03  1560   0.620E-02
   1 F= -.18520896E+04 E0= -.18520896E+04  d E =-.718867E-11  mag=    -5.0000

  free  energy   TOTEN  =     -1852.08963135 eV
  energy  without entropy=    -1852.08963135  energy(sigma->0) =    -1852.08963135
```

It started from PET-MAD's structure, slightly shaken. In 21 steps F fell by 1.53 eV, E0 ended at −1852.0896 eV, and the largest force ended at 0.036 eV/Å. The cell's moment is −5.00 μB, against 0.00 without the defect.

Its atoms are Mg 1 to 4, Fe 5 to 7, Zn 8 to 11, Br 12 to 83, Ag 84 to 88 and Ba 89 to 108. These are the relaxed atoms nearest to the defect, and any others that moved far, with the moments that VASP found in their spheres.

| Atom | From the defect (Å) | Offset x, y, z (Å) | Moved (Å) | Moment (μB) |
|---|---|---|---|---|
| Ag84 (the defect's) | 0.00 | 0.00 0.00 0.00 | 0.15 | 0.00 |
| Br12 | 2.52 | −1.78 −0.60 −1.68 | 0.12 | 0.00 |
| Br76 | 2.52 | 1.63 1.17 1.53 | 0.09 | 0.00 |
| Br29 | 2.55 | 1.71 0.26 −1.87 | 0.57 | 0.00 |
| Br41 | 2.57 | −1.78 0.04 1.85 | 0.12 | 0.00 |
| Br20 | 3.27 | 0.05 −3.26 −0.31 | 1.36 | 0.00 |
| Br75 | 3.54 | −1.45 3.22 −0.29 | 0.06 | 0.00 |
| Br72 | 4.40 | 0.77 −1.80 3.94 | 0.10 | 0.00 |
| Ba103 | 4.48 | −1.06 3.17 2.98 | 0.04 | 0.00 |
| Ba99 | 4.55 | −4.51 0.55 −0.09 | 0.04 | 0.00 |
| Mg4 | 4.70 | 2.54 0.06 3.95 | 0.09 | 0.00 |
| Ba89 | 4.81 | 4.78 0.56 −0.05 | 0.08 | 0.00 |
| Br19 | 4.86 | 0.73 −2.76 −3.94 | 0.37 | 0.00 |
| Ba90 | 4.94 | −0.94 0.05 −4.85 | 0.10 | 0.00 |
| Ag85 | 5.00 | 3.39 −1.15 −3.48 | 0.32 | 0.00 |
| Ba101 | 5.47 | −2.06 −4.42 −2.48 | 0.59 | 0.00 |
| Br21 | 7.06 | −0.36 −7.04 −0.27 | 0.64 | −0.06 |

VASP's levels round the last filled one were these, in eV.

```
 spin component 1
 k-point     1 :       0.2300   -0.2300    0.2080
  band No.  band energies     occupation
    412       0.3149      1.00000
    413       0.4294      1.00000
    414       0.5790      1.00000
    415       0.6401      1.00000
    416       0.7340      1.00000
    417       0.7496      1.00000
    418       0.9395      0.00000
    419       1.9983      0.00000
    420       2.0419      0.00000
    421       2.1438      0.00000
    422       2.1557      0.00000
    423       2.1995      0.00000
 spin component 2
 k-point     1 :       0.2300   -0.2300    0.2080
  band No.  band energies     occupation
    417       0.3106      1.00000
    418       0.4329      1.00000
    419       0.5845      1.00000
    420       0.6383      1.00000
    421       0.7373      1.00000
    422       0.7534      1.00000
    423       0.9392      0.00000
    424       1.9893      0.00000
    425       2.0475      0.00000
    426       2.1416      0.00000
    427       2.2136      0.00000
    428       2.3145      0.00000
```

The mean potential at the atoms differs from the perfect cell's so that −0.006 eV is added to each, and the perfect cell's highest filled level, 0.696 eV, is taken away. The shares are from VASP's projections on the atoms.

| Spin | Band | Level (eV) | Filling | Atoms spanned | Largest shares |
|---|---|---|---|---|---|
| up | 417 | 0.05 | 1.00 | 6.5 | Ag86 34%, Ag88 12%, Br31 9% |
| up | 418 | 0.24 | 0.00 | 7.9 | Ag84 24%, Br29 14%, Ag85 12% |
| down | 422 | 0.05 | 1.00 | 6.5 | Ag86 33%, Ag88 14%, Br31 9% |
| down | 423 | 0.24 | 0.00 | 8 | Ag84 23%, Br29 14%, Ag85 13% |

The orbital that holds the hole, or part of it, spans 8 atoms and lies near the valence band's edge, so the hole has gone to the band. From this start the defect doesn't localise that carrier, so this isn't counted as a charge state of its own. The carrier is taken as free, which leaves out any weaker binding.

#### The Br vacancy, on site Br9

##### Charge +1

VASP printed this energy after each step of the relaxation, in eV, and then these last iterations.

```
   1 F= -.18326458E+04 E0= -.18326381E+04  d E =-.152684E-01  mag=    -0.5396
   1 F= -.18326513E+04 E0= -.18326439E+04  d E =-.146660E-01  mag=    -0.5308
   1 F= -.18326366E+04 E0= -.18326299E+04  d E =-.132739E-01  mag=     0.0000
   1 F= -.18329438E+04 E0= -.18329372E+04  d E =-.183294E+04  mag=    -0.0000
   2 F= -.18322214E+04 E0= -.18322192E+04  d E =-.183222E+04  mag=    -0.0000
   3 F= -.18329818E+04 E0= -.18329756E+04  d E =-.183298E+04  mag=    -0.0000
   4 F= -.18330594E+04 E0= -.18330540E+04  d E =-.183306E+04  mag=    -0.0000
   5 F= -.18330086E+04 E0= -.18330051E+04  d E =-.183301E+04  mag=    -0.1609
   6 F= -.18331537E+04 E0= -.18331491E+04  d E =-.183315E+04  mag=    -0.1216
   7 F= -.18328940E+04 E0= -.18328940E+04  d E =-.183289E+04  mag=     0.0000
   8 F= -.18332255E+04 E0= -.18332247E+04  d E =-.183323E+04  mag=    -0.0087
   9 F= -.18331434E+04 E0= -.18331434E+04  d E =-.183314E+04  mag=     0.0000
  10 F= -.18332796E+04 E0= -.18332796E+04  d E =-.183328E+04  mag=     0.0000
  11 F= -.18332966E+04 E0= -.18332966E+04  d E =-.183330E+04  mag=    -0.0000
  12 F= -.18333904E+04 E0= -.18333904E+04  d E =-.183339E+04  mag=     0.0000
  13 F= -.18334136E+04 E0= -.18334136E+04  d E =-.183341E+04  mag=     0.0000
  14 F= -.18334480E+04 E0= -.18334480E+04  d E =-.183345E+04  mag=     0.0000
  15 F= -.18334633E+04 E0= -.18334633E+04  d E =-.183346E+04  mag=     0.0000
  16 F= -.18334794E+04 E0= -.18334794E+04  d E =-.183348E+04  mag=     0.0000
  17 F= -.18334764E+04 E0= -.18334764E+04  d E =-.183348E+04  mag=     0.0000
  18 F= -.18334849E+04 E0= -.18334849E+04  d E =-.183348E+04  mag=     0.0000
  19 F= -.18334905E+04 E0= -.18334905E+04  d E =-.183349E+04  mag=     0.0000
  20 F= -.18334929E+04 E0= -.18334929E+04  d E =-.183349E+04  mag=     0.0000
  21 F= -.18334971E+04 E0= -.18334971E+04  d E =-.183350E+04  mag=     0.0000
  22 F= -.18334983E+04 E0= -.18334983E+04  d E =-.183350E+04  mag=     0.0000
  23 F= -.18335009E+04 E0= -.18335009E+04  d E =-.183350E+04  mag=     0.0000
  24 F= -.18334962E+04 E0= -.18334962E+04  d E =-.183350E+04  mag=     0.0000
  25 F= -.18335024E+04 E0= -.18335024E+04  d E =-.183350E+04  mag=     0.0000
  26 F= -.18334997E+04 E0= -.18334997E+04  d E =-.183350E+04  mag=     0.0000
  27 F= -.18335085E+04 E0= -.18335085E+04  d E =-.183351E+04  mag=     0.0000
  28 F= -.18334544E+04 E0= -.18334544E+04  d E =-.183345E+04  mag=    -0.0000
  29 F= -.18335080E+04 E0= -.18335080E+04  d E =-.183351E+04  mag=     0.0000
  30 F= -.18335092E+04 E0= -.18335092E+04  d E =-.183351E+04  mag=     0.0000
  31 F= -.18335035E+04 E0= -.18335035E+04  d E =-.183350E+04  mag=     0.0000
  32 F= -.18335067E+04 E0= -.18335067E+04  d E =-.183351E+04  mag=     0.0000
  33 F= -.18335019E+04 E0= -.18335019E+04  d E =-.183350E+04  mag=     0.0000
  34 F= -.18335105E+04 E0= -.18335105E+04  d E =-.183351E+04  mag=     0.0000
   1 F= -.18335116E+04 E0= -.18335116E+04  d E =-.246116E-25  mag=     0.0000

       N       E                     dE             d eps       ncg     rms          rms(c)
DAV:   1    -0.183351155672E+04   -0.18335E+04   -0.26016E-05   960   0.909E-03    0.703E-03
DAV:   2    -0.183351155727E+04   -0.54813E-06   -0.65260E-06   915   0.588E-03    0.585E-03
DAV:   3    -0.183351155747E+04   -0.19697E-06   -0.22935E-06   870   0.314E-03
   1 F= -.18335116E+04 E0= -.18335116E+04  d E =-.246116E-25  mag=     0.0000

  free  energy   TOTEN  =     -1833.51155747 eV
  energy  without entropy=    -1833.51155747  energy(sigma->0) =    -1833.51155747
```

At this charge every ion could keep its nominal one. It started from the perfect crystal's positions, slightly shaken. In 38 steps F fell by 0.87 eV, E0 ended at −1833.5116 eV, and the largest force ended at 0.044 eV/Å. The cell's moment is 0.00 μB, against 0.00 without the defect.

Its atoms are Mg 1 to 4, Fe 5 to 8, Zn 9 to 12, Br 13 to 83, Ag 84 to 87 and Ba 88 to 107. These are the relaxed atoms nearest to the defect, and any others that moved far, with the moments that VASP found in their spheres.

| Atom | From the defect (Å) | Offset x, y, z (Å) | Moved (Å) | Moment (μB) |
|---|---|---|---|---|
| Br43 | 3.18 | 1.66 −2.29 1.45 | 0.24 | 0.00 |
| Fe5 | 3.29 | −1.03 3.10 −0.38 | 0.97 | 4.01 |
| Br13 | 3.29 | −2.37 1.55 −1.67 | 0.29 | 0.13 |
| Br14 | 3.38 | 3.02 −0.01 −1.53 | 0.42 | 0.01 |
| Br72 | 3.65 | −0.09 0.45 3.62 | 0.11 | 0.00 |
| Ba91 | 3.67 | 1.36 −2.86 −1.86 | 0.12 | 0.00 |
| Br76 | 3.71 | 0.81 3.40 1.25 | 0.10 | 0.11 |
| Br32 | 3.83 | −3.08 −1.50 1.72 | 0.06 | 0.00 |
| Br41 | 3.93 | −2.52 2.55 1.60 | 0.16 | 0.11 |
| Br20 | 3.94 | −0.28 −0.60 −3.88 | 0.06 | 0.00 |
| Br29 | 4.02 | 0.66 3.34 −2.15 | 0.26 | 0.14 |
| Br42 | 4.21 | 3.40 1.07 2.25 | 0.09 | 0.01 |
| Br21 | 4.38 | −1.32 −4.13 −0.62 | 0.04 | −0.01 |
| Ag84 | 4.58 | 2.38 1.09 −3.76 | 0.12 | 0.01 |

VASP's levels round the last filled one were these, in eV.

```
 spin component 1
 k-point     1 :       0.2300   -0.2300    0.2080
  band No.  band energies     occupation
    409       0.0607      1.00000
    410       0.0925      1.00000
    411       0.6114      1.00000
    412       0.6383      1.00000
    413       0.6651      1.00000
    414       0.6852      1.00000
    415       1.9446      0.00000
    416       1.9915      0.00000
    417       1.9994      0.00000
    418       2.0264      0.00000
    419       2.0971      0.00000
    420       2.1445      0.00000
 spin component 2
 k-point     1 :       0.2300   -0.2300    0.2080
  band No.  band energies     occupation
    409       0.0877      1.00000
    410       0.1137      1.00000
    411       0.6081      1.00000
    412       0.6296      1.00000
    413       0.6704      1.00000
    414       0.6907      1.00000
    415       1.4682      0.00000
    416       1.5239      0.00000
    417       1.6588      0.00000
    418       1.8502      0.00000
    419       1.9716      0.00000
    420       1.9846      0.00000
```

The mean potential at the atoms differs from the perfect cell's so that +0.061 eV is added to each, and the perfect cell's highest filled level, 0.696 eV, is taken away. The shares are from VASP's projections on the atoms.

| Spin | Band | Level (eV) | Filling | Atoms spanned | Largest shares |
|---|---|---|---|---|---|
| up | 414 | 0.05 | 1.00 | 4.5 | Ag85 44%, Br31 10%, Br36 10% |
| up | 415 | 1.31 | 0.00 | 1.5 | Fe8 81%, Br74 10% |
| down | 414 | 0.06 | 1.00 | 4.6 | Ag85 43%, Br31 10%, Br36 10% |
| down | 415 | 0.83 | 0.00 | 1.4 | Fe5 84%, Br75 5%, Br76 5% |
| down | 416 | 0.89 | 0.00 | 1.4 | Fe5 85%, Br75 5%, Br13 4% |
| down | 417 | 1.02 | 0.00 | 1.2 | Fe5 91% |

VASP's potentials at the atoms were these, in eV.

```
       1 -43.5001       2 -43.4641       3 -43.5137       4 -43.5212       5 -56.3432
       6 -55.8934       7 -55.9157       8 -55.9434       9 -42.9050      10 -42.8460
      11 -42.8486      12 -42.8750      13 -68.9757      14 -68.1939      15 -68.3419
      16 -68.6698      17 -68.0920      18 -68.3352      19 -68.4883      20 -68.2449
      21 -68.0538      22 -68.8334      23 -68.6860      24 -67.9962      25 -68.3887
      26 -68.5156      27 -68.4285      28 -68.0676      29 -68.8745      30 -68.6439
      31 -68.2426      32 -68.3621      33 -68.6253      34 -68.1265      35 -68.3307
      36 -68.3791      37 -68.2875      38 -68.5763      39 -68.0290      40 -68.8411
      41 -68.8286      42 -67.9878      43 -68.3247      44 -68.3636      45 -68.4280
      46 -68.0239      47 -68.7078      48 -68.6710      49 -68.3164      50 -68.4735
      51 -68.6411      52 -68.1640      53 -68.3708      54 -68.4990      55 -68.3695
      56 -68.5959      57 -68.0306      58 -68.8008      59 -68.6756      60 -68.0119
      61 -68.3718      62 -68.4148      63 -68.5143      64 -67.9988      65 -68.7408
      66 -68.6518      67 -68.2579      68 -68.2959      69 -68.6820      70 -68.0933
      71 -68.3650      72 -68.4772      73 -68.2933      74 -68.6231      75 -69.4187
      76 -69.0900      77 -68.7043      78 -68.0252      79 -68.3584      80 -68.4075
      81 -68.4844      82 -67.9712      83 -68.6667      84 -80.8632      85 -80.7965
      86 -80.8965      87 -80.8122      88 -43.1442      89 -43.0554      90 -43.2820
      91 -43.0082      92 -43.2462      93 -43.2218      94 -42.9175      95 -43.2707
      96 -43.0826      97 -43.2470      98 -43.2845      99 -43.0200     100 -43.2607
     101 -43.0202     102 -43.3766     103 -43.1319     104 -42.9819     105 -43.3714
     106 -43.1150     107 -43.2269
```

The point-charge model gives +0.132 eV for the images. Beyond 6.96 Å the 62 far atoms' potentials differ from the model's by +0.079 V, with a scatter of 0.044 V. So E_corr = 0.132 − (+1)(0.079) = +0.053 eV.

E_defect − E_perfect = −1833.5116 − (−1846.2724) = 12.761 eV.

With the second sampling of k the same atoms gave this.

```
   1 F= -.18335049E+04 E0= -.18335049E+04  d E =-.123861E-22  mag=     0.0000
```

There the difference is −1833.5049 − (−1846.2641) = 12.759 eV. The error bar is √(0.002² + 0.044² + 0.006²), which is rounded to 0.05 eV.

Against the pure elements, with E_F = 0, E_f = 12.761 + (0.053) + (−13.062) + (+1)(0.730) = 0.48 ± 0.05 eV. It becomes 0.48 + (0.04) = 0.52 eV when Br-rich and 0.48 + (−0.22) = 0.26 eV when Br-poor.

##### Charge 0

VASP printed this energy after each step of the relaxation, in eV, and then these last iterations.

```
   1 F= -.18322060E+04 E0= -.18322060E+04  d E =-.827759E-36  mag=    -1.0010
   1 F= -.18323576E+04 E0= -.18323576E+04  d E =-.183236E+04  mag=    -1.0102
   2 F= -.18324469E+04 E0= -.18324469E+04  d E =-.183245E+04  mag=    -0.9818
   3 F= -.18324703E+04 E0= -.18324703E+04  d E =-.183247E+04  mag=    -0.9837
   4 F= -.18325022E+04 E0= -.18325022E+04  d E =-.183250E+04  mag=    -0.9974
   5 F= -.18325023E+04 E0= -.18325023E+04  d E =-.183250E+04  mag=    -0.9971
   6 F= -.18325210E+04 E0= -.18325210E+04  d E =-.183252E+04  mag=    -1.0000
   7 F= -.18325242E+04 E0= -.18325242E+04  d E =-.183252E+04  mag=    -0.9996
   8 F= -.18325175E+04 E0= -.18325175E+04  d E =-.183252E+04  mag=    -1.0010
   9 F= -.18325214E+04 E0= -.18325214E+04  d E =-.183252E+04  mag=    -1.0006
  10 F= -.18325313E+04 E0= -.18325313E+04  d E =-.183253E+04  mag=    -1.0011
  11 F= -.18325312E+04 E0= -.18325312E+04  d E =-.183253E+04  mag=    -1.0010
   1 F= -.18325933E+04 E0= -.18325933E+04  d E =-.154692E-13  mag=    -1.0000
   1 F= -.18323412E+04 E0= -.18323412E+04  d E =-.323256E-22  mag=    -1.0014
   1 F= -.18325469E+04 E0= -.18325469E+04  d E =-.617090E-37  mag=    -1.0000
   1 F= -.18325497E+04 E0= -.18325497E+04  d E =-.212491E-30  mag=    -1.0000
   1 F= -.18325960E+04 E0= -.18325960E+04  d E =-.199283E-34  mag=    -0.9955
   1 F= -.18326046E+04 E0= -.18326046E+04  d E =-.183260E+04  mag=    -1.0000
   2 F= -.18326110E+04 E0= -.18326110E+04  d E =-.183261E+04  mag=    -1.0000
   3 F= -.18326129E+04 E0= -.18326129E+04  d E =-.183261E+04  mag=    -1.0000
   4 F= -.18326136E+04 E0= -.18326136E+04  d E =-.183261E+04  mag=    -1.0000
   5 F= -.18326141E+04 E0= -.18326141E+04  d E =-.183261E+04  mag=    -1.0000
   1 F= -.18326149E+04 E0= -.18326149E+04  d E =-.989422E-20  mag=    -1.0000

       N       E                     dE             d eps       ncg     rms          rms(c)
...
DAV:   4    -0.183261727406E+04    0.17648E-01   -0.72562E-02  1760   0.394E-01    0.360E-01
DAV:   5    -0.183261682224E+04    0.45182E-03   -0.25161E-02  2160   0.245E-01    0.302E-01
DAV:   6    -0.183261623035E+04    0.59189E-03   -0.22579E-03  2184   0.110E-01    0.191E-01
DAV:   7    -0.183261538820E+04    0.84215E-03   -0.34834E-04   968   0.112E-01    0.775E-02
DAV:   8    -0.183261497213E+04    0.41607E-03   -0.17380E-03  1504   0.837E-02    0.511E-02
DAV:   9    -0.183261489324E+04    0.78895E-04   -0.56389E-04   992   0.502E-02
   1 F= -.18326149E+04 E0= -.18326149E+04  d E =-.989422E-20  mag=    -1.0000

  free  energy   TOTEN  =     -1832.61489324 eV
  energy  without entropy=    -1832.61489324  energy(sigma->0) =    -1832.61489324
```

It has 1 electron more than the nominal charges would give. It started from PET-MAD's structure, with the bonds round one or two ions bent to hold the extra charge, slightly shaken. In 23 steps F fell by 0.41 eV, E0 ended at −1832.6149 eV, and the largest force ended at 0.032 eV/Å. The cell's moment is −1.00 μB, against 0.00 without the defect.

Its atoms are Mg 1 to 4, Fe 5 to 8, Zn 9 to 12, Br 13 to 83, Ag 84 to 87 and Ba 88 to 107. These are the relaxed atoms nearest to the defect, and any others that moved far, with the moments that VASP found in their spheres.

| Atom | From the defect (Å) | Offset x, y, z (Å) | Moved (Å) | Moment (μB) |
|---|---|---|---|---|
| Fe5 | 3.14 | −0.98 2.96 −0.38 | 0.82 | 3.66 |
| Br43 | 3.18 | 1.65 −2.31 1.45 | 0.23 | 0.00 |
| Br13 | 3.27 | −2.39 1.43 −1.70 | 0.34 | 0.04 |
| Br14 | 3.47 | 3.09 −0.10 −1.58 | 0.31 | 0.00 |
| Br72 | 3.68 | −0.07 0.45 3.65 | 0.08 | 0.00 |
| Ba91 | 3.71 | 1.37 −2.89 −1.87 | 0.16 | 0.00 |
| Br76 | 3.79 | 0.83 3.46 1.32 | 0.06 | 0.03 |
| Br32 | 3.83 | −3.08 −1.51 1.71 | 0.05 | 0.00 |
| Br41 | 3.94 | −2.56 2.48 1.68 | 0.17 | 0.03 |
| Br20 | 3.95 | −0.24 −0.63 −3.89 | 0.08 | 0.00 |
| Br29 | 4.06 | 0.81 3.34 −2.18 | 0.26 | 0.03 |
| Br42 | 4.19 | 3.38 1.05 2.24 | 0.05 | 0.01 |
| Br21 | 4.36 | −1.33 −4.11 −0.61 | 0.04 | −0.01 |
| Ag84 | 4.53 | 2.32 1.09 −3.73 | 0.08 | 0.00 |

VASP's levels round the last filled one were these, in eV.

```
 spin component 1
 k-point     1 :       0.2300   -0.2300    0.2080
  band No.  band energies     occupation
    409       0.0750      1.00000
    410       0.3048      1.00000
    411       0.6037      1.00000
    412       0.6332      1.00000
    413       0.6585      1.00000
    414       0.7339      1.00000
    415       1.9242      0.00000
    416       1.9418      0.00000
    417       1.9548      0.00000
    418       1.9703      0.00000
    419       2.0729      0.00000
    420       2.0858      0.00000
 spin component 2
 k-point     1 :       0.2300   -0.2300    0.2080
  band No.  band energies     occupation
    410       0.1044      1.00000
    411       0.5692      1.00000
    412       0.6081      1.00000
    413       0.6269      1.00000
    414       0.6648      1.00000
    415       0.7752      1.00000
    416       1.9666      0.00000
    417       1.9927      0.00000
    418       2.1096      0.00000
    419       2.1927      0.00000
    420       2.2799      0.00000
    421       3.5842      0.00000
```

The mean potential at the atoms differs from the perfect cell's so that +0.029 eV is added to each, and the perfect cell's highest filled level, 0.696 eV, is taken away. The shares are from VASP's projections on the atoms.

| Spin | Band | Level (eV) | Filling | Atoms spanned | Largest shares |
|---|---|---|---|---|---|
| up | 414 | 0.07 | 1.00 | 3.6 | Ag84 49%, Br14 12%, Br19 10% |
| up | 415 | 1.26 | 0.00 | 1.6 | Fe8 80%, Br74 10% |
| down | 415 | 0.11 | 1.00 | 4.8 | Ag84 32%, Fe5 29%, Br14 8% |
| down | 416 | 1.30 | 0.00 | 1.4 | Fe7 83%, Br56 9% |

E_defect − E_perfect = −1832.6149 − (−1846.2724) = 13.658 eV.

With the second sampling of k the same atoms gave this.

```
   1 F= -.18326060E+04 E0= -.18326060E+04  d E =-.565857E-29  mag=    -1.0000
```

There the difference is −1832.6060 − (−1846.2641) = 13.658 eV. The error bar is √(0.001² + 0.002²), which is rounded to 0.01 eV.

Against the pure elements, with E_F = 0, E_f = 13.658 + (−13.062) = 0.60 ± 0.01 eV. It becomes 0.60 + (0.04) = 0.63 eV when Br-rich and 0.60 + (−0.22) = 0.37 eV when Br-poor.

##### Charge −1

VASP printed this energy after each step of the relaxation, in eV, and then these last iterations.

```
   1 F= -.18303604E+04 E0= -.18303604E+04  d E =-.905971E-12  mag=     0.0000
   1 F= -.18309785E+04 E0= -.18309785E+04  d E =-.183098E+04  mag=    -0.0000
   2 F= -.18308083E+04 E0= -.18308083E+04  d E =-.183081E+04  mag=    -0.0000
   3 F= -.18309664E+04 E0= -.18309664E+04  d E =-.183097E+04  mag=    -0.0000
   4 F= -.18310068E+04 E0= -.18310068E+04  d E =-.183101E+04  mag=    -0.0000
   5 F= -.18310899E+04 E0= -.18310899E+04  d E =-.183109E+04  mag=    -0.0000
   6 F= -.18311362E+04 E0= -.18311362E+04  d E =-.183114E+04  mag=    -0.0000
   7 F= -.18311647E+04 E0= -.18311647E+04  d E =-.183116E+04  mag=    -0.0000
   8 F= -.18311788E+04 E0= -.18311788E+04  d E =-.183118E+04  mag=    -0.0000
   9 F= -.18311840E+04 E0= -.18311840E+04  d E =-.183118E+04  mag=    -0.0000
  10 F= -.18311728E+04 E0= -.18311728E+04  d E =-.183117E+04  mag=    -0.0000
  11 F= -.18311887E+04 E0= -.18311887E+04  d E =-.183119E+04  mag=    -0.0000
  12 F= -.18310427E+04 E0= -.18310427E+04  d E =-.183104E+04  mag=    -0.0000
  13 F= -.18311961E+04 E0= -.18311961E+04  d E =-.183120E+04  mag=    -0.0000
  14 F= -.18311751E+04 E0= -.18311751E+04  d E =-.183118E+04  mag=    -0.0000
  15 F= -.18311964E+04 E0= -.18311964E+04  d E =-.183120E+04  mag=    -0.0000
  16 F= -.18312005E+04 E0= -.18312005E+04  d E =-.183120E+04  mag=    -0.0000
  17 F= -.18311320E+04 E0= -.18311320E+04  d E =-.183113E+04  mag=    -0.0000
  18 F= -.18312000E+04 E0= -.18312000E+04  d E =-.183120E+04  mag=    -0.0000
  19 F= -.18311936E+04 E0= -.18311936E+04  d E =-.183119E+04  mag=     0.0000
  20 F= -.18312002E+04 E0= -.18312002E+04  d E =-.183120E+04  mag=    -0.0000
   1 F= -.18312247E+04 E0= -.18312247E+04  d E =-.722902E-36  mag=    -0.0000
   1 F= -.18312737E+04 E0= -.18312737E+04  d E =-.709212E-24  mag=    -0.0156
   1 F= -.18312900E+04 E0= -.18312900E+04  d E =-.183129E+04  mag=     0.0000
   2 F= -.18313023E+04 E0= -.18313023E+04  d E =-.183130E+04  mag=     0.0000
   3 F= -.18313038E+04 E0= -.18313038E+04  d E =-.183130E+04  mag=     0.0000
   4 F= -.18313046E+04 E0= -.18313046E+04  d E =-.183130E+04  mag=     0.0000
   1 F= -.18313051E+04 E0= -.18313051E+04  d E =-.704200E-37  mag=     0.0000

       N       E                     dE             d eps       ncg     rms          rms(c)
...
DAV:   5    -0.183130883213E+04    0.12255E-02   -0.47342E-02  2104   0.333E-01    0.314E-01
DAV:   6    -0.183130782245E+04    0.10097E-02   -0.43125E-03  2304   0.118E-01    0.210E-01
DAV:   7    -0.183130650770E+04    0.13148E-02   -0.67379E-04  1184   0.931E-02    0.123E-01
DAV:   8    -0.183130493054E+04    0.15772E-02   -0.33374E-03  2192   0.184E-01    0.106E-01
DAV:   9    -0.183130505310E+04   -0.12256E-03   -0.28261E-03  1616   0.763E-02    0.887E-02
DAV:  10    -0.183130505981E+04   -0.67111E-05   -0.26430E-04   928   0.352E-02
   1 F= -.18313051E+04 E0= -.18313051E+04  d E =-.704200E-37  mag=     0.0000

  free  energy   TOTEN  =     -1831.30505981 eV
  energy  without entropy=    -1831.30505981  energy(sigma->0) =    -1831.30505981
```

It has 2 electrons more than the nominal charges would give. It started from the perfect crystal's positions, with the bonds round one or two ions bent to hold the extra charge, slightly shaken. In 28 steps F fell by 0.94 eV, E0 ended at −1831.3051 eV, and the largest force ended at 0.015 eV/Å. The cell's moment is 0.00 μB, against 0.00 without the defect.

Its atoms are Mg 1 to 4, Fe 5 to 8, Zn 9 to 12, Br 13 to 83, Ag 84 to 87 and Ba 88 to 107. These are the relaxed atoms nearest to the defect, and any others that moved far, with the moments that VASP found in their spheres.

| Atom | From the defect (Å) | Offset x, y, z (Å) | Moved (Å) | Moment (μB) |
|---|---|---|---|---|
| Fe5 | 3.18 | −0.97 3.00 −0.40 | 0.86 | 3.66 |
| Br43 | 3.20 | 1.65 −2.33 1.44 | 0.23 | 0.00 |
| Br13 | 3.33 | −2.38 1.52 −1.77 | 0.25 | 0.04 |
| Br14 | 3.40 | 3.03 −0.08 −1.55 | 0.38 | 0.00 |
| Br72 | 3.67 | −0.06 0.48 3.64 | 0.10 | 0.00 |
| Ba91 | 3.78 | 1.39 −2.97 −1.87 | 0.24 | 0.00 |
| Br76 | 3.81 | 0.84 3.47 1.31 | 0.07 | 0.03 |
| Br32 | 3.83 | −3.08 −1.53 1.70 | 0.05 | 0.00 |
| Br41 | 3.91 | −2.55 2.47 1.64 | 0.13 | 0.03 |
| Br20 | 3.96 | −0.25 −0.62 −3.90 | 0.06 | 0.00 |
| Br29 | 4.11 | 0.84 3.39 −2.18 | 0.32 | 0.03 |
| Br42 | 4.21 | 3.40 1.06 2.24 | 0.08 | 0.01 |
| Br21 | 4.34 | −1.34 −4.08 −0.62 | 0.06 | 0.00 |
| Ag84 | 4.48 | 2.27 1.09 −3.71 | 0.08 | 0.00 |
| Br38 | 9.84 | 1.37 1.64 −9.60 | 0.32 | −0.06 |

VASP's levels round the last filled one were these, in eV.

```
 spin component 1
 k-point     1 :       0.2300   -0.2300    0.2080
  band No.  band energies     occupation
    410       0.2930      1.00000
    411       0.5590      1.00000
    412       0.6438      1.00000
    413       0.6578      1.00000
    414       0.7238      1.00000
    415       0.9502      1.00000
    416       1.8995      0.00000
    417       1.9254      0.00000
    418       2.0413      0.00000
    419       2.1376      0.00000
    420       2.2279      0.00000
    421       3.7705      0.00000
 spin component 2
 k-point     1 :       0.2300   -0.2300    0.2080
  band No.  band energies     occupation
    410       0.4737      1.00000
    411       0.5319      1.00000
    412       0.5555      1.00000
    413       0.6540      1.00000
    414       0.6815      1.00000
    415       0.7560      1.00000
    416       1.9326      0.00000
    417       1.9651      0.00000
    418       2.0779      0.00000
    419       2.1560      0.00000
    420       2.2480      0.00000
    421       3.5276      0.00000
```

The mean potential at the atoms differs from the perfect cell's so that −0.001 eV is added to each, and the perfect cell's highest filled level, 0.696 eV, is taken away. The shares are from VASP's projections on the atoms.

| Spin | Band | Level (eV) | Filling | Atoms spanned | Largest shares |
|---|---|---|---|---|---|
| up | 415 | 0.25 | 1.00 | 1.2 | Fe6 91%, Br30 3% |
| up | 416 | 1.20 | 0.00 | 1.5 | Fe8 82%, Br74 10% |
| down | 415 | 0.06 | 1.00 | 5.2 | Ag84 36%, Fe5 20%, Br14 9% |
| down | 416 | 1.24 | 0.00 | 1.4 | Fe7 83%, Br56 9% |

VASP's potentials at the atoms were these, in eV.

```
       1 -43.4745       2 -43.5118       3 -43.5856       4 -43.5155       5 -53.4836
       6 -53.0949       7 -55.9600       8 -55.9825       9 -42.9358      10 -42.9333
      11 -42.9019      12 -42.9736      13 -68.5062      14 -68.2168      15 -68.3753
      16 -68.7713      17 -68.1476      18 -68.3446      19 -68.4284      20 -68.2908
      21 -68.0919      22 -68.5456      23 -68.2337      24 -68.0226      25 -68.3334
      26 -68.5343      27 -68.5052      28 -68.1495      29 -68.2906      30 -68.0501
      31 -68.3134      32 -68.4503      33 -68.6785      34 -68.1677      35 -68.3947
      36 -68.3746      37 -68.3106      38 -67.8188      39 -68.0688      40 -68.8670
      41 -68.3487      42 -67.9967      43 -68.4274      44 -68.4394      45 -68.4328
      46 -68.0515      47 -68.2972      48 -68.7117      49 -68.3740      50 -68.5202
      51 -68.6979      52 -68.2249      53 -68.4304      54 -68.5537      55 -68.4012
      56 -68.6467      57 -68.1179      58 -68.8776      59 -68.7459      60 -68.0107
      61 -68.4027      62 -68.4703      63 -68.5263      64 -68.0592      65 -68.7568
      66 -68.7147      67 -68.2621      68 -68.3258      69 -68.7478      70 -68.1533
      71 -68.3478      72 -68.4964      73 -68.3597      74 -68.6906      75 -68.7614
      76 -68.7726      77 -68.7084      78 -68.0509      79 -68.4503      80 -68.4681
      81 -68.5333      82 -68.0274      83 -68.7227      84 -80.7971      85 -80.8146
      86 -80.9647      87 -80.8568      88 -43.2033      89 -43.0618      90 -43.3792
      91 -43.0410      92 -43.3217      93 -43.2628      94 -42.9155      95 -43.4197
      96 -43.0363      97 -43.2953      98 -43.3028      99 -43.1075     100 -43.3453
     101 -43.0713     102 -43.3385     103 -43.1476     104 -43.0370     105 -43.4647
     106 -43.0979     107 -43.3095
```

Fe6, 7.6 Å away, lies 2.9 V from the far atoms' median, and its moment has gone from −4.01 to −3.66 μB, so it holds a carrier. So the alignment leaves out Br23, Fe6, Br30, Br38 and Br47.

The point-charge model gives +0.132 eV for the images. Beyond 6.96 Å the 59 remaining far atoms' potentials differ from the model's by +0.035 V, with a scatter of 0.047 V. So E_corr = 0.132 − (−1)(0.035) = +0.167 eV.

E_defect − E_perfect = −1831.3051 − (−1846.2724) = 14.967 eV.

With the second sampling of k the same atoms gave this.

```
   1 F= -.18312901E+04 E0= -.18312901E+04  d E =-.195728E-15  mag=     0.0001
```

There the difference is −1831.2901 − (−1846.2641) = 14.974 eV. The error bar is √(0.007² + 0.047² + 0.001²), which is rounded to 0.05 eV.

Against the pure elements, with E_F = 0, E_f = 14.967 + (0.167) + (−13.062) + (−1)(0.730) = 1.34 ± 0.05 eV. It becomes 1.34 + (0.04) = 1.38 eV when Br-rich and 1.34 + (−0.22) = 1.12 eV when Br-poor.

##### Its transition levels

Its lowest states cross where E_F = (0.60 − (0.48))/1 = 0.11 eV, from +1 to 0 and E_F = (1.34 − (0.60))/1 = 0.75 eV, from 0 to −1.

#### The Br interstitial, from void 1

##### Charge +1

VASP printed this energy after each step of the relaxation, in eV, and then these last iterations.

```
   1 F= -.18583991E+04 E0= -.18583948E+04  d E =-.867793E-02  mag=     0.1506
   1 F= -.18590944E+04 E0= -.18590940E+04  d E =-.185909E+04  mag=    10.1606
   2 F= -.18593149E+04 E0= -.18593149E+04  d E =-.185931E+04  mag=    10.0013
   3 F= -.18594817E+04 E0= -.18594817E+04  d E =-.185948E+04  mag=     9.9997
   4 F= -.18594267E+04 E0= -.18594267E+04  d E =-.185943E+04  mag=     9.9969
   5 F= -.18596354E+04 E0= -.18596354E+04  d E =-.185964E+04  mag=    10.0025
   6 F= -.18597024E+04 E0= -.18597024E+04  d E =-.185970E+04  mag=     9.9939
   7 F= -.18597359E+04 E0= -.18597359E+04  d E =-.185974E+04  mag=     9.9992
   8 F= -.18597634E+04 E0= -.18597634E+04  d E =-.185976E+04  mag=    10.0010
   9 F= -.18597694E+04 E0= -.18597694E+04  d E =-.185977E+04  mag=     9.9993
  10 F= -.18597960E+04 E0= -.18597960E+04  d E =-.185980E+04  mag=     9.9975
  11 F= -.18597996E+04 E0= -.18597996E+04  d E =-.185980E+04  mag=    10.0003
  12 F= -.18598039E+04 E0= -.18598039E+04  d E =-.185980E+04  mag=    10.0001
  13 F= -.18598056E+04 E0= -.18598056E+04  d E =-.185981E+04  mag=     9.9993
  14 F= -.18598063E+04 E0= -.18598063E+04  d E =-.185981E+04  mag=    10.0003
  15 F= -.18598073E+04 E0= -.18598073E+04  d E =-.185981E+04  mag=    10.0003
  16 F= -.18598078E+04 E0= -.18598078E+04  d E =-.185981E+04  mag=    10.0002
  17 F= -.18598078E+04 E0= -.18598078E+04  d E =-.185981E+04  mag=     9.9997
  18 F= -.18598092E+04 E0= -.18598092E+04  d E =-.185981E+04  mag=    10.0005
  19 F= -.18598037E+04 E0= -.18598037E+04  d E =-.185980E+04  mag=    10.0002
   1 F= -.18598039E+04 E0= -.18598039E+04  d E =-.538431E-11  mag=    10.0000

       N       E                     dE             d eps       ncg     rms          rms(c)
DAV:   1    -0.185980390891E+04   -0.18598E+04   -0.24154E-03  1968   0.228E-01    0.812E-02
DAV:   2    -0.185980399743E+04   -0.88528E-04   -0.18287E-03  1616   0.778E-02    0.745E-02
DAV:   3    -0.185980395252E+04    0.44912E-04   -0.78680E-05   896   0.237E-02    0.565E-02
DAV:   4    -0.185980387770E+04    0.74819E-04   -0.47994E-05   896   0.241E-02
   1 F= -.18598039E+04 E0= -.18598039E+04  d E =-.538431E-11  mag=    10.0000

  free  energy   TOTEN  =     -1859.80387770 eV
  energy  without entropy=    -1859.80387770  energy(sigma->0) =    -1859.80387770
```

It has 2 holes more than the nominal charges would give. It started from PET-MAD's structure, with the bonds round one or two ions bent to hold the extra charge, slightly shaken. In 21 steps F fell by 1.40 eV, E0 ended at −1859.8039 eV, and the largest force ended at 0.101 eV/Å. The cell's moment is 10.00 μB, against 0.00 without the defect.

Its atoms are Mg 1 to 4, Fe 5 to 8, Zn 9 to 12, Br 13 to 85, Ag 86 to 89 and Ba 90 to 109. These are the relaxed atoms nearest to the defect, and any others that moved far, with the moments that VASP found in their spheres.

| Atom | From the defect (Å) | Offset x, y, z (Å) | Moved (Å) | Moment (μB) |
|---|---|---|---|---|
| Br85 (the defect's) | 0.00 | 0.00 0.00 0.00 |  | −0.01 |
| Br39 | 2.44 | 1.05 2.12 0.58 | 0.70 | −0.09 |
| Br40 | 2.77 | −0.48 −2.72 −0.22 | 0.12 | 0.00 |
| Ba98 | 3.24 | 2.41 −1.57 −1.50 | 0.36 | 0.00 |
| Br15 | 3.33 | −2.33 −0.11 2.38 | 0.23 | 0.00 |
| Br26 | 3.42 | 2.65 −0.96 1.93 | 0.09 | 0.00 |
| Ba97 | 3.71 | −2.21 −1.02 −2.81 | 0.12 | 0.00 |
| Br74 | 3.77 | 0.65 0.93 −3.60 | 0.11 | 0.00 |
| Br31 | 3.82 | −1.66 3.12 −1.43 | 0.03 | −0.14 |
| Ba94 | 4.10 | −0.05 −2.58 3.19 | 0.06 | 0.00 |
| Fe6 | 4.35 | −0.13 4.35 0.01 | 0.76 | −4.02 |
| Br32 | 4.52 | 4.15 1.27 −1.26 | 0.12 | 0.00 |
| Br83 | 4.57 | −4.03 −2.13 −0.35 | 0.06 | 0.00 |
| Br19 | 4.67 | 0.78 1.94 4.18 | 0.03 | 0.00 |
| Br22 | 6.80 | −1.24 6.68 −0.13 | 0.31 | −0.08 |

On the way, 1 of the magnetic ions' moments turned over, so this energy also has that change of spin order in it.

These pairs are much closer than any of their kind in the perfect crystal: Br–Br at 2.44 Å and Br–Br at 2.77 Å.

VASP's levels round the last filled one were these, in eV.

```
 spin component 1
 k-point     1 :       0.2300   -0.2300    0.2080
  band No.  band energies     occupation
    421       0.2459      1.00000
    422       0.2639      1.00000
    423       0.7531      1.00000
    424       0.7962      1.00000
    425       0.8237      1.00000
    426       0.8546      1.00000
    427       1.6461      0.00000
    428       1.9086      0.00000
    429       1.9527      0.00000
    430       2.0162      0.00000
    431       2.1153      0.00000
    432       2.3550      0.00000
 spin component 2
 k-point     1 :       0.2300   -0.2300    0.2080
  band No.  band energies     occupation
    411       0.1813      1.00000
    412       0.2021      1.00000
    413       0.7475      1.00000
    414       0.7983      1.00000
    415       0.8172      1.00000
    416       0.8431      1.00000
    417       1.9663      0.00000
    418       2.0574      0.00000
    419       2.0899      0.00000
    420       2.1138      0.00000
    421       2.1339      0.00000
    422       2.1442      0.00000
```

The mean potential at the atoms differs from the perfect cell's so that −0.055 eV is added to each, and the perfect cell's highest filled level, 0.696 eV, is taken away. The shares are from VASP's projections on the atoms.

| Spin | Band | Level (eV) | Filling | Atoms spanned | Largest shares |
|---|---|---|---|---|---|
| up | 426 | 0.10 | 1.00 | 4.2 | Ag88 45%, Br50 12%, Br55 10% |
| up | 427 | 0.89 | 0.00 | 2.7 | Fe6 59%, Br85 12%, Br39 10% |
| up | 428 | 1.16 | 0.00 | 1.3 | Fe6 88%, Br22 3% |
| down | 416 | 0.09 | 1.00 | 3.7 | Ag88 48%, Br50 13%, Br55 10% |
| down | 417 | 1.21 | 0.00 | 4.4 | Fe7 38%, Br85 20%, Br39 17% |

VASP's potentials at the atoms were these, in eV.

```
       1 -43.4198       2 -43.3343       3 -43.3018       4 -43.3064       5 -55.7932
       6 -56.1161       7 -55.8087       8 -55.7778       9 -42.7012      10 -42.7259
      11 -42.7496      12 -42.7228      13 -68.5640      14 -68.1738      15 -68.2738
      16 -68.5371      17 -68.0205      18 -68.2440      19 -68.3749      20 -68.1940
      21 -68.4577      22 -68.9458      23 -68.9912      24 -68.5735      25 -67.9294
      26 -68.2059      27 -68.2735      28 -68.3241      29 -67.8701      30 -68.5874
      31 -68.7240      32 -68.0916      33 -68.2774      34 -68.5367      35 -68.0085
      36 -68.1816      37 -68.2767      38 -68.1494      39 -69.8449      40 -68.9038
      41 -68.7692      42 -68.5745      43 -67.8403      44 -68.2573      45 -68.2827
      46 -68.3538      47 -67.9259      48 -68.6119      49 -68.5947      50 -68.0485
      51 -68.2371      52 -68.6068      53 -67.9225      54 -68.1864      55 -68.2454
      56 -68.1608      57 -68.5223      58 -67.9088      59 -68.7021      60 -68.5784
      61 -67.8726      62 -68.2731      63 -68.3598      64 -68.2989      65 -67.8985
      66 -68.6947      67 -68.5321      68 -68.1410      69 -68.1956      70 -68.5099
      71 -68.0499      72 -68.1740      73 -68.2634      74 -68.0318      75 -68.4584
      76 -67.8649      77 -68.7034      78 -68.6591      79 -67.8390      80 -68.2057
      81 -68.3066      82 -68.3564      83 -67.8224      84 -68.5743      85 -70.1252
      86 -80.7542      87 -80.6752      88 -80.6638      89 -80.6845      90 -43.0723
      91 -42.8521      92 -43.1429      93 -42.9743      94 -43.3153      95 -43.1118
      96 -42.8613      97 -43.1760      98 -42.8879      99 -43.1567     100 -43.0157
     101 -42.8379     102 -43.2369     103 -42.8884     104 -43.0558     105 -43.0794
     106 -42.8236     107 -43.1705     108 -42.8540     109 -43.0741
```

The point-charge model gives +0.132 eV for the images. Beyond 6.96 Å the 61 far atoms' potentials differ from the model's by −0.060 V, with a scatter of 0.037 V. So E_corr = 0.132 − (+1)(−0.060) = +0.192 eV.

E_defect − E_perfect = −1859.8039 − (−1846.2724) = −13.531 eV.

With the second sampling of k the same atoms gave this.

```
   1 F= -.18597975E+04 E0= -.18597975E+04  d E =-.866544E-17  mag=     9.9995
```

There the difference is −1859.7975 − (−1846.2641) = −13.533 eV. The error bar is √(0.002² + 0.037² + 0.011²), which is rounded to 0.04 eV.

Against the pure elements, with E_F = 0, E_f = −13.531 + (0.192) − (−13.062) + (+1)(0.730) = 0.45 ± 0.04 eV. It becomes 0.45 − (0.04) = 0.42 eV when Br-rich and 0.45 − (−0.22) = 0.67 eV when Br-poor.

##### Charge 0

VASP printed this energy after each step of the relaxation, in eV, and then these last iterations.

```
   1 F= -.18579323E+04 E0= -.18579323E+04  d E =-.209997E-12  mag=     1.0000
   1 F= -.18584424E+04 E0= -.18584424E+04  d E =-.185844E+04  mag=    -9.0027
   2 F= -.18585652E+04 E0= -.18585652E+04  d E =-.185857E+04  mag=    -8.9988
   3 F= -.18586207E+04 E0= -.18586207E+04  d E =-.185862E+04  mag=    -9.0101
   4 F= -.18586578E+04 E0= -.18586578E+04  d E =-.185866E+04  mag=    -9.0065
   5 F= -.18586720E+04 E0= -.18586720E+04  d E =-.185867E+04  mag=    -9.0070
   6 F= -.18586842E+04 E0= -.18586842E+04  d E =-.185868E+04  mag=    -9.0004
   7 F= -.18586893E+04 E0= -.18586893E+04  d E =-.185869E+04  mag=    -8.9956
   8 F= -.18586968E+04 E0= -.18586968E+04  d E =-.185870E+04  mag=    -8.9990
   9 F= -.18587056E+04 E0= -.18587056E+04  d E =-.185871E+04  mag=    -9.0000
  10 F= -.18587071E+04 E0= -.18587071E+04  d E =-.185871E+04  mag=    -8.9992
  11 F= -.18587144E+04 E0= -.18587144E+04  d E =-.185871E+04  mag=    -9.0000
  12 F= -.18587142E+04 E0= -.18587142E+04  d E =-.185871E+04  mag=    -8.9993
  13 F= -.18587174E+04 E0= -.18587174E+04  d E =-.185872E+04  mag=    -9.0000
  14 F= -.18587180E+04 E0= -.18587180E+04  d E =-.185872E+04  mag=    -8.9995
  15 F= -.18587186E+04 E0= -.18587186E+04  d E =-.185872E+04  mag=    -8.9993
  16 F= -.18587185E+04 E0= -.18587185E+04  d E =-.185872E+04  mag=    -8.9991
  17 F= -.18587192E+04 E0= -.18587192E+04  d E =-.185872E+04  mag=    -8.9993
  18 F= -.18587187E+04 E0= -.18587187E+04  d E =-.185872E+04  mag=    -9.0003
   1 F= -.18587195E+04 E0= -.18587195E+04  d E =-.622232E-33  mag=    -9.0000

       N       E                     dE             d eps       ncg     rms          rms(c)
...
DAV:   4    -0.185872450666E+04    0.50277E-01   -0.18554E-01  1772   0.612E-01    0.568E-01
DAV:   5    -0.185872237665E+04    0.21300E-02   -0.69193E-02  2120   0.386E-01    0.476E-01
DAV:   6    -0.185872153557E+04    0.84108E-03   -0.66218E-03  2384   0.151E-01    0.322E-01
DAV:   7    -0.185872052486E+04    0.10107E-02   -0.13840E-03  1496   0.969E-02    0.157E-01
DAV:   8    -0.185871954568E+04    0.97918E-03   -0.26731E-03  1656   0.107E-01    0.591E-02
DAV:   9    -0.185871953923E+04    0.64478E-05   -0.14169E-03  1560   0.593E-02
   1 F= -.18587195E+04 E0= -.18587195E+04  d E =-.622232E-33  mag=    -9.0000

  free  energy   TOTEN  =     -1858.71953923 eV
  energy  without entropy=    -1858.71953923  energy(sigma->0) =    -1858.71953923
```

It has 1 hole more than the nominal charges would give. It started from PET-MAD's structure, slightly shaken. In 20 steps F fell by 0.79 eV, E0 ended at −1858.7195 eV, and the largest force ended at 0.048 eV/Å. The cell's moment is −9.00 μB, against 0.00 without the defect.

Its atoms are Mg 1 to 4, Fe 5 to 8, Zn 9 to 12, Br 13 to 85, Ag 86 to 89 and Ba 90 to 109. These are the relaxed atoms nearest to the defect, and any others that moved far, with the moments that VASP found in their spheres.

| Atom | From the defect (Å) | Offset x, y, z (Å) | Moved (Å) | Moment (μB) |
|---|---|---|---|---|
| Br85 (the defect's) | 0.00 | 0.00 0.00 0.00 |  | 0.32 |
| Br39 | 2.81 | 1.43 2.30 0.74 | 0.60 | 0.10 |
| Br40 | 3.15 | 0.05 −3.15 0.05 | 0.81 | 0.01 |
| Ba98 | 3.19 | 2.66 −1.26 −1.21 | 0.30 | 0.00 |
| Ba97 | 3.28 | −1.86 −0.74 −2.60 | 0.16 | 0.00 |
| Br15 | 3.33 | −1.96 0.17 2.68 | 0.26 | 0.00 |
| Br26 | 3.67 | 2.90 −0.67 2.15 | 0.13 | −0.01 |
| Br74 | 3.74 | 1.02 1.21 −3.39 | 0.16 | 0.00 |
| Br31 | 3.86 | −1.32 3.43 −1.19 | 0.03 | −0.12 |
| Br83 | 4.03 | −3.57 −1.87 −0.08 | 0.17 | 0.00 |
| Ba94 | 4.14 | 0.26 −2.38 3.38 | 0.06 | 0.00 |
| Br71 | 4.43 | 0.80 −2.42 −3.63 | 0.07 | 0.00 |
| Fe6 | 4.43 | 0.34 4.41 0.33 | 0.49 | −4.01 |
| Br32 | 4.91 | 4.57 1.50 −1.02 | 0.11 | −0.01 |
| Br22 | 7.00 | −0.91 6.94 0.13 | 0.33 | −0.05 |

On the way, 1 of the magnetic ions' moments turned over, so this energy also has that change of spin order in it.

These pairs are much closer than any of their kind in the perfect crystal: Br–Br at 2.81 Å.

VASP's levels round the last filled one were these, in eV.

```
 spin component 1
 k-point     1 :       0.2300   -0.2300    0.2080
  band No.  band energies     occupation
    412       0.2381      1.00000
    413       0.5043      1.00000
    414       0.7547      1.00000
    415       0.7690      1.00000
    416       0.8051      1.00000
    417       0.8169      1.00000
    418       2.0434      0.00000
    419       2.0679      0.00000
    420       2.1024      0.00000
    421       2.1288      0.00000
    422       2.2076      0.00000
    423       2.2147      0.00000
 spin component 2
 k-point     1 :       0.2300   -0.2300    0.2080
  band No.  band energies     occupation
    421       0.2437      1.00000
    422       0.3043      1.00000
    423       0.7542      1.00000
    424       0.7684      1.00000
    425       0.8077      1.00000
    426       0.8303      1.00000
    427       1.4105      0.00000
    428       2.0542      0.00000
    429       2.0982      0.00000
    430       2.2086      0.00000
    431       2.2797      0.00000
    432       2.3860      0.00000
```

The mean potential at the atoms differs from the perfect cell's so that −0.059 eV is added to each, and the perfect cell's highest filled level, 0.696 eV, is taken away. The shares are from VASP's projections on the atoms.

| Spin | Band | Level (eV) | Filling | Atoms spanned | Largest shares |
|---|---|---|---|---|---|
| up | 417 | 0.06 | 1.00 | 6 | Ag87 35%, Ag88 14%, Br32 8% |
| up | 418 | 1.29 | 0.00 | 1.5 | Fe6 82%, Br39 6%, Br31 3% |
| down | 426 | 0.08 | 1.00 | 7.2 | Ag87 25%, Ag88 23%, Br50 6% |
| down | 427 | 0.66 | 0.00 | 3.1 | Br85 43%, Br39 34%, Br40 9% |

E_defect − E_perfect = −1858.7195 − (−1846.2724) = −12.447 eV.

With the second sampling of k the same atoms gave this.

```
   1 F= -.18587121E+04 E0= -.18587121E+04  d E =-.392130E-31  mag=    -9.0000
```

There the difference is −1858.7122 − (−1846.2641) = −12.448 eV. The error bar is √(0.001² + 0.002²), which is rounded to 0.01 eV.

Against the pure elements, with E_F = 0, E_f = −12.447 − (−13.062) = 0.61 ± 0.01 eV. It becomes 0.61 − (0.04) = 0.58 eV when Br-rich and 0.61 − (−0.22) = 0.84 eV when Br-poor.

##### Charge 0, another start, from void 5

VASP printed this energy after each step of the relaxation, in eV, and then these last iterations.

```
   1 F= -.18582666E+04 E0= -.18582666E+04  d E =-.375121E-08  mag=     1.0000
   1 F= -.18584771E+04 E0= -.18584771E+04  d E =-.185848E+04  mag=     1.0102
   2 F= -.18585487E+04 E0= -.18585487E+04  d E =-.185855E+04  mag=     0.9895
   3 F= -.18585852E+04 E0= -.18585852E+04  d E =-.185859E+04  mag=     1.0003
   4 F= -.18586090E+04 E0= -.18586090E+04  d E =-.185861E+04  mag=     1.0051
   5 F= -.18586290E+04 E0= -.18586290E+04  d E =-.185863E+04  mag=     1.0033
   6 F= -.18586343E+04 E0= -.18586343E+04  d E =-.185863E+04  mag=     0.9999
   7 F= -.18586535E+04 E0= -.18586535E+04  d E =-.185865E+04  mag=     0.9979
   8 F= -.18586550E+04 E0= -.18586550E+04  d E =-.185866E+04  mag=     0.9997
   9 F= -.18586560E+04 E0= -.18586560E+04  d E =-.185866E+04  mag=     1.0002
  10 F= -.18586609E+04 E0= -.18586609E+04  d E =-.185866E+04  mag=     0.9995
  11 F= -.18586635E+04 E0= -.18586635E+04  d E =-.185866E+04  mag=     0.9999
  12 F= -.18586615E+04 E0= -.18586615E+04  d E =-.185866E+04  mag=     1.0009
  13 F= -.18586646E+04 E0= -.18586646E+04  d E =-.185866E+04  mag=     0.9997
  14 F= -.18586632E+04 E0= -.18586632E+04  d E =-.185866E+04  mag=     1.0000
  15 F= -.18586660E+04 E0= -.18586660E+04  d E =-.185867E+04  mag=     0.9993
  16 F= -.18586609E+04 E0= -.18586609E+04  d E =-.185866E+04  mag=     0.9987
  17 F= -.18586670E+04 E0= -.18586670E+04  d E =-.185867E+04  mag=     0.9999
  18 F= -.18586668E+04 E0= -.18586668E+04  d E =-.185867E+04  mag=     0.9986
   1 F= -.18586678E+04 E0= -.18586678E+04  d E =-.285043E-34  mag=     1.0000

       N       E                     dE             d eps       ncg     rms          rms(c)
...
DAV:   4    -0.185867389163E+04    0.39818E-01   -0.13426E-01  1776   0.564E-01    0.441E-01
DAV:   5    -0.185867161562E+04    0.22760E-02   -0.59098E-02  2128   0.369E-01    0.381E-01
DAV:   6    -0.185867034066E+04    0.12750E-02   -0.64022E-03  2368   0.151E-01    0.246E-01
DAV:   7    -0.185866911100E+04    0.12297E-02   -0.12100E-03  1536   0.991E-02    0.134E-01
DAV:   8    -0.185866797302E+04    0.11380E-02   -0.22312E-03  1776   0.118E-01    0.590E-02
DAV:   9    -0.185866784458E+04    0.12843E-03   -0.17994E-03  1624   0.740E-02
   1 F= -.18586678E+04 E0= -.18586678E+04  d E =-.285043E-34  mag=     1.0000

  free  energy   TOTEN  =     -1858.66784458 eV
  energy  without entropy=    -1858.66784458  energy(sigma->0) =    -1858.66784458
```

It has 1 hole more than the nominal charges would give. It started from PET-OMat's structure, with the bonds round one or two ions bent to hold the extra charge, slightly shaken. In 20 steps F fell by 0.40 eV, E0 ended at −1858.6678 eV, and the largest force ended at 0.025 eV/Å. The cell's moment is 1.00 μB, against 0.00 without the defect.

Its atoms are Mg 1 to 4, Fe 5 to 8, Zn 9 to 12, Br 13 to 85, Ag 86 to 89 and Ba 90 to 109. These are the relaxed atoms nearest to the defect, and any others that moved far, with the moments that VASP found in their spheres.

| Atom | From the defect (Å) | Offset x, y, z (Å) | Moved (Å) | Moment (μB) |
|---|---|---|---|---|
| Br85 (the defect's) | 0.00 | 0.00 0.00 0.00 |  | 0.32 |
| Br39 | 2.78 | 1.47 2.23 0.76 | 0.67 | 0.14 |
| Ba98 | 3.21 | 2.63 −1.40 −1.18 | 0.30 | 0.00 |
| Br40 | 3.28 | 0.01 −3.28 0.06 | 0.81 | 0.09 |
| Ba97 | 3.29 | −1.85 −0.88 −2.57 | 0.14 | 0.00 |
| Br15 | 3.33 | −1.97 0.02 2.69 | 0.27 | 0.00 |
| Br26 | 3.70 | 2.89 −0.79 2.17 | 0.14 | 0.00 |
| Br74 | 3.71 | 1.02 1.08 −3.39 | 0.18 | 0.00 |
| Br31 | 3.77 | −1.30 3.34 −1.18 | 0.06 | −0.12 |
| Br83 | 4.11 | −3.59 −2.00 −0.07 | 0.15 | 0.01 |
| Ba94 | 4.23 | 0.25 −2.53 3.38 | 0.08 | 0.00 |
| Fe6 | 4.36 | 0.35 4.34 0.35 | 0.54 | −4.01 |
| Br71 | 4.50 | 0.80 −2.55 −3.62 | 0.08 | 0.00 |
| Br24 | 4.84 | −1.32 4.06 2.29 | 0.07 | −0.09 |
| Br49 | 6.72 | −0.45 −6.61 −1.16 | 0.31 | 0.11 |
| Br22 | 6.88 | −0.88 6.82 0.15 | 0.33 | −0.05 |

These pairs are much closer than any of their kind in the perfect crystal: Br–Br at 2.78 Å.

VASP's levels round the last filled one were these, in eV.

```
 spin component 1
 k-point     1 :       0.2300   -0.2300    0.2080
  band No.  band energies     occupation
    417       0.2904      1.00000
    418       0.5562      1.00000
    419       0.7584      1.00000
    420       0.7746      1.00000
    421       0.8041      1.00000
    422       0.8247      1.00000
    423       2.0177      0.00000
    424       2.0727      0.00000
    425       2.1052      0.00000
    426       2.1113      0.00000
    427       2.1854      0.00000
    428       2.2179      0.00000
 spin component 2
 k-point     1 :       0.2300   -0.2300    0.2080
  band No.  band energies     occupation
    416       0.2399      1.00000
    417       0.2639      1.00000
    418       0.7608      1.00000
    419       0.7722      1.00000
    420       0.8063      1.00000
    421       0.8218      1.00000
    422       1.3774      0.00000
    423       2.0548      0.00000
    424       2.0979      0.00000
    425       2.1976      0.00000
    426       2.2127      0.00000
    427       2.2408      0.00000
```

The mean potential at the atoms differs from the perfect cell's so that −0.058 eV is added to each, and the perfect cell's highest filled level, 0.696 eV, is taken away. The shares are from VASP's projections on the atoms.

| Spin | Band | Level (eV) | Filling | Atoms spanned | Largest shares |
|---|---|---|---|---|---|
| up | 422 | 0.07 | 1.00 | 6.9 | Ag87 30%, Ag88 19%, Br37 7% |
| up | 423 | 1.26 | 0.00 | 1.4 | Fe6 86%, Br39 6%, Br31 3% |
| down | 421 | 0.07 | 1.00 | 5.2 | Ag87 40%, Br32 9%, Ag88 9% |
| down | 422 | 0.62 | 0.00 | 3.2 | Br85 40%, Br39 38%, Fe7 5% |

E_defect − E_perfect = −1858.6678 − (−1846.2724) = −12.395 eV.

With the second sampling of k the same atoms gave this.

```
   1 F= -.18586604E+04 E0= -.18586604E+04  d E =-.293415E-26  mag=     1.0000
```

There the difference is −1858.6604 − (−1846.2641) = −12.396 eV. The error bar is √(0.001² + 0.002²), which is rounded to 0.01 eV.

Against the pure elements, with E_F = 0, E_f = −12.395 − (−13.062) = 0.67 ± 0.01 eV. It becomes 0.67 − (0.04) = 0.63 eV when Br-rich and 0.67 − (−0.22) = 0.89 eV when Br-poor. The first start shown for this charge has a formation energy lower by 0.052 eV, and that one counts.

##### Charge −1

VASP printed this energy after each step of the relaxation, in eV, and then these last iterations.

```
   1 F= -.18562806E+04 E0= -.18562806E+04  d E =-.146833E-11  mag=     0.0006
   1 F= -.18570779E+04 E0= -.18570779E+04  d E =-.185708E+04  mag=    -0.0021
   2 F= -.18574604E+04 E0= -.18574604E+04  d E =-.185746E+04  mag=     0.0014
   3 F= -.18575573E+04 E0= -.18575573E+04  d E =-.185756E+04  mag=     0.0017
   4 F= -.18576307E+04 E0= -.18576307E+04  d E =-.185763E+04  mag=    -0.0000
   5 F= -.18576736E+04 E0= -.18576736E+04  d E =-.185767E+04  mag=    -0.0007
   6 F= -.18576837E+04 E0= -.18576837E+04  d E =-.185768E+04  mag=    -0.0012
   7 F= -.18577086E+04 E0= -.18577086E+04  d E =-.185771E+04  mag=    -0.0012
   8 F= -.18577099E+04 E0= -.18577099E+04  d E =-.185771E+04  mag=     0.0001
   9 F= -.18577142E+04 E0= -.18577142E+04  d E =-.185771E+04  mag=     0.0001
  10 F= -.18577161E+04 E0= -.18577161E+04  d E =-.185772E+04  mag=    -0.0002
  11 F= -.18577172E+04 E0= -.18577172E+04  d E =-.185772E+04  mag=    -0.0000
  12 F= -.18577176E+04 E0= -.18577176E+04  d E =-.185772E+04  mag=    -0.0002
  13 F= -.18577193E+04 E0= -.18577193E+04  d E =-.185772E+04  mag=    -0.0006
  14 F= -.18577186E+04 E0= -.18577186E+04  d E =-.185772E+04  mag=     0.0008
  15 F= -.18577205E+04 E0= -.18577205E+04  d E =-.185772E+04  mag=    -0.0008
  16 F= -.18577210E+04 E0= -.18577210E+04  d E =-.185772E+04  mag=    -0.0000
  17 F= -.18577222E+04 E0= -.18577222E+04  d E =-.185772E+04  mag=    -0.0003
  18 F= -.18577232E+04 E0= -.18577232E+04  d E =-.185772E+04  mag=     0.0001
   1 F= -.18577235E+04 E0= -.18577235E+04  d E =-.813503E-40  mag=     0.0000

       N       E                     dE             d eps       ncg     rms          rms(c)
...
DAV:   5    -0.185772710878E+04    0.43758E-02   -0.91292E-02  2096   0.461E-01    0.493E-01
DAV:   6    -0.185772612130E+04    0.98748E-03   -0.13590E-02  2400   0.219E-01    0.358E-01
DAV:   7    -0.185772486574E+04    0.12556E-02   -0.30279E-03  1736   0.126E-01    0.154E-01
DAV:   8    -0.185772381870E+04    0.10470E-02   -0.33829E-03  1664   0.111E-01    0.781E-02
DAV:   9    -0.185772355454E+04    0.26416E-03   -0.12878E-03  1576   0.741E-02    0.897E-02
DAV:  10    -0.185772350050E+04    0.54041E-04   -0.64565E-04  1008   0.408E-02
   1 F= -.18577235E+04 E0= -.18577235E+04  d E =-.813503E-40  mag=     0.0000

  free  energy   TOTEN  =     -1857.72350050 eV
  energy  without entropy=    -1857.72350050  energy(sigma->0) =    -1857.72350050
```

At this charge every ion could keep its nominal one. It started from PET-MAD's structure, slightly shaken. In 20 steps F fell by 1.44 eV, E0 ended at −1857.7235 eV, and the largest force ended at 0.046 eV/Å. The cell's moment is 0.00 μB, against 0.00 without the defect.

Its atoms are Mg 1 to 4, Fe 5 to 8, Zn 9 to 12, Br 13 to 85, Ag 86 to 89 and Ba 90 to 109. These are the relaxed atoms nearest to the defect, and any others that moved far, with the moments that VASP found in their spheres.

| Atom | From the defect (Å) | Offset x, y, z (Å) | Moved (Å) | Moment (μB) |
|---|---|---|---|---|
| Br85 (the defect's) | 0.00 | 0.00 0.00 0.00 |  | 0.00 |
| Ba97 | 3.05 | −1.66 −0.76 −2.45 | 0.16 | 0.00 |
| Ba98 | 3.12 | 2.76 −1.04 −1.01 | 0.13 | 0.00 |
| Br39 | 3.31 | 2.13 2.40 0.84 | 0.90 | −0.24 |
| Br15 | 3.32 | −1.72 0.20 2.83 | 0.27 | 0.00 |
| Br40 | 3.32 | 0.35 −3.30 0.18 | 1.02 | 0.09 |
| Br31 | 3.76 | −0.93 3.51 −1.00 | 0.18 | −0.10 |
| Br74 | 3.76 | 1.34 1.27 −3.28 | 0.24 | 0.00 |
| Br83 | 3.90 | −3.40 −1.90 0.09 | 0.11 | 0.00 |
| Br26 | 3.95 | 3.11 −0.63 2.35 | 0.13 | −0.01 |
| Ba94 | 4.23 | 0.47 −2.37 3.47 | 0.13 | 0.00 |
| Br71 | 4.33 | 1.04 −2.38 −3.47 | 0.08 | 0.00 |
| Fe6 | 4.39 | 0.82 4.28 0.54 | 0.32 | −3.99 |
| Br68 | 4.66 | −4.28 1.65 −0.81 | 0.06 | −0.01 |
| Br48 | 5.82 | 2.25 5.21 −1.29 | 0.32 | −0.10 |
| Br49 | 6.66 | −0.21 −6.58 −1.00 | 0.46 | 0.11 |

VASP's levels round the last filled one were these, in eV.

```
 spin component 1
 k-point     1 :       0.2300   -0.2300    0.2080
  band No.  band energies     occupation
    417       0.4955      1.00000
    418       0.7209      1.00000
    419       0.7400      1.00000
    420       0.7599      1.00000
    421       0.8006      1.00000
    422       0.8884      1.00000
    423       2.0568      0.00000
    424       2.0842      0.00000
    425       2.1908      0.00000
    426       2.2065      0.00000
    427       2.2721      0.00000
    428       2.2887      0.00000
 spin component 2
 k-point     1 :       0.2300   -0.2300    0.2080
  band No.  band energies     occupation
    417       0.4816      1.00000
    418       0.7242      1.00000
    419       0.7391      1.00000
    420       0.7551      1.00000
    421       0.7932      1.00000
    422       0.8504      1.00000
    423       2.0207      0.00000
    424       2.0646      0.00000
    425       2.1770      0.00000
    426       2.2502      0.00000
    427       2.2796      0.00000
    428       2.3168      0.00000
```

The mean potential at the atoms differs from the perfect cell's so that −0.056 eV is added to each, and the perfect cell's highest filled level, 0.696 eV, is taken away. The shares are from VASP's projections on the atoms.

| Spin | Band | Level (eV) | Filling | Atoms spanned | Largest shares |
|---|---|---|---|---|---|
| up | 422 | 0.14 | 1.00 | 5.7 | Br85 38%, Br40 10%, Ag88 10% |
| up | 423 | 1.31 | 0.00 | 1.4 | Fe8 83%, Br75 9% |
| down | 422 | 0.10 | 1.00 | 7.9 | Br85 30%, Ag88 11%, Ag87 9% |
| down | 423 | 1.27 | 0.00 | 1.5 | Fe5 81%, Br21 10% |

VASP's potentials at the atoms were these, in eV.

```
       1 -43.5188       2 -43.3049       3 -43.4061       4 -43.4235       5 -55.8453
       6 -55.6197       7 -55.6940       8 -55.8302       9 -42.8267      10 -42.7709
      11 -42.8390      12 -42.8140      13 -68.6508      14 -68.2003      15 -68.2416
      16 -68.6250      17 -67.9979      18 -68.2702      19 -68.4138      20 -68.1766
      21 -68.5669      22 -68.1477      23 -68.7605      24 -68.5259      25 -67.9960
      26 -68.3116      27 -68.3440      28 -68.3017      29 -67.8831      30 -68.6421
      31 -68.4529      32 -68.2238      33 -68.3391      34 -68.5834      35 -68.0410
      36 -68.1964      37 -68.2179      38 -68.2155      39 -68.3573      40 -68.4167
      41 -68.6211      42 -68.6677      43 -67.8730      44 -68.2360      45 -68.3109
      46 -68.4528      47 -67.9503      48 -68.5300      49 -68.4632      50 -68.1487
      51 -68.2910      52 -68.7111      53 -68.0135      54 -68.2804      55 -68.3017
      56 -68.3258      57 -68.1010      58 -67.9373      59 -68.7594      60 -68.5885
      61 -67.9631      62 -68.4103      63 -68.4396      64 -68.3795      65 -67.9766
      66 -68.5374      67 -68.5809      68 -68.1792      69 -68.2063      70 -68.6042
      71 -68.0563      72 -68.2605      73 -68.3550      74 -68.0484      75 -68.5514
      76 -68.0054      77 -68.7829      78 -68.4307      79 -67.9099      80 -68.2892
      81 -68.3699      82 -68.3427      83 -67.8075      84 -68.6143      85 -67.1809
      86 -80.7640      87 -80.7524      88 -80.7601      89 -80.7690      90 -43.1270
      91 -42.9364      92 -43.2670      93 -42.8980      94 -43.3651      95 -43.2225
      96 -42.8138      97 -42.7036      98 -42.7859      99 -43.1990     100 -43.1187
     101 -42.9828     102 -43.3032     103 -42.9411     104 -43.2075     105 -43.1729
     106 -42.9271     107 -43.2687     108 -43.0205     109 -43.0805
```

The point-charge model gives +0.132 eV for the images. Beyond 6.96 Å the 60 far atoms' potentials differ from the model's by −0.095 V, with a scatter of 0.074 V. So E_corr = 0.132 − (−1)(−0.095) = +0.038 eV.

E_defect − E_perfect = −1857.7235 − (−1846.2724) = −11.451 eV.

With the second sampling of k the same atoms gave this.

```
   1 F= -.18577182E+04 E0= -.18577182E+04  d E =-.447014E-17  mag=    -0.0000
```

There the difference is −1857.7182 − (−1846.2641) = −11.454 eV. The error bar is √(0.003² + 0.074² + 0.002²), which is rounded to 0.08 eV.

Against the pure elements, with E_F = 0, E_f = −11.451 + (0.038) − (−13.062) + (−1)(0.730) = 0.92 ± 0.08 eV. It becomes 0.92 − (0.04) = 0.88 eV when Br-rich and 0.92 − (−0.22) = 1.14 eV when Br-poor.

Another start, from void 5, ended at nearly the same energy.

```
1 F= -.18577133E+04 E0= -.18577133E+04  d E =-.661345E-36  mag=     0.0000
```

##### Its transition levels

Its lowest states cross where E_F = (0.61 − (0.45))/1 = 0.16 eV, from +1 to 0 and E_F = (0.92 − (0.61))/1 = 0.30 eV, from 0 to −1.

### All the formation energies

| Defect | Charge | Br-rich (eV) | Br-poor (eV) | Error bar (eV) |
|---|---|---|---|---|
| Ba vacancy | −2 | 1.18 | 1.70 | 0.17 |
| Ba interstitial | +2 | 1.53 | 1.01 | 0.11 |
| Ba interstitial | +1 | 1.65 | 1.14 | 0.07 |
| Ba interstitial | 0 | 2.06 | 1.54 | 0.01 |
| Ba interstitial | −1 | 2.74 | 2.22 | 0.10 |
| Ba-on-Mg antisite | 0 | 0.67 | 0.67 | 0.01 |
| Ba-on-Zn antisite | 0 | 0.89 | 0.89 | 0.01 |
| Ba-on-Fe antisite | −1 | 0.68 | 0.94 | 0.08 |
| Ba-on-Ag antisite | +1 | 0.63 | 0.37 | 0.05 |
| Mg vacancy | −2 | 1.42 | 1.94 | 0.08 |
| Mg interstitial | +2 | 1.18 | 0.66 | 0.13 |
| Mg interstitial | +1 | 1.19 | 0.67 | 0.08 |
| Mg interstitial | 0 | 1.65 | 1.14 | 0.01 |
| Mg interstitial | −1 | 2.37 | 1.85 | 0.11 |
| Mg-on-Ba antisite | 0 | 0.67 | 0.67 | 0.02 |
| Mg-on-Zn antisite | 0 | 0.09 | 0.09 | 0.01 |
| Mg-on-Fe antisite | −1 | 0.54 | 0.80 | 0.02 |
| Mg-on-Ag antisite | +1 | 0.46 | 0.20 | 0.03 |
| Mg-on-Ag antisite | 0 | 0.86 | 0.61 | 0.01 |
| Zn vacancy | −2 | 1.95 | 2.47 | 0.12 |
| Zn interstitial | +2 | 0.85 | 0.33 | 0.12 |
| Zn interstitial | +1 | 0.75 | 0.23 | 0.13 |
| Zn-on-Ba antisite | 0 | 0.66 | 0.66 | 0.01 |
| Zn-on-Mg antisite | 0 | 0.03 | 0.03 | 0.01 |
| Zn-on-Fe antisite | −1 | 0.53 | 0.79 | 0.02 |
| Zn-on-Ag antisite | +1 | 0.29 | 0.04 | 0.03 |
| Zn-on-Ag antisite | 0 | 0.66 | 0.40 | 0.01 |
| Fe interstitial | +2 | 1.76 | 0.99 | 0.11 |
| Fe interstitial | +1 | 1.51 | 0.74 | 0.07 |
| Fe interstitial | 0 | 2.11 | 1.33 | 0.09 |
| Fe interstitial | −1 | 2.77 | 2.00 | 0.10 |
| Fe-on-Ba antisite | 0 | 0.94 | 0.68 | 0.01 |
| Fe-on-Mg antisite | +1 | 0.14 | −0.12 | 0.03 |
| Fe-on-Mg antisite | 0 | 0.21 | −0.05 | 0.01 |
| Fe-on-Mg antisite | −1 | 0.99 | 0.74 | 0.04 |
| Fe-on-Zn antisite | +1 | 0.16 | −0.10 | 0.03 |
| Fe-on-Zn antisite | 0 | 0.29 | 0.03 | 0.01 |
| Fe-on-Zn antisite | −1 | 1.09 | 0.84 | 0.04 |
| Fe-on-Ag antisite | +1 | 0.67 | 0.15 | 0.16 |
| Fe-on-Ag antisite | 0 | 1.06 | 0.55 | 0.01 |
| Fe-on-Ag antisite | −1 | 1.74 | 1.23 | 0.06 |
| Ag vacancy | −1 | 0.59 | 0.85 | 0.03 |
| Ag interstitial | +1 | 0.30 | 0.04 | 0.03 |
| Ag interstitial | 0 | 0.58 | 0.32 | 0.01 |
| Ag-on-Ba antisite | −1 | 0.59 | 0.85 | 0.08 |
| Ag-on-Mg antisite | 0 | −0.03 | 0.22 | 0.01 |
| Ag-on-Mg antisite | −1 | 0.35 | 0.61 | 0.03 |
| Ag-on-Zn antisite | 0 | 0.05 | 0.31 | 0.09 |
| Ag-on-Zn antisite | −1 | 0.62 | 0.88 | 0.05 |
| Br vacancy | +1 | 0.52 | 0.26 | 0.05 |
| Br vacancy | 0 | 0.63 | 0.37 | 0.01 |
| Br vacancy | −1 | 1.38 | 1.12 | 0.05 |
| Br interstitial | +1 | 0.42 | 0.67 | 0.04 |
| Br interstitial | 0 | 0.58 | 0.84 | 0.01 |
| Br interstitial | −1 | 0.88 | 1.14 | 0.08 |

These are for a Fermi level at the valence band's top, and each grows by its charge times the Fermi level.

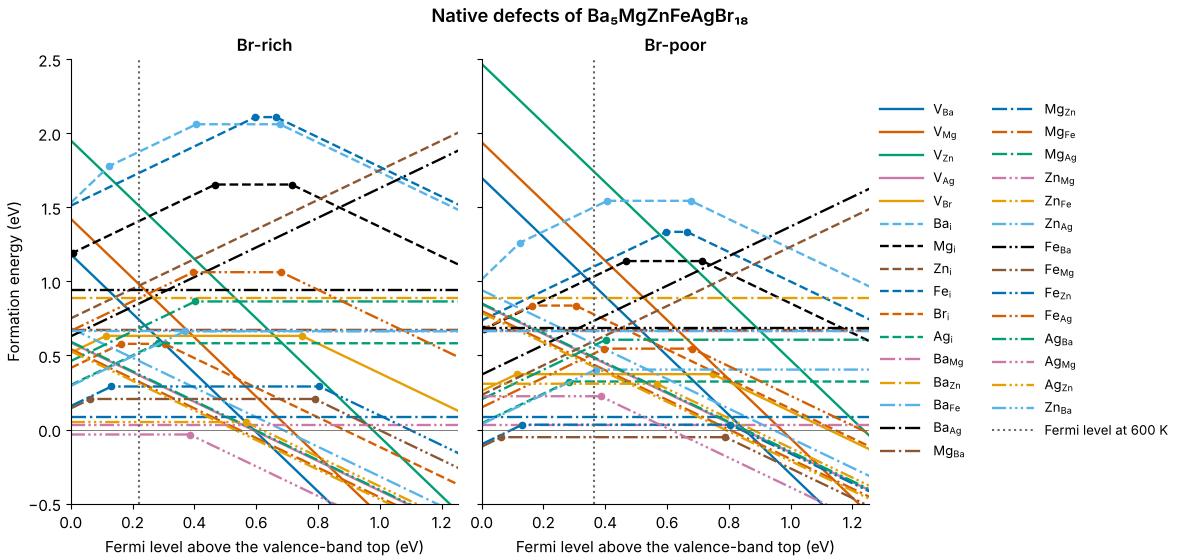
Each defect's formation energy against the Fermi level, in the lowest of the charge states that gave an energy, under Br-rich and Br-poor conditions. A line's slope is the charge, and a dot is a transition level. Vacancies (V) are solid, interstitials (i) dashed and antisites dash-dotted. The dotted line is the Fermi level at which the undoped crystal is neutral at 600 K. Lines above 2.5 eV or below −0.5 eV are cut off.

| Defect | Transition levels (eV above the valence band's top) |
|---|---|
| Ba vacancy | −2 throughout, of the charges tried |
| Ba interstitial | (+2/+1) at 0.12 ± 0.13; (+1/0) at 0.41 ± 0.06; (0/−1) at 0.68 ± 0.10 |
| Ba-on-Mg antisite | only 0 is known (no energy for charge −1) |
| Ba-on-Zn antisite | only 0 is known (no energy for charge −1) |
| Ba-on-Fe antisite | −1 throughout, of the charges tried |
| Ba-on-Ag antisite | only +1 is known (no energy for charge 0) |
| Mg vacancy | −2 throughout, of the charges tried |
| Mg interstitial | (+2/+1) at 0.01 ± 0.15; (+1/0) at 0.47 ± 0.07; (0/−1) at 0.71 ± 0.10 |
| Mg-on-Ba antisite | only 0 is known (no energy for charge −1) |
| Mg-on-Zn antisite | only 0 is known (no energy for charge −1) |
| Mg-on-Fe antisite | −1 throughout, of the charges tried |
| Mg-on-Ag antisite | (+1/0) at 0.40 ± 0.03 (no energy for charge −1) |
| Zn vacancy | −2 throughout, of the charges tried |
| Zn interstitial | +1 throughout, of the charges tried (no energy for charge 0) |
| Zn-on-Mg antisite | only 0 is known (no energy for charge −1) |
| Zn-on-Fe antisite | −1 throughout, of the charges tried |
| Zn-on-Ag antisite | (+1/0) at 0.37 ± 0.03 (no energy for charge −1) |
| Fe interstitial | (+1/0) at 0.60 ± 0.12; (0/−1) at 0.66 ± 0.13 |
| Fe-on-Ba antisite | only 0 is known (no energy for charge −1) |
| Fe-on-Mg antisite | (+1/0) at 0.06 ± 0.03; (0/−1) at 0.79 ± 0.03 |
| Fe-on-Zn antisite | (+1/0) at 0.13 ± 0.02; (0/−1) at 0.80 ± 0.04 (at −1 an electron is on a host Fe 6.6 Å away) |
| Fe-on-Ag antisite | (+1/0) at 0.40 ± 0.15; (0/−1) at 0.68 ± 0.06 (no energy for charge +2) |
| Ag vacancy | only −1 is known (no energy for charge 0) |
| Ag-on-Ba antisite | −1 throughout, of the charges tried |
| Ag-on-Mg antisite | (0/−1) at 0.38 ± 0.02 |
| Ag-on-Zn antisite | (0/−1) at 0.57 ± 0.10 |
| Br vacancy | (+1/0) at 0.11 ± 0.04; (0/−1) at 0.75 ± 0.05 |
| Br interstitial | (+1/0) at 0.16 ± 0.04; (0/−1) at 0.30 ± 0.07 |
| Zn-on-Ba antisite | only 0 is known (no energy for charge −1) |
| Ag interstitial | (+1/0) at 0.28 ± 0.02 (no energy for charge −1) |

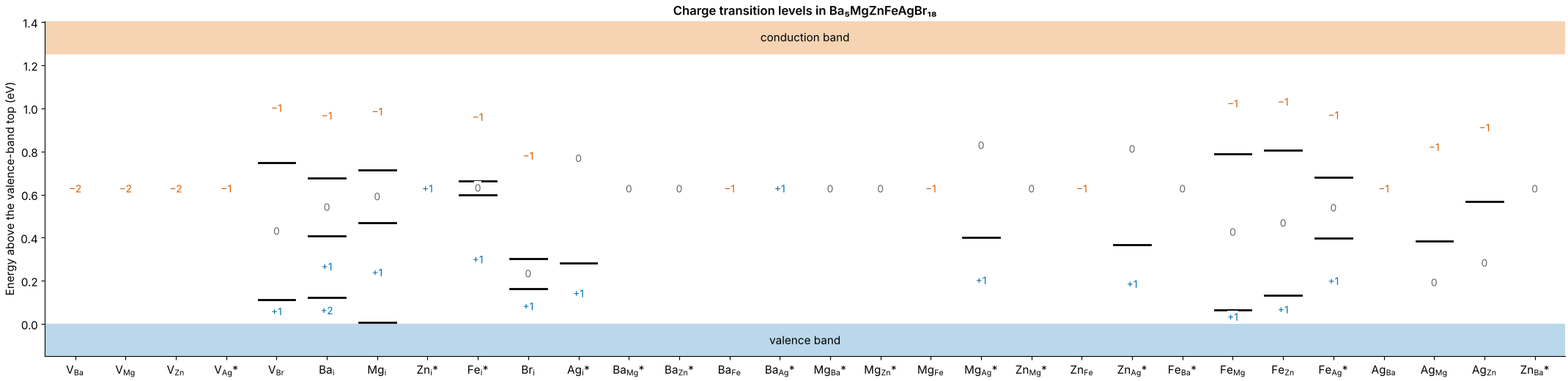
Each defect's transition levels in the gap, as black bars, with the charge that it takes for a Fermi level between them. Only some charges were tried, so a level can be missing, most of all for a dear defect. A defect without a bar keeps one of those charges across the gap, and a range too narrow for a label has none. A star marks one for which some charge gave no energy, so that its levels may be incomplete or misplaced.

### Disorder that keeps the composition

A set of defects that changes neither the composition nor the charge has an energy that depends on no chemical potential or band edge. Its members are far apart, and take the cheapest of their calculated charges that cancel, one for each kind. Where a charge gave no energy, that can force unlikely ones, and the sum is only an upper bound. In its error bar their changes with k add with their signs.

| Set | Defects | Their E_f against the pure elements (eV) | Sum (eV) | For each defect (eV) |
|---|---|---|---|---|
| Mg–Zn exchange | Mg-on-Zn antisite at 0, Zn-on-Mg antisite at 0 | (−2.03) + (2.15) | 0.12 ± 0.01 | 0.06 |
| Mg–Fe exchange | Mg-on-Fe antisite at −1, Fe-on-Mg antisite at +1 | (−1.15) + (1.83) | 0.69 ± 0.04 | 0.34 |
| Zn–Fe exchange | Zn-on-Fe antisite at −1, Fe-on-Zn antisite at +1 | (0.95) + (−0.27) | 0.69 ± 0.04 | 0.34 |
| Zn–Ag exchange | Zn-on-Ag antisite at 0, Ag-on-Zn antisite at 0 | (−1.50) + (2.21) | 0.71 ± 0.09 | 0.36 |
| Mg–Ag exchange | Mg-on-Ag antisite at +1, Ag-on-Mg antisite at −1 | (−3.82) + (4.63) | 0.81 ± 0.04 | 0.41 |
| Ag Frenkel pair | Ag vacancy at −1, Ag interstitial at +1 | (1.41) + (−0.52) | 0.89 ± 0.04 | 0.44 |
| Br Frenkel pair | Br vacancy at 0, Br interstitial at 0 | (0.60) + (0.61) | 1.21 ± 0.01 | 0.61 |
| Ba–Ag exchange | Ba-on-Ag antisite at +1, Ag-on-Ba antisite at −1 | (−6.10) + (7.32) | 1.22 ± 0.09 | 0.61 |
| Ba–Mg exchange | Ba-on-Mg antisite at 0, Mg-on-Ba antisite at 0 | (−1.78) + (3.12) | 1.34 ± 0.02 | 0.67 |
| Ba–Zn exchange | Ba-on-Zn antisite at 0, Zn-on-Ba antisite at 0 | (−3.67) + (5.22) | 1.55 ± 0.01 | 0.78 |
| Mg Frenkel pair | Mg vacancy at −2, Mg interstitial at +2 | (6.52) + (−3.92) | 2.60 ± 0.16 | 1.30 |
| Ba Frenkel pair | Ba vacancy at −2, Ba interstitial at +2 | (8.73) + (−6.02) | 2.71 ± 0.20 | 1.36 |
| Zn Frenkel pair | Zn vacancy at −2, Zn interstitial at +2 | (4.94) + (−2.14) | 2.80 ± 0.17 | 1.40 |

### A larger supercell

The error bars leave out the supercell's size, so the leading defects were relaxed again in 162 atoms, a cell with edges of 16.82, 17.26 and 20.04 Å. Only the directions in which it grew are tested. Each started from the smaller cell's displacements, with the k-point (0.230, 0.270, −0.333).

VASP's last iterations for it, and its energy in eV, were these.

```
       N       E                     dE             d eps       ncg     rms          rms(c)
...
DAV:   5    -0.276942363658E+04    0.27721E-02   -0.81219E-02  3015   0.360E-01    0.399E-01
DAV:   6    -0.276942168014E+04    0.19564E-02   -0.86411E-03  3480   0.154E-01    0.283E-01
DAV:   7    -0.276941940492E+04    0.22752E-02   -0.13397E-03  1875   0.124E-01    0.148E-01
DAV:   8    -0.276941680519E+04    0.25997E-02   -0.46411E-03  3240   0.195E-01    0.114E-01
DAV:   9    -0.276941687784E+04   -0.72655E-04   -0.52704E-03  2520   0.927E-02    0.118E-01
DAV:  10    -0.276941688903E+04   -0.11187E-04   -0.84665E-04  1500   0.405E-02
   1 F= -.27694169E+04 E0= -.27694169E+04  d E =-.104555E-40  mag=    -0.0000

  free  energy   TOTEN  =     -2769.41688903 eV
  energy  without entropy=    -2769.41688903  energy(sigma->0) =    -2769.41688903
```

It printed this electrostatic potential at each atom, as an electron's energy in eV. Its atoms are Mg 1 to 6, Fe 7 to 12, Zn 13 to 18, Br 19 to 126, Ag 127 to 132 and Ba 133 to 162.

```
       1 -43.4390       2 -43.4393       3 -43.4433       4 -43.4438       5 -43.4515
       6 -43.4514       7 -55.8788       8 -55.8835       9 -55.8881      10 -55.8785
      11 -55.8837      12 -55.8881      13 -42.8321      14 -42.8279      15 -42.8284
      16 -42.8436      17 -42.8444      18 -42.8323      19 -68.6346      20 -68.2105
      21 -68.3384      22 -68.6412      23 -68.0704      24 -68.3033      25 -68.4077
      26 -68.2603      27 -68.5737      28 -68.0093      29 -68.8195      30 -68.6798
      31 -67.9646      32 -68.3311      33 -68.3964      34 -68.3819      35 -67.9421
      36 -68.6663      37 -68.6390      38 -68.2101      39 -68.3290      40 -68.6409
      41 -68.0704      42 -68.3034      43 -68.4077      44 -68.2601      45 -68.5815
      46 -68.0125      47 -68.8197      48 -68.6812      49 -67.9683      50 -68.3104
      51 -68.4072      52 -68.3817      53 -67.9580      54 -68.6661      55 -68.6397
      56 -68.2162      57 -68.3289      58 -68.6501      59 -68.0708      60 -68.3039
      61 -68.3996      62 -68.2757      63 -68.5861      64 -68.0081      65 -68.8195
      66 -68.6808      67 -67.9682      68 -68.3104      69 -68.4073      70 -68.3858
      71 -67.9517      72 -68.6747      73 -68.6344      74 -68.2103      75 -68.3396
      76 -68.6498      77 -68.0706      78 -68.3040      79 -68.3997      80 -68.2753
      81 -68.5732      82 -68.0094      83 -68.8199      84 -68.6883      85 -67.9694
      86 -68.3244      87 -68.4025      88 -68.3855      89 -67.9422      90 -68.6747
      91 -68.6393      92 -68.2103      93 -68.3399      94 -68.6488      95 -68.0770
      96 -68.3034      97 -68.4093      98 -68.2610      99 -68.5819     100 -68.0124
     101 -68.8269     102 -68.6881     103 -67.9695     104 -68.3247     105 -68.4029
     106 -68.3840     107 -67.9580     108 -68.6814     109 -68.6395     110 -68.2161
     111 -68.3381     112 -68.6488     113 -68.0769     114 -68.3033     115 -68.4089
     116 -68.2604     117 -68.5858     118 -68.0083     119 -68.8270     120 -68.6801
     121 -67.9649     122 -68.3311     123 -68.3966     124 -68.3839     125 -67.9518
     126 -68.6813     127 -80.8055     128 -80.8051     129 -80.8000     130 -80.7999
     131 -80.8180     132 -80.8174     133 -43.1657     134 -42.9565     135 -43.2598
     136 -42.9823     137 -43.2244     138 -43.1540     139 -42.9561     140 -43.2596
     141 -42.9923     142 -43.2243     143 -43.1673     144 -42.9447     145 -43.2740
     146 -42.9926     147 -43.2282     148 -43.1655     149 -42.9449     150 -43.2736
     151 -42.9823     152 -43.2276     153 -43.1543     154 -42.9590     155 -43.2631
     156 -42.9927     157 -43.2362     158 -43.1672     159 -42.9588     160 -43.2632
     161 -42.9924     162 -43.2358
```

#### The Zn-on-Mg antisite at 0

VASP's energies, step by step, were these.

```
   1 F= -.27717822E+04 E0= -.27717822E+04  d E =-.193082E-12  mag=     0.0000
   1 F= -.27717921E+04 E0= -.27717921E+04  d E =-.277179E+04  mag=     0.0000
   2 F= -.27717968E+04 E0= -.27717968E+04  d E =-.277180E+04  mag=    -0.0000
   3 F= -.27717971E+04 E0= -.27717971E+04  d E =-.277180E+04  mag=    -0.0000
   4 F= -.27717977E+04 E0= -.27717977E+04  d E =-.277180E+04  mag=    -0.0000
   5 F= -.27717975E+04 E0= -.27717975E+04  d E =-.277180E+04  mag=    -0.0000
   6 F= -.27717999E+04 E0= -.27717999E+04  d E =-.277180E+04  mag=    -0.0000
   7 F= -.27717911E+04 E0= -.27717911E+04  d E =-.277179E+04  mag=     0.0000
   8 F= -.27718007E+04 E0= -.27718007E+04  d E =-.277180E+04  mag=     0.0000
   9 F= -.27717967E+04 E0= -.27717967E+04  d E =-.277180E+04  mag=    -0.0000
  10 F= -.27718021E+04 E0= -.27718021E+04  d E =-.277180E+04  mag=    -0.0000
   1 F= -.27718030E+04 E0= -.27718030E+04  d E =-.907640E-37  mag=     0.0000

  free  energy   TOTEN  =     -2771.80303584 eV
  energy  without entropy=    -2771.80303584  energy(sigma->0) =    -2771.80303584
```

The difference from the perfect cell is −2771.8030 − (−2769.4169) = −2.386 eV. So the formation energy changes by (−2.386) − (−2.384) = 0.00 eV.

#### The Fe-on-Mg antisite at 0

VASP's energies, step by step, were these.

```
   1 F= -.27758375E+04 E0= -.27758375E+04  d E =-.748485E-32  mag=    -4.0020
   1 F= -.27759179E+04 E0= -.27759179E+04  d E =-.277592E+04  mag=    -4.0000
   2 F= -.27759278E+04 E0= -.27759278E+04  d E =-.277593E+04  mag=    -4.0000
   3 F= -.27759294E+04 E0= -.27759294E+04  d E =-.277593E+04  mag=    -4.0000
   1 F= -.27759322E+04 E0= -.27759322E+04  d E =-.122881E-13  mag=    -4.0000
   1 F= -.27758769E+04 E0= -.27758769E+04  d E =-.953843E-20  mag=    -3.9995
   1 F= -.27759325E+04 E0= -.27759325E+04  d E =-.486520E-14  mag=    -4.0000

  free  energy   TOTEN  =     -2775.93245578 eV
  energy  without entropy=    -2775.93245578  energy(sigma->0) =    -2775.93245578
```

The difference from the perfect cell is −2775.9325 − (−2769.4169) = −6.516 eV. So the formation energy changes by (−6.516) − (−6.517) = 0.00 eV.

#### The Ag-on-Mg antisite at 0

VASP's energies, step by step, were these.

```
   1 F= -.27821488E+04 E0= -.27821488E+04  d E =-.687801E-06  mag=     1.0002
   1 F= -.27821697E+04 E0= -.27821697E+04  d E =-.278217E+04  mag=     1.0000
   2 F= -.27821795E+04 E0= -.27821795E+04  d E =-.278218E+04  mag=     0.9999
   3 F= -.27821826E+04 E0= -.27821826E+04  d E =-.278218E+04  mag=     0.9998
   4 F= -.27821842E+04 E0= -.27821842E+04  d E =-.278218E+04  mag=     1.0001
   5 F= -.27821850E+04 E0= -.27821850E+04  d E =-.278218E+04  mag=     0.9999
   6 F= -.27821832E+04 E0= -.27821832E+04  d E =-.278218E+04  mag=     1.0003
   7 F= -.27821868E+04 E0= -.27821868E+04  d E =-.278219E+04  mag=     1.0003
   8 F= -.27821742E+04 E0= -.27821742E+04  d E =-.278217E+04  mag=     1.0000
   9 F= -.27821845E+04 E0= -.27821845E+04  d E =-.278218E+04  mag=     1.0001
  10 F= -.27821730E+04 E0= -.27821730E+04  d E =-.278217E+04  mag=     1.0004
  11 F= -.27821885E+04 E0= -.27821885E+04  d E =-.278219E+04  mag=     1.0000
  12 F= -.27821890E+04 E0= -.27821890E+04  d E =-.278219E+04  mag=     1.0000
   1 F= -.27821896E+04 E0= -.27821896E+04  d E =-.902424E-09  mag=     1.0000

  free  energy   TOTEN  =     -2782.18959658 eV
  energy  without entropy=    -2782.18959658  energy(sigma->0) =    -2782.18959658
```

The difference from the perfect cell is −2782.1896 − (−2769.4169) = −12.773 eV. So the formation energy changes by (−12.773) − (−12.770) = 0.00 eV.

The tables and diagrams keep the smaller cell's energies, so that all the defects are treated alike.

### Equilibrium

A charge state's concentration is its sites per cm³ times exp(−E_f/kT), held below the number of sites, which a defect's charges share, and the Fermi level is where all charges cancel. Different defects don't compete for a site. Only the chosen site and its equivalents are counted. The entropy of vibrations and of spins is left out, as are clusters of defects. Free carriers follow Boltzmann's statistics in one parabolic valley, whose mass comes from the curvatures along x, y and z at the band's very edge. Those are taken from the calculation that relaxed the crystal with no Hubbard term and parallel spins. In a band this undercounts the states, and so the carriers, if there are several valleys, other bands near the edge, or a heavy direction between the axes. For holes the inverse masses along x, y and z are 0.357, 0.010 and 0.094, of which any under 0.02 in size counts as that, so the mass is (1² × 2.80 × 50.00 × 10.64)^(1/3) = 11.42, where the first factor is the edge's degeneracy. For electrons the inverse masses along x, y and z are 0.084, 0.073 and 0.063, so the mass is (1² × 11.90 × 13.70 × 15.87)^(1/3) = 13.73, where the first factor is the edge's degeneracy. A band then offers 2(2πmkT/h²)^(3/2) states, which at 600 K is 2.7×10²¹ cm⁻³ for holes and 3.6×10²¹ cm⁻³ for electrons. The temperatures are chosen to show the trend, and aren't a recipe for growth. In molecular dynamics with a machine-learned potential this polymorph melts at or below 830 K, and it may decompose sooner, so any figure for that temperature or above is for a crystal that wouldn't exist.

#### Br-rich

|  | 450 K | 600 K | 750 K | 900 K | E_f at 600 K (eV) |
|---|---|---|---|---|---|
| Fermi level (eV) | 0.21 | 0.22 | 0.24 | 0.25 |  |
| Ag-on-Mg antisite at 0 (cm⁻³) | 8.4×10²⁰ | 7.7×10²⁰ | 7.1×10²⁰ | 6.6×10²⁰ | −0.03 |
| Zn-on-Mg antisite at 0 (cm⁻³) | 3.8×10²⁰ | 4.3×10²⁰ | 4.6×10²⁰ | 4.9×10²⁰ | 0.03 |
| Ag-on-Zn antisite at 0 (cm⁻³) | 2.6×10²⁰ | 3.3×10²⁰ | 3.8×10²⁰ | 4.1×10²⁰ | 0.05 |
| Mg-on-Zn antisite at 0 (cm⁻³) | 1.1×10²⁰ | 1.9×10²⁰ | 2.5×10²⁰ | 2.9×10²⁰ | 0.09 |
| Ag-on-Mg antisite at −1 (cm⁻³) | 8.4×10¹⁸ | 3.2×10¹⁹ | 7.0×10¹⁹ | 1.2×10²⁰ | 0.13 |
| Fe-on-Mg antisite at 0 (cm⁻³) | 5.9×10¹⁸ | 2.2×10¹⁹ | 4.7×10¹⁹ | 7.8×10¹⁹ | 0.21 |
| Fe-on-Zn antisite at 0 (cm⁻³) | 6.7×10¹⁷ | 4.3×10¹⁸ | 1.3×10¹⁹ | 2.8×10¹⁹ | 0.29 |
| Zn-on-Fe antisite at −1 (cm⁻³) | 2.9×10¹⁷ | 3.1×10¹⁸ | 1.3×10¹⁹ | 3.2×10¹⁹ | 0.31 |
| Mg-on-Fe antisite at −1 (cm⁻³) | 2.0×10¹⁷ | 2.4×10¹⁸ | 1.0×10¹⁹ | 2.7×10¹⁹ | 0.32 |
| Fe-on-Mg antisite at +1 (cm⁻³) | 1.5×10¹⁷ | 1.0×10¹⁸ | 3.3×10¹⁸ | 7.1×10¹⁸ | 0.36 |
| Ag vacancy at −1 (cm⁻³) | 6.5×10¹⁶ | 1.0×10¹⁸ | 5.2×10¹⁸ | 1.5×10¹⁹ | 0.37 |
| Ag-on-Ba antisite at −1 (cm⁻³) | 5.6×10¹⁶ | 9.0×10¹⁷ | 4.7×10¹⁸ | 1.4×10¹⁹ | 0.37 |
| Fe-on-Zn antisite at +1 (cm⁻³) | 9.9×10¹⁶ | 7.8×10¹⁷ | 2.7×10¹⁸ | 6.0×10¹⁸ | 0.38 |
| Ag-on-Zn antisite at −1 (cm⁻³) | 2.4×10¹⁶ | 4.1×10¹⁷ | 2.2×10¹⁸ | 6.9×10¹⁸ | 0.40 |
| Free holes (cm⁻³) | 8.8×10¹⁸ | 3.8×10¹⁹ | 1.0×10²⁰ | 2.0×10²⁰ |  |
| Free electrons (cm⁻³) | 4.2×10⁹ | 7.5×10¹² | 7.2×10¹⁴ | 1.6×10¹⁶ |  |
| Fermi level after cooling to 300 K (eV) | 0.18 | 0.14 | 0.11 | 0.09 |  |
| Free holes after cooling (cm⁻³) | 8.1×10¹⁷ | 4.2×10¹⁸ | 1.4×10¹⁹ | 3.5×10¹⁹ |  |
| Free electrons after cooling (cm⁻³) | 1.3×10³ | 2.5×10² | 7.3×10¹ | 3.0×10¹ |  |

The neutrality was solved again 300 times, with each formation energy drawn independently from its error bar. The middle 68% of those put the Fermi level at 600 K at 0.21 to 0.23 eV and the Ag-on-Mg antisite at 0 at 7.1×10²⁰ to 8.1×10²⁰ cm⁻³, and after cooling gave 2.6×10¹⁸ to 7.9×10¹⁸ free holes and 1.3×10² to 3.9×10² free electrons per cm³.

When Br-rich, the Ag-on-Mg antisite at 0 fills 64% of the sites equivalent to its own at 600 K, which is beyond the dilute limit, so the figures only show that such disorder is easy.

#### Br-poor

|  | 450 K | 600 K | 750 K | 900 K | E_f at 600 K (eV) |
|---|---|---|---|---|---|
| Fermi level (eV) | 0.36 | 0.36 | 0.37 | 0.38 |  |
| Fe-on-Mg antisite at 0 (cm⁻³) | 9.5×10²⁰ | 8.7×10²⁰ | 8.2×10²⁰ | 7.8×10²⁰ | −0.05 |
| Zn-on-Mg antisite at 0 (cm⁻³) | 3.8×10²⁰ | 4.3×10²⁰ | 4.6×10²⁰ | 4.9×10²⁰ | 0.03 |
| Fe-on-Zn antisite at 0 (cm⁻³) | 3.6×10²⁰ | 4.2×10²⁰ | 4.5×10²⁰ | 4.7×10²⁰ | 0.03 |
| Mg-on-Zn antisite at 0 (cm⁻³) | 1.1×10²⁰ | 1.9×10²⁰ | 2.5×10²⁰ | 2.9×10²⁰ | 0.09 |
| Ag-on-Mg antisite at 0 (cm⁻³) | 3.6×10¹⁸ | 1.5×10¹⁹ | 3.5×10¹⁹ | 6.0×10¹⁹ | 0.22 |
| Ag-on-Mg antisite at −1 (cm⁻³) | 1.8×10¹⁸ | 9.9×10¹⁸ | 2.8×10¹⁹ | 5.6×10¹⁹ | 0.25 |
| Fe-on-Zn antisite at +1 (cm⁻³) | 1.1×10¹⁸ | 4.8×10¹⁸ | 1.1×10¹⁹ | 1.9×10¹⁹ | 0.26 |
| Ag-on-Zn antisite at 0 (cm⁻³) | 4.2×10¹⁷ | 3.0×10¹⁸ | 1.0×10¹⁹ | 2.2×10¹⁹ | 0.31 |
| Fe-on-Mg antisite at +1 (cm⁻³) | 4.9×10¹⁷ | 2.7×10¹⁸ | 7.1×10¹⁸ | 1.3×10¹⁹ | 0.25 |
| Ag interstitial at 0 (cm⁻³) | 2.8×10¹⁷ | 2.3×10¹⁸ | 7.9×10¹⁸ | 1.8×10¹⁹ | 0.32 |
| Br vacancy at 0 (cm⁻³) | 7.8×10¹⁶ | 8.7×10¹⁷ | 3.7×10¹⁸ | 9.6×10¹⁸ | 0.37 |
| Zn-on-Ag antisite at +1 (cm⁻³) | 4.8×10¹⁶ | 5.4×10¹⁷ | 2.2×10¹⁸ | 5.6×10¹⁸ | 0.40 |
| Zn-on-Ag antisite at 0 (cm⁻³) | 3.5×10¹⁶ | 4.8×10¹⁷ | 2.3×10¹⁸ | 6.4×10¹⁸ | 0.40 |
| Ag interstitial at +1 (cm⁻³) | 4.1×10¹⁶ | 4.8×10¹⁷ | 2.0×10¹⁸ | 5.1×10¹⁸ | 0.40 |
| Free holes (cm⁻³) | 1.8×10¹⁷ | 2.5×10¹⁸ | 1.2×10¹⁹ | 3.7×10¹⁹ |  |
| Free electrons (cm⁻³) | 2.1×10¹¹ | 1.2×10¹⁴ | 5.8×10¹⁵ | 8.4×10¹⁶ |  |
| Fermi level after cooling to 300 K (eV) | 0.32 | 0.31 | 0.31 | 0.30 |  |
| Free holes after cooling (cm⁻³) | 4.1×10¹⁵ | 5.7×10¹⁵ | 6.3×10¹⁵ | 7.9×10¹⁵ |  |
| Free electrons after cooling (cm⁻³) | 2.5×10⁵ | 1.8×10⁵ | 1.6×10⁵ | 1.3×10⁵ |  |

The neutrality was solved again 300 times, with each formation energy drawn independently from its error bar. The middle 68% of those put the Fermi level at 600 K at 0.35 to 0.38 eV and the Fe-on-Mg antisite at 0 at 8.2×10²⁰ to 9.2×10²⁰ cm⁻³, and after cooling gave 2.4×10¹⁵ to 1.0×10¹⁶ free holes and 1.0×10⁵ to 4.4×10⁵ free electrons per cm³.

When Br-poor, the Fe-on-Mg antisite at 0 fills 73% of the sites equivalent to its own at 600 K, which is beyond the dilute limit, so the figures only show that such disorder is easy.

In cooling, each kind of defect keeps the number that it had when hot, and only its charge changes.

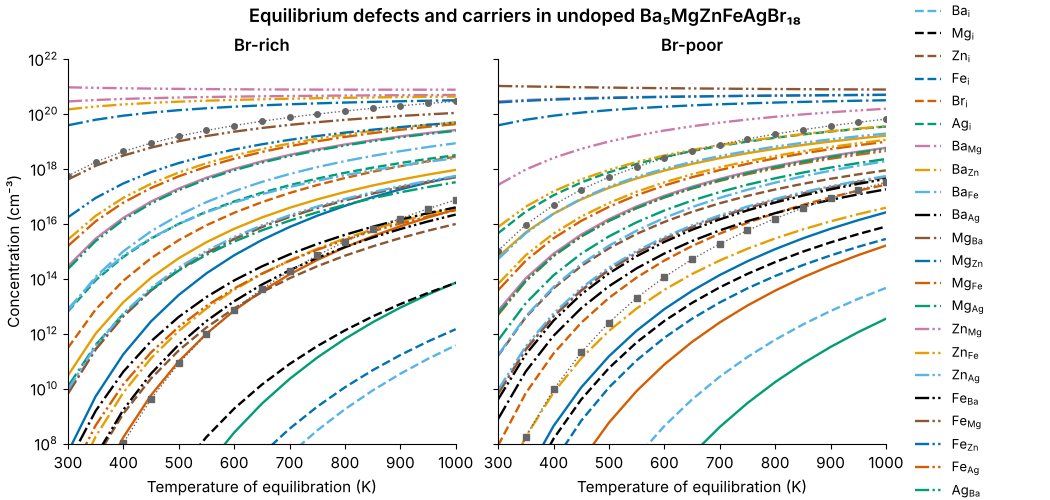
The concentrations of defects, summed over their charge states, and of carriers, if the crystal reaches equilibrium at each temperature. The formation energies and chemical potentials are those at 0 K. Two defects that compensate each other have nearly the same curve, so one can hide the other. What stays below the axis is left out.

### Limits on doping

Doping moves the Fermi level towards a band, which makes the defects of opposite sign cheaper, and it stops where one of them costs nothing. Each limit is taken at the point of the chemical potentials' region that favours it most, which a linear programme finds, and which can lie between corners. For p-type doping that is Δμ = −7.55 eV for Ba, −5.10 eV for Mg, −2.99 eV for Zn, −3.41 eV for Fe, −0.82 eV for Ag and 0.04 eV for Br. For n-type doping that is Δμ = −7.03 eV for Ba, −4.59 eV for Mg, −2.47 eV for Zn, −2.64 eV for Fe, −0.56 eV for Ag and −0.22 eV for Br. No native donor forbids p-type doping under the best conditions: the first, the Fe-on-Mg antisite at +1, would cost nothing only with the Fermi level 0.14 eV inside the band. Even under the best conditions for n-type doping, the Ag-on-Mg antisite at −1 costs nothing once the Fermi level rises to 0.61 eV, which is 0.65 eV short of the conduction band. This says nothing of whether a suitable dopant exists.

### Limits

The supercell has 108 atoms. In 162 atoms the energy changed by 0.00 eV for the Zn-on-Mg antisite at 0, 0.00 eV for the Fe-on-Mg antisite at 0 and 0.00 eV for the Ag-on-Mg antisite at 0. Each kind was calculated on one site, from one start for each charge, except for the few that were started again, where the lowest corrected formation energy counts. Clusters and impurities are left out, so the commonest defect is only that among defects of single atoms. The diagrams, the sets and the equilibrium lack the Ba-on-Mg antisite at −1, Ba-on-Zn antisite at −1, Ba-on-Ag antisite at 0, Mg-on-Ba antisite at −1, Mg-on-Zn antisite at −1, Mg-on-Ag antisite at −1, Zn interstitial at 0, Zn-on-Ba antisite at −1, Zn-on-Mg antisite at −1, Zn-on-Ag antisite at −1, Fe vacancy at −3, Fe vacancy at −2, Fe-on-Ba antisite at −1, Fe-on-Ag antisite at +2, Ag vacancy at 0, Ag interstitial at −1, Ag-on-Fe antisite at −2 and Ag-on-Fe antisite at −1, for which no run reached a usable energy. In 2 of the states that count the energy had nearly stopped falling, but a force of over 0.1 eV/Å was left. The Fe vacancy and Ag-on-Fe antisite have no usable state. The error bars cover the k-points, the charge correction and the unfinished relaxation, and leave out the cell's size, the functional and any lower minimum that no start found. The gap of 1.25 eV is that of r²SCAN+rVV10+U, against 2.14 eV in HSE06, and the free carriers and doping limits depend on it. Charges beyond those listed weren't tried. Semilocal DFT tends to bind holes on anions too weakly. Self-trapping wasn't tried. The filling of the shells with U wasn't controlled, so part of an energy's change with k may be a change of filling. Spin–orbit coupling is left out. The balance between an ion's charges, and so the levels and chemical potentials, depends on U. Only one of the polymorph's orderings was used, and it stands for orderings with 97% of the weight at 300 K. The ions' moments start with 1 Fe up and 1 Fe down in the cell of 54 atoms, an order taken from the study of its magnetism. A Hubbard term is added, with U − J = 2.4 eV on the d shell of Fe (fitted so that the shell has HSE06's moment), in the crystal and in every phase that holds that element.

## Dopants and hydrogen in polymorph F1 of Ba₅MgZnFeAgBr₁₈

### The set-up

A dopant is useful if it takes a site as an ion of another charge, and leaves its spare electron or hole in a band. For each of the crystal's ions, the ion of one charge more or less that is nearest to it in tabulated radius, from a list of common dopants, was tried where one was near enough. Hydrogen, which gets into most crystals, was put between the sites.

The supercell of 108 atoms, the settings of VASP's r²SCAN+rVV10+U, the formation energy and the crystal's chemical potentials are those of the native point defects. There the perfect cell's energy was −1846.2724 eV, and the band edges gave E_v = 0.730 eV and a gap of 1.25 eV.

### The dopants' chemical potentials

Each dopant is as rich as it can be without forming its pure element, or one of a few of its binaries with the crystal's elements. Unlike the crystal's own competing phases, these keep their calculated energies. Its other compounds weren't calculated, and any that form first would raise its formation energy, so these values favour dissolving it. The transition levels don't depend on that. A substitute was tried ionised and neutral, and with one more carrier if the neutral one kept its first, since two carriers together can be cheaper than one.

VASP's last line for each pure dopant is this, with the cell that it's for.

```
Sc2     1 F= -.22179520E+02 E0= -.22170399E+02  d E =-.182421E-01
Li1     1 F= -.23163638E+01 E0= -.23147652E+01  d E =-.319722E-02
Se3     1 F= -.42470223E+02 E0= -.42470223E+02  d E =-.333289E-14
K1      1 F= -.57113424E+01 E0= -.57087223E+01  d E =-.524014E-02
Sr1     1 F= -.14836119E+02 E0= -.14831799E+02  d E =-.864043E-02
H2      1 F= -.67942095E+01 E0= -.67942095E+01  d E =-.125739E-33
```

So for each atom they have −11.0852 eV for Sc, −2.3148 eV for Li, −14.1567 eV for Se, −5.7087 eV for K, −14.8318 eV for Sr and −3.3971 eV for H.

For the binaries it printed these.

```
Sc2Br6      1 F= -.11623134E+03 E0= -.11623134E+03  d E =-.122465E-34
Li1Br1      1 F= -.18864124E+02 E0= -.18864124E+02  d E =-.187269E-21
Ba1Se1      1 F= -.45052965E+02 E0= -.45052965E+02  d E =-.296614E-21
Ba2Se4      1 F= -.11850514E+03 E0= -.11850514E+03  d E =-.825918E-16
Ba2Se6      1 F= -.14722318E+03 E0= -.14722318E+03  d E =-.706658E-14
Mg2Se2      1 F= -.42202624E+02 E0= -.42202624E+02  d E =-.124182E-17
Mg4Se8      1 F= -.14142893E+03 E0= -.14142893E+03  d E =-.234818E-19
Zn1Se1      1 F= -.24361534E+02 E0= -.24361534E+02  d E =-.294349E-12
Fe2Se4      1 F= -.82808497E+02 E0= -.82808497E+02  d E =-.141641E-13
Fe2Se2      1 F= -.55090975E+02 E0= -.55086932E+02  d E =-.808559E-02  mag=     7.9647
Ag8Se4      1 F= -.22643110E+03 E0= -.22643106E+03  d E =-.722900E-04
K1Br1       1 F= -.22712913E+02 E0= -.22712913E+02  d E =-.931774E-38
Sr4Br8      1 F= -.19277342E+03 E0= -.19277342E+03  d E =-.656235E-11
Ba4H8       1 F= -.13962730E+03 E0= -.13962730E+03  d E =-.142875E-41
Mg2H4       1 F= -.23337854E+02 E0= -.23337854E+02  d E =-.268785E-23
H2Br2       1 F= -.33998450E+02 E0= -.33998450E+02  d E =-.102736E-11
```

A binary D_m X_n with a formation energy ΔH from the pure elements allows at most Δμ(D) = (ΔH − n Δμ(X))/m.

| Binary | ΔH (eV for its formula) | Most Δμ of the dopant, Br-rich (eV) | Most Δμ of the dopant, Br-poor (eV) |
|---|---|---|---|
| ScBr₃ | −7.85 | −7.95 | −7.18 |
| LiBr | −3.49 | −3.52 | −3.27 |
| BaSe | −4.70 | 2.85 | 2.33 |
| BaSe₂ | −4.75 | 1.40 | 1.14 |
| BaSe₃ | −4.95 | 0.87 | 0.69 |
| MgSe | −2.92 | 2.19 | 1.67 |
| MgSe₂ | −3.02 | 1.04 | 0.78 |
| ZnSe | −1.65 | 1.34 | 0.82 |
| FeSe₂ | −0.65 | 1.38 | 0.99 |
| FeSe | −0.94 | 2.47 | 1.69 |
| Ag₂Se | −0.36 | 1.28 | 0.77 |
| KBr | −3.94 | −3.98 | −3.72 |
| SrBr₂ | −7.24 | −7.31 | −6.79 |
| BaH₂ | −1.92 | 2.81 | 2.56 |
| MgH₂ | −0.85 | 2.13 | 1.87 |
| HBr | −0.54 | −0.58 | −0.32 |

The lowest limit counts, and the pure element's is 0.

| Dopant | Δμ, Br-rich (eV) | Δμ, Br-poor (eV) |
|---|---|---|
| Sc | −7.95, by ScBr₃ | −7.18, by ScBr₃ |
| Li | −3.52, by LiBr | −3.27, by LiBr |
| Se | 0.00, by Se | 0.00, by Se |
| K | −3.98, by KBr | −3.72, by KBr |
| Sr | −7.31, by SrBr₂ | −6.79, by SrBr₂ |
| H | −0.58, by HBr | −0.32, by HBr |

### Choosing each dopant's site

Each was first relaxed on every distinct site, neutral, in the potential PET-MAD, which returned these energies in eV. A star marks a relaxation that hadn't ended. An element's distinct sites are numbered, and so are the voids between the atoms, the widest first.

| Dopant | Sites |
|---|---|
| Sc-on-Zn substitute | Zn1 −426.703 |
| Li-on-Zn substitute | Zn1 −420.269 |
| Se-on-Br substitute | Br1 −419.652; Br2 −419.923; Br3 −418.818; Br4 −419.396; Br5 −418.524; Br6 −418.967; Br7 −419.362; Br8 −419.012; Br9 −420.026; Br10 −419.324; Br11 −419.639; Br12 −419.550; Br13 −418.608; Br14 −419.039; Br15 −419.181; Br16 −418.846; Br17 −418.939; Br18 −419.884 |
| Sc-on-Mg substitute | Mg1 −424.609 |
| K-on-Ba substitute | Ba1 −414.915; Ba2 −414.813; Ba3 −415.162; Ba4 −415.033; Ba5 −415.012 |
| Sr-on-Ag substitute | Ag1 −423.125 |
| H interstitial | void 1 −419.961*; void 2 −422.215; void 3 −419.916*; void 4 −420.576*; void 5 −422.985; void 6 −420.016*; void 7 −422.419*; void 8 −423.171 |

Together these 35 relaxations took 3 min of wall time on 60 CPU cores.

### The dopants, one by one

Each cell's orbitals, correction and error bar are found as for the native defects.

#### The Sc-on-Zn substitute, on site Zn1

##### Charge +1

VASP printed this energy after each step of the relaxation, in eV, and then these last iterations.

```
   1 F= -.18533986E+04 E0= -.18533986E+04  d E =-.402724E-31  mag=     0.0000
   1 F= -.18538362E+04 E0= -.18538362E+04  d E =-.185384E+04  mag=     0.0021
   2 F= -.18540948E+04 E0= -.18540948E+04  d E =-.185409E+04  mag=     0.0006
   3 F= -.18541562E+04 E0= -.18541562E+04  d E =-.185416E+04  mag=     0.0036
   4 F= -.18541901E+04 E0= -.18541901E+04  d E =-.185419E+04  mag=    -0.0004
   5 F= -.18542008E+04 E0= -.18542008E+04  d E =-.185420E+04  mag=    -0.0029
   6 F= -.18542127E+04 E0= -.18542127E+04  d E =-.185421E+04  mag=     0.0003
   7 F= -.18542204E+04 E0= -.18542204E+04  d E =-.185422E+04  mag=     0.0016
   8 F= -.18542183E+04 E0= -.18542183E+04  d E =-.185422E+04  mag=    -0.0005
   9 F= -.18542323E+04 E0= -.18542323E+04  d E =-.185423E+04  mag=     0.0002
  10 F= -.18542283E+04 E0= -.18542283E+04  d E =-.185423E+04  mag=     0.0023
  11 F= -.18542384E+04 E0= -.18542384E+04  d E =-.185424E+04  mag=     0.0003
  12 F= -.18542394E+04 E0= -.18542394E+04  d E =-.185424E+04  mag=    -0.0022
  13 F= -.18542457E+04 E0= -.18542457E+04  d E =-.185425E+04  mag=    -0.0005
  14 F= -.18542473E+04 E0= -.18542473E+04  d E =-.185425E+04  mag=     0.0007
  15 F= -.18542484E+04 E0= -.18542484E+04  d E =-.185425E+04  mag=     0.0006
  16 F= -.18542496E+04 E0= -.18542496E+04  d E =-.185425E+04  mag=     0.0007
  17 F= -.18542504E+04 E0= -.18542504E+04  d E =-.185425E+04  mag=     0.0005
  18 F= -.18542488E+04 E0= -.18542488E+04  d E =-.185425E+04  mag=     0.0005
  19 F= -.18542468E+04 E0= -.18542468E+04  d E =-.185425E+04  mag=     0.0001
  20 F= -.18542511E+04 E0= -.18542511E+04  d E =-.185425E+04  mag=    -0.0000
   1 F= -.18542533E+04 E0= -.18542533E+04  d E =-.630546E-16  mag=     0.0000

       N       E                     dE             d eps       ncg     rms          rms(c)
...
DAV:   5    -0.185426519525E+04   -0.45496E-02   -0.21537E-01  2192   0.676E-01    0.846E-01
DAV:   6    -0.185426268451E+04    0.25107E-02   -0.13759E-02  2704   0.223E-01    0.585E-01
DAV:   7    -0.185425588205E+04    0.68025E-02   -0.52740E-03  2336   0.260E-01    0.213E-01
DAV:   8    -0.185425355069E+04    0.23314E-02   -0.86866E-03  2104   0.213E-01    0.158E-01
DAV:   9    -0.185425352861E+04    0.22087E-04   -0.50463E-03  1904   0.111E-01    0.153E-01
DAV:  10    -0.185425334514E+04    0.18347E-03   -0.37411E-04   960   0.525E-02
   1 F= -.18542533E+04 E0= -.18542533E+04  d E =-.630546E-16  mag=     0.0000

  free  energy   TOTEN  =     -1854.25334514 eV
  energy  without entropy=    -1854.25334514  energy(sigma->0) =    -1854.25334514
```

At this charge every ion could keep its nominal one. It started from the perfect crystal's positions, slightly shaken. In 22 steps F fell by 0.85 eV, E0 ended at −1854.2533 eV, and the largest force ended at 0.035 eV/Å. The cell's moment is 0.00 μB, against 0.00 without the defect.

Its atoms are Mg 1 to 4, Sc 5, Fe 6 to 9, Zn 10 to 12, Br 13 to 84, Ag 85 to 88 and Ba 89 to 108. These are the relaxed atoms nearest to the defect, and any others that moved far, with the moments that VASP found in their spheres.

| Atom | From the defect (Å) | Offset x, y, z (Å) | Moved (Å) | Moment (μB) |
|---|---|---|---|---|
| Sc5 (the defect's) | 0.00 | 0.00 0.00 0.00 | 0.56 | 0.00 |
| Br26 | 2.57 | −2.54 −0.25 −0.35 | 0.27 | −0.01 |
| Br51 | 2.58 | 2.43 0.85 −0.22 | 0.40 | 0.00 |
| Br27 | 2.60 | −0.34 0.41 2.54 | 0.16 | 0.00 |
| Br16 | 2.65 | 0.85 −2.40 0.74 | 0.31 | 0.00 |
| Br47 | 2.79 | 0.18 −1.16 −2.53 | 0.35 | 0.00 |
| Br25 | 2.97 | −0.57 2.91 0.10 | 0.38 | 0.00 |
| Ba100 | 4.23 | 2.03 2.72 2.52 | 0.21 | 0.00 |
| Br32 | 4.27 | −0.66 2.09 −3.67 | 0.03 | −0.01 |
| Br41 | 4.56 | −2.34 −3.87 −0.62 | 0.04 | 0.08 |
| Br28 | 4.63 | −2.38 −2.80 2.82 | 0.03 | 0.00 |
| Ba97 | 4.71 | −2.76 −0.47 −3.79 | 0.10 | 0.00 |
| Ba103 | 4.74 | 4.29 −1.88 0.72 | 0.08 | 0.00 |
| Ba91 | 4.92 | 0.60 −2.20 4.36 | 0.05 | 0.00 |

VASP's levels round the last filled one were these, in eV.

```
 spin component 1
 k-point     1 :       0.2300   -0.2300    0.2080
  band No.  band energies     occupation
    412       0.1748      1.00000
    413       0.2088      1.00000
    414       0.6334      1.00000
    415       0.7338      1.00000
    416       0.7601      1.00000
    417       0.7700      1.00000
    418       2.0417      0.00000
    419       2.0725      0.00000
    420       2.0986      0.00000
    421       2.1212      0.00000
    422       2.2031      0.00000
    423       2.2359      0.00000
 spin component 2
 k-point     1 :       0.2300   -0.2300    0.2080
  band No.  band energies     occupation
    412       0.1550      1.00000
    413       0.2025      1.00000
    414       0.6252      1.00000
    415       0.7358      1.00000
    416       0.7602      1.00000
    417       0.7695      1.00000
    418       2.0405      0.00000
    419       2.0744      0.00000
    420       2.0785      0.00000
    421       2.1106      0.00000
    422       2.1938      0.00000
    423       2.2209      0.00000
```

The mean potential at the atoms differs from the perfect cell's so that −0.030 eV is added to each, and the perfect cell's highest filled level, 0.696 eV, is taken away. The shares are from VASP's projections on the atoms.

| Spin | Band | Level (eV) | Filling | Atoms spanned | Largest shares |
|---|---|---|---|---|---|
| up | 417 | 0.04 | 1.00 | 3.9 | Ag87 47%, Br50 12%, Br55 10% |
| up | 418 | 1.32 | 0.00 | 1.5 | Fe7 82%, Br39 9% |
| down | 417 | 0.04 | 1.00 | 5.3 | Ag87 39%, Ag88 12%, Br50 10% |
| down | 418 | 1.32 | 0.00 | 1.4 | Fe8 83%, Br57 9% |

VASP's potentials at the atoms were these, in eV.

```
       1 -43.6416       2 -43.3687       3 -43.4197       4 -43.3495       5 -54.9308
       6 -55.8107       7 -55.8426       8 -55.8546       9 -55.8116      10 -42.7828
      11 -42.7448      12 -42.7624      13 -68.5589      14 -68.2641      15 -68.2773
      16 -68.6617      17 -68.0150      18 -68.3366      19 -68.4205      20 -68.2299
      21 -68.5226      22 -67.9042      23 -68.7947      24 -68.6026      25 -68.4448
      26 -68.5596      27 -68.6243      28 -68.3500      29 -67.9239      30 -68.6386
      31 -68.5555      32 -68.2571      33 -68.2458      34 -68.6500      35 -67.9721
      36 -68.2426      37 -68.3876      38 -68.1915      39 -68.5269      40 -67.9633
      41 -68.7576      42 -68.6056      43 -67.8753      44 -68.2580      45 -68.2830
      46 -68.2548      47 -68.7558      48 -68.6019      49 -68.6191      50 -68.1015
      51 -68.5789      52 -68.6211      53 -68.0134      54 -68.2741      55 -68.3138
      56 -68.1944      57 -68.4980      58 -67.9747      59 -68.7404      60 -68.6203
      61 -67.9158      62 -68.2515      63 -68.3098      64 -68.3145      65 -67.8923
      66 -68.6777      67 -68.5908      68 -68.1480      69 -68.2736      70 -68.6149
      71 -68.0809      72 -68.2110      73 -68.3010      74 -68.1955      75 -68.4757
      76 -67.9582      77 -68.7564      78 -68.6481      79 -67.9400      80 -68.2525
      81 -68.2847      82 -68.3603      83 -67.8765      84 -68.6128      85 -80.8289
      86 -80.7569      87 -80.7110      88 -80.7105      89 -43.1352      90 -42.9260
      91 -43.2927      92 -42.8945      93 -43.0915      94 -43.1486      95 -42.8421
      96 -43.1877      97 -43.0986      98 -43.1368      99 -43.2838     100 -42.9986
     101 -43.1864     102 -42.9305     103 -43.0934     104 -43.1247     105 -42.8611
     106 -43.3214     107 -42.9183     108 -43.1611
```

The point-charge model gives +0.132 eV for the images. Beyond 6.96 Å the 60 far atoms' potentials differ from the model's by −0.024 V, with a scatter of 0.025 V. So E_corr = 0.132 − (+1)(−0.024) = +0.156 eV.

E_defect − E_perfect = −1854.2533 − (−1846.2724) = −7.981 eV.

With the second sampling of k the same atoms gave this.

```
   1 F= -.18542458E+04 E0= -.18542458E+04  d E =-.129125E-14  mag=    -0.0001
```

There the difference is −1854.2458 − (−1846.2641) = −7.982 eV. The error bar is √(0.001² + 0.025² + 0.004²), which is rounded to 0.03 eV.

Against the pure elements, with E_F = 0, E_f = −7.981 + (0.156) + (−8.558) − (−11.085) + (+1)(0.730) = −4.57 ± 0.03 eV. It becomes −4.57 + (−2.99) − (−7.95) = 0.40 eV when Br-rich and −4.57 + (−2.47) − (−7.18) = 0.14 eV when Br-poor.

#### The Li-on-Zn substitute, on site Zn1

##### Charge 0

VASP printed this energy after each step of the relaxation, in eV, and then these last iterations.

```
   1 F= -.18392392E+04 E0= -.18392329E+04  d E =-.125344E-01  mag=     0.6480
   1 F= -.18396472E+04 E0= -.18396399E+04  d E =-.183965E+04  mag=     0.7636
   2 F= -.18393966E+04 E0= -.18393916E+04  d E =-.183940E+04  mag=     0.7422
   3 F= -.18398054E+04 E0= -.18397990E+04  d E =-.183981E+04  mag=     0.8911
   4 F= -.18395366E+04 E0= -.18395299E+04  d E =-.183954E+04  mag=     0.7479
   5 F= -.18397791E+04 E0= -.18397724E+04  d E =-.183978E+04  mag=     0.7731
   6 F= -.18388430E+04 E0= -.18388379E+04  d E =-.183884E+04  mag=     0.8462
   1 F= -.18389897E+04 E0= -.18389841E+04  d E =-.112174E-01  mag=     0.6931
   1 F= -.18397744E+04 E0= -.18397673E+04  d E =-.183977E+04  mag=     0.4245
   2 F= -.18390363E+04 E0= -.18390298E+04  d E =-.183904E+04  mag=     0.1155
   3 F= -.18398452E+04 E0= -.18398378E+04  d E =-.183985E+04  mag=     0.4744
   4 F= -.18396865E+04 E0= -.18396795E+04  d E =-.183969E+04  mag=     0.4248
   5 F= -.18399208E+04 E0= -.18399140E+04  d E =-.183992E+04  mag=     0.6091
   6 F= -.18394661E+04 E0= -.18394593E+04  d E =-.183947E+04  mag=     0.6077
   7 F= -.18396508E+04 E0= -.18396436E+04  d E =-.183965E+04  mag=     0.7657
   8 F= -.18384843E+04 E0= -.18384790E+04  d E =-.183848E+04  mag=    -0.3317
   9 F= -.18396540E+04 E0= -.18396470E+04  d E =-.183965E+04  mag=     0.3685
  10 F= -.18392507E+04 E0= -.18392439E+04  d E =-.183925E+04  mag=     0.4728
  11 F= -.18396987E+04 E0= -.18396916E+04  d E =-.183970E+04  mag=     0.3614
  12 F= -.18397340E+04 E0= -.18397270E+04  d E =-.183973E+04  mag=     0.4563
   1 F= -.18398055E+04 E0= -.18397983E+04  d E =-.143913E-01  mag=     0.3275
   1 F= -.18399418E+04 E0= -.18399340E+04  d E =-.156272E-01  mag=     0.5475

       N       E                     dE             d eps       ncg     rms          rms(c)
DAV:   1    -0.183995718682E+04   -0.18400E+04   -0.14533E-01  2145   0.262E-01    0.328E+00
DAV:   2    -0.183994346002E+04    0.13727E-01   -0.81725E-03  1305   0.165E-01    0.281E+00
DAV:   3    -0.183994041374E+04    0.30463E-02   -0.48994E-03   975   0.901E-02    0.189E+00
DAV:   4    -0.183994177913E+04   -0.13654E-02   -0.54707E-03   990   0.721E-02
   1 F= -.18399418E+04 E0= -.18399340E+04  d E =-.156272E-01  mag=     0.5475

  free  energy   TOTEN  =     -1839.94177913 eV
  energy  without entropy=    -1839.92615198  energy(sigma->0) =    -1839.93396556
```

It started from PET-MAD's structure, with the bonds round one or two ions bent to hold the extra charge, slightly shaken. In 22 steps F fell by 0.70 eV, E0 ended at −1839.9340 eV, and the largest force ended at 0.484 eV/Å. The relaxation hadn't ended, with about 0.18 eV still to gain, so the energy is an upper bound. The cell's moment is 0.62 μB, against 0.00 without the defect.

Its atoms are Li 1, Mg 2 to 5, Fe 6 to 9, Zn 10 to 12, Br 13 to 84, Ag 85 to 88 and Ba 89 to 108. These are the relaxed atoms nearest to the defect, and any others that moved far, with the moments that VASP found in their spheres.

| Atom | From the defect (Å) | Offset x, y, z (Å) | Moved (Å) | Moment (μB) |
|---|---|---|---|---|
| Li1 (the defect's) | 0.00 | 0.00 0.00 0.00 | 0.28 | 0.00 |
| Br26 | 2.51 | −2.44 0.20 −0.55 | 0.28 | −0.02 |
| Br51 | 2.54 | 2.30 1.06 −0.18 | 0.23 | 0.01 |
| Br16 | 2.62 | 0.82 −2.37 0.77 | 0.18 | 0.01 |
| Br27 | 2.67 | −0.46 0.85 2.49 | 0.16 | 0.06 |
| Br47 | 2.95 | 0.25 −0.88 −2.81 | 0.13 | 0.00 |
| Br25 | 3.75 | −0.59 3.70 0.06 | 0.09 | −0.01 |
| Br41 | 4.20 | −2.25 −3.45 −0.84 | 0.08 | 0.08 |
| Ba100 | 4.28 | 1.89 3.08 2.30 | 0.09 | 0.00 |
| Br28 | 4.29 | −2.34 −2.36 2.71 | 0.05 | 0.00 |
| Ba103 | 4.49 | 4.21 −1.44 0.63 | 0.12 | 0.00 |
| Ba91 | 4.56 | 0.66 −1.73 4.16 | 0.10 | 0.00 |
| Ba97 | 4.63 | −2.63 0.03 −3.82 | 0.14 | 0.00 |
| Br32 | 4.66 | −0.60 2.61 −3.81 | 0.11 | 0.03 |
| Ag85 | 4.82 | −2.87 1.68 3.49 | 0.32 | 0.12 |

VASP's levels round the last filled one were these, in eV.

```
 spin component 1
 k-point     1 :       0.2300   -0.2300    0.2080
  band No.  band energies     occupation
    408       0.1567      1.00000
    409       0.2719      1.00000
    410       0.3769      1.00000
    411       0.5323      1.00000
    412       0.6111      0.99551
    413       0.6353      0.81610
    414       1.9827      0.00000
    415       1.9953      0.00000
    416       2.0271      0.00000
    417       2.0900      0.00000
    418       2.1432      0.00000
    419       2.1961      0.00000
 spin component 2
 k-point     1 :       0.2300   -0.2300    0.2080
  band No.  band energies     occupation
    407       0.1287      1.00000
    408       0.1548      1.00000
    409       0.3538      1.00000
    410       0.5143      1.00000
    411       0.6238      0.95664
    412       0.6397      0.72259
    413       0.6477      0.50915
    414       1.9490      0.00000
    415       1.9742      0.00000
    416       2.0117      0.00000
    417       2.0223      0.00000
    418       2.1023      0.00000
```

The mean potential at the atoms differs from the perfect cell's so that +0.023 eV is added to each, and the perfect cell's highest filled level, 0.696 eV, is taken away. The shares are from VASP's projections on the atoms.

| Spin | Band | Level (eV) | Filling | Atoms spanned | Largest shares |
|---|---|---|---|---|---|
| up | 413 | −0.04 | 0.82 | 4.2 | Ag87 44%, Br50 13%, Br55 11% |
| up | 414 | 1.31 | 0.00 | 1.8 | Fe7 74%, Br39 11%, Fe9 5% |
| down | 412 | −0.03 | 0.72 | 11 | Ag86 18%, Ag85 17%, Ag88 9% |
| down | 413 | −0.02 | 0.51 | 9.4 | Ag85 20%, Ag86 20%, Br27 9% |

The orbital that holds the hole, or part of it, spans 4.2 atoms and lies near the valence band's edge, so the hole has gone to the band. From this start the defect doesn't localise that carrier, so this isn't counted as a charge state of its own. The carrier is taken as free, which leaves out any weaker binding.

##### Charge −1

VASP printed this energy after each step of the relaxation, in eV, and then these last iterations.

```
   1 F= -.18389051E+04 E0= -.18389051E+04  d E =-.687116E-26  mag=    -0.0000
   1 F= -.18390678E+04 E0= -.18390678E+04  d E =-.183907E+04  mag=    -0.0026
   2 F= -.18392300E+04 E0= -.18392300E+04  d E =-.183923E+04  mag=    -0.0011
   3 F= -.18392604E+04 E0= -.18392604E+04  d E =-.183926E+04  mag=    -0.0033
   4 F= -.18392883E+04 E0= -.18392883E+04  d E =-.183929E+04  mag=    -0.0007
   5 F= -.18393022E+04 E0= -.18393022E+04  d E =-.183930E+04  mag=     0.0033
   6 F= -.18393142E+04 E0= -.18393142E+04  d E =-.183931E+04  mag=     0.0003
   7 F= -.18393228E+04 E0= -.18393228E+04  d E =-.183932E+04  mag=    -0.0005
   8 F= -.18393265E+04 E0= -.18393265E+04  d E =-.183933E+04  mag=    -0.0009
   9 F= -.18393282E+04 E0= -.18393282E+04  d E =-.183933E+04  mag=    -0.0007
  10 F= -.18393283E+04 E0= -.18393283E+04  d E =-.183933E+04  mag=    -0.0003
  11 F= -.18393315E+04 E0= -.18393315E+04  d E =-.183933E+04  mag=    -0.0002
  12 F= -.18393260E+04 E0= -.18393260E+04  d E =-.183933E+04  mag=     0.0010
  13 F= -.18393290E+04 E0= -.18393290E+04  d E =-.183933E+04  mag=    -0.0001
  14 F= -.18393190E+04 E0= -.18393190E+04  d E =-.183932E+04  mag=     0.0002
  15 F= -.18393326E+04 E0= -.18393326E+04  d E =-.183933E+04  mag=    -0.0006
  16 F= -.18393319E+04 E0= -.18393319E+04  d E =-.183933E+04  mag=     0.0001
   1 F= -.18393336E+04 E0= -.18393336E+04  d E =-.114127E-32  mag=    -0.0000

       N       E                     dE             d eps       ncg     rms          rms(c)
...
DAV:   5    -0.183933993946E+04    0.53611E-02   -0.98053E-02  2120   0.492E-01    0.560E-01
DAV:   6    -0.183933768216E+04    0.22573E-02   -0.13213E-02  2344   0.237E-01    0.343E-01
DAV:   7    -0.183933577265E+04    0.19095E-02   -0.24624E-03  1792   0.136E-01    0.176E-01
DAV:   8    -0.183933399831E+04    0.17743E-02   -0.38625E-03  1656   0.142E-01    0.641E-02
DAV:   9    -0.183933358115E+04    0.41716E-03   -0.24613E-03  1888   0.103E-01    0.136E-01
DAV:  10    -0.183933361231E+04   -0.31163E-04   -0.10855E-03  1536   0.463E-02
   1 F= -.18393336E+04 E0= -.18393336E+04  d E =-.114127E-32  mag=    -0.0000

  free  energy   TOTEN  =     -1839.33361231 eV
  energy  without entropy=    -1839.33361231  energy(sigma->0) =    -1839.33361231
```

At this charge every ion could keep its nominal one. It started from the perfect crystal's positions, slightly shaken. In 18 steps F fell by 0.43 eV, E0 ended at −1839.3336 eV, and the largest force ended at 0.026 eV/Å. The cell's moment is 0.00 μB, against 0.00 without the defect.

Its atoms are Li 1, Mg 2 to 5, Fe 6 to 9, Zn 10 to 12, Br 13 to 84, Ag 85 to 88 and Ba 89 to 108. These are the relaxed atoms nearest to the defect, and any others that moved far, with the moments that VASP found in their spheres.

| Atom | From the defect (Å) | Offset x, y, z (Å) | Moved (Å) | Moment (μB) |
|---|---|---|---|---|
| Li1 (the defect's) | 0.00 | 0.00 0.00 0.00 | 0.35 | 0.00 |
| Br26 | 2.56 | −2.52 0.21 −0.44 | 0.28 | −0.02 |
| Br51 | 2.58 | 2.33 1.09 −0.20 | 0.25 | 0.00 |
| Br27 | 2.65 | −0.36 0.78 2.50 | 0.16 | 0.00 |
| Br16 | 2.65 | 0.77 −2.39 0.83 | 0.18 | 0.01 |
| Br47 | 2.84 | 0.20 −0.90 −2.69 | 0.12 | 0.00 |
| Br25 | 3.75 | −0.66 3.69 0.17 | 0.07 | −0.01 |
| Br41 | 4.19 | −2.32 −3.42 −0.71 | 0.05 | 0.08 |
| Ba100 | 4.28 | 1.88 3.06 2.33 | 0.10 | 0.00 |
| Br28 | 4.40 | −2.41 −2.37 2.81 | 0.05 | 0.00 |
| Ba103 | 4.46 | 4.16 −1.43 0.71 | 0.09 | 0.00 |
| Br32 | 4.55 | −0.65 2.55 −3.72 | 0.06 | −0.01 |
| Ba97 | 4.60 | −2.70 −0.07 −3.71 | 0.12 | 0.00 |
| Ba91 | 4.63 | 0.61 −1.74 4.25 | 0.09 | 0.00 |
| Ag85 | 4.73 | −2.81 1.68 3.42 | 0.52 | 0.00 |

VASP's levels round the last filled one were these, in eV.

```
 spin component 1
 k-point     1 :       0.2300   -0.2300    0.2080
  band No.  band energies     occupation
    408       0.2254      1.00000
    409       0.3015      1.00000
    410       0.6074      1.00000
    411       0.6587      1.00000
    412       0.6899      1.00000
    413       0.8108      1.00000
    414       1.9625      0.00000
    415       1.9800      0.00000
    416       2.0059      0.00000
    417       2.1147      0.00000
    418       2.1285      0.00000
    419       2.1801      0.00000
 spin component 2
 k-point     1 :       0.2300   -0.2300    0.2080
  band No.  band energies     occupation
    408       0.2160      1.00000
    409       0.3931      1.00000
    410       0.6083      1.00000
    411       0.6636      1.00000
    412       0.6837      1.00000
    413       0.8152      1.00000
    414       1.9683      0.00000
    415       1.9795      0.00000
    416       2.0180      0.00000
    417       2.0414      0.00000
    418       2.1174      0.00000
    419       2.1332      0.00000
```

The mean potential at the atoms differs from the perfect cell's so that +0.003 eV is added to each, and the perfect cell's highest filled level, 0.696 eV, is taken away. The shares are from VASP's projections on the atoms.

| Spin | Band | Level (eV) | Filling | Atoms spanned | Largest shares |
|---|---|---|---|---|---|
| up | 413 | 0.12 | 1.00 | 3.6 | Ag85 47%, Br27 17%, Br14 15% |
| up | 414 | 1.27 | 0.00 | 1.5 | Fe9 80%, Br75 8%, Fe7 3% |
| down | 413 | 0.12 | 1.00 | 3.6 | Ag85 47%, Br27 17%, Br14 15% |
| down | 414 | 1.27 | 0.00 | 1.7 | Fe6 76%, Br21 10%, Fe8 5% |

VASP's potentials at the atoms were these, in eV.

```
       1 -29.4961       2 -43.4967       3 -43.4368       4 -43.4927       5 -43.4981
       6 -55.9121       7 -55.8263       8 -55.8914       9 -55.9087      10 -42.9203
      11 -42.8998      12 -42.9275      13 -68.6658      14 -68.1046      15 -68.3928
      16 -68.1267      17 -68.0962      18 -68.3556      19 -68.3871      20 -68.1761
      21 -68.6120      22 -68.0691      23 -68.8599      24 -68.7170      25 -67.9672
      26 -67.5435      27 -67.8673      28 -68.2777      29 -67.9813      30 -68.6134
      31 -68.6888      32 -68.2560      33 -68.4294      34 -68.7665      35 -68.1314
      36 -68.3252      37 -68.3263      38 -68.3261      39 -68.5954      40 -68.0361
      41 -68.8132      42 -68.6927      43 -68.0075      44 -68.3826      45 -68.4498
      46 -68.4476      47 -68.0608      48 -68.6904      49 -68.6297      50 -68.2401
      51 -67.4733      52 -68.6899      53 -68.0645      54 -68.3647      55 -68.3704
      56 -68.2496      57 -68.6087      58 -68.0296      59 -68.8732      60 -68.7276
      61 -68.0361      62 -68.3694      63 -68.4336      64 -68.3953      65 -68.0483
      66 -68.6824      67 -68.7053      68 -68.3047      69 -68.4248      70 -68.7302
      71 -68.0684      72 -68.3335      73 -68.4705      74 -68.3004      75 -68.6051
      76 -68.0507      77 -68.8340      78 -68.7184      79 -67.9386      80 -68.3894
      81 -68.4763      82 -68.4342      83 -68.0295      84 -68.7432      85 -80.6545
      86 -80.8412      87 -80.8166      88 -80.8915      89 -43.2130      90 -43.0242
      91 -43.2108      92 -43.0010      93 -43.0485      94 -43.2476      95 -43.0400
      96 -43.3474      97 -43.0370      98 -43.3032      99 -43.2104     100 -42.8313
     101 -43.3443     102 -43.0216     103 -43.0893     104 -43.2675     105 -43.0261
     106 -43.3973     107 -43.0797     108 -43.2873
```

The point-charge model gives +0.132 eV for the images. Beyond 6.96 Å the 65 far atoms' potentials differ from the model's by +0.003 V, with a scatter of 0.033 V. So E_corr = 0.132 − (−1)(0.003) = +0.136 eV.

E_defect − E_perfect = −1839.3336 − (−1846.2724) = 6.939 eV.

With the second sampling of k the same atoms gave this.

```
   1 F= -.18393255E+04 E0= -.18393255E+04  d E =-.272328E-17  mag=    -0.0001
```

There the difference is −1839.3255 − (−1846.2641) = 6.939 eV. The error bar is √(0.000² + 0.033² + 0.003²), which is rounded to 0.04 eV.

Against the pure elements, with E_F = 0, E_f = 6.939 + (0.136) + (−8.558) − (−2.315) + (−1)(0.730) = 0.10 ± 0.04 eV. It becomes 0.10 + (−2.99) − (−3.52) = 0.64 eV when Br-rich and 0.10 + (−2.47) − (−3.27) = 0.90 eV when Br-poor.

##### Its transition levels

Only charge −1 counts as a state of its own, so no level is found.

#### The Se-on-Br substitute, on site Br9

##### Charge +1

VASP printed this energy after each step of the relaxation, in eV, and then these last iterations.

```
   1 F= -.18462800E+04 E0= -.18462746E+04  d E =-.109297E-01  mag=    -1.9940
   1 F= -.18463347E+04 E0= -.18463290E+04  d E =-.184633E+04  mag=    -2.1631
   2 F= -.18463514E+04 E0= -.18463451E+04  d E =-.184635E+04  mag=    -1.5653
   3 F= -.18463749E+04 E0= -.18463706E+04  d E =-.184637E+04  mag=    -1.5659
   4 F= -.18464626E+04 E0= -.18464626E+04  d E =-.184646E+04  mag=    -1.4257
   5 F= -.18464842E+04 E0= -.18464842E+04  d E =-.184648E+04  mag=    -1.4842
   6 F= -.18464084E+04 E0= -.18464066E+04  d E =-.184641E+04  mag=    -1.9582
   7 F= -.18464257E+04 E0= -.18464256E+04  d E =-.184643E+04  mag=    -1.7056
   1 F= -.18464528E+04 E0= -.18464527E+04  d E =-.196759E-03  mag=    -1.9998
   1 F= -.18464812E+04 E0= -.18464812E+04  d E =-.157203E-12  mag=    -2.0000
   1 F= -.18464911E+04 E0= -.18464911E+04  d E =-.673811E-20  mag=    -2.0011
   1 F= -.18465117E+04 E0= -.18465117E+04  d E =-.104754E-17  mag=    -2.0000
   1 F= -.18465206E+04 E0= -.18465206E+04  d E =-.964436E-17  mag=    -1.9762
   1 F= -.18465304E+04 E0= -.18465304E+04  d E =-.224327E-16  mag=    -1.9999
   1 F= -.18465351E+04 E0= -.18465351E+04  d E =-.157343E-16  mag=    -1.9996
   1 F= -.18465445E+04 E0= -.18465445E+04  d E =-.594107E-20  mag=    -2.0000
   1 F= -.18465268E+04 E0= -.18465268E+04  d E =-.184439E-11  mag=    -2.0001
   1 F= -.18465550E+04 E0= -.18465550E+04  d E =-.878120E-30  mag=    -1.9998
   1 F= -.18465556E+04 E0= -.18465556E+04  d E =-.614706E-30  mag=    -2.0001

       N       E                     dE             d eps       ncg     rms          rms(c)
...
DAV:  10    -0.184656858952E+04    0.46140E-02   -0.10115E-01  1832   0.496E-01    0.513E-01
DAV:  11    -0.184656287856E+04    0.57110E-02   -0.97997E-03  2256   0.270E-01    0.448E-01
DAV:  12    -0.184655553819E+04    0.73404E-02   -0.14420E-02  2592   0.483E-01    0.258E-01
DAV:  13    -0.184655494098E+04    0.59721E-03   -0.14235E-02  1824   0.243E-01    0.216E-01
DAV:  14    -0.184655557229E+04   -0.63131E-03   -0.66355E-03  1672   0.126E-01    0.161E-01
DAV:  15    -0.184655556644E+04    0.58560E-05   -0.68794E-04  1144   0.687E-02
   1 F= -.18465556E+04 E0= -.18465556E+04  d E =-.614706E-30  mag=    -2.0001

  free  energy   TOTEN  =     -1846.55556644 eV
  energy  without entropy=    -1846.55556644  energy(sigma->0) =    -1846.55556644
```

It has 2 holes more than the nominal charges would give. It started from the neutral state's atoms. In 19 steps F fell by 0.28 eV, E0 ended at −1846.5556 eV, and the largest force ended at 0.084 eV/Å. The cell's moment is −2.00 μB, against 0.00 without the defect.

Its atoms are Mg 1 to 4, Fe 5 to 8, Zn 9 to 12, Se 13, Br 14 to 84, Ag 85 to 88 and Ba 89 to 108. These are the relaxed atoms nearest to the defect, and any others that moved far, with the moments that VASP found in their spheres.

| Atom | From the defect (Å) | Offset x, y, z (Å) | Moved (Å) | Moment (μB) |
|---|---|---|---|---|
| Se13 (the defect's) | 0.00 | 0.00 0.00 0.00 | 0.35 | −0.62 |
| Fe5 | 2.37 | −0.91 2.19 −0.05 | 0.15 | 3.91 |
| Br15 | 2.87 | 2.57 −0.04 −1.27 | 0.59 | −0.20 |
| Br44 | 3.22 | 1.40 −2.39 1.64 | 0.21 | −0.06 |
| Br14 | 3.39 | −2.68 1.35 −1.58 | 0.32 | 0.03 |
| Ba92 | 3.70 | 1.08 −3.10 −1.70 | 0.30 | 0.00 |
| Br30 | 3.71 | 0.45 3.16 −1.88 | 0.12 | 0.10 |
| Br21 | 3.80 | −0.43 −0.68 −3.71 | 0.13 | −0.01 |
| Br73 | 3.82 | −0.32 0.37 3.79 | 0.14 | −0.03 |
| Br77 | 3.86 | 0.57 3.49 1.54 | 0.12 | 0.09 |
| Br42 | 3.96 | −2.69 2.34 1.74 | 0.11 | 0.08 |
| Br43 | 4.07 | 3.11 1.00 2.42 | 0.08 | 0.00 |
| Br33 | 4.17 | −3.33 −1.62 1.92 | 0.05 | 0.00 |
| Ag85 | 4.41 | 2.21 0.90 −3.71 | 0.30 | −0.02 |

VASP's levels round the last filled one were these, in eV.

```
 spin component 1
 k-point     1 :       0.2300   -0.2300    0.2080
  band No.  band energies     occupation
    411       0.1608      1.00000
    412       0.1984      1.00000
    413       0.4769      1.00000
    414       0.7110      1.00000
    415       0.7388      1.00000
    416       0.7876      1.00000
    417       1.1393      0.00000
    418       1.6209      0.00000
    419       2.0206      0.00000
    420       2.0476      0.00000
    421       2.0649      0.00000
    422       2.0947      0.00000
 spin component 2
 k-point     1 :       0.2300   -0.2300    0.2080
  band No.  band energies     occupation
    413       0.1630      1.00000
    414       0.2083      1.00000
    415       0.5447      1.00000
    416       0.7153      1.00000
    417       0.7432      1.00000
    418       0.7837      1.00000
    419       1.8034      0.00000
    420       2.0514      0.00000
    421       2.0756      0.00000
    422       2.1231      0.00000
    423       2.1402      0.00000
    424       2.2302      0.00000
```

The mean potential at the atoms differs from the perfect cell's so that −0.006 eV is added to each, and the perfect cell's highest filled level, 0.696 eV, is taken away. The shares are from VASP's projections on the atoms.

| Spin | Band | Level (eV) | Filling | Atoms spanned | Largest shares |
|---|---|---|---|---|---|
| up | 416 | 0.09 | 1.00 | 3.4 | Ag87 51%, Br50 12%, Br55 11% |
| up | 417 | 0.44 | 0.00 | 2.6 | Se13 61%, Br44 10%, Br14 8% |
| up | 418 | 0.92 | 0.00 | 2.6 | Se13 54%, Br15 31%, Ag85 3% |
| down | 418 | 0.08 | 1.00 | 3.5 | Ag87 50%, Br50 12%, Br55 10% |
| down | 419 | 1.10 | 0.00 | 1.7 | Fe5 75%, Se13 12%, Br15 3% |

VASP's potentials at the atoms were these, in eV.

```
       1 -43.4284       2 -43.3888       3 -43.4312       4 -43.4453       5 -55.7659
       6 -55.8779       7 -55.8055       8 -55.8315       9 -42.9013      10 -42.9265
      11 -42.7805      12 -42.8204      13 -62.0424      14 -68.8752      15 -69.1750
      16 -68.2700      17 -68.6852      18 -68.1177      19 -68.2951      20 -68.3776
      21 -68.2635      22 -68.0673      23 -68.8053      24 -68.6332      25 -67.9372
      26 -68.3820      27 -68.6468      28 -68.3870      29 -68.0652      30 -68.6321
      31 -68.6031      32 -68.1810      33 -68.3742      34 -68.6333      35 -68.0175
      36 -68.2829      37 -68.3597      38 -68.2318      39 -68.5510      40 -68.0131
      41 -68.6995      42 -68.7382      43 -67.9755      44 -68.7099      45 -68.4041
      46 -68.3737      47 -67.9048      48 -68.6945      49 -68.5955      50 -68.1236
      51 -68.3356      52 -68.6370      53 -68.0722      54 -68.3342      55 -68.3196
      56 -68.1111      57 -68.4848      58 -67.9773      59 -68.7268      60 -68.5717
      61 -67.9054      62 -68.2529      63 -68.3128      64 -68.3450      65 -67.9009
      66 -68.5784      67 -68.5781      68 -68.1338      69 -68.3146      70 -68.6050
      71 -68.0069      72 -68.2852      73 -68.5456      74 -68.2111      75 -68.5028
      76 -68.0372      77 -68.8894      78 -68.6536      79 -67.9364      80 -68.2504
      81 -68.4055      82 -68.3550      83 -67.9610      84 -68.6208      85 -80.9716
      86 -80.7557      87 -80.6907      88 -80.8247      89 -43.1587      90 -42.9408
      91 -43.1967      92 -43.0380      93 -43.1690      94 -43.1899      95 -42.8844
      96 -43.2413      97 -43.0055      98 -43.2139      99 -43.1738     100 -42.9668
     101 -43.2352     102 -42.9109     103 -43.2039     104 -43.0844     105 -42.9139
     106 -43.2658     107 -42.9474     108 -43.1793
```

The point-charge model gives +0.132 eV for the images. Beyond 6.96 Å the 61 far atoms' potentials differ from the model's by +0.003 V, with a scatter of 0.046 V. So E_corr = 0.132 − (+1)(0.003) = +0.129 eV.

E_defect − E_perfect = −1846.5556 − (−1846.2724) = −0.283 eV.

With the second sampling of k the same atoms gave this.

```
   1 F= -.18465473E+04 E0= -.18465473E+04  d E =-.897064E-26  mag=    -1.9999
```

There the difference is −1846.5473 − (−1846.2641) = −0.283 eV. The error bar is √(0.000² + 0.046² + 0.011²), which is rounded to 0.05 eV.

Against the pure elements, with E_F = 0, E_f = −0.283 + (0.129) + (−13.062) − (−14.157) + (+1)(0.730) = 1.67 ± 0.05 eV. It becomes 1.67 + (0.04) − (0.00) = 1.71 eV when Br-rich and 1.67 + (−0.22) − (0.00) = 1.45 eV when Br-poor.

##### Charge 0

VASP printed this energy after each step of the relaxation, in eV, and then these last iterations.

```
   1 F= -.18452263E+04 E0= -.18452263E+04  d E =-.281109E-35  mag=    -1.0010
   1 F= -.18453883E+04 E0= -.18453883E+04  d E =-.184539E+04  mag=    -1.0001
   2 F= -.18455119E+04 E0= -.18455119E+04  d E =-.184551E+04  mag=    -1.0000
   3 F= -.18455611E+04 E0= -.18455611E+04  d E =-.184556E+04  mag=    -0.9999
   4 F= -.18455907E+04 E0= -.18455907E+04  d E =-.184559E+04  mag=    -0.9999
   5 F= -.18456044E+04 E0= -.18456044E+04  d E =-.184560E+04  mag=    -1.0002
   6 F= -.18456097E+04 E0= -.18456097E+04  d E =-.184561E+04  mag=    -1.0001
   7 F= -.18456120E+04 E0= -.18456120E+04  d E =-.184561E+04  mag=    -1.0001
   8 F= -.18456121E+04 E0= -.18456121E+04  d E =-.184561E+04  mag=    -0.9997
   9 F= -.18456084E+04 E0= -.18456084E+04  d E =-.184561E+04  mag=    -0.9999
  10 F= -.18456120E+04 E0= -.18456120E+04  d E =-.184561E+04  mag=    -1.0002
  11 F= -.18455952E+04 E0= -.18455952E+04  d E =-.184560E+04  mag=    -1.0006
  12 F= -.18456128E+04 E0= -.18456128E+04  d E =-.184561E+04  mag=    -1.0000
  13 F= -.18456077E+04 E0= -.18456077E+04  d E =-.184561E+04  mag=    -0.9999
   1 F= -.18456079E+04 E0= -.18456079E+04  d E =-.305383E-39  mag=    -1.0000

       N       E                     dE             d eps       ncg     rms          rms(c)
DAV:   1    -0.184561164723E+04   -0.18456E+04   -0.86900E-03  2040   0.476E-01    0.689E-01
DAV:   2    -0.184560775396E+04    0.38933E-02   -0.10918E-02  1976   0.535E-01    0.390E-01
DAV:   3    -0.184560777232E+04   -0.18363E-04   -0.76219E-04  1128   0.114E-01    0.120E-01
DAV:   4    -0.184560786431E+04   -0.91990E-04   -0.18149E-04  1016   0.416E-02
   1 F= -.18456079E+04 E0= -.18456079E+04  d E =-.305383E-39  mag=    -1.0000

  free  energy   TOTEN  =     -1845.60786431 eV
  energy  without entropy=    -1845.60786431  energy(sigma->0) =    -1845.60786431
```

It has 1 hole more than the nominal charges would give. It started from PET-MAD's structure, with the bonds round one or two ions bent to hold the extra charge, slightly shaken. In 15 steps F fell by 0.38 eV, E0 ended at −1845.6079 eV, and the largest force ended at 0.119 eV/Å. The cell's moment is −1.00 μB, against 0.00 without the defect.

Its atoms are Mg 1 to 4, Fe 5 to 8, Zn 9 to 12, Se 13, Br 14 to 84, Ag 85 to 88 and Ba 89 to 108. These are the relaxed atoms nearest to the defect, and any others that moved far, with the moments that VASP found in their spheres.

| Atom | From the defect (Å) | Offset x, y, z (Å) | Moved (Å) | Moment (μB) |
|---|---|---|---|---|
| Se13 (the defect's) | 0.00 | 0.00 0.00 0.00 | 0.23 | −0.18 |
| Fe5 | 2.28 | −0.53 2.22 −0.14 | 0.21 | 3.88 |
| Br44 | 3.19 | 1.79 −2.12 1.57 | 0.19 | −0.05 |
| Br14 | 3.32 | −2.36 1.58 −1.71 | 0.32 | 0.01 |
| Ba92 | 3.48 | 1.45 −2.61 −1.79 | 0.08 | 0.01 |
| Br33 | 3.74 | −2.99 −1.34 1.80 | 0.02 | 0.00 |
| Br15 | 3.77 | 3.43 0.04 −1.57 | 0.06 | 0.01 |
| Br73 | 3.84 | 0.06 0.67 3.78 | 0.02 | −0.01 |
| Br42 | 3.88 | −2.37 2.61 1.63 | 0.05 | 0.07 |
| Br30 | 3.93 | 0.80 3.29 −2.00 | 0.03 | 0.09 |
| Br21 | 3.93 | −0.12 −0.39 −3.91 | 0.06 | 0.00 |
| Br77 | 4.02 | 0.93 3.65 1.40 | 0.05 | 0.07 |
| Br22 | 4.20 | −1.21 −3.98 −0.54 | 0.08 | −0.01 |
| Br43 | 4.35 | 3.48 1.22 2.30 | 0.03 | 0.00 |

VASP's levels round the last filled one were these, in eV.

```
 spin component 1
 k-point     1 :       0.2300   -0.2300    0.2080
  band No.  band energies     occupation
    412       0.2813      1.00000
    413       0.5901      1.00000
    414       0.6744      1.00000
    415       0.7043      1.00000
    416       0.7315      1.00000
    417       0.7509      1.00000
    418       1.6884      0.00000
    419       2.0047      0.00000
    420       2.0173      0.00000
    421       2.0343      0.00000
    422       2.0449      0.00000
    423       2.1513      0.00000
 spin component 2
 k-point     1 :       0.2300   -0.2300    0.2080
  band No.  band energies     occupation
    413       0.2388      1.00000
    414       0.3530      1.00000
    415       0.6769      1.00000
    416       0.6990      1.00000
    417       0.7109      1.00000
    418       0.7519      1.00000
    419       2.0113      0.00000
    420       2.0409      0.00000
    421       2.1553      0.00000
    422       2.1821      0.00000
    423       2.2405      0.00000
    424       2.3312      0.00000
```

The mean potential at the atoms differs from the perfect cell's so that −0.008 eV is added to each, and the perfect cell's highest filled level, 0.696 eV, is taken away. The shares are from VASP's projections on the atoms.

| Spin | Band | Level (eV) | Filling | Atoms spanned | Largest shares |
|---|---|---|---|---|---|
| up | 417 | 0.05 | 1.00 | 5.1 | Ag85 41%, Br15 10%, Br20 9% |
| up | 418 | 0.98 | 0.00 | 2.3 | Se13 65%, Br14 11%, Br44 9% |
| down | 418 | 0.05 | 1.00 | 3.9 | Ag85 47%, Br15 11%, Br20 11% |
| down | 419 | 1.31 | 0.00 | 1.4 | Fe7 83%, Br57 9% |

E_defect − E_perfect = −1845.6079 − (−1846.2724) = 0.665 eV.

With the second sampling of k the same atoms gave this.

```
   1 F= -.18456002E+04 E0= -.18456002E+04  d E =-.117987E-20  mag=    -1.0001
```

There the difference is −1845.6002 − (−1846.2641) = 0.664 eV. The error bar is √(0.001² + 0.011²), which is rounded to 0.01 eV.

Against the pure elements, with E_F = 0, E_f = 0.665 + (−13.062) − (−14.157) = 1.76 ± 0.01 eV. It becomes 1.76 + (0.04) − (0.00) = 1.80 eV when Br-rich and 1.76 + (−0.22) − (0.00) = 1.54 eV when Br-poor.

##### Its transition levels

Its lowest states cross where E_F = (1.76 − (1.67))/1 = 0.09 eV, from +1 to 0. This leaves out charge −1, for which no run reached a usable energy, and which could add a level or replace one.

#### The Sc-on-Mg substitute, on site Mg1

##### Charge +1

VASP printed this energy after each step of the relaxation, in eV, and then these last iterations.

```
   1 F= -.18564602E+04 E0= -.18564602E+04  d E =-.357805E-15  mag=     0.0000
   1 F= -.18566124E+04 E0= -.18566124E+04  d E =-.185661E+04  mag=     0.0026
   2 F= -.18567166E+04 E0= -.18567166E+04  d E =-.185672E+04  mag=    -0.0009
   3 F= -.18567470E+04 E0= -.18567470E+04  d E =-.185675E+04  mag=     0.0017
   4 F= -.18567640E+04 E0= -.18567640E+04  d E =-.185676E+04  mag=     0.0021
   5 F= -.18567661E+04 E0= -.18567661E+04  d E =-.185677E+04  mag=     0.0055
   6 F= -.18567688E+04 E0= -.18567688E+04  d E =-.185677E+04  mag=     0.0044
   7 F= -.18567669E+04 E0= -.18567669E+04  d E =-.185677E+04  mag=     0.0014
   8 F= -.18567671E+04 E0= -.18567671E+04  d E =-.185677E+04  mag=     0.0010
   9 F= -.18567678E+04 E0= -.18567678E+04  d E =-.185677E+04  mag=     0.0016
  10 F= -.18567691E+04 E0= -.18567691E+04  d E =-.185677E+04  mag=    -0.0007
  11 F= -.18567717E+04 E0= -.18567717E+04  d E =-.185677E+04  mag=     0.0013
  12 F= -.18567720E+04 E0= -.18567720E+04  d E =-.185677E+04  mag=    -0.0008
   1 F= -.18567720E+04 E0= -.18567720E+04  d E =-.443350E-19  mag=    -0.0000

       N       E                     dE             d eps       ncg     rms          rms(c)
DAV:   1    -0.185677212265E+04   -0.18568E+04   -0.62184E-03  2208   0.282E-01    0.110E-01
DAV:   2    -0.185677226566E+04   -0.14300E-03   -0.28720E-03  1784   0.930E-02    0.800E-02
DAV:   3    -0.185677216997E+04    0.95689E-04   -0.13541E-04   896   0.387E-02    0.636E-02
DAV:   4    -0.185677203517E+04    0.13480E-03   -0.11731E-04   896   0.358E-02
   1 F= -.18567720E+04 E0= -.18567720E+04  d E =-.443350E-19  mag=    -0.0000

  free  energy   TOTEN  =     -1856.77203517 eV
  energy  without entropy=    -1856.77203517  energy(sigma->0) =    -1856.77203517
```

At this charge every ion could keep its nominal one. It started from the perfect crystal's positions, slightly shaken. In 14 steps F fell by 0.31 eV, E0 ended at −1856.7720 eV, and the largest force ended at 0.094 eV/Å. The cell's moment is 0.00 μB, against 0.00 without the defect.

Its atoms are Mg 1 to 3, Sc 4, Fe 5 to 8, Zn 9 to 12, Br 13 to 84, Ag 85 to 88 and Ba 89 to 108. These are the relaxed atoms nearest to the defect, and any others that moved far, with the moments that VASP found in their spheres.

| Atom | From the defect (Å) | Offset x, y, z (Å) | Moved (Å) | Moment (μB) |
|---|---|---|---|---|
| Sc4 (the defect's) | 0.00 | 0.00 0.00 0.00 | 0.26 | 0.00 |
| Br25 | 2.58 | 1.55 −1.56 −1.36 | 0.05 | 0.00 |
| Br19 | 2.59 | −1.78 −1.87 0.22 | 0.24 | 0.00 |
| Br18 | 2.59 | 1.23 −0.59 2.20 | 0.12 | 0.00 |
| Br46 | 2.66 | −1.13 2.05 1.27 | 0.07 | 0.00 |
| Br23 | 2.68 | −1.04 0.96 −2.27 | 0.05 | −0.06 |
| Br34 | 2.89 | 1.95 2.01 −0.70 | 0.18 | 0.00 |
| Ag85 | 4.26 | −1.01 −3.50 2.19 | 0.07 | 0.01 |
| Ba96 | 4.44 | 1.93 2.73 2.92 | 0.23 | 0.00 |
| Ba94 | 4.56 | 2.13 0.32 −4.02 | 0.12 | 0.00 |
| Fe6 | 4.69 | −2.61 −0.39 −3.88 | 0.07 | −4.00 |
| Zn10 | 4.70 | 1.20 4.38 −1.20 | 0.08 | 0.00 |
| Br39 | 4.73 | −1.84 −2.57 −3.53 | 0.03 | −0.21 |
| Br24 | 4.78 | −4.32 −0.12 −2.05 | 0.03 | −0.09 |

VASP's levels round the last filled one were these, in eV.

```
 spin component 1
 k-point     1 :       0.2300   -0.2300    0.2080
  band No.  band energies     occupation
    417       0.1487      1.00000
    418       0.1753      1.00000
    419       0.5862      1.00000
    420       0.7220      1.00000
    421       0.7456      1.00000
    422       0.7622      1.00000
    423       1.9762      0.00000
    424       2.0247      0.00000
    425       2.0296      0.00000
    426       2.0710      0.00000
    427       2.1451      0.00000
    428       2.1803      0.00000
 spin component 2
 k-point     1 :       0.2300   -0.2300    0.2080
  band No.  band energies     occupation
    417       0.1389      1.00000
    418       0.1768      1.00000
    419       0.5818      1.00000
    420       0.7242      1.00000
    421       0.7433      1.00000
    422       0.7639      1.00000
    423       2.0354      0.00000
    424       2.0436      0.00000
    425       2.0707      0.00000
    426       2.0853      0.00000
    427       2.1812      0.00000
    428       2.1934      0.00000
```

The mean potential at the atoms differs from the perfect cell's so that −0.013 eV is added to each, and the perfect cell's highest filled level, 0.696 eV, is taken away. The shares are from VASP's projections on the atoms.

| Spin | Band | Level (eV) | Filling | Atoms spanned | Largest shares |
|---|---|---|---|---|---|
| up | 422 | 0.05 | 1.00 | 4.2 | Ag86 45%, Br32 11%, Br37 9% |
| up | 423 | 1.27 | 0.00 | 1.6 | Fe6 79%, Br39 11%, Br31 4% |
| down | 422 | 0.06 | 1.00 | 3.7 | Ag86 48%, Br32 11%, Br37 10% |
| down | 423 | 1.33 | 0.00 | 1.7 | Fe5 76%, Br21 9%, Fe7 6% |

VASP's potentials at the atoms were these, in eV.

```
       1 -43.3823       2 -43.3885       3 -43.3914       4 -54.9083       5 -55.8579
       6 -55.8924       7 -55.8451       8 -55.8582       9 -42.7774      10 -42.9257
      11 -42.7686      12 -42.7883      13 -68.5880      14 -68.1565      15 -68.2937
      16 -68.6105      17 -68.0198      18 -68.7479      19 -68.8353      20 -68.3436
      21 -68.5504      22 -67.9695      23 -69.0695      24 -68.7085      25 -68.4886
      26 -68.2639      27 -68.3636      28 -68.3294      29 -67.9500      30 -68.6424
      31 -68.6879      32 -68.1550      33 -68.3076      34 -69.0217      35 -68.0528
      36 -68.2772      37 -68.3197      38 -68.2242      39 -68.5697      40 -67.9675
      41 -68.7628      42 -68.6261      43 -67.9351      44 -68.3682      45 -68.3955
      46 -68.7420      47 -67.8852      48 -68.6488      49 -68.6094      50 -68.1404
      51 -68.2902      52 -68.5839      53 -67.9855      54 -68.2498      55 -68.3730
      56 -68.2237      57 -68.5127      58 -67.9643      59 -68.7799      60 -68.6673
      61 -67.9194      62 -68.2550      63 -68.3498      64 -68.3102      65 -67.9118
      66 -68.6327      67 -68.6151      68 -68.1990      69 -68.3799      70 -68.6378
      71 -67.9940      72 -68.2440      73 -68.3388      74 -68.1750      75 -68.5475
      76 -67.9578      77 -68.7682      78 -68.6129      79 -67.8921      80 -68.2751
      81 -68.3355      82 -68.3311      83 -67.9401      84 -68.6235      85 -80.8637
      86 -80.7257      87 -80.7453      88 -80.7556      89 -43.1131      90 -42.9929
      91 -43.2473      92 -42.9520      93 -43.1168      94 -43.1991      95 -42.9310
      96 -43.3478      97 -42.9076      98 -43.2161      99 -43.0865     100 -42.9921
     101 -43.2425     102 -42.9150     103 -43.1608     104 -43.1132     105 -42.8828
     106 -43.2150     107 -42.9623     108 -43.1931
```

The point-charge model gives +0.132 eV for the images. Beyond 6.96 Å the 63 far atoms' potentials differ from the model's by −0.006 V, with a scatter of 0.022 V. So E_corr = 0.132 − (+1)(−0.006) = +0.138 eV.

E_defect − E_perfect = −1856.7720 − (−1846.2724) = −10.500 eV.

With the second sampling of k the same atoms gave this.

```
   1 F= -.18567639E+04 E0= -.18567639E+04  d E =-.268688E-19  mag=    -0.0001
```

There the difference is −1856.7639 − (−1846.2641) = −10.500 eV. The error bar is √(0.000² + 0.022² + 0.006²), which is rounded to 0.03 eV.

Against the pure elements, with E_F = 0, E_f = −10.500 + (0.138) + (−4.028) − (−11.085) + (+1)(0.730) = −2.57 ± 0.03 eV. It becomes −2.57 + (−5.10) − (−7.95) = 0.28 eV when Br-rich and −2.57 + (−4.59) − (−7.18) = 0.02 eV when Br-poor.

##### Charge 0

VASP printed this energy after each step of the relaxation, in eV, and then these last iterations.

```
   1 F= -.18546951E+04 E0= -.18546951E+04  d E =-.210180E-12  mag=     1.0000
   1 F= -.18550717E+04 E0= -.18550717E+04  d E =-.185507E+04  mag=     1.0000
   2 F= -.18553686E+04 E0= -.18553686E+04  d E =-.185537E+04  mag=     1.0000
   3 F= -.18553984E+04 E0= -.18553984E+04  d E =-.185540E+04  mag=     1.0000
   4 F= -.18554167E+04 E0= -.18554167E+04  d E =-.185542E+04  mag=     1.0000
   5 F= -.18554188E+04 E0= -.18554188E+04  d E =-.185542E+04  mag=     1.0000
   6 F= -.18554248E+04 E0= -.18554248E+04  d E =-.185542E+04  mag=     1.0000
   7 F= -.18554344E+04 E0= -.18554344E+04  d E =-.185543E+04  mag=     1.0000
   8 F= -.18554425E+04 E0= -.18554425E+04  d E =-.185544E+04  mag=     1.0000
   9 F= -.18554439E+04 E0= -.18554439E+04  d E =-.185544E+04  mag=     1.0000
  10 F= -.18554257E+04 E0= -.18554257E+04  d E =-.185543E+04  mag=     1.0000
  11 F= -.18554777E+04 E0= -.18554777E+04  d E =-.185548E+04  mag=     1.0000
  12 F= -.18552996E+04 E0= -.18552996E+04  d E =-.185530E+04  mag=     1.0000
  13 F= -.18555009E+04 E0= -.18555009E+04  d E =-.185550E+04  mag=     1.0000
  14 F= -.18554787E+04 E0= -.18554787E+04  d E =-.185548E+04  mag=     1.0000
  15 F= -.18555120E+04 E0= -.18555120E+04  d E =-.185551E+04  mag=     1.0000
   1 F= -.18555159E+04 E0= -.18555159E+04  d E =-.927221E-45  mag=     1.0000
   1 F= -.18555120E+04 E0= -.18555120E+04  d E =-.667367E-13  mag=     0.9934
   1 F= -.18555321E+04 E0= -.18555321E+04  d E =-.185553E+04  mag=     1.0000
   2 F= -.18555441E+04 E0= -.18555441E+04  d E =-.185554E+04  mag=     1.0000
   3 F= -.18555544E+04 E0= -.18555544E+04  d E =-.185555E+04  mag=     1.0000
   4 F= -.18555553E+04 E0= -.18555553E+04  d E =-.185556E+04  mag=     1.0000
   5 F= -.18555573E+04 E0= -.18555573E+04  d E =-.185556E+04  mag=     1.0000
   6 F= -.18555600E+04 E0= -.18555600E+04  d E =-.185556E+04  mag=     1.0000
   7 F= -.18555650E+04 E0= -.18555650E+04  d E =-.185556E+04  mag=     1.0000
   8 F= -.18555639E+04 E0= -.18555639E+04  d E =-.185556E+04  mag=     1.0000
   9 F= -.18555598E+04 E0= -.18555598E+04  d E =-.185556E+04  mag=     1.0000
  10 F= -.18555648E+04 E0= -.18555648E+04  d E =-.185556E+04  mag=     1.0000
  11 F= -.18555635E+04 E0= -.18555635E+04  d E =-.185556E+04  mag=     1.0000
  12 F= -.18555689E+04 E0= -.18555689E+04  d E =-.185557E+04  mag=     1.0000
  13 F= -.18555682E+04 E0= -.18555682E+04  d E =-.185557E+04  mag=     1.0000
  14 F= -.18555697E+04 E0= -.18555697E+04  d E =-.185557E+04  mag=     1.0000
   1 F= -.18555704E+04 E0= -.18555704E+04  d E =-.176602E-40  mag=     1.0000

       N       E                     dE             d eps       ncg     rms          rms(c)
...
DAV:   9    -0.185557380192E+04    0.26189E-02   -0.25807E-02  1968   0.291E-01    0.272E-01
DAV:  10    -0.185557352482E+04    0.27709E-03   -0.85468E-03  2128   0.146E-01    0.228E-01
DAV:  11    -0.185557186395E+04    0.16609E-02   -0.12054E-03  1440   0.139E-01    0.176E-01
DAV:  12    -0.185556989363E+04    0.19703E-02   -0.87853E-03  2264   0.305E-01    0.105E-01
DAV:  13    -0.185557040364E+04   -0.51001E-03   -0.61833E-03  1832   0.112E-01    0.951E-02
DAV:  14    -0.185557041837E+04   -0.14728E-04   -0.31507E-04   896   0.521E-02
   1 F= -.18555704E+04 E0= -.18555704E+04  d E =-.176602E-40  mag=     1.0000

  free  energy   TOTEN  =     -1855.57041837 eV
  energy  without entropy=    -1855.57041837  energy(sigma->0) =    -1855.57041837
```

It has 1 electron more than the nominal charges would give. It started from PET-MAD's structure, with the bonds round one or two ions bent to hold the extra charge, slightly shaken. In 33 steps F fell by 0.88 eV, E0 ended at −1855.5704 eV, and the largest force ended at 0.096 eV/Å. The cell's moment is 1.00 μB, against 0.00 without the defect.

Its atoms are Mg 1 to 3, Sc 4, Fe 5 to 8, Zn 9 to 12, Br 13 to 84, Ag 85 to 88 and Ba 89 to 108. These are the relaxed atoms nearest to the defect, and any others that moved far, with the moments that VASP found in their spheres.

| Atom | From the defect (Å) | Offset x, y, z (Å) | Moved (Å) | Moment (μB) |
|---|---|---|---|---|
| Sc4 (the defect's) | 0.00 | 0.00 0.00 0.00 | 0.32 | 0.00 |
| Br18 | 2.57 | 1.13 −0.68 2.21 | 0.04 | 0.00 |
| Br25 | 2.59 | 1.52 −1.61 −1.35 | 0.06 | 0.00 |
| Br19 | 2.63 | −1.82 −1.90 0.13 | 0.25 | 0.00 |
| Br46 | 2.64 | −1.23 2.01 1.21 | 0.07 | 0.00 |
| Br23 | 2.67 | −1.07 0.85 −2.29 | 0.08 | −0.02 |
| Br34 | 2.86 | 1.93 1.95 −0.82 | 0.18 | 0.00 |
| Ag85 | 4.19 | −0.96 −3.51 2.08 | 0.16 | 0.01 |
| Ba94 | 4.50 | 1.96 0.28 −4.04 | 0.09 | 0.00 |
| Zn10 | 4.59 | 1.14 4.28 −1.19 | 0.12 | 0.00 |
| Ba100 | 4.67 | 4.09 −2.07 0.91 | 0.14 | 0.00 |
| Fe6 | 4.72 | −2.60 −0.53 −3.91 | 0.14 | −3.67 |
| Br71 | 4.80 | 4.36 1.06 1.71 | 0.21 | 0.00 |
| Br30 | 4.81 | −2.57 −1.42 3.80 | 0.06 | 0.11 |
| Br39 | 5.25 | −2.19 −2.94 −3.75 | 0.51 | −0.05 |
| Ba96 | 5.52 | 2.08 3.45 3.78 | 1.41 | 0.00 |

VASP's levels round the last filled one were these, in eV.

```
 spin component 1
 k-point     1 :       0.2300   -0.2300    0.2080
  band No.  band energies     occupation
    418       0.1769      1.00000
    419       0.6504      1.00000
    420       0.6704      1.00000
    421       0.6864      1.00000
    422       0.8186      1.00000
    423       0.8653      1.00000
    424       2.0196      0.00000
    425       2.0803      0.00000
    426       2.1689      0.00000
    427       2.2478      0.00000
    428       2.3567      0.00000
    429       3.4784      0.00000
 spin component 2
 k-point     1 :       0.2300   -0.2300    0.2080
  band No.  band energies     occupation
    417       0.1958      1.00000
    418       0.3811      1.00000
    419       0.6525      1.00000
    420       0.6709      1.00000
    421       0.6847      1.00000
    422       0.8766      1.00000
    423       1.9807      0.00000
    424       2.0095      0.00000
    425       2.0361      0.00000
    426       2.0478      0.00000
    427       2.1418      0.00000
    428       2.1498      0.00000
```

The mean potential at the atoms differs from the perfect cell's so that −0.043 eV is added to each, and the perfect cell's highest filled level, 0.696 eV, is taken away. The shares are from VASP's projections on the atoms.

| Spin | Band | Level (eV) | Filling | Atoms spanned | Largest shares |
|---|---|---|---|---|---|
| up | 423 | 0.13 | 1.00 | 3.4 | Ag86 51%, Br37 13%, Br32 11% |
| up | 424 | 1.28 | 0.00 | 1.5 | Fe8 81%, Br75 10% |
| down | 422 | 0.14 | 1.00 | 3.5 | Ag86 50%, Br37 13%, Br32 11% |
| down | 423 | 1.24 | 0.00 | 1.5 | Fe7 81%, Br57 10% |

E_defect − E_perfect = −1855.5704 − (−1846.2724) = −9.298 eV.

With the second sampling of k the same atoms gave this.

```
   1 F= -.18555615E+04 E0= -.18555615E+04  d E =-.398642E-29  mag=     1.0000
```

There the difference is −1855.5614 − (−1846.2641) = −9.297 eV. The error bar is √(0.001² + 0.003²), which is rounded to 0.01 eV.

Against the pure elements, with E_F = 0, E_f = −9.298 + (−4.028) − (−11.085) = −2.24 ± 0.01 eV. It becomes −2.24 + (−5.10) − (−7.95) = 0.61 eV when Br-rich and −2.24 + (−4.59) − (−7.18) = 0.35 eV when Br-poor.

##### Its transition levels

Its lowest states cross where E_F = (−2.24 − (−2.57))/1 = 0.33 eV, from +1 to 0. This leaves out charge −1, for which no run reached a usable energy, and which could add a level or replace one.

#### The K-on-Ba substitute, on site Ba3

##### Charge 0

VASP printed this energy after each step of the relaxation, in eV, and then these last iterations.

```
   1 F= -.18214905E+04 E0= -.18214858E+04  d E =-.930648E-02  mag=     0.9917
   1 F= -.18219710E+04 E0= -.18219639E+04  d E =-.142315E-01  mag=     0.5396
   1 F= -.18220255E+04 E0= -.18220179E+04  d E =-.152434E-01  mag=     0.4351
   1 F= -.18220277E+04 E0= -.18220219E+04  d E =-.114527E-01  mag=     0.4453
   1 F= -.18218591E+04 E0= -.18218513E+04  d E =-.182186E+04  mag=     0.5136
   2 F= -.18220195E+04 E0= -.18220122E+04  d E =-.182202E+04  mag=     0.4278
   3 F= -.18220253E+04 E0= -.18220179E+04  d E =-.182203E+04  mag=     0.4682
   4 F= -.18211315E+04 E0= -.18211244E+04  d E =-.182113E+04  mag=     0.4557
   5 F= -.18218939E+04 E0= -.18218862E+04  d E =-.182189E+04  mag=     0.4275
   6 F= -.18218541E+04 E0= -.18218475E+04  d E =-.182185E+04  mag=     0.3721
   7 F= -.18219994E+04 E0= -.18219920E+04  d E =-.182200E+04  mag=     0.3405
   8 F= -.18219994E+04 E0= -.18219921E+04  d E =-.182200E+04  mag=     0.5778
   9 F= -.18218705E+04 E0= -.18218627E+04  d E =-.182187E+04  mag=     0.4409
  10 F= -.18215360E+04 E0= -.18215292E+04  d E =-.182154E+04  mag=     0.7276
  11 F= -.18205491E+04 E0= -.18205440E+04  d E =-.182055E+04  mag=     0.9969
  12 F= -.18217157E+04 E0= -.18217102E+04  d E =-.182172E+04  mag=     1.0000
   1 F= -.18217195E+04 E0= -.18217141E+04  d E =-.108530E-01  mag=     1.0000
   1 F= -.18220297E+04 E0= -.18220240E+04  d E =-.113229E-01  mag=     1.0000

       N       E                     dE             d eps       ncg     rms          rms(c)
DAV:   1    -0.182204388147E+04   -0.18220E+04   -0.15423E-01  1830   0.195E-01    0.232E+00
DAV:   2    -0.182203785755E+04    0.60239E-02   -0.36639E-03  1140   0.123E-01    0.222E+00
DAV:   3    -0.182203421302E+04    0.36445E-02   -0.17468E-03   960   0.778E-02    0.202E+00
DAV:   4    -0.182203161365E+04    0.25994E-02   -0.14314E-03   960   0.663E-02    0.181E+00
DAV:   5    -0.182202967862E+04    0.19350E-02   -0.13949E-03   960   0.589E-02
   1 F= -.18220297E+04 E0= -.18220240E+04  d E =-.113229E-01  mag=     1.0000

  free  energy   TOTEN  =     -1822.02967862 eV
  energy  without entropy=    -1822.01835574  energy(sigma->0) =    -1822.02401718
```

It started from PET-MAD's structure, with the bonds round one or two ions bent to hold the extra charge, slightly shaken. In 18 steps F fell by 0.54 eV, E0 ended at −1822.0240 eV, and the largest force ended at 0.382 eV/Å. The cell's moment is 1.00 μB, against 0.00 without the defect.

Its atoms are Mg 1 to 4, K 5, Fe 6 to 9, Zn 10 to 13, Br 14 to 85, Ag 86 to 89 and Ba 90 to 108. These are the relaxed atoms nearest to the defect, and any others that moved far, with the moments that VASP found in their spheres.

| Atom | From the defect (Å) | Offset x, y, z (Å) | Moved (Å) | Moment (μB) |
|---|---|---|---|---|
| K5 (the defect's) | 0.00 | 0.00 0.00 0.00 | 0.06 | 0.00 |
| Br30 | 3.21 | −1.86 −1.05 2.40 | 0.10 | 0.00 |
| Br54 | 3.33 | 2.68 −1.59 −1.16 | 0.03 | 0.00 |
| Br28 | 3.35 | −1.12 2.66 −1.70 | 0.07 | 0.06 |
| Br37 | 3.47 | −0.80 −3.34 −0.55 | 0.13 | 0.00 |
| Br29 | 3.52 | −3.07 −0.58 −1.61 | 0.06 | 0.00 |
| Br59 | 3.58 | 1.80 −1.73 2.56 | 0.20 | −0.01 |
| Br17 | 3.66 | 0.16 −0.44 −3.63 | 0.05 | 0.01 |
| Br57 | 3.68 | 2.92 2.06 −0.88 | 0.15 | 0.02 |
| Br15 | 4.07 | −2.85 2.50 1.47 | 0.13 | 0.08 |
| Mg2 | 4.36 | −2.06 −2.72 −2.71 | 0.05 | 0.00 |
| Zn10 | 4.43 | −0.70 1.79 −3.98 | 0.09 | 0.00 |
| Br50 | 4.47 | 0.49 4.26 1.24 | 0.04 | 0.12 |
| Ba102 | 4.54 | 4.35 −0.22 1.28 | 0.07 | 0.00 |

VASP's levels round the last filled one were these, in eV.

```
 spin component 1
 k-point     1 :       0.2300   -0.2300    0.2080
  band No.  band energies     occupation
    412       0.0750      1.00000
    413       0.1182      1.00000
    414       0.3952      1.00000
    415       0.4299      1.00000
    416       0.4544      1.00000
    417       0.5070      1.00000
    418       1.9065      0.00000
    419       1.9405      0.00000
    420       1.9597      0.00000
    421       1.9909      0.00000
    422       2.0522      0.00000
    423       2.0960      0.00000
 spin component 2
 k-point     1 :       0.2300   -0.2300    0.2080
  band No.  band energies     occupation
    411       0.0567      1.00000
    412       0.0661      1.00000
    413       0.1076      1.00000
    414       0.5505      0.99746
    415       0.5634      0.97052
    416       0.5834      0.68358
    417       0.5956      0.34844
    418       1.9434      0.00000
    419       1.9494      0.00000
    420       1.9772      0.00000
    421       1.9835      0.00000
    422       2.0835      0.00000
```

The mean potential at the atoms differs from the perfect cell's so that +0.087 eV is added to each, and the perfect cell's highest filled level, 0.696 eV, is taken away. The shares are from VASP's projections on the atoms.

| Spin | Band | Level (eV) | Filling | Atoms spanned | Largest shares |
|---|---|---|---|---|---|
| up | 417 | −0.10 | 1.00 | 4.2 | Ag89 44%, Br69 12%, Br74 11% |
| up | 418 | 1.30 | 0.00 | 1.5 | Fe7 81%, Br40 10% |
| down | 416 | −0.03 | 0.68 | 5.2 | Ag89 40%, Br69 10%, Br74 10% |
| down | 417 | −0.01 | 0.35 | 6 | Ag86 36%, Br15 12%, Br28 9% |

The orbital that holds the hole, or part of it, spans 5.2 atoms and lies near the valence band's edge, so the hole has gone to the band. From this start the defect doesn't localise that carrier, so this isn't counted as a charge state of its own. The carrier is taken as free, which leaves out any weaker binding.

##### Charge −1

VASP printed this energy after each step of the relaxation, in eV, and then these last iterations.

```
   1 F= -.18212299E+04 E0= -.18212299E+04  d E =-.107435E-23  mag=    -0.0000
   1 F= -.18212919E+04 E0= -.18212919E+04  d E =-.182129E+04  mag=    -0.0249
   2 F= -.18214045E+04 E0= -.18214045E+04  d E =-.182140E+04  mag=    -0.0003
   3 F= -.18214151E+04 E0= -.18214151E+04  d E =-.182142E+04  mag=     0.0156
   4 F= -.18214287E+04 E0= -.18214287E+04  d E =-.182143E+04  mag=     0.0014
   5 F= -.18214356E+04 E0= -.18214356E+04  d E =-.182144E+04  mag=    -0.0099
   6 F= -.18214407E+04 E0= -.18214407E+04  d E =-.182144E+04  mag=    -0.0003
   7 F= -.18214472E+04 E0= -.18214472E+04  d E =-.182145E+04  mag=    -0.0023
   8 F= -.18214505E+04 E0= -.18214505E+04  d E =-.182145E+04  mag=    -0.0004
   9 F= -.18214526E+04 E0= -.18214526E+04  d E =-.182145E+04  mag=    -0.0005
  10 F= -.18214530E+04 E0= -.18214530E+04  d E =-.182145E+04  mag=     0.0008
  11 F= -.18214567E+04 E0= -.18214567E+04  d E =-.182146E+04  mag=     0.0015
  12 F= -.18214560E+04 E0= -.18214560E+04  d E =-.182146E+04  mag=     0.0010
  13 F= -.18214471E+04 E0= -.18214471E+04  d E =-.182145E+04  mag=    -0.0001
  14 F= -.18214581E+04 E0= -.18214581E+04  d E =-.182146E+04  mag=    -0.0010
  15 F= -.18214541E+04 E0= -.18214541E+04  d E =-.182145E+04  mag=    -0.0023
  16 F= -.18214597E+04 E0= -.18214597E+04  d E =-.182146E+04  mag=    -0.0002
  17 F= -.18214585E+04 E0= -.18214585E+04  d E =-.182146E+04  mag=    -0.0007
  18 F= -.18214610E+04 E0= -.18214610E+04  d E =-.182146E+04  mag=     0.0004
   1 F= -.18214615E+04 E0= -.18214615E+04  d E =-.305974E-12  mag=    -0.0000

       N       E                     dE             d eps       ncg     rms          rms(c)
...
DAV:   5    -0.182146655653E+04    0.65300E-02   -0.13622E-01  2224   0.593E-01    0.703E-01
DAV:   6    -0.182146518749E+04    0.13690E-02   -0.17122E-02  2352   0.291E-01    0.454E-01
DAV:   7    -0.182146378812E+04    0.13994E-02   -0.33146E-03  1784   0.123E-01    0.235E-01
DAV:   8    -0.182146178509E+04    0.20030E-02   -0.39739E-03  1712   0.136E-01    0.916E-02
DAV:   9    -0.182146147924E+04    0.30585E-03   -0.23836E-03  1792   0.899E-02    0.113E-01
DAV:  10    -0.182146146853E+04    0.10704E-04   -0.75070E-04  1240   0.404E-02
   1 F= -.18214615E+04 E0= -.18214615E+04  d E =-.305974E-12  mag=    -0.0000

  free  energy   TOTEN  =     -1821.46146853 eV
  energy  without entropy=    -1821.46146853  energy(sigma->0) =    -1821.46146853
```

At this charge every ion could keep its nominal one. It started from the perfect crystal's positions, slightly shaken. In 20 steps F fell by 0.23 eV, E0 ended at −1821.4615 eV, and the largest force ended at 0.032 eV/Å. The cell's moment is 0.00 μB, against 0.00 without the defect.

Its atoms are Mg 1 to 4, K 5, Fe 6 to 9, Zn 10 to 13, Br 14 to 85, Ag 86 to 89 and Ba 90 to 108. These are the relaxed atoms nearest to the defect, and any others that moved far, with the moments that VASP found in their spheres.

| Atom | From the defect (Å) | Offset x, y, z (Å) | Moved (Å) | Moment (μB) |
|---|---|---|---|---|
| K5 (the defect's) | 0.00 | 0.00 0.00 0.00 | 0.07 | 0.00 |
| Br30 | 3.24 | −1.84 −1.06 2.44 | 0.15 | 0.00 |
| Br28 | 3.26 | −1.03 2.61 −1.67 | 0.08 | 0.00 |
| Br54 | 3.32 | 2.66 −1.60 −1.18 | 0.02 | 0.00 |
| Br37 | 3.44 | −0.77 −3.31 −0.54 | 0.10 | 0.00 |
| Br29 | 3.48 | −3.04 −0.57 −1.59 | 0.04 | 0.00 |
| Br57 | 3.65 | 2.91 2.02 −0.88 | 0.11 | 0.00 |
| Br17 | 3.69 | 0.17 −0.49 −3.66 | 0.09 | 0.00 |
| Br59 | 3.75 | 1.89 −1.98 2.56 | 0.45 | −0.04 |
| Br15 | 4.04 | −2.82 2.48 1.48 | 0.13 | 0.01 |
| Mg2 | 4.34 | −2.02 −2.70 −2.73 | 0.07 | 0.00 |
| Zn10 | 4.38 | −0.66 1.79 −3.94 | 0.11 | 0.00 |
| Br50 | 4.44 | 0.51 4.24 1.22 | 0.02 | 0.12 |
| Ba102 | 4.55 | 4.36 −0.23 1.26 | 0.08 | 0.00 |

VASP's levels round the last filled one were these, in eV.

```
 spin component 1
 k-point     1 :       0.2300   -0.2300    0.2080
  band No.  band energies     occupation
    412       0.0912      1.00000
    413       0.1170      1.00000
    414       0.5954      1.00000
    415       0.6559      1.00000
    416       0.6648      1.00000
    417       0.7200      1.00000
    418       1.8837      0.00000
    419       1.9269      0.00000
    420       2.0004      0.00000
    421       2.0354      0.00000
    422       2.0490      0.00000
    423       2.1117      0.00000
 spin component 2
 k-point     1 :       0.2300   -0.2300    0.2080
  band No.  band energies     occupation
    412       0.0745      1.00000
    413       0.0944      1.00000
    414       0.5961      1.00000
    415       0.6570      1.00000
    416       0.6658      1.00000
    417       0.7153      1.00000
    418       1.9237      0.00000
    419       1.9387      0.00000
    420       1.9698      0.00000
    421       1.9766      0.00000
    422       2.0794      0.00000
    423       2.0867      0.00000
```

The mean potential at the atoms differs from the perfect cell's so that +0.065 eV is added to each, and the perfect cell's highest filled level, 0.696 eV, is taken away. The shares are from VASP's projections on the atoms.

| Spin | Band | Level (eV) | Filling | Atoms spanned | Largest shares |
|---|---|---|---|---|---|
| up | 417 | 0.09 | 1.00 | 4.2 | Ag88 45%, Br56 11%, Br51 10% |
| up | 418 | 1.25 | 0.00 | 1.5 | Fe7 82%, Br40 10% |
| down | 417 | 0.08 | 1.00 | 4.2 | Ag88 45%, Br56 10%, Br51 10% |
| down | 418 | 1.29 | 0.00 | 1.6 | Fe8 79%, Br58 9%, Fe6 3% |

VASP's potentials at the atoms were these, in eV.

```
       1 -43.5424       2 -43.4828       3 -43.5023       4 -43.5533       5 -14.9830
       6 -55.9395       7 -55.9908       8 -55.9444       9 -55.9601      10 -42.8297
      11 -42.9378      12 -42.9687      13 -42.9588      14 -68.7283      15 -68.1409
      16 -68.4523      17 -68.5665      18 -68.1371      19 -68.3908      20 -68.5051
      21 -68.2976      22 -68.6319      23 -68.1176      24 -68.9179      25 -68.8054
      26 -68.0105      27 -68.3792      28 -68.3315      29 -68.2747      30 -67.9562
      31 -68.7088      32 -68.7680      33 -68.2609      34 -68.4438      35 -68.7851
      36 -68.1788      37 -68.2125      38 -68.4362      39 -68.3334      40 -68.6734
      41 -68.1061      42 -68.8832      43 -68.7563      44 -68.0592      45 -68.3821
      46 -68.3590      47 -68.4724      48 -67.9944      49 -68.7703      50 -68.6962
      51 -68.2597      52 -68.3526      53 -68.7632      54 -67.9055      55 -68.3849
      56 -68.3911      57 -68.1921      58 -68.6533      59 -68.2014      60 -68.8572
      61 -68.6669      62 -68.0790      63 -68.4255      64 -68.4975      65 -68.4561
      66 -68.0975      67 -68.7354      68 -68.6785      69 -68.3647      70 -68.4231
      71 -68.7553      72 -68.1623      73 -68.4194      74 -68.5024      75 -68.2670
      76 -68.4675      77 -68.0923      78 -68.9074      79 -68.7676      80 -68.0304
      81 -68.4319      82 -68.4924      83 -68.4791      84 -68.0942      85 -68.6590
      86 -80.8312      87 -80.8353      88 -80.8096      89 -80.9014      90 -43.2418
      91 -43.0779      92 -43.0928      93 -43.2923      94 -43.2159      95 -43.0579
      96 -43.3853      97 -43.0716      98 -43.3346      99 -43.2475     100 -43.0039
     101 -43.4033     102 -43.1489     103 -43.2442     104 -43.3024     105 -43.0326
     106 -43.3686     107 -43.1131     108 -43.2917
```

The point-charge model gives +0.132 eV for the images. Beyond 6.96 Å the 59 far atoms' potentials differ from the model's by +0.040 V, with a scatter of 0.042 V. So E_corr = 0.132 − (−1)(0.040) = +0.173 eV.

E_defect − E_perfect = −1821.4615 − (−1846.2724) = 24.811 eV.

With the second sampling of k the same atoms gave this.

```
   1 F= -.18214538E+04 E0= -.18214538E+04  d E =-.166045E-20  mag=    -0.0001
```

There the difference is −1821.4538 − (−1846.2641) = 24.810 eV. The error bar is √(0.001² + 0.042² + 0.001²), which is rounded to 0.04 eV.

Against the pure elements, with E_F = 0, E_f = 24.811 + (0.173) + (−26.194) − (−5.709) + (−1)(0.730) = 3.77 ± 0.04 eV. It becomes 3.77 + (−7.55) − (−3.98) = 0.20 eV when Br-rich and 3.77 + (−7.03) − (−3.72) = 0.46 eV when Br-poor.

##### Its transition levels

Only charge −1 counts as a state of its own, so no level is found.

#### The Sr-on-Ag substitute, on site Ag1

##### Charge +1

VASP printed this energy after each step of the relaxation, in eV, and then these last iterations.

```
   1 F= -.18456514E+04 E0= -.18456514E+04  d E =-.442436E-18  mag=     0.0000
   1 F= -.18465856E+04 E0= -.18465856E+04  d E =-.184659E+04  mag=    -0.0096
   2 F= -.18467505E+04 E0= -.18467505E+04  d E =-.184675E+04  mag=     0.0112
   3 F= -.18467984E+04 E0= -.18467984E+04  d E =-.184680E+04  mag=     0.0003
   4 F= -.18468337E+04 E0= -.18468337E+04  d E =-.184683E+04  mag=     0.0003
   5 F= -.18468601E+04 E0= -.18468601E+04  d E =-.184686E+04  mag=    -0.0006
   6 F= -.18468863E+04 E0= -.18468863E+04  d E =-.184689E+04  mag=     0.0000
   7 F= -.18469048E+04 E0= -.18469048E+04  d E =-.184690E+04  mag=     0.0001
   8 F= -.18469165E+04 E0= -.18469165E+04  d E =-.184692E+04  mag=    -0.0006
   9 F= -.18469230E+04 E0= -.18469230E+04  d E =-.184692E+04  mag=    -0.0004
  10 F= -.18469278E+04 E0= -.18469278E+04  d E =-.184693E+04  mag=     0.0006
  11 F= -.18469308E+04 E0= -.18469308E+04  d E =-.184693E+04  mag=     0.0003
  12 F= -.18469324E+04 E0= -.18469324E+04  d E =-.184693E+04  mag=    -0.0004
   1 F= -.18469343E+04 E0= -.18469343E+04  d E =-.132011E-19  mag=    -0.0000
   1 F= -.18469271E+04 E0= -.18469271E+04  d E =-.507641E-17  mag=    -0.0000
   1 F= -.18469346E+04 E0= -.18469346E+04  d E =-.426417E-18  mag=    -0.0000
   1 F= -.18469072E+04 E0= -.18469072E+04  d E =-.322168E-21  mag=     0.0001
   1 F= -.18469379E+04 E0= -.18469379E+04  d E =-.124020E-16  mag=     0.0000

       N       E                     dE             d eps       ncg     rms          rms(c)
...
DAV:  11    -0.184694255137E+04    0.15757E-01   -0.24174E-02  2456   0.554E-01    0.456E-01
DAV:  12    -0.184693850496E+04    0.40464E-02   -0.36240E-02  1992   0.443E-01    0.335E-01
DAV:  13    -0.184693953731E+04   -0.10324E-02   -0.18402E-02  1784   0.207E-01    0.371E-01
DAV:  14    -0.184693891996E+04    0.61735E-03   -0.19860E-03  1600   0.869E-02    0.290E-01
DAV:  15    -0.184693809495E+04    0.82501E-03   -0.17861E-03  1440   0.739E-02    0.189E-01
DAV:  16    -0.184693791479E+04    0.18016E-03   -0.19484E-03  1848   0.804E-02
   1 F= -.18469379E+04 E0= -.18469379E+04  d E =-.124020E-16  mag=     0.0000

  free  energy   TOTEN  =     -1846.93791479 eV
  energy  without entropy=    -1846.93791479  energy(sigma->0) =    -1846.93791479
```

At this charge every ion could keep its nominal one. It started from the perfect crystal's positions, slightly shaken. In 18 steps F fell by 1.29 eV, E0 ended at −1846.9379 eV, and the largest force ended at 0.026 eV/Å. The cell's moment is 0.00 μB, against 0.00 without the defect.

Its atoms are Mg 1 to 4, Fe 5 to 8, Zn 9 to 12, Br 13 to 84, Sr 85, Ag 86 to 88 and Ba 89 to 108. These are the relaxed atoms nearest to the defect, and any others that moved far, with the moments that VASP found in their spheres.

| Atom | From the defect (Å) | Offset x, y, z (Å) | Moved (Å) | Moment (μB) |
|---|---|---|---|---|
| Sr85 (the defect's) | 0.00 | 0.00 0.00 0.00 | 0.79 | 0.00 |
| Br19 | 2.92 | −1.52 1.97 −1.54 | 0.61 | 0.00 |
| Br27 | 2.97 | 2.73 −1.06 −0.55 | 0.44 | 0.00 |
| Br14 | 3.00 | 0.75 −1.17 2.66 | 0.12 | 0.01 |
| Br20 | 3.08 | −2.73 −1.40 0.24 | 0.36 | 0.00 |
| Br18 | 3.20 | 1.58 2.71 0.63 | 0.15 | 0.01 |
| Br30 | 3.50 | −1.87 1.97 2.21 | 0.23 | 0.11 |
| Br26 | 3.58 | 0.43 −1.42 −3.25 | 0.33 | −0.01 |
| Br25 | 3.98 | 2.02 1.94 −2.83 | 0.09 | 0.00 |
| Mg1 | 4.00 | 0.47 3.62 −1.63 | 0.36 | 0.00 |
| Br28 | 4.09 | 0.39 −4.06 −0.30 | 0.08 | 0.00 |
| Ba89 | 4.59 | 1.19 1.87 4.02 | 0.08 | 0.00 |
| Zn9 | 4.65 | 2.84 −1.87 −3.17 | 0.43 | 0.00 |
| Ba93 | 4.68 | −2.28 −3.25 −2.48 | 0.14 | 0.00 |

VASP's levels round the last filled one were these, in eV.

```
 spin component 1
 k-point     1 :       0.2300   -0.2300    0.2080
  band No.  band energies     occupation
    412       0.1105      1.00000
    413       0.1674      1.00000
    414       0.1892      1.00000
    415       0.7107      1.00000
    416       0.7275      1.00000
    417       0.7774      1.00000
    418       1.9902      0.00000
    419       2.0236      0.00000
    420       2.0375      0.00000
    421       2.0797      0.00000
    422       2.1409      0.00000
    423       2.1809      0.00000
 spin component 2
 k-point     1 :       0.2300   -0.2300    0.2080
  band No.  band energies     occupation
    412       0.1136      1.00000
    413       0.1484      1.00000
    414       0.1777      1.00000
    415       0.7115      1.00000
    416       0.7319      1.00000
    417       0.7751      1.00000
    418       1.9856      0.00000
    419       2.0285      0.00000
    420       2.0912      0.00000
    421       2.0983      0.00000
    422       2.1479      0.00000
    423       2.1906      0.00000
```

The mean potential at the atoms differs from the perfect cell's so that −0.020 eV is added to each, and the perfect cell's highest filled level, 0.696 eV, is taken away. The shares are from VASP's projections on the atoms.

| Spin | Band | Level (eV) | Filling | Atoms spanned | Largest shares |
|---|---|---|---|---|---|
| up | 417 | 0.06 | 1.00 | 3.4 | Ag87 50%, Br50 12%, Br55 11% |
| up | 418 | 1.27 | 0.00 | 1.5 | Fe6 82%, Br39 9% |
| down | 417 | 0.06 | 1.00 | 3.5 | Ag87 50%, Br50 12%, Br55 11% |
| down | 418 | 1.27 | 0.00 | 1.6 | Fe5 79%, Br21 11%, Br13 3% |

VASP's potentials at the atoms were these, in eV.

```
       1 -43.4834       2 -43.4397       3 -43.4158       4 -43.3857       5 -55.8807
       6 -55.8948       7 -55.8412       8 -55.8622       9 -42.9610      10 -42.8235
      11 -42.7876      12 -42.7775      13 -68.6170      14 -68.0394      15 -68.2880
      16 -68.6449      17 -68.0780      18 -68.4772      19 -68.2050      20 -68.3954
      21 -68.5920      22 -67.9015      23 -68.8017      24 -68.6256      25 -68.0527
      26 -68.5841      27 -68.4449      28 -68.3942      29 -67.9593      30 -68.5829
      31 -68.6154      32 -68.2657      33 -68.2862      34 -68.7943      35 -67.9812
      36 -68.2817      37 -68.3137      38 -68.2184      39 -68.5751      40 -68.0820
      41 -68.8090      42 -68.5918      43 -67.9112      44 -68.2705      45 -68.3573
      46 -68.3685      47 -68.4338      48 -68.6476      49 -68.5900      50 -68.1638
      51 -68.3158      52 -68.5990      53 -68.0305      54 -68.2937      55 -68.2916
      56 -68.1540      57 -68.5406      58 -67.9836      59 -68.7682      60 -68.6702
      61 -67.9454      62 -68.2873      63 -68.3465      64 -68.3275      65 -67.9391
      66 -68.6101      67 -68.6095      68 -68.2339      69 -68.3092      70 -68.6192
      71 -68.0700      72 -68.2298      73 -68.3313      74 -68.2484      75 -68.5372
      76 -67.9993      77 -68.7803      78 -68.6430      79 -67.8844      80 -68.2615
      81 -68.3632      82 -68.3701      83 -67.9452      84 -68.6278      85 -43.8241
      86 -80.7608      87 -80.6872      88 -80.7621      89 -43.0853      90 -42.8884
      91 -43.2278      92 -42.9603      93 -43.1413      94 -43.1939      95 -42.9212
      96 -43.3501      97 -43.1185      98 -43.1820      99 -43.1624     100 -42.9510
     101 -43.2836     102 -42.9129     103 -43.1451     104 -43.0790     105 -42.8876
     106 -43.3435     107 -42.9558     108 -43.1908
```

The point-charge model gives +0.132 eV for the images. Beyond 6.96 Å the 61 far atoms' potentials differ from the model's by +0.008 V, with a scatter of 0.043 V. So E_corr = 0.132 − (+1)(0.008) = +0.124 eV.

E_defect − E_perfect = −1846.9379 − (−1846.2724) = −0.665 eV.

With the second sampling of k the same atoms gave this.

```
   1 F= -.18469295E+04 E0= -.18469295E+04  d E =-.128366E-26  mag=    -0.0000
```

There the difference is −1846.9295 − (−1846.2641) = −0.665 eV. The error bar is √(0.000² + 0.043² + 0.002²), which is rounded to 0.04 eV.

Against the pure elements, with E_F = 0, E_f = −0.665 + (0.124) + (−21.045) − (−14.832) + (+1)(0.730) = −6.03 ± 0.04 eV. It becomes −6.03 + (−0.82) − (−7.31) = 0.46 eV when Br-rich and −6.03 + (−0.56) − (−6.79) = 0.21 eV when Br-poor.

#### The H interstitial, from void 8

##### Charge +1

VASP printed this energy after each step of the relaxation, in eV, and then these last iterations.

```
   1 F= -.18503251E+04 E0= -.18503251E+04  d E =-.505369E-29  mag=    -0.0000
   1 F= -.18505080E+04 E0= -.18505080E+04  d E =-.185051E+04  mag=     0.0006
   2 F= -.18506727E+04 E0= -.18506727E+04  d E =-.185067E+04  mag=    -0.0016
   3 F= -.18507403E+04 E0= -.18507403E+04  d E =-.185074E+04  mag=    -0.0039
   4 F= -.18508046E+04 E0= -.18508046E+04  d E =-.185080E+04  mag=     0.0008
   5 F= -.18507310E+04 E0= -.18507310E+04  d E =-.185073E+04  mag=     0.0009
   6 F= -.18508346E+04 E0= -.18508346E+04  d E =-.185083E+04  mag=    -0.0008
   7 F= -.18508592E+04 E0= -.18508592E+04  d E =-.185086E+04  mag=     0.0004
   8 F= -.18508677E+04 E0= -.18508677E+04  d E =-.185087E+04  mag=    -0.0010
   9 F= -.18508718E+04 E0= -.18508718E+04  d E =-.185087E+04  mag=    -0.0019
  10 F= -.18508708E+04 E0= -.18508708E+04  d E =-.185087E+04  mag=    -0.0006
  11 F= -.18508806E+04 E0= -.18508806E+04  d E =-.185088E+04  mag=    -0.0002
  12 F= -.18508782E+04 E0= -.18508782E+04  d E =-.185088E+04  mag=     0.0024
  13 F= -.18508821E+04 E0= -.18508821E+04  d E =-.185088E+04  mag=     0.0004
  14 F= -.18508835E+04 E0= -.18508835E+04  d E =-.185088E+04  mag=     0.0002
  15 F= -.18508849E+04 E0= -.18508849E+04  d E =-.185088E+04  mag=    -0.0005
  16 F= -.18508853E+04 E0= -.18508853E+04  d E =-.185089E+04  mag=    -0.0001
  17 F= -.18508856E+04 E0= -.18508856E+04  d E =-.185089E+04  mag=    -0.0004
  18 F= -.18508850E+04 E0= -.18508850E+04  d E =-.185088E+04  mag=     0.0002
   1 F= -.18508864E+04 E0= -.18508864E+04  d E =-.345777E-27  mag=     0.0000

       N       E                     dE             d eps       ncg     rms          rms(c)
...
DAV:   4    -0.185088989251E+04    0.28526E-01   -0.11049E-01  1760   0.480E-01    0.513E-01
DAV:   5    -0.185088855960E+04    0.13329E-02   -0.39828E-02  2128   0.303E-01    0.408E-01
DAV:   6    -0.185088786220E+04    0.69740E-03   -0.40756E-03  2320   0.141E-01    0.233E-01
DAV:   7    -0.185088702732E+04    0.83488E-03   -0.84667E-04  1288   0.832E-02    0.114E-01
DAV:   8    -0.185088653629E+04    0.49103E-03   -0.13333E-03  1512   0.783E-02    0.506E-02
DAV:   9    -0.185088638785E+04    0.14844E-03   -0.44759E-04   912   0.526E-02
   1 F= -.18508864E+04 E0= -.18508864E+04  d E =-.345777E-27  mag=     0.0000

  free  energy   TOTEN  =     -1850.88638785 eV
  energy  without entropy=    -1850.88638785  energy(sigma->0) =    -1850.88638785
```

At this charge every ion could keep its nominal one. It started from PET-MAD's structure, slightly shaken. In 20 steps F fell by 0.56 eV, E0 ended at −1850.8864 eV, and the largest force ended at 0.058 eV/Å. The cell's moment is 0.00 μB, against 0.00 without the defect.

Its atoms are H 1, Mg 2 to 5, Fe 6 to 9, Zn 10 to 13, Br 14 to 85, Ag 86 to 89 and Ba 90 to 109. These are the relaxed atoms nearest to the defect, and any others that moved far, with the moments that VASP found in their spheres.

| Atom | From the defect (Å) | Offset x, y, z (Å) | Moved (Å) | Moment (μB) |
|---|---|---|---|---|
| H1 (the defect's) | 0.00 | 0.00 0.00 0.00 |  | 0.00 |
| Br22 | 1.50 | −0.08 −0.03 −1.50 | 0.33 | 0.07 |
| Br74 | 2.08 | −0.08 0.28 2.06 | 0.18 | 0.00 |
| Br45 | 3.19 | 1.61 −2.75 −0.06 | 0.12 | 0.00 |
| Fe6 | 3.30 | −1.03 2.47 −1.92 | 0.67 | 4.04 |
| Br78 | 3.36 | 0.71 3.28 −0.26 | 0.14 | 0.09 |
| Br43 | 3.38 | −2.63 2.12 0.02 | 0.11 | 0.10 |
| Br44 | 3.40 | 3.27 0.70 0.61 | 0.06 | 0.01 |
| Mg5 | 3.44 | 1.73 2.20 2.00 | 0.23 | 0.00 |
| Br34 | 3.63 | −3.12 −1.85 0.15 | 0.03 | 0.00 |
| Ag89 | 4.33 | 0.85 −1.28 4.05 | 0.16 | −0.01 |
| Ba106 | 4.40 | −3.36 0.14 2.83 | 0.02 | 0.00 |
| Br14 | 4.52 | −2.62 1.35 −3.42 | 0.04 | 0.12 |
| Br15 | 4.61 | 3.24 −0.50 −3.24 | 0.09 | 0.01 |
| Br77 | 5.69 | −2.12 4.83 −2.13 | 0.37 | 0.09 |

VASP's levels round the last filled one were these, in eV.

```
 spin component 1
 k-point     1 :       0.2300   -0.2300    0.2080
  band No.  band energies     occupation
    413       0.1364      1.00000
    414       0.1791      1.00000
    415       0.6376      1.00000
    416       0.7110      1.00000
    417       0.7368      1.00000
    418       0.7442      1.00000
    419       1.9942      0.00000
    420       2.0428      0.00000
    421       2.0511      0.00000
    422       2.0760      0.00000
    423       2.1518      0.00000
    424       2.1894      0.00000
 spin component 2
 k-point     1 :       0.2300   -0.2300    0.2080
  band No.  band energies     occupation
    413       0.1654      1.00000
    414       0.1956      1.00000
    415       0.6397      1.00000
    416       0.7047      1.00000
    417       0.7340      1.00000
    418       0.7484      1.00000
    419       1.7206      0.00000
    420       1.7638      0.00000
    421       1.8201      0.00000
    422       1.9441      0.00000
    423       2.0529      0.00000
    424       2.0629      0.00000
```

The mean potential at the atoms differs from the perfect cell's so that −0.002 eV is added to each, and the perfect cell's highest filled level, 0.696 eV, is taken away. The shares are from VASP's projections on the atoms.

| Spin | Band | Level (eV) | Filling | Atoms spanned | Largest shares |
|---|---|---|---|---|---|
| up | 418 | 0.05 | 1.00 | 4.8 | Ag87 42%, Br33 10%, Br38 9% |
| up | 419 | 1.30 | 0.00 | 1.5 | Fe9 80%, Br76 11% |
| down | 418 | 0.05 | 1.00 | 3.6 | Ag87 49%, Br33 11%, Br38 11% |
| down | 419 | 1.02 | 0.00 | 1.2 | Fe6 91% |
| down | 420 | 1.07 | 0.00 | 1.3 | Fe6 86%, Br77 4%, Br22 3% |
| down | 421 | 1.12 | 0.00 | 1.4 | Fe6 84%, Br22 5%, Br77 5% |

VASP's potentials at the atoms were these, in eV.

```
       1 -39.4449       2 -43.4103       3 -43.3777       4 -43.3847       5 -43.5359
       6 -56.2471       7 -55.8431       8 -55.8362       9 -55.8883      10 -42.7849
      11 -42.8211      12 -42.8130      13 -42.8177      14 -68.7372      15 -68.1580
      16 -68.3002      17 -68.5775      18 -68.0276      19 -68.2559      20 -68.3947
      21 -68.1959      22 -69.6476      23 -67.9944      24 -68.7786      25 -68.6445
      26 -67.9120      27 -68.2692      28 -68.3939      29 -68.3612      30 -67.9670
      31 -68.7242      32 -68.5900      33 -68.1812      34 -68.3161      35 -68.5931
      36 -68.1067      37 -68.2467      38 -68.3190      39 -68.2891      40 -68.5348
      41 -67.9233      42 -68.7675      43 -68.7231      44 -67.9797      45 -68.3796
      46 -68.3854      47 -68.3454      48 -67.9621      49 -68.6579      50 -68.5910
      51 -68.1845      52 -68.3450      53 -68.7244      54 -68.0494      55 -68.2297
      56 -68.3632      57 -68.2134      58 -68.5184      59 -67.9470      60 -68.7677
      61 -68.5968      62 -67.9080      63 -68.2903      64 -68.3465      65 -68.3943
      66 -67.9448      67 -68.6421      68 -68.6108      69 -68.1418      70 -68.2708
      71 -68.6312      72 -67.9888      73 -68.3010      74 -68.8276      75 -68.1827
      76 -68.5796      77 -68.9305      78 -68.9013      79 -68.6298      80 -67.9228
      81 -68.2703      82 -68.3373      83 -68.3728      84 -67.9249      85 -68.6240
      86 -80.7880      87 -80.7314      88 -80.7554      89 -80.8057      90 -43.1292
      91 -42.9565      92 -43.2172      93 -42.9501      94 -43.2284      95 -43.1156
      96 -42.8996      97 -43.2273      98 -42.9709      99 -43.1647     100 -43.1289
     101 -42.8964     102 -43.2162     103 -42.9012     104 -43.2217     105 -43.0871
     106 -42.9492     107 -43.3258     108 -43.0726     109 -43.1450
```

The point-charge model gives +0.132 eV for the images. Beyond 6.96 Å the 61 far atoms' potentials differ from the model's by +0.005 V, with a scatter of 0.033 V. So E_corr = 0.132 − (+1)(0.005) = +0.127 eV.

E_defect − E_perfect = −1850.8864 − (−1846.2724) = −4.614 eV.

With the second sampling of k the same atoms gave this.

```
   1 F= -.18508788E+04 E0= -.18508788E+04  d E =-.138270E-16  mag=    -0.0001
```

There the difference is −1850.8788 − (−1846.2641) = −4.615 eV. The error bar is √(0.001² + 0.033² + 0.002²), which is rounded to 0.04 eV.

Against the pure elements, with E_F = 0, E_f = −4.614 + (0.127) − (−3.397) + (+1)(0.730) = −0.36 ± 0.04 eV. It becomes −0.36 − (−0.58) = 0.22 eV when Br-rich and −0.36 − (−0.32) = −0.04 eV when Br-poor.

##### Charge 0

VASP printed this energy after each step of the relaxation, in eV, and then these last iterations.

```
   1 F= -.18493522E+04 E0= -.18493522E+04  d E =-.261805E-19  mag=    -1.0076
   1 F= -.18496170E+04 E0= -.18496170E+04  d E =-.184962E+04  mag=    -1.0000
   2 F= -.18496549E+04 E0= -.18496549E+04  d E =-.184965E+04  mag=    -1.0000
   3 F= -.18497326E+04 E0= -.18497326E+04  d E =-.184973E+04  mag=    -1.0000
   4 F= -.18497878E+04 E0= -.18497878E+04  d E =-.184979E+04  mag=    -1.0000
   5 F= -.18498225E+04 E0= -.18498225E+04  d E =-.184982E+04  mag=    -1.0000
   6 F= -.18498372E+04 E0= -.18498372E+04  d E =-.184984E+04  mag=    -1.0000
   7 F= -.18498565E+04 E0= -.18498565E+04  d E =-.184986E+04  mag=    -1.0000
   8 F= -.18498653E+04 E0= -.18498653E+04  d E =-.184987E+04  mag=    -1.0000
   9 F= -.18498713E+04 E0= -.18498713E+04  d E =-.184987E+04  mag=    -1.0000
  10 F= -.18498729E+04 E0= -.18498729E+04  d E =-.184987E+04  mag=    -1.0000
  11 F= -.18498751E+04 E0= -.18498751E+04  d E =-.184988E+04  mag=    -1.0000
   1 F= -.18498760E+04 E0= -.18498760E+04  d E =-.705807E-17  mag=    -1.0000

       N       E                     dE             d eps       ncg     rms          rms(c)
...
DAV:   5    -0.184988013641E+04   -0.40988E-02   -0.67175E-02  2096   0.381E-01    0.480E-01
DAV:   6    -0.184987928521E+04    0.85120E-03   -0.35839E-03  2096   0.124E-01    0.288E-01
DAV:   7    -0.184987735354E+04    0.19317E-02   -0.18914E-03  1752   0.128E-01    0.152E-01
DAV:   8    -0.184987592258E+04    0.14310E-02   -0.35788E-03  2280   0.188E-01    0.143E-01
DAV:   9    -0.184987600582E+04   -0.83241E-04   -0.31415E-03  1760   0.868E-02    0.114E-01
DAV:  10    -0.184987601154E+04   -0.57219E-05   -0.24276E-04   912   0.324E-02
   1 F= -.18498760E+04 E0= -.18498760E+04  d E =-.705807E-17  mag=    -1.0000

  free  energy   TOTEN  =     -1849.87601154 eV
  energy  without entropy=    -1849.87601154  energy(sigma->0) =    -1849.87601154
```

It has 1 electron more than the nominal charges would give. It started from PET-MAD's structure, with the bonds round one or two ions bent to hold the extra charge, slightly shaken. In 13 steps F fell by 0.52 eV, E0 ended at −1849.8760 eV, and the largest force ended at 0.029 eV/Å. The cell's moment is −1.00 μB, against 0.00 without the defect.

Its atoms are H 1, Mg 2 to 5, Fe 6 to 9, Zn 10 to 13, Br 14 to 85, Ag 86 to 89 and Ba 90 to 109. These are the relaxed atoms nearest to the defect, and any others that moved far, with the moments that VASP found in their spheres.

| Atom | From the defect (Å) | Offset x, y, z (Å) | Moved (Å) | Moment (μB) |
|---|---|---|---|---|
| H1 (the defect's) | 0.00 | 0.00 0.00 0.00 |  | 0.00 |
| Br22 | 1.47 | −0.17 0.01 −1.46 | 0.17 | 0.02 |
| Br74 | 2.24 | −0.17 0.38 2.21 | 0.11 | 0.00 |
| Br45 | 3.06 | 1.58 −2.62 0.11 | 0.03 | 0.00 |
| Fe6 | 3.34 | −1.08 2.58 −1.82 | 0.59 | 3.67 |
| Br44 | 3.40 | 3.20 0.86 0.76 | 0.02 | 0.00 |
| Br78 | 3.50 | 0.67 3.43 −0.09 | 0.12 | 0.02 |
| Mg5 | 3.53 | 1.59 2.33 2.12 | 0.16 | 0.00 |
| Br43 | 3.55 | −2.72 2.28 0.18 | 0.13 | 0.03 |
| Br34 | 3.65 | −3.22 −1.68 0.27 | 0.02 | 0.00 |
| Ag89 | 4.44 | 0.70 −1.09 4.24 | 0.09 | −0.01 |
| Br15 | 4.48 | 3.21 −0.34 −3.11 | 0.04 | 0.00 |
| Ba106 | 4.53 | −3.46 0.35 2.90 | 0.07 | 0.00 |
| Br14 | 4.55 | −2.75 1.44 −3.32 | 0.10 | 0.03 |

VASP's levels round the last filled one were these, in eV.

```
 spin component 1
 k-point     1 :       0.2300   -0.2300    0.2080
  band No.  band energies     occupation
    413       0.1560      1.00000
    414       0.3660      1.00000
    415       0.6328      1.00000
    416       0.6802      1.00000
    417       0.7376      1.00000
    418       0.7549      1.00000
    419       1.9904      0.00000
    420       2.0029      0.00000
    421       2.0311      0.00000
    422       2.0377      0.00000
    423       2.1469      0.00000
    424       2.1498      0.00000
 spin component 2
 k-point     1 :       0.2300   -0.2300    0.2080
  band No.  band energies     occupation
    414       0.1900      1.00000
    415       0.6224      1.00000
    416       0.6750      1.00000
    417       0.6901      1.00000
    418       0.7376      1.00000
    419       0.8185      1.00000
    420       2.0325      0.00000
    421       2.0673      0.00000
    422       2.1785      0.00000
    423       2.2564      0.00000
    424       2.3526      0.00000
    425       3.6138      0.00000
```

The mean potential at the atoms differs from the perfect cell's so that −0.034 eV is added to each, and the perfect cell's highest filled level, 0.696 eV, is taken away. The shares are from VASP's projections on the atoms.

| Spin | Band | Level (eV) | Filling | Atoms spanned | Largest shares |
|---|---|---|---|---|---|
| up | 418 | 0.03 | 1.00 | 5.6 | Ag86 37%, Ag88 12%, Br15 9% |
| up | 419 | 1.26 | 0.00 | 1.7 | Fe9 77%, Br76 10%, Fe7 3% |
| down | 419 | 0.09 | 1.00 | 3.3 | Fe6 51%, Ag86 18%, Br31 5% |
| down | 420 | 1.30 | 0.00 | 1.4 | Fe8 83%, Br58 9% |

E_defect − E_perfect = −1849.8760 − (−1846.2724) = −3.604 eV.

With the second sampling of k the same atoms gave this.

```
   1 F= -.18498480E+04 E0= -.18498480E+04  d E =-.243672E-36  mag=    -0.9996
```

There the difference is −1849.8480 − (−1846.2641) = −3.584 eV. The error bar is √(0.020² + 0.002²), which is rounded to 0.02 eV.

Against the pure elements, with E_F = 0, E_f = −3.604 − (−3.397) = −0.21 ± 0.02 eV. It becomes −0.21 − (−0.58) = 0.37 eV when Br-rich and −0.21 − (−0.32) = 0.11 eV when Br-poor.

##### Its transition levels

Its lowest states cross where E_F = (−0.21 − (−0.36))/1 = 0.15 eV, from +1 to 0. This leaves out charge −1, for which no run reached a usable energy, and which could add a level or replace one.

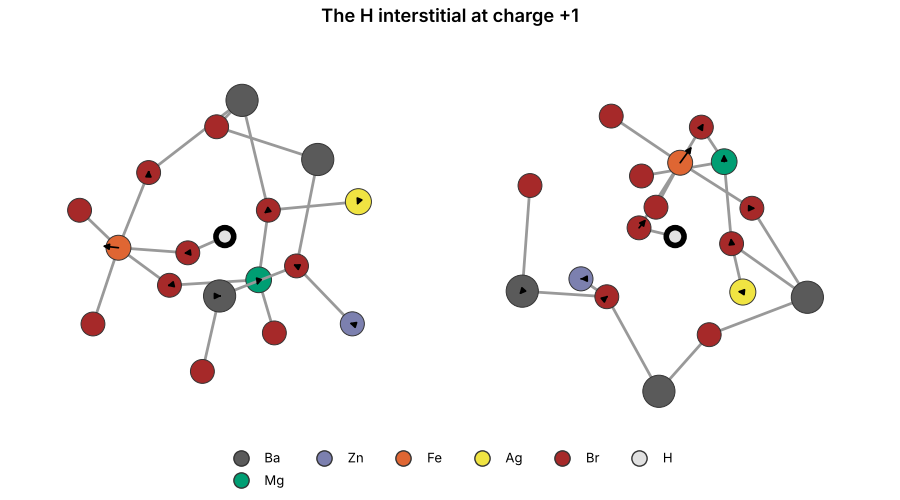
The relaxed atoms within 5.0 Å of the H interstitial at charge +1, in two views. The defect's own atom has a thick black ring. An arrow starts at an atom's new place and shows the move that brought it there, at true scale, where that is over 0.1 Å.

### All the dopants' energies

| Dopant | Charge | Br-rich (eV) | Br-poor (eV) | Error bar (eV) |
|---|---|---|---|---|
| Sc-on-Zn substitute | +1 | 0.40 | 0.14 | 0.03 |
| Li-on-Zn substitute | −1 | 0.64 | 0.90 | 0.04 |
| Se-on-Br substitute | +1 | 1.71 | 1.45 | 0.05 |
| Se-on-Br substitute | 0 | 1.80 | 1.54 | 0.01 |
| Sc-on-Mg substitute | +1 | 0.28 | 0.02 | 0.03 |
| Sc-on-Mg substitute | 0 | 0.61 | 0.35 | 0.01 |
| K-on-Ba substitute | −1 | 0.20 | 0.46 | 0.04 |
| Sr-on-Ag substitute | +1 | 0.46 | 0.21 | 0.04 |
| H interstitial | +1 | 0.22 | −0.04 | 0.04 |
| H interstitial | 0 | 0.37 | 0.11 | 0.02 |

These are for a Fermi level at the valence band's top. A value that stays negative at the crystal's own Fermi level means that the dopant would alloy with it, or form a compound that wasn't counted.

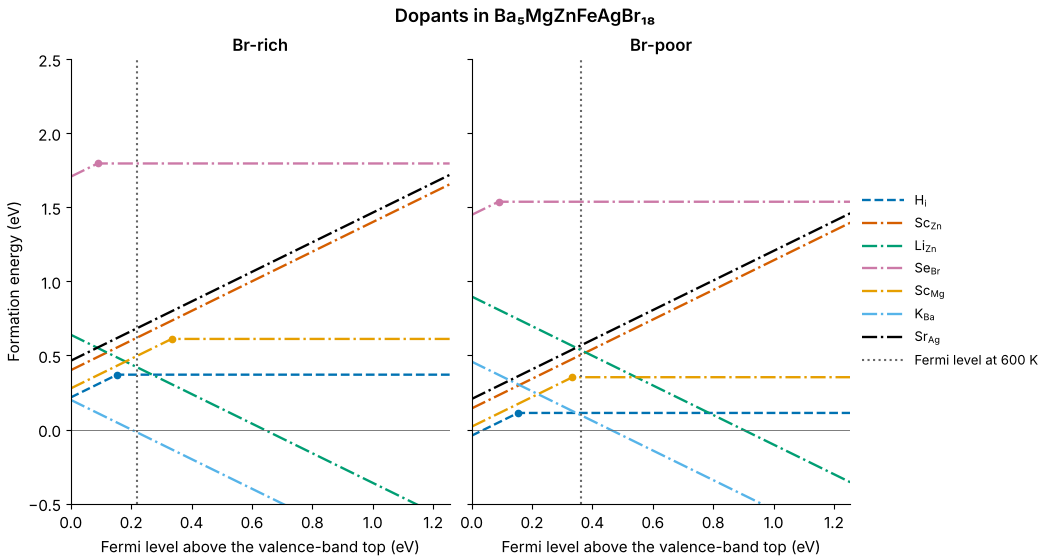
Each dopant's formation energy against the Fermi level, in the lowest of the charge states that gave an energy, under Br-rich and Br-poor conditions. A line's slope is the charge, and a dot is a transition level. Each dopant is as rich as its element and the binaries that were calculated allow, and its subscript is the site that it takes, or i between the sites. The dotted line is the Fermi level at which the undoped crystal is neutral at 600 K. Lines above 2.5 eV or below −0.5 eV are cut off.

| Dopant | Transition levels (eV above the valence band's top) |
|---|---|
| Sc-on-Zn substitute | only +1 is known (no energy for charge 0) |
| Li-on-Zn substitute | −1 throughout, of the charges tried |
| Se-on-Br substitute | (+1/0) at 0.09 ± 0.05 (no energy for charge −1) |
| Sc-on-Mg substitute | (+1/0) at 0.33 ± 0.02 (no energy for charge −1) |
| K-on-Ba substitute | −1 throughout, of the charges tried |
| Sr-on-Ag substitute | only +1 is known (no energy for charge 0) |
| H interstitial | (+1/0) at 0.15 ± 0.04 (no energy for charge −1) |

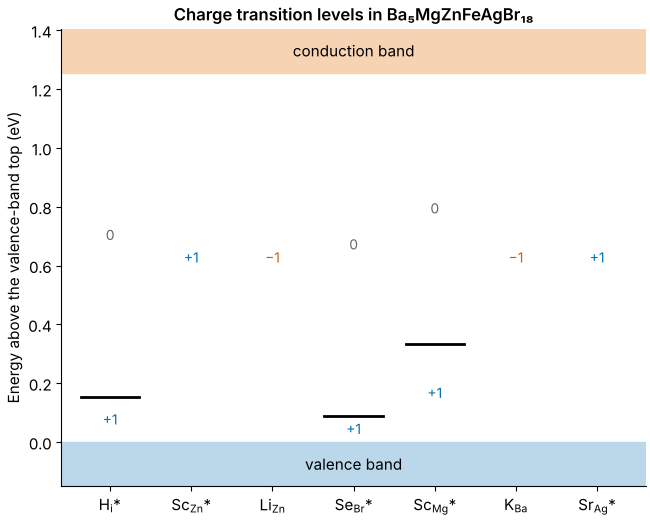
Each dopant's transition levels in the gap, as black bars, with the charge that it takes for a Fermi level between them. Only some charges were tried, so a level can be missing, most of all for a dear defect. One without a bar keeps one of those charges across the gap, and a range too narrow for a label has none. A star marks one for which some charge gave no energy, so that its levels may be incomplete or misplaced.

### What doping would give

For each dopant the neutrality of the crystal was solved again, with 1.0×10¹⁸ of its atoms per cm³ put in whether or not they would dissolve. The native defects reach equilibrium with them at 600 K, and all are then frozen and cooled to 300 K. Where native defects are cheap they take up a dopant's charge, and the carriers stay near the undoped crystal's, which has 4.2×10¹⁸ holes and 2.5×10² electrons per cm³ when Br-rich and 5.7×10¹⁵ holes and 1.8×10⁵ electrons per cm³ when Br-poor.

| Dopant | Condition | Fermi level at 600 K (eV) | Commonest native defect (cm⁻³) | Fermi level at 300 K (eV) | Free holes (cm⁻³) | Free electrons (cm⁻³) | Self-trapped carriers (cm⁻³) | The sought free carrier, middle 68% of 150 draws from the error bars |
|---|---|---|---|---|---|---|---|---|
| Sc-on-Zn substitute | Br-rich | 0.22 | Ag-on-Mg antisite, 8.0×10²⁰ | 0.14 | 3.6×10¹⁸ | 2.9×10² | not calculated | electrons, 1.4×10² to 4.9×10² |
| Sc-on-Zn substitute | Br-poor | 0.36 | Fe-on-Mg antisite, 8.8×10²⁰ | 0.32 | 4.0×10¹⁵ | 2.6×10⁵ | not calculated | electrons, 1.3×10⁵ to 7.7×10⁵ |
| Li-on-Zn substitute | Br-rich | 0.22 | Ag-on-Mg antisite, 8.0×10²⁰ | 0.14 | 4.8×10¹⁸ | 2.2×10² | not calculated | holes, 3.0×10¹⁸ to 8.7×10¹⁸ |
| Li-on-Zn substitute | Br-poor | 0.36 | Fe-on-Mg antisite, 8.8×10²⁰ | 0.30 | 8.4×10¹⁵ | 1.2×10⁵ | not calculated | holes, 3.0×10¹⁵ to 1.5×10¹⁶ |
| Se-on-Br substitute | Br-rich | 0.22 | Ag-on-Mg antisite, 8.0×10²⁰ | 0.14 | 4.1×10¹⁸ | 2.5×10² | not calculated | electrons, 1.3×10² to 3.9×10² |
| Se-on-Br substitute | Br-poor | 0.36 | Fe-on-Mg antisite, 8.8×10²⁰ | 0.31 | 5.7×10¹⁵ | 1.8×10⁵ | not calculated | electrons, 8.6×10⁴ to 4.1×10⁵ |
| Sc-on-Mg substitute | Br-rich | 0.22 | Ag-on-Mg antisite, 8.0×10²⁰ | 0.14 | 3.6×10¹⁸ | 2.9×10² | not calculated | electrons, 1.4×10² to 4.6×10² |
| Sc-on-Mg substitute | Br-poor | 0.36 | Fe-on-Mg antisite, 8.8×10²⁰ | 0.32 | 4.4×10¹⁵ | 2.3×10⁵ | not calculated | electrons, 1.0×10⁵ to 5.1×10⁵ |
| K-on-Ba substitute | Br-rich | 0.22 | Ag-on-Mg antisite, 8.0×10²⁰ | 0.14 | 4.8×10¹⁸ | 2.2×10² | not calculated | holes, 3.0×10¹⁸ to 8.7×10¹⁸ |
| K-on-Ba substitute | Br-poor | 0.36 | Fe-on-Mg antisite, 8.8×10²⁰ | 0.30 | 8.4×10¹⁵ | 1.2×10⁵ | not calculated | holes, 3.0×10¹⁵ to 1.5×10¹⁶ |
| Sr-on-Ag substitute | Br-rich | 0.22 | Ag-on-Mg antisite, 8.0×10²⁰ | 0.14 | 3.6×10¹⁸ | 2.9×10² | not calculated | electrons, 1.4×10² to 4.9×10² |
| Sr-on-Ag substitute | Br-poor | 0.36 | Fe-on-Mg antisite, 8.8×10²⁰ | 0.32 | 4.0×10¹⁵ | 2.6×10⁵ | not calculated | electrons, 1.3×10⁵ to 7.7×10⁵ |
| H interstitial | Br-rich | 0.22 | Ag-on-Mg antisite, 8.0×10²⁰ | 0.14 | 3.8×10¹⁸ | 2.7×10² | not calculated | electrons, 1.3×10² to 4.3×10² |
| H interstitial | Br-poor | 0.36 | Fe-on-Mg antisite, 8.8×10²⁰ | 0.31 | 5.7×10¹⁵ | 1.8×10⁵ | not calculated | electrons, 8.6×10⁴ to 4.2×10⁵ |

### Limits

Each dopant was tried on one site, from one start for each charge, and all of hydrogen's charges started from its neutral structure. One that would rather sit elsewhere, or pair with a native defect, could compensate itself, and that wasn't tested. The error bars leave out the cell's size and the functional. The levels and the carriers lack the Sc-on-Zn substitute at 0, Se-on-Br substitute at −1, Sr-on-Ag substitute at 0, H interstitial at −1 and Sc-on-Mg substitute at −1, for which no run reached a usable energy. A missing state could change that dopant's free carriers either way.

